# Simulated properties of Zr5Po4F12, polymorph S2 (part 1 of 2)

The nominal charges in Zr5Po4F12 are Zr +4, Po -2 and F -1. A structure search gave the polymorphs and their orderings their names. “The learned potential” is the interatomic potential of that search. PET-MAD and PET-OMat are open learned potentials, and are named wherever they're used. Our DFT code, like VASP, is a plane-wave DFT code. These logs supplement a report on the compound, whose other calculations supply the inputs that aren't derived here.

S2, an ordered state, as partly relaxed in r²SCAN+rVV10 with no U, in fractional coordinates:
P1; a 7.724, b 8.657, c 14.419, α 98.9, β 97.7, γ 116.4
Zr 0.971 0.924 0.767
Zr 0.781 0.798 0.264
Zr 0.537 0.274 0.273
Zr 0.748 0.658 0.519
Zr 0.304 0.962 0.031
Zr 0.459 0.922 0.767
Zr 0.274 0.797 0.264
Zr 0.997 0.273 0.272
Zr 0.294 0.657 0.519
Zr 0.797 0.957 0.027
Po 0.417 0.668 0.080
Po 0.617 0.685 0.842
Po 0.377 0.189 0.885
Po 0.707 0.988 0.606
Po 0.899 0.629 0.088
Po 0.117 0.688 0.848
Po 0.876 0.186 0.881
Po 0.214 0.997 0.611
F 0.481 0.254 0.130
F 0.473 0.538 0.566
F 0.827 0.659 0.658
F 0.610 0.412 0.417
F 0.844 0.769 0.405
F 0.261 0.260 0.275
F 0.458 0.079 0.349
F 0.098 0.049 0.045
F 0.495 0.651 0.430
F 0.597 0.533 0.260
F 0.683 0.127 0.231
F 0.252 0.769 0.405
F 0.964 0.254 0.129
F 0.561 0.841 0.309
F 0.286 0.658 0.658
F 0.135 0.411 0.416
F 0.313 0.998 0.185
F 0.852 0.428 0.302
F 0.921 0.078 0.348
F 0.604 0.058 0.039
F 0.981 0.582 0.508
F 0.191 0.534 0.260
F 0.900 0.997 0.183
F 0.083 0.890 0.302
Zr has 7 or 8 Po/F at 2.01–3.24 Å.
By those neighbours, the Zr polyhedra share corners, edges and faces with one another and form a three-dimensional network. All the bonds between cations and anions together form a three-dimensional network.

A calculation below may use another cell or other axes, or relax the structure again.

## Elastic constants of Zr5Po4F12, polymorph S2

The elastic tensor says how hard the crystal is to deform in each way, and so whether it is mechanically stable, how stiff a polycrystal or a film of it would be, and how fast sound travels in it. It is found here by straining the cell a little, relaxing the atoms and reading the stress.

### The set-up

The calculations are in VASP, with the projector augmented-wave method, plane waves up to 600 eV and r²SCAN+rVV10. The cell has 42 atoms, and its k-mesh is 3×3×2, centred on Γ. There is no spin polarisation or spin–orbit coupling. Every distorted cell keeps that mesh and the same Fourier grids, of which the finer is 120×128×216, so that the errors of the grids cancel between cells. VASP calculates one fixed geometry at a time, which is called a point, and a quasi-Newton optimiser outside it moves the atoms between points, with a first guess at the curvatures that it corrects as it goes. The first point of a run starts from rough orbitals in PBE.

These settings move the minimum a little, so the cell was relaxed again, from where an earlier relaxation had ended, and then the atoms alone. The points' volumes were 830.04, 813.54, 829.04, 828.77, 829.25, 829.19, 829.10, 829.10, 829.10, 829.10, 829.10, 829.10, 829.10, 829.10, 829.10 and 829.10 Å³. The second is a deliberate change, which tests the stress against the energy. A soft crystal's stress depends strongly on where its atoms sit, so the limit on forces is 3 meV/Å, or 6 after eight points. VASP's input for the last of these points was:

```
ENCUT = 600
PREC = Normal
LASPH = True
GGA_COMPAT = False
LMAXMIX = 6
LREAL = False
ISIF = 2
ALGO = Normal
EDIFF = 2.1e-06
NELM = 100
NELMIN = 14
NBANDS = 254
ISMEAR = 0
SIGMA = 0.03
NGXF = 120
NGYF = 128
NGZF = 216
NGX = 48
NGY = 54
NGZ = 90
AMIX = 0.4
AMIX_MAG = 0.6
BMIX_MAG = 0.3
AMIN = 0.1
METAGGA = R2SCAN
LUSE_VDW = True
IVDW_NL = 2
BPARAM = 11.95
CPARAM = 0.0093
```

At the first point the electrons settled in these cycles, whose columns are the step, the energy in eV, its change, the change of the band energy, the number of evaluations, and the residuals of the orbitals and of the density:

```
DAV:   1    -0.909356633297E+03   -0.90936E+03   -0.19059E+01  7448   0.173E+01    0.456E+00
DAV:   2    -0.908650662760E+03    0.70597E+00   -0.22144E+00  8640   0.116E+01    0.187E+00
DAV:   3    -0.908639801763E+03    0.10861E-01   -0.64100E-01  9208   0.300E+00    0.101E+00
DAV:   4    -0.908636918991E+03    0.28828E-02   -0.84063E-02  8560   0.181E+00    0.445E-01
DAV:   5    -0.908636328746E+03    0.59024E-03   -0.21990E-02  8952   0.646E-01    0.127E-01
DAV:   6    -0.908636612307E+03   -0.28356E-03   -0.44013E-03  9272   0.305E-01    0.894E-02
DAV:   7    -0.908636646302E+03   -0.33995E-04   -0.95595E-04  8072   0.160E-01    0.278E-02
DAV:   8    -0.908636665943E+03   -0.19641E-04   -0.21475E-04  9616   0.592E-02    0.115E-02
DAV:   9    -0.908636674965E+03   -0.90219E-05   -0.43737E-05  5840   0.279E-02    0.551E-03
DAV:  10    -0.908636682267E+03   -0.73019E-05   -0.13824E-05  4384   0.143E-02    0.208E-03
DAV:  11    -0.908636685830E+03   -0.35626E-05   -0.44086E-06  4016   0.125E-02    0.921E-04
DAV:  12    -0.908636688168E+03   -0.23379E-05   -0.18413E-06  3872   0.861E-03    0.532E-04
DAV:  13    -0.908636689065E+03   -0.89786E-06   -0.96506E-07  3736   0.751E-03
```

For each point the next listing has VASP's last cycle, its energy in eV and its stress, and then the largest force. The stress is in kbar, in the order xx, yy, zz, xy, yz, zx, and is positive in compression. Below, stresses are multiplied by −0.1, to be in GPa and positive in tension, and are put in the order xx, yy, zz, yz, xz, xy.

```
point 1
DAV:  13    -0.908636689065E+03   -0.89786E-06   -0.96506E-07  3736   0.751E-03
   1 F= -.90863669E+03 E0= -.90863669E+03  d E =-.830926E-11
  in kB      -5.96055    -4.44930    -4.45517    -0.04108     0.66889    -0.12087
  largest force 64.9 meV/Å
point 2
DAV:  14    -0.908591735006E+03   -0.10845E-05   -0.99048E-07  3680   0.738E-03
   1 F= -.90859174E+03 E0= -.90859174E+03  d E =-.193349E-21
  in kB       3.64200     4.67014     4.89999    -0.02431     1.03808    -0.15247
  largest force 107.7 meV/Å
point 3
DAV:  10    -0.908639496030E+03    0.81594E-06   -0.20772E-05  5416   0.222E-02
   1 F= -.90863950E+03 E0= -.90863950E+03  d E =-.206419E-37
  in kB      -4.31573    -4.32307    -4.54622     0.01104    -0.07948     0.06964
  largest force 76.1 meV/Å
point 4
DAV:   9    -0.908639835431E+03   -0.11754E-05   -0.84129E-06  5360   0.156E-02
   1 F= -.90863984E+03 E0= -.90863984E+03  d E =-.381710E-35
  in kB      -3.95333    -4.43543    -4.25725    -0.02646    -0.12138     0.04578
  largest force 95.7 meV/Å
point 5
DAV:  10    -0.908640553019E+03    0.96032E-06   -0.14316E-06  3680   0.150E-02
   1 F= -.90864055E+03 E0= -.90864055E+03  d E =-.118355E-31
  in kB      -4.46487    -4.58022    -4.42014    -0.00728     0.06389    -0.02741
  largest force 41.7 meV/Å
point 6
DAV:   8    -0.908640678898E+03   -0.12535E-05   -0.33839E-06  3968   0.143E-02
   1 F= -.90864068E+03 E0= -.90864068E+03  d E =-.347765E-30
  in kB      -4.51486    -4.25029    -4.42639     0.00952     0.00118    -0.00726
  largest force 16.2 meV/Å
point 7
DAV:   7    -0.908640864370E+03   -0.20338E-05   -0.62847E-06  4768   0.181E-02
   1 F= -.90864086E+03 E0= -.90864086E+03  d E =-.491203E-28
  in kB      -4.39963    -4.46170    -4.44414     0.00014    -0.01397     0.01739
  largest force 7.2 meV/Å
point 8
DAV:   5    -0.908640865377E+03    0.68467E-08   -0.39847E-07  3240   0.541E-03
   1 F= -.90864087E+03 E0= -.90864087E+03  d E =-.121254E-27
  in kB      -4.40811    -4.47466    -4.45305    -0.00033    -0.01362     0.01758
  largest force 6.8 meV/Å
point 9
DAV:   7    -0.908640825820E+03    0.36568E-06   -0.26504E-06  3960   0.141E-02
   1 F= -.90864083E+03 E0= -.90864083E+03  d E =-.210433E-27
  in kB      -4.42795    -4.42117    -4.36275    -0.00072     0.02069     0.02054
  largest force 14.0 meV/Å
point 10
DAV:   7    -0.908640864575E+03    0.40120E-06   -0.13576E-06  3696   0.113E-02
   1 F= -.90864086E+03 E0= -.90864086E+03  d E =-.440758E-27
  in kB      -4.40944    -4.44574    -4.42855    -0.00157     0.01791     0.02529
  largest force 6.6 meV/Å
point 11
DAV:   6    -0.908640860390E+03   -0.82944E-06   -0.14519E-05  5240   0.265E-02
   1 F= -.90864086E+03 E0= -.90864086E+03  d E =-.110343E-26
  in kB      -4.42659    -4.45927    -4.46585    -0.00159    -0.01169     0.01114
  largest force 11.5 meV/Å
point 12
DAV:  14    -0.908640873551E+03   -0.81156E-07   -0.32582E-07  2920   0.310E-03
   1 F= -.90864087E+03 E0= -.90864087E+03  d E =-.240529E-26
  in kB      -4.40002    -4.43930    -4.43044    -0.00397    -0.01401     0.01191
  largest force 5.8 meV/Å
point 13
DAV:  14    -0.908640857248E+03   -0.39508E-07   -0.15552E-07  2944   0.507E-03
   1 F= -.90864086E+03 E0= -.90864086E+03  d E =-.392341E-26
  in kB      -4.39180    -4.44302    -4.42800    -0.02417    -0.00771     0.03121
  largest force 7.4 meV/Å
point 14
DAV:  14    -0.908640873228E+03   -0.29271E-07   -0.13705E-07  2880   0.279E-03
   1 F= -.90864087E+03 E0= -.90864087E+03  d E =-.861170E-26
  in kB      -4.39564    -4.45099    -4.45599     0.00026    -0.00909     0.01295
  largest force 5.9 meV/Å
point 15
DAV:  14    -0.908640868985E+03   -0.12951E-07   -0.10600E-07  2720   0.250E-03
   1 F= -.90864087E+03 E0= -.90864087E+03  d E =-.116610E-25
  in kB      -4.39808    -4.42234    -4.42317    -0.00107     0.00542     0.01895
  largest force 1.9 meV/Å
point 16
DAV:  14    -0.908640868966E+03   -0.14552E-08   -0.12110E-08  2720   0.845E-04
   1 F= -.90864087E+03 E0= -.90864087E+03  d E =-.165128E-25
  in kB      -4.39727    -4.42096    -4.42292    -0.00082     0.00512     0.01928
  largest force 1.6 meV/Å
```

The last point's cell, and its atoms' positions in Å and forces in eV/Å, follow. The atoms are in the order 24 F, 10 Zr and 8 Po.

```
  volume of cell :      829.10
      direct lattice vectors                 reciprocal lattice vectors
     7.714701889 -0.002217894 -0.001082008     0.129645929  0.064397437  0.034071122
    -3.853206467  7.749885126  0.014081973     0.000041564  0.128996814  0.031931908
    -1.939053079 -3.431185409 13.863643428     0.000010076 -0.000126002  0.072101335

 POSITION                                       TOTAL-FORCE (eV/Angst)
 -----------------------------------------------------------------------------------
      2.49424      1.53228      1.80013        -0.000127      0.000021      0.000089
      0.47872      2.21585      7.85779        -0.000037     -0.000087     -0.000040
      2.56622      2.83149      9.12854        -0.000248      0.000062      0.000068
      2.31476      1.75548      5.78336         0.000180      0.000167      0.000164
      2.76343      4.56446      5.62533        -0.000111      0.000148     -0.000136
      0.48081      1.07797      3.81138         0.000085      0.000001      0.000067
      2.54215     -0.58945      4.84532         0.000141     -0.000229     -0.000234
      0.47934      0.25323      0.63490         0.000148     -0.000032     -0.000038
      0.48088      3.55284      5.97633         0.000111     -0.000195     -0.000120
      2.04542      3.24996      3.60862         0.000290     -0.000080     -0.000206
      4.33319      0.19162      3.21031        -0.000063     -0.000106     -0.000199
     -1.80219      4.56253      5.62806         0.000136     -0.000073      0.000057
      6.19287      1.53998      1.79332        -0.000049      0.000112     -0.000298
      0.48172      5.45862      4.32582         0.000265     -0.000027      0.000081
     -1.60711      2.83081      9.13303        -0.000126     -0.000684     -0.000053
     -1.35320      1.75694      5.77310        -0.000088     -0.000049     -0.000010
     -1.78777      7.11200      2.57993         0.000126      0.000099     -0.000157
      4.33924      2.29093      4.18020         0.000093      0.000205     -0.000203
      6.13433     -0.59043      4.82925         0.000115     -0.000310     -0.000218
      4.35539      0.30695      0.55846         0.000087      0.000219     -0.000277
      4.33870      2.75009      7.05259        -0.000039      0.000123     -0.000091
     -1.08193      3.25375      3.60600         0.000160      0.000015      0.000037
      2.73978      7.10642      2.55550         0.000212      0.000074     -0.000240
     -3.37495      5.85380      4.20388        -0.000108     -0.000013      0.000156
      2.44653      4.51530     10.63711        -0.000602     -0.000510     -0.000811
      2.43235      5.28566      3.66480         0.000622      0.000050      0.000053
      2.56121      1.19268      3.78385         0.000175     -0.000318      0.000478
      2.23195      3.30513      7.20338        -0.000216      0.000008     -0.000176
     -1.42871      7.34834      0.43687        -0.000249     -0.000260      0.000660
     -1.49241      4.50585     10.64062        -0.000516      0.000721     -0.000791
     -1.46911      5.28429      3.67158         0.000257     -0.000274      0.000034
      6.11507      1.19107      3.76423         0.000596     -0.000584      0.000537
     -1.27070      3.29682      7.20198         0.000278      0.000540      0.000223
      2.41563      7.32371      0.38779        -0.000981     -0.000566      0.001150
      0.48756      4.89588      1.12854        -0.000037      0.000096     -0.000732
      0.48725      2.40871     11.68676        -0.000039      0.000277     -0.000220
      0.47006     -1.58205     12.26967         0.000405      0.000533      0.000163
      0.47691      5.57070      8.42220        -0.000258     -0.000360      0.000413
      4.33954      4.60415      1.21247         0.000092     -0.000026     -0.000168
     -3.39190      2.41747     11.76782        -0.000436      0.000504      0.000144
      4.33579     -1.59271     12.21535        -0.000199      0.000928      0.000467
     -3.37726      5.61959      8.48195        -0.000043     -0.000118      0.000375
 -----------------------------------------------------------------------------------
    total drift:                               -0.000040      0.004291      0.018470
```

This is the unstrained structure of polymorph S2. Reduced by its symmetry, with the conventional cell in Å and degrees and one atom of each site, it is:

```
P1; a 7.715, b 8.655, c 14.413, α 98.7, β 97.7, γ 116.5
Zr 0.970 0.922 0.766
Zr 0.781 0.799 0.264
Zr 0.538 0.275 0.273
Zr 0.748 0.656 0.519
Zr 0.303 0.962 0.031
Zr 0.459 0.921 0.767
Zr 0.275 0.799 0.264
Zr 0.998 0.274 0.271
Zr 0.293 0.655 0.519
Zr 0.798 0.957 0.027
Po 0.417 0.668 0.081
Po 0.616 0.684 0.842
Po 0.377 0.188 0.885
Po 0.708 0.988 0.607
Po 0.900 0.633 0.087
Po 0.117 0.687 0.848
Po 0.876 0.185 0.881
Po 0.213 0.996 0.611
F 0.483 0.255 0.130
F 0.472 0.537 0.566
F 0.826 0.657 0.658
F 0.610 0.411 0.417
F 0.844 0.769 0.405
F 0.262 0.261 0.275
F 0.457 0.079 0.349
F 0.100 0.053 0.046
F 0.495 0.649 0.430
F 0.597 0.535 0.260
F 0.683 0.127 0.231
F 0.252 0.768 0.405
F 0.963 0.256 0.129
F 0.561 0.842 0.311
F 0.285 0.657 0.658
F 0.134 0.411 0.416
F 0.314 0.000 0.185
F 0.853 0.429 0.301
F 0.922 0.078 0.348
F 0.603 0.058 0.040
F 0.980 0.580 0.508
F 0.192 0.535 0.260
F 0.900 0.998 0.183
F 0.083 0.889 0.302
Zr has 7 or 8 Po/F at 2.00–3.23 Å.
```

Tensors and directions refer to the frame that has x along a and y in the plane of a and b. In it the conventional cell's vectors, in Å, are:

```
a = 7.7147 -0.0022 -0.0011
b = -3.8532 7.7499 0.0141
c = -1.9391 -3.4312 13.8636
```

### The strained cells

Hooke's law in Voigt's notation is σ = C ε, where the indices 1 to 6 stand for xx, yy, zz, yz, xz and xy, and a shear is the engineering strain, twice the tensor's entry. The symmetry of this cell leaves 21 independent constants. Each strain gives six stresses, and 6 strains fix them all. Each is taken with both signs, and half the difference of the two stresses is used, which cancels the stress at rest and the term of second order. In each run the first point has the atoms carried along by the strain, and the later ones relax them at a fixed cell. The last geometry is calculated again, from its own orbitals, since the stress settles later than the energy. The forces' change between such repeats is their noise, and can take them a little over the limit.

Strain 1 is ε₁ = 1%.

```
point 1
DAV:  13    -0.908582164062E+03   -0.72301E-06   -0.94018E-07  3736   0.759E-03
   1 F= -.90858216E+03 E0= -.90858216E+03  d E =-.137892E-18
  in kB     -26.49412    -8.44167    -8.22837     0.00328    -0.31748     0.00818
  largest force 150.2 meV/Å
point 2
DAV:  11    -0.908593998309E+03    0.19535E-05   -0.33203E-06  3920   0.169E-02
   1 F= -.90859400E+03 E0= -.90859400E+03  d E =-.319024E-45
  in kB     -21.70103    -5.32727    -6.34684    -0.01933    -0.13798     0.01948
  largest force 54.1 meV/Å
point 3
DAV:   9    -0.908593645125E+03    0.15687E-05   -0.44868E-06  4272   0.230E-02
   1 F= -.90859365E+03 E0= -.90859365E+03  d E =-.207209E-52
  in kB     -21.81211    -5.15915    -6.11685    -0.00962    -0.32715     0.02010
  largest force 97.7 meV/Å
point 4
DAV:   8    -0.908594417752E+03   -0.50450E-06   -0.12869E-05  5416   0.169E-02
   1 F= -.90859442E+03 E0= -.90859442E+03  d E =-.493062E-49
  in kB     -22.03836    -5.48065    -6.40553    -0.01174    -0.24492     0.02531
  largest force 5.4 meV/Å
point 5
DAV:  14    -0.908594431385E+03   -0.76398E-08   -0.14532E-07  3208   0.336E-03
   1 F= -.90859443E+03 E0= -.90859443E+03  d E =-.790012E-42
  in kB     -21.89949    -5.30830    -6.25486    -0.02655    -0.33650     0.02209
  largest force 8.8 meV/Å
point 6
DAV:  14    -0.908594457591E+03   -0.84619E-08   -0.19061E-07  3000   0.381E-03
   1 F= -.90859446E+03 E0= -.90859446E+03  d E =-.114176E-13
  in kB     -21.88855    -5.33338    -6.30157    -0.01478    -0.30821     0.02085
  largest force 5.6 meV/Å
point 7
DAV:  14    -0.908594454802E+03   -0.81636E-08   -0.12291E-07  2960   0.326E-03
   1 F= -.90859445E+03 E0= -.90859445E+03  d E =-.595066E-15
  in kB     -21.90843    -5.32827    -6.26237    -0.01394    -0.29364     0.02664
  largest force 4.9 meV/Å
point 8
DAV:  14    -0.908594461078E+03   -0.22847E-08   -0.87162E-08  2944   0.229E-03
   1 F= -.90859446E+03 E0= -.90859446E+03  d E =-.704684E-16
  in kB     -21.91346    -5.33926    -6.28782    -0.01268    -0.30372     0.02416
  largest force 1.6 meV/Å
point 9
DAV:  14    -0.908594461121E+03    0.18190E-09   -0.87546E-09  2864   0.705E-04
   1 F= -.90859446E+03 E0= -.90859446E+03  d E =-.164807E-16
  in kB     -21.91437    -5.34163    -6.28899    -0.01235    -0.30343     0.02384
  largest force 1.4 meV/Å
```

The last point's cell, positions and forces are:

```
  volume of cell :      837.40
      direct lattice vectors                 reciprocal lattice vectors
     7.791848900 -0.002217900 -0.001082000     0.128362306  0.064397439  0.034071122
    -3.891738600  7.749885100  0.014082000     0.000041152  0.128996814  0.031931908
    -1.958443600 -3.431185400 13.863643400     0.000009976 -0.000126003  0.072101335

 POSITION                                       TOTAL-FORCE (eV/Angst)
 -----------------------------------------------------------------------------------
      2.52575      1.52689      1.79782        -0.000208      0.000020      0.000012
      0.48317      2.22258      7.86149         0.000040     -0.000082     -0.000103
      2.58599      2.83298      9.12638         0.000070      0.000017      0.000057
      2.34178      1.75682      5.78343         0.000006      0.000099     -0.000001
      2.76897      4.57397      5.63295        -0.000077      0.000019      0.000077
      0.48567      1.09001      3.80541        -0.000041     -0.000001      0.000060
      2.56108     -0.59246      4.84379         0.000108      0.000006     -0.000070
      0.48462      0.23626      0.62548        -0.000026     -0.000267     -0.000001
      0.48617      3.54542      5.97713        -0.000023      0.000142     -0.000100
      2.08347      3.24804      3.61015        -0.000012     -0.000210      0.000113
      4.37661      0.19073      3.21709         0.000027      0.000189     -0.000014
     -1.79750      4.57122      5.63520         0.000136      0.000021     -0.000049
      6.24789      1.53294      1.78932         0.000243     -0.000034      0.000083
      0.48668      5.45562      4.31055        -0.000031      0.000011      0.000004
     -1.61743      2.83290      9.13099         0.000083      0.000179      0.000144
     -1.36966      1.75826      5.77270        -0.000020      0.000067     -0.000124
      2.08699     -0.63549      2.56904        -0.000072     -0.000040     -0.000244
      4.38274      2.27876      4.18266        -0.000031     -0.000046      0.000104
      6.20230     -0.59304      4.82817        -0.000257     -0.000050      0.000027
      4.39746      0.29569      0.54556         0.000046      0.000370      0.000179
      4.38272      2.76967      7.04902         0.000033     -0.000061     -0.000020
     -1.11044      3.25136      3.60632        -0.000111     -0.000140      0.000041
      2.76683      7.10890      2.55960        -0.000174     -0.000099      0.000014
     -3.40848      5.82121      4.20197        -0.000016      0.000059      0.000134
      2.47264      4.51793     10.63881        -0.000911     -0.000024     -0.000029
      2.45464      5.28731      3.66586         0.000288      0.000095      0.000199
      2.58818      1.19129      3.78343         0.000143      0.000536     -0.000475
      2.24830      3.30451      7.20301         0.000030     -0.000172     -0.000151
     -1.44240      7.35379      0.43870         0.000436      0.001117     -0.000037
     -1.50887      4.50934     10.64240         0.000917      0.000007     -0.000250
     -1.48125      5.28616      3.67248        -0.000335      0.000080      0.000073
      6.17497      1.18960      3.76387         0.000202     -0.000240      0.000359
     -1.27716      3.29589      7.20166         0.000073      0.000129      0.000240
      2.43820      7.33252      0.39149        -0.000719      0.001138      0.000262
      0.49262      4.89935      1.13220         0.000167      0.000091      0.000228
      0.49165      2.41994     11.68791         0.000100     -0.000597      0.000257
      0.47399     -1.58198     12.26952        -0.000086     -0.000574     -0.000046
      0.48120      5.56444      8.42728        -0.000030     -0.000397     -0.000186
      4.38275      4.60843      1.21476        -0.000305      0.000640     -0.000545
     -3.42592      2.42560     11.76465        -0.000112     -0.000754     -0.000223
      4.37971     -1.59168     12.21243         0.000106     -0.000814      0.000098
     -3.41186      5.61716      8.49135         0.000340     -0.000428     -0.000098
 -----------------------------------------------------------------------------------
    total drift:                                0.000872      0.003860      0.016279
```

Strain 1 reversed is ε₁ = −1%.

```
point 1
DAV:  13    -0.908579510045E+03   -0.96214E-06   -0.92593E-07  3728   0.752E-03
   1 F= -.90857951E+03 E0= -.90857951E+03  d E =-.946511E-25
  in kB      19.53397    -0.05182    -0.34901    -0.00436     0.38398     0.03378
  largest force 167.8 meV/Å
point 2
DAV:  10    -0.908591822650E+03   -0.12466E-05   -0.70220E-06  4904   0.187E-02
   1 F= -.90859182E+03 E0= -.90859182E+03  d E =-.372004E-19
  in kB      13.65667    -3.56626    -2.63391     0.04357     0.34241     0.03182
  largest force 97.6 meV/Å
point 3
DAV:  12    -0.908575673250E+03    0.33090E-06   -0.20664E-06  3904   0.181E-02
   1 F= -.90857567E+03 E0= -.90857567E+03  d E =-.239398E-22
  in kB      12.10550    -4.89871    -2.97650    -0.11881     0.21824    -0.10550
  largest force 329.6 meV/Å
point 4
DAV:  12    -0.908593103209E+03    0.41216E-06   -0.16681E-06  3752   0.176E-02
   1 F= -.90859310E+03 E0= -.90859310E+03  d E =-.166383E-24
  in kB      13.94744    -3.56309    -2.52131    -0.00383     0.42600     0.00767
  largest force 9.7 meV/Å
point 5
DAV:  14    -0.908593087865E+03   -0.31432E-08   -0.15879E-07  3408   0.341E-03
   1 F= -.90859309E+03 E0= -.90859309E+03  d E =-.601822E-24
  in kB      14.09758    -3.44352    -2.49996     0.01428     0.34743     0.01398
  largest force 26.6 meV/Å
point 6
DAV:  14    -0.908593132852E+03   -0.12507E-07   -0.19877E-07  3128   0.355E-03
   1 F= -.90859313E+03 E0= -.90859313E+03  d E =-.385516E-23
  in kB      14.14021    -3.38623    -2.44695     0.00689     0.29241    -0.00735
  largest force 11.2 meV/Å
point 7
DAV:  14    -0.908593162892E+03   -0.37639E-07   -0.14237E-07  2968   0.279E-03
   1 F= -.90859316E+03 E0= -.90859316E+03  d E =-.931514E-23
  in kB      14.02489    -3.49296    -2.50993    -0.00134     0.38985     0.01310
  largest force 6.8 meV/Å
point 8
DAV:  14    -0.908593170837E+03   -0.17637E-07   -0.13326E-07  2912   0.260E-03
   1 F= -.90859317E+03 E0= -.90859317E+03  d E =-.181446E-22
  in kB      14.05906    -3.44391    -2.47313     0.00843     0.33789     0.00195
  largest force 2.9 meV/Å
point 9
DAV:  14    -0.908593170887E+03   -0.16298E-08   -0.12808E-08  2816   0.734E-04
   1 F= -.90859317E+03 E0= -.90859317E+03  d E =-.373990E-22
  in kB      14.05826    -3.44371    -2.47435     0.00827     0.33771     0.00162
  largest force 1.6 meV/Å
```

The last point's cell, positions and forces are:

```
  volume of cell :      820.81
      direct lattice vectors                 reciprocal lattice vectors
     7.637554900 -0.002217900 -0.001082000     0.130955483  0.064397437  0.034071122
    -3.814674400  7.749885100  0.014082000     0.000041984  0.128996814  0.031931908
    -1.919662600 -3.431185400 13.863643400     0.000010178 -0.000126003  0.072101335

 POSITION                                       TOTAL-FORCE (eV/Angst)
 -----------------------------------------------------------------------------------
      2.46259      1.53815      1.80292         0.000146      0.000121      0.000020
      0.47383      2.20877      7.85422        -0.000042      0.000035      0.000050
      2.54535      2.83095      9.13067         0.000139      0.000209      0.000187
      2.28801      1.75469      5.78326        -0.000233     -0.000047      0.000102
      2.75777      4.55551      5.61790        -0.000024     -0.000143      0.000031
      0.47636      1.06390      3.81899        -0.000093     -0.000166     -0.000062
      2.52510     -0.58582      4.84680        -0.000000     -0.000260     -0.000018
      0.47344      0.26917      0.64298         0.000126      0.000300      0.000097
      0.47588      3.55989      5.97525        -0.000167      0.000046      0.000292
      2.00759      3.25226      3.60743         0.000054     -0.000143     -0.000051
      4.29019      0.19247      3.20247        -0.000142      0.000026      0.000060
     -1.80583      4.55433      5.62137        -0.000036     -0.000279      0.000020
      6.13790      1.54826      1.79800         0.000045      0.000190     -0.000089
      0.47764      5.46074      4.34295        -0.000107     -0.000121      0.000023
     -1.59735      2.82935      9.13499         0.000090     -0.000038      0.000304
     -1.33678      1.75601      5.77353         0.000062     -0.000009      0.000066
     -1.77059      7.10920      2.57640         0.000160     -0.000123     -0.000311
      4.29610      2.30434      4.17753        -0.000129     -0.000064      0.000070
      6.06610     -0.58728      4.82990        -0.000022     -0.000291      0.000031
      4.31333      0.31737      0.57102        -0.000101      0.000231     -0.000101
      4.29468      2.72992      7.05666        -0.000117     -0.000221     -0.000046
     -1.05247      3.25638      3.60645        -0.000104     -0.000321      0.000019
      2.71347      7.10367      2.55048        -0.000291     -0.000293     -0.000072
     -3.34059      5.88449      4.20633        -0.000100      0.000031     -0.000047
      2.41922      4.51322     10.63541        -0.001105     -0.000402     -0.000367
      2.41068      5.28424      3.66360         0.000262     -0.000093     -0.000437
      2.53531      1.19461      3.78432        -0.000241     -0.000134      0.000234
      2.21483      3.30640      7.20352         0.000122     -0.000537      0.000402
     -1.41539      7.34169      0.43454        -0.000089      0.000774      0.000170
     -1.47753      4.50306     10.63866         0.001406      0.000206     -0.000636
     -1.45577      5.28256      3.67082        -0.000383     -0.000040     -0.000328
      6.05503      1.19312      3.76447        -0.000145      0.000009      0.000023
     -1.26349      3.29805      7.20229        -0.000498     -0.000416      0.000441
      2.39273      7.31313      0.38293         0.000504      0.001147     -0.000131
      0.48246      4.89148      1.12490         0.000161     -0.000025     -0.000448
      0.48182      2.39701     11.68421         0.000292      0.000210     -0.000167
      0.46533     -1.58202     12.27053        -0.000013      0.000438      0.000186
      0.47208      5.57772      8.41690         0.000327      0.000242      0.000208
      4.29683      4.59878      1.20995        -0.000140     -0.000074      0.000544
     -3.35862      2.40947     11.77056         0.000067     -0.000194     -0.000030
      4.29082     -1.59344     12.21874        -0.000102      0.000141     -0.000267
     -3.34352      5.62291      8.47328         0.000459      0.000077      0.000027
 -----------------------------------------------------------------------------------
    total drift:                               -0.001497      0.005458      0.014964
```

Strain 2 is ε₂ = 1%.

```
point 1
DAV:  13    -0.908598933676E+03   -0.92728E-06   -0.11186E-06  3776   0.788E-03
   1 F= -.90859893E+03 E0= -.90859893E+03  d E =-.202774E-22
  in kB      -8.43923   -20.54456   -10.80745    -0.00563     0.30432     0.02370
  largest force 180.3 meV/Å
point 2
DAV:  11    -0.908620376404E+03    0.12190E-05   -0.68269E-06  4712   0.165E-02
   1 F= -.90862038E+03 E0= -.90862038E+03  d E =-.101347E-31
  in kB      -5.36848   -11.56245    -5.88409    -0.01344     0.24007     0.00839
  largest force 55.6 meV/Å
point 3
DAV:  10    -0.908619690091E+03    0.42823E-06   -0.35758E-06  4072   0.122E-02
   1 F= -.90861969E+03 E0= -.90861969E+03  d E =-.480139E-34
  in kB      -4.86369   -11.64385    -5.83374    -0.00234    -0.02417    -0.00201
  largest force 82.6 meV/Å
point 4
DAV:   8    -0.908621412496E+03    0.64712E-07   -0.89047E-06  4864   0.198E-02
   1 F= -.90862141E+03 E0= -.90862141E+03  d E =-.695037E-37
  in kB      -5.39481   -12.08014    -6.11121    -0.01878     0.06949     0.02728
  largest force 8.6 meV/Å
point 5
DAV:  14    -0.908621409761E+03   -0.89785E-07   -0.19322E-07  3200   0.421E-03
   1 F= -.90862141E+03 E0= -.90862141E+03  d E =-.264613E-34
  in kB      -5.37256   -11.99275    -6.06102    -0.00917     0.04372     0.00914
  largest force 16.2 meV/Å
point 6
DAV:  14    -0.908621439277E+03   -0.14370E-07   -0.14108E-07  2968   0.299E-03
   1 F= -.90862144E+03 E0= -.90862144E+03  d E =-.256305E-32
  in kB      -5.33392   -11.93283    -6.04980    -0.01502     0.03024     0.02024
  largest force 9.8 meV/Å
point 7
DAV:  14    -0.908621464725E+03    0.87894E-08   -0.13549E-07  2960   0.424E-03
   1 F= -.90862146E+03 E0= -.90862146E+03  d E =-.233215E-30
  in kB      -5.31964   -11.90066    -5.98759    -0.01841     0.01217     0.02432
  largest force 5.8 meV/Å
point 8
DAV:  14    -0.908621482291E+03    0.52089E-07   -0.11975E-07  2944   0.412E-03
   1 F= -.90862148E+03 E0= -.90862148E+03  d E =-.375997E-29
  in kB      -5.32052   -11.92331    -6.03147    -0.01420    -0.01142     0.01367
  largest force 4.9 meV/Å
point 9
DAV:  14    -0.908621471518E+03   -0.45104E-07   -0.16245E-07  2896   0.397E-03
   1 F= -.90862147E+03 E0= -.90862147E+03  d E =-.223311E-28
  in kB      -5.31347   -11.91398    -5.99838    -0.01810    -0.01519     0.01716
  largest force 5.8 meV/Å
point 10
DAV:  14    -0.908621471546E+03   -0.36067E-07   -0.15232E-08  2744   0.143E-03
   1 F= -.90862147E+03 E0= -.90862147E+03  d E =-.185927E-27
  in kB      -5.31881   -11.92000    -6.00356    -0.01760    -0.01550     0.01703
  largest force 3.8 meV/Å
```

The last point's cell, positions and forces are:

```
  volume of cell :      837.40
      direct lattice vectors                 reciprocal lattice vectors
     7.714701900 -0.002240100 -0.001082000     0.129645929  0.063759839  0.034071122
    -3.853206500  7.827384000  0.014082000     0.000041564  0.127719617  0.031931908
    -1.939053100 -3.465497300 13.863643400     0.000010076 -0.000124755  0.072101335

 POSITION                                       TOTAL-FORCE (eV/Angst)
 -----------------------------------------------------------------------------------
      2.48836      1.53413      1.80350        -0.000147     -0.000123     -0.000066
      0.47898      2.25513      7.84759         0.000141      0.000049      0.000088
      2.56735      2.86355      9.11972         0.000439      0.000469     -0.000027
      2.30728      1.78676      5.77986        -0.000140      0.000127      0.000213
      2.75686      4.62262      5.62773        -0.000072     -0.000044     -0.000072
      0.48076      1.10648      3.80227         0.000157     -0.000211      0.000078
      2.53712     -0.57853      4.84166         0.000083      0.000226     -0.000154
      0.47921      0.24041      0.63698        -0.000001     -0.000797     -0.000114
      0.48087      3.59586      5.96675         0.000194     -0.000120      0.000137
      2.07426      3.29409      3.60445        -0.000180     -0.000211      0.000207
      4.33305      0.20378      3.21299        -0.000081      0.000236     -0.000260
     -1.79585      4.62102      5.63088         0.000033     -0.000076     -0.000171
      6.19814      1.54363      1.79806         0.000341     -0.000080     -0.000042
      0.48138      5.52729      4.32914        -0.000089     -0.000043     -0.000307
     -1.60756      2.86309      9.12401        -0.000510      0.000997     -0.000054
     -1.34540      1.78776      5.77003         0.000171      0.000239      0.000032
     -1.78254      7.18004      2.58142         0.000249     -0.000505     -0.000314
      4.33913      2.29680      4.18992         0.000077     -0.000197      0.000163
      6.13936     -0.58066      4.82504        -0.000305      0.000199     -0.000016
      4.35578      0.29433      0.56837         0.000051      0.000717      0.000392
      4.33879      2.79306      7.03617         0.000132      0.000098     -0.000073
     -1.11134      3.29833      3.60253         0.000185     -0.000238      0.000122
      2.73342      7.17457      2.55619         0.000011     -0.000558     -0.000273
     -3.37510      5.91384      4.20592        -0.000209      0.000459      0.000301
      2.44773      4.53911     10.63896        -0.003686     -0.000431      0.000770
      2.43189      5.34358      3.66582         0.000053      0.000057      0.000186
      2.56176      1.20709      3.78560        -0.001192     -0.002190      0.002027
      2.23159      3.34412      7.19511         0.000029     -0.000092     -0.000369
     -1.42861      7.41393      0.44259         0.000504      0.000253     -0.000163
     -1.49156      4.53076     10.64196         0.003679     -0.000686      0.000825
     -1.46920      5.34197      3.67254        -0.000412      0.000027     -0.000237
      6.11427      1.20534      3.76658         0.000222     -0.000371      0.000455
     -1.27008      3.33604      7.19371        -0.000066     -0.000434     -0.000546
      2.41562      7.38826      0.39300        -0.000246      0.002394     -0.001420
      0.48674      4.95447      1.13580        -0.000737     -0.000583     -0.000327
      0.48675      2.43216     11.69268        -0.000010      0.000154     -0.000219
      0.47161     -1.63061     12.27101        -0.000010      0.000227      0.000483
      0.47703      5.60156      8.42739        -0.000081      0.000939      0.000126
      4.33851      4.66642      1.21563         0.001581      0.000490     -0.000576
     -3.39130      2.44163     11.77325        -0.000098     -0.000279      0.000250
      4.33650     -1.64136     12.21705        -0.000052     -0.000803     -0.000738
     -3.37776      5.65148      8.48827        -0.000008      0.000715     -0.000319
 -----------------------------------------------------------------------------------
    total drift:                                0.003530      0.005352      0.026041
```

Strain 2 reversed is ε₂ = −1%.

```
point 1
DAV:  13    -0.908596218325E+03   -0.88011E-06   -0.74166E-07  3696   0.703E-03
   1 F= -.90859622E+03 E0= -.90859622E+03  d E =-.198549E-33
  in kB      -0.07118    12.92515     2.35393     0.00330    -0.30809     0.01609
  largest force 186.9 meV/Å
point 2
DAV:  11    -0.908619084206E+03    0.10701E-06   -0.16331E-05  6496   0.253E-02
   1 F= -.90861908E+03 E0= -.90861908E+03  d E =-.559973E-21
  in kB      -3.49567     3.45395    -3.01362     0.01426    -0.13490     0.02344
  largest force 46.0 meV/Å
point 3
DAV:   9    -0.908619374898E+03    0.73771E-07   -0.20028E-06  3864   0.123E-02
   1 F= -.90861937E+03 E0= -.90861937E+03  d E =-.527461E-26
  in kB      -3.63156     3.63346    -2.60143    -0.01569     0.10684     0.04170
  largest force 24.7 meV/Å
point 4
DAV:   7    -0.908619652083E+03   -0.27592E-06   -0.12512E-05  5560   0.209E-02
   1 F= -.90861965E+03 E0= -.90861965E+03  d E =-.269496E-30
  in kB      -3.56297     3.71074    -2.79964     0.00710     0.03805     0.02325
  largest force 10.0 meV/Å
point 5
DAV:  14    -0.908619646329E+03   -0.56025E-09   -0.16606E-07  3200   0.288E-03
   1 F= -.90861965E+03 E0= -.90861965E+03  d E =-.990231E-39
  in kB      -3.47720     3.77340    -2.77084     0.00669    -0.01002     0.02543
  largest force 22.4 meV/Å
point 6
DAV:  14    -0.908619680096E+03   -0.23341E-07   -0.25559E-07  2992   0.361E-03
   1 F= -.90861968E+03 E0= -.90861968E+03  d E =-.342065E-36
  in kB      -3.47010     3.76498    -2.74538    -0.00026     0.00749     0.03308
  largest force 7.4 meV/Å
point 7
DAV:  14    -0.908619679277E+03   -0.13366E-07   -0.12267E-07  2960   0.266E-03
   1 F= -.90861968E+03 E0= -.90861968E+03  d E =-.218971E-33
  in kB      -3.47991     3.74811    -2.78098     0.01288     0.01560     0.02074
  largest force 2.0 meV/Å
point 8
DAV:  14    -0.908619679314E+03    0.11642E-09   -0.15618E-08  2936   0.876E-04
   1 F= -.90861968E+03 E0= -.90861968E+03  d E =-.237859E-31
  in kB      -3.48148     3.74573    -2.78275     0.01273     0.01597     0.02044
  largest force 1.9 meV/Å
```

The last point's cell, positions and forces are:

```
  volume of cell :      820.81
      direct lattice vectors                 reciprocal lattice vectors
     7.714701900 -0.002195700 -0.001082000     0.129645928  0.065047918  0.034071122
    -3.853206500  7.672386200  0.014082000     0.000041563  0.130299813  0.031931907
    -1.939053100 -3.396873500 13.863643400     0.000010076 -0.000127275  0.072101335

 POSITION                                       TOTAL-FORCE (eV/Angst)
 -----------------------------------------------------------------------------------
      2.49965      1.52905      1.79842         0.000178     -0.000058     -0.000264
      0.47787      2.17817      7.86793        -0.000292      0.000076     -0.000401
      2.56471      2.80001      9.13696        -0.000092      0.000984      0.000352
      2.32330      1.72531      5.78759        -0.000044      0.000133     -0.000408
      2.76984      4.50674      5.62241         0.000103      0.000243      0.000018
      0.48125      1.04690      3.82297        -0.000323      0.000313     -0.000003
      2.54620     -0.59992      4.84980        -0.000121      0.000429     -0.000316
      0.47936      0.26430      0.63303         0.000065      0.000237      0.000443
      0.48091      3.51129      5.98571        -0.000312     -0.000071      0.000469
      2.01335      3.20554      3.61344         0.000416      0.000375     -0.000139
      4.33379      0.17907      3.20907        -0.000213      0.000362      0.000003
     -1.80813      4.50446      5.62481        -0.000182      0.000328      0.000304
      6.18814      1.53526      1.79055        -0.000400     -0.000192      0.000158
      0.48245      5.39249      4.31959         0.000003      0.000467      0.000280
     -1.60726      2.80021      9.14197        -0.000135     -0.000570      0.000105
     -1.36180      1.72695      5.77706        -0.000144      0.000290     -0.000226
     -1.79171      7.04148      2.57791         0.000068      0.000300      0.000358
      4.33970      2.28584      4.16978        -0.000231     -0.000352     -0.000034
      6.13122     -0.60016      4.83426        -0.000002      0.000272     -0.000120
      4.35500      0.31911      0.54925        -0.000305     -0.000832     -0.000004
      4.33848      2.70958      7.06893        -0.000218     -0.000032     -0.000174
     -1.04845      3.20889      3.61016        -0.000432      0.000305     -0.000068
      2.74558      7.03584      2.55428         0.000089      0.000143      0.000516
     -3.37436      5.79127      4.20028        -0.000282      0.000186      0.000043
      2.44580      4.49280     10.63457        -0.000242     -0.000904     -0.000158
      2.43355      5.22503      3.66227        -0.000702      0.000468      0.000735
      2.56119      1.17691      3.78366        -0.000223      0.000232     -0.000709
      2.23200      3.26794      7.21167         0.000027     -0.001642      0.000224
     -1.42868      7.28183      0.43103        -0.000909      0.000681     -0.000216
     -1.49338      4.48351     10.63903         0.000953      0.000393     -0.000035
     -1.46881      5.22388      3.66916         0.000267      0.000597      0.000242
      6.11637      1.17526      3.76370        -0.000053      0.000201     -0.000519
     -1.27149      3.25928      7.21044        -0.000545     -0.000391      0.000515
      2.41524      7.25767      0.38274         0.000176      0.001722     -0.000400
      0.48829      4.83628      1.11874        -0.000262     -0.001471      0.000228
      0.48643      2.38727     11.67899         0.000637     -0.000401      0.000265
      0.46869     -1.53314     12.26939         0.000786     -0.000771      0.000053
      0.47548      5.54136      8.41696         0.000591      0.000207      0.000459
      4.34022      4.53991      1.20823         0.000214      0.000096     -0.000823
     -3.39339      2.39534     11.76084         0.000482     -0.000700      0.000318
      4.33568     -1.54405     12.21538         0.000842     -0.001515     -0.000750
     -3.37848      5.58937      8.47515         0.000768     -0.000137     -0.000322
 -----------------------------------------------------------------------------------
    total drift:                                0.002037      0.005087      0.007014
```

Strain 3 is ε₃ = 1%.

```
point 1
DAV:  13    -0.908588916001E+03   -0.83793E-06   -0.10891E-06  3744   0.818E-03
   1 F= -.90858892E+03 E0= -.90858892E+03  d E =-.443559E-30
  in kB      -8.19233   -10.75394   -24.09132    -0.00276     0.06676     0.03898
  largest force 253.5 meV/Å
point 2
DAV:  11    -0.908612378370E+03    0.81430E-06   -0.51657E-06  4288   0.199E-02
   1 F= -.90861238E+03 E0= -.90861238E+03  d E =-.857040E-31
  in kB      -6.15142    -5.66979   -13.60358    -0.08059    -0.37252    -0.06753
  largest force 60.7 meV/Å
point 3
DAV:  11    -0.908606333862E+03    0.54311E-06   -0.10807E-05  5440   0.208E-02
   1 F= -.90860633E+03 E0= -.90860633E+03  d E =-.247095E-26
  in kB      -6.14216    -5.56940   -13.50458     0.07976    -0.65532     0.18814
  largest force 135.1 meV/Å
point 4
DAV:  10    -0.908613705132E+03    0.15193E-05   -0.17713E-05  6720   0.273E-02
   1 F= -.90861371E+03 E0= -.90861371E+03  d E =-.176245E-22
  in kB      -6.08966    -6.14824   -14.72876    -0.00164    -0.78572     0.02557
  largest force 36.8 meV/Å
point 5
DAV:  14    -0.908614200811E+03   -0.34888E-07   -0.24151E-07  3520   0.360E-03
   1 F= -.90861420E+03 E0= -.90861420E+03  d E =-.101757E-21
  in kB      -6.25968    -6.04348   -14.58099    -0.01356    -0.67427     0.04525
  largest force 19.6 meV/Å
point 6
DAV:  14    -0.908614224088E+03   -0.26092E-07   -0.21229E-07  3096   0.302E-03
   1 F= -.90861422E+03 E0= -.90861422E+03  d E =-.912880E-21
  in kB      -6.20469    -6.00069   -14.40828    -0.02089    -0.66347     0.03878
  largest force 29.5 meV/Å
point 7
DAV:  14    -0.908614259509E+03   -0.64123E-07   -0.32290E-07  3136   0.448E-03
   1 F= -.90861426E+03 E0= -.90861426E+03  d E =-.729141E-20
  in kB      -6.20528    -6.01254   -14.38610    -0.02276    -0.68567     0.01882
  largest force 15.8 meV/Å
point 8
DAV:  14    -0.908614272065E+03   -0.13795E-07   -0.14270E-07  3048   0.284E-03
   1 F= -.90861427E+03 E0= -.90861427E+03  d E =-.876175E-20
  in kB      -6.21234    -6.00947   -14.45418    -0.02061    -0.66180     0.03948
  largest force 3.5 meV/Å
point 9
DAV:  14    -0.908614285182E+03    0.18263E-08   -0.12822E-07  2896   0.265E-03
   1 F= -.90861429E+03 E0= -.90861429E+03  d E =-.209416E-19
  in kB      -6.20996    -6.01711   -14.46832    -0.01786    -0.67581     0.03610
  largest force 3.6 meV/Å
point 10
DAV:  14    -0.908614285208E+03   -0.23429E-08   -0.15253E-08  2792   0.988E-04
   1 F= -.90861429E+03 E0= -.90861429E+03  d E =-.378254E-19
  in kB      -6.21233    -6.02051   -14.47037    -0.01772    -0.67537     0.03598
  largest force 2.6 meV/Å
```

The last point's cell, positions and forces are:

```
  volume of cell :      837.40
      direct lattice vectors                 reciprocal lattice vectors
     7.714701900 -0.002217900 -0.001092800     0.129645929  0.064397438  0.033733784
    -3.853206500  7.749885100  0.014222800     0.000041564  0.128996814  0.031615750
    -1.939053100 -3.431185400 14.002279800     0.000010076 -0.000126003  0.071387461

 POSITION                                       TOTAL-FORCE (eV/Angst)
 -----------------------------------------------------------------------------------
      2.49063      1.53487      1.82904         0.000343     -0.000054      0.000484
      0.47895      2.21183      7.90498        -0.000008     -0.000179     -0.000312
      2.55820      2.82460      9.19931         0.000090      0.000193      0.000195
      2.31461      1.77895      5.81633         0.000261     -0.000183     -0.000272
      2.75990      4.57199      5.67815        -0.000327      0.000212      0.000050
      0.48074      1.08472      3.84211         0.000002      0.000181     -0.000072
      2.53948     -0.57587      4.87942        -0.000375      0.000083      0.000145
      0.47916      0.24682      0.64798         0.000358      0.000636      0.000244
      0.48060      3.58158      6.04792         0.000110     -0.000386     -0.000069
      2.04265      3.26237      3.64386        -0.000033      0.000045      0.000287
      4.33322      0.20281      3.24573         0.000036     -0.000019      0.000496
     -1.79929      4.57083      5.68173         0.000183      0.000188     -0.000029
      6.19487      1.54539      1.82455        -0.000437     -0.000202      0.000646
      0.48168      5.46883      4.36498         0.000010      0.000226      0.000523
     -1.59847      2.82354      9.20385        -0.000108      0.000183     -0.000120
     -1.35351      1.78022      5.80738        -0.000140     -0.000172     -0.000335
     -1.78111      7.11300      2.60838        -0.000220      0.000358      0.000181
      4.33891      2.30463      4.20906        -0.000034      0.000158     -0.000403
      6.13637     -0.57703      4.86362         0.000307      0.000306     -0.000298
      4.35454      0.30529      0.57858        -0.000015     -0.000826     -0.000134
      4.33853      2.75320      7.11457        -0.000137     -0.000036      0.000018
     -1.07862      3.26623      3.64343        -0.000115      0.000091     -0.000033
      2.73357      7.10855      2.58447        -0.000064      0.000372      0.000448
     -3.37532      5.86021      4.24901         0.000358     -0.000136     -0.000520
      2.44614      4.48051     10.74045        -0.002425     -0.000871      0.000499
      2.43296      5.29525      3.71014        -0.000065      0.000183      0.000192
      2.56059      1.20434      3.81419         0.000479      0.001016     -0.001115
      2.23320      3.30990      7.26687        -0.000176     -0.000831     -0.000092
     -1.42861      7.33750      0.45293        -0.000725      0.001550     -0.001106
     -1.48984      4.47095     10.74393         0.002477     -0.000805      0.000417
     -1.47018      5.29360      3.71779         0.000081      0.000259      0.000601
      6.11524      1.20319      3.79566         0.000189     -0.000220     -0.000245
     -1.27179      3.30197      7.26568        -0.000079     -0.000777      0.000080
      2.41421      7.31438      0.40493         0.000599      0.000529     -0.001167
      0.48698      4.89662      1.15736         0.000433     -0.000882     -0.000525
      0.48774      2.38743     11.82925        -0.000214      0.000041     -0.000260
      0.47155     -1.62046     12.38492         0.000368      0.000071      0.000809
      0.47720      5.55682      8.52725         0.000155      0.000536      0.000007
      4.34046      4.60844      1.24779        -0.001536     -0.000806      0.001002
     -3.39101      2.39734     11.90281        -0.000116     -0.000385      0.000494
      4.33582     -1.63032     12.33370         0.000472     -0.000615     -0.000028
     -3.37717      5.60372      8.58481         0.000036      0.000970     -0.000682
 -----------------------------------------------------------------------------------
    total drift:                                0.001958      0.008467      0.014935
```

Strain 3 reversed is ε₃ = −1%.

```
point 1
DAV:  12    -0.908586414226E+03   -0.20780E-05   -0.14772E-06  3808   0.814E-03
   1 F= -.90858641E+03 E0= -.90858641E+03  d E =-.254995E-26
  in kB      -0.32615     2.40141    16.71755     0.00444    -0.08972     0.01036
  largest force 283.7 meV/Å
point 2
DAV:  12    -0.908612683808E+03   -0.20392E-06   -0.22208E-06  3808   0.131E-02
   1 F= -.90861268E+03 E0= -.90861268E+03  d E =-.945257E-32
  in kB      -2.40596    -2.93175     5.68109     0.06622     0.56944     0.01664
  largest force 45.8 meV/Å
point 3
DAV:   9    -0.908613216435E+03   -0.20728E-06   -0.26184E-06  3936   0.144E-02
   1 F= -.90861322E+03 E0= -.90861322E+03  d E =-.408203E-39
  in kB      -2.49496    -2.77371     5.83504    -0.02416     0.89639     0.08672
  largest force 44.9 meV/Å
point 4
DAV:   8    -0.908613605478E+03    0.58980E-06   -0.10170E-05  4936   0.209E-02
   1 F= -.90861361E+03 E0= -.90861361E+03  d E =-.938516E-40
  in kB      -2.51304    -2.71239     5.99886     0.01875     0.85080     0.02519
  largest force 38.0 meV/Å
point 5
DAV:  14    -0.908613636011E+03   -0.51950E-08   -0.18973E-07  3208   0.339E-03
   1 F= -.90861364E+03 E0= -.90861364E+03  d E =-.167275E-35
  in kB      -2.39792    -2.66072     6.09409    -0.00390     0.80580     0.05108
  largest force 26.4 meV/Å
point 6
DAV:  14    -0.908613709870E+03   -0.45678E-07   -0.28519E-07  3072   0.333E-03
   1 F= -.90861371E+03 E0= -.90861371E+03  d E =-.144137E-34
  in kB      -2.43684    -2.65658     6.03724    -0.00233     0.82714     0.04707
  largest force 4.8 meV/Å
point 7
DAV:  14    -0.908613721967E+03   -0.25670E-07   -0.19785E-07  2960   0.300E-03
   1 F= -.90861372E+03 E0= -.90861372E+03  d E =-.825554E-34
  in kB      -2.43600    -2.70474     5.98621    -0.00204     0.79668     0.04206
  largest force 4.4 meV/Å
point 8
DAV:  14    -0.908613724226E+03   -0.11813E-06   -0.17777E-07  2944   0.489E-03
   1 F= -.90861372E+03 E0= -.90861372E+03  d E =-.289793E-33
  in kB      -2.44881    -2.69859     6.01849     0.00294     0.80659     0.03976
  largest force 3.6 meV/Å
point 9
DAV:  14    -0.908613719346E+03   -0.10812E-07   -0.10040E-07  2912   0.236E-03
   1 F= -.90861372E+03 E0= -.90861372E+03  d E =-.510703E-33
  in kB      -2.43804    -2.65194     6.05832     0.00992     0.80803     0.03570
  largest force 2.2 meV/Å
point 10
DAV:  14    -0.908613719401E+03   -0.16735E-09   -0.10521E-08  2792   0.782E-04
   1 F= -.90861372E+03 E0= -.90861372E+03  d E =-.828285E-33
  in kB      -2.43842    -2.65232     6.05845     0.00889     0.80760     0.03593
  largest force 2.3 meV/Å
```

The last point's cell, positions and forces are:

```
  volume of cell :      820.81
      direct lattice vectors                 reciprocal lattice vectors
     7.714701900 -0.002217900 -0.001071200     0.129645929  0.064397438  0.034415275
    -3.853206500  7.749885100  0.013941200     0.000041564  0.128996814  0.032254452
    -1.939053100 -3.431185400 13.725007000     0.000010076 -0.000126003  0.072829631

 POSITION                                       TOTAL-FORCE (eV/Angst)
 -----------------------------------------------------------------------------------
      2.49712      1.53053      1.77318         0.000505     -0.000027     -0.000252
      0.47814      2.22041      7.80972        -0.000156     -0.000272      0.000065
      2.57420      2.83798      9.05657        -0.000091     -0.000371      0.000964
      2.31398      1.73035      5.75247         0.000027     -0.000107     -0.000026
      2.76696      4.55783      5.57239         0.000039     -0.000082     -0.000311
      0.48057      1.07068      3.78238         0.000156     -0.000174     -0.000304
      2.54532     -0.60405      4.81124        -0.000299     -0.000121      0.000157
      0.48011      0.25914      0.62018        -0.000364      0.000575      0.000390
      0.48071      3.52484      5.90457         0.000118     -0.000382     -0.000023
      2.04819      3.23738      3.57466         0.000177     -0.000089      0.000161
      4.33288      0.18095      3.17413        -0.000025     -0.000477      0.000126
     -1.80611      4.55472      5.57410        -0.000039     -0.000226      0.000227
      6.19200      1.53558      1.76321        -0.000775     -0.000150     -0.000024
      0.48150      5.44786      4.28509         0.000216     -0.000080      0.000664
     -1.61563      2.83849      9.06149        -0.000618     -0.000879      0.000337
     -1.35302      1.73266      5.74008         0.000021     -0.000425      0.000005
     -1.79451      7.11093      2.55145         0.000199     -0.000104     -0.000148
      4.33910      2.27624      4.15362        -0.000033     -0.000092      0.000038
      6.13112     -0.60434      4.79459         0.000390     -0.000252      0.000159
      4.35685      0.31092      0.53748        -0.000157     -0.000756     -0.000376
      4.33839      2.74840      6.99015         0.000003     -0.000109     -0.000148
     -1.08562      3.24104      3.56929         0.000009     -0.000035      0.000106
      2.74591      7.10438      2.52621        -0.000276      0.000010     -0.000453
     -3.37494      5.84816      4.15870         0.000029     -0.000630     -0.000350
      2.44885      4.54877     10.53305        -0.001061     -0.000507     -0.000552
      2.43183      5.27571      3.61855        -0.000031     -0.000145      0.000089
      2.56145      1.18021      3.75489        -0.000080      0.000018      0.000484
      2.23002      3.30078      7.13910        -0.000168      0.000501     -0.000460
     -1.42768      7.35980      0.42058        -0.000534     -0.000997      0.000937
     -1.49353      4.54079     10.53730         0.000967      0.000348     -0.000961
     -1.46871      5.27448      3.62476        -0.000079      0.000035     -0.000158
      6.11453      1.17859      3.73338         0.000160     -0.000216      0.000250
     -1.26975      3.29200      7.13769        -0.000224      0.000587      0.000041
      2.41711      7.33385      0.36977        -0.000394     -0.001083      0.000737
      0.48837      4.89585      1.09860         0.000003      0.001121     -0.001598
      0.48643      2.42930     11.54496         0.000359      0.001668     -0.000298
      0.46993     -1.54362     12.15346         0.000739      0.001419     -0.000192
      0.47565      5.58375      8.31743         0.000582      0.000665     -0.000075
      4.33919      4.59960      1.17769        -0.000719     -0.001698      0.001342
     -3.39277      2.43681     11.63328         0.000550      0.001824     -0.000648
      4.33776     -1.55486     12.09572         0.000304      0.001236     -0.000100
     -3.37810      5.63584      8.38017         0.000572      0.000481      0.000177
 -----------------------------------------------------------------------------------
    total drift:                                0.005888     -0.007458      0.004845
```

Strain 4 is ε₄ = 1.5%.

```
point 1
DAV:  13    -0.908612813795E+03   -0.81215E-06   -0.87447E-07  3728   0.736E-03
   1 F= -.90861281E+03 E0= -.90861281E+03  d E =-.336420E-18
  in kB      -4.83177    -3.74891    -4.02685    -0.00821    -7.34825     0.01456
  largest force 212.4 meV/Å
point 2
DAV:  10    -0.908635351759E+03   -0.18312E-05   -0.71024E-06  4544   0.181E-02
   1 F= -.90863535E+03 E0= -.90863535E+03  d E =-.354529E-29
  in kB      -4.72940    -4.13221    -5.05168    -0.01113    -0.85062    -0.03266
  largest force 44.7 meV/Å
point 3
DAV:  11    -0.908635719556E+03    0.84172E-06   -0.10382E-05  5752   0.182E-02
   1 F= -.90863572E+03 E0= -.90863572E+03  d E =-.996101E-36
  in kB      -4.79788    -4.50550    -5.64872     0.00290    -1.00539     0.03543
  largest force 37.8 meV/Å
point 4
DAV:   8    -0.908636602405E+03    0.49426E-06   -0.11805E-05  6088   0.265E-02
   1 F= -.90863660E+03 E0= -.90863660E+03  d E =-.371978E-37
  in kB      -4.92975    -4.50805    -5.61066    -0.00365    -1.26178     0.00416
  largest force 17.5 meV/Å
point 5
DAV:  14    -0.908636532979E+03    0.69689E-07   -0.21804E-07  3224   0.557E-03
   1 F= -.90863653E+03 E0= -.90863653E+03  d E =-.681544E-35
  in kB      -4.79373    -4.49032    -5.55751    -0.01403    -1.24436     0.01975
  largest force 32.8 meV/Å
point 6
DAV:  14    -0.908636642685E+03   -0.12893E-07   -0.18252E-07  3160   0.338E-03
   1 F= -.90863664E+03 E0= -.90863664E+03  d E =-.737418E-33
  in kB      -4.82152    -4.47896    -5.53561    -0.01045    -1.21039     0.01827
  largest force 8.8 meV/Å
point 7
DAV:  14    -0.908636652304E+03   -0.31330E-07   -0.19055E-07  3160   0.266E-03
   1 F= -.90863665E+03 E0= -.90863665E+03  d E =-.136390E-31
  in kB      -4.86693    -4.46790    -5.55697    -0.00190    -1.22564     0.00840
  largest force 9.1 meV/Å
point 8
DAV:  14    -0.908636665755E+03   -0.32909E-07   -0.13925E-07  2960   0.227E-03
   1 F= -.90863667E+03 E0= -.90863667E+03  d E =-.122218E-30
  in kB      -4.85683    -4.45156    -5.51493    -0.01046    -1.21590     0.01561
  largest force 5.4 meV/Å
point 9
DAV:  14    -0.908636669701E+03   -0.13519E-07   -0.12935E-07  2896   0.298E-03
   1 F= -.90863667E+03 E0= -.90863667E+03  d E =-.926678E-30
  in kB      -4.85136    -4.46433    -5.52675    -0.00262    -1.23085     0.00730
  largest force 3.9 meV/Å
point 10
DAV:  14    -0.908636669748E+03   -0.19500E-08   -0.13561E-08  2744   0.822E-04
   1 F= -.90863667E+03 E0= -.90863667E+03  d E =-.551048E-29
  in kB      -4.85298    -4.46541    -5.52734    -0.00201    -1.23131     0.00688
  largest force 3.0 meV/Å
```

The last point's cell, positions and forces are:

```
  volume of cell :      829.06
      direct lattice vectors                 reciprocal lattice vectors
     7.714701900 -0.002226000 -0.001098600     0.129645928  0.064145513  0.033590031
    -3.853206500  7.749990700  0.072206100     0.000041563  0.128764568  0.030966174
    -1.939053100 -3.327208100 13.837909500     0.000010076 -0.000666800  0.072106336

 POSITION                                       TOTAL-FORCE (eV/Angst)
 -----------------------------------------------------------------------------------
      2.49506      1.57284      1.81281        -0.000459      0.000497     -0.000304
      0.47869      2.23304      7.89386        -0.000088     -0.000211      0.000013
      2.55965      2.88628      9.16729        -0.000239      0.000115     -0.000256
      2.32218      1.77607      5.80346        -0.000145      0.000186     -0.000094
      2.76361      4.58114      5.65984         0.000127      0.000144     -0.000398
      0.48108      1.10682      3.82506        -0.000172     -0.000139      0.000212
      2.53962     -0.56518      4.84331         0.000222      0.000109      0.000050
      0.47940      0.29234      0.63193         0.000035     -0.000482     -0.000593
      0.48106      3.55840      6.00343        -0.000324      0.000240      0.000197
      2.04437      3.28095      3.63650        -0.000196      0.000080      0.000271
      4.33356      0.22550      3.21773        -0.000150      0.000476     -0.000110
     -1.80207      4.57983      5.66345        -0.000238      0.000165     -0.000261
      6.19205      1.58238      1.80787         0.000741      0.000401     -0.000137
      0.48209      5.48546      4.37535        -0.000286      0.000206     -0.000366
     -1.60145      2.88560      9.17142         0.000215     -0.000203     -0.000221
     -1.36032      1.77723      5.79434        -0.000063      0.000136     -0.000009
      2.06763     -0.60192      2.56177        -0.000011      0.000320      0.000199
      4.33945      2.32013      4.19845        -0.000341      0.000073      0.000239
      6.13740     -0.56633      4.82752        -0.000259      0.000073      0.000003
      4.35583      0.34406      0.56077         0.000181      0.000563      0.000130
      4.33877      2.76723      7.09443        -0.000216     -0.000193      0.000085
     -1.08007      3.28497      3.63558        -0.000066      0.000202      0.000103
      6.59102     -0.60705      2.53733         0.000008      0.000077      0.000059
     -3.37472      5.88042      4.24857         0.000051      0.000524      0.000210
      2.44495      4.60232     10.65190         0.001559     -0.001438      0.000747
      2.43152      5.31766      3.70707        -0.000242      0.000067      0.000135
      2.56145      1.22446      3.79416        -0.000063      0.000035      0.000061
      2.23122      3.31956      7.23269        -0.000291     -0.000960     -0.000799
     -1.42876      7.38314      0.49021         0.001185     -0.002775     -0.000152
     -1.49195      4.59271     10.65472        -0.000644     -0.001218      0.000301
     -1.46765      5.31622      3.71411        -0.000340      0.000366     -0.000065
      6.11542      1.22304      3.77557        -0.000055     -0.000070      0.000331
     -1.26950      3.31144      7.23151        -0.000284     -0.000204     -0.000315
      2.41617      7.35865      0.44134        -0.000433     -0.001456      0.000290
      0.48729      4.93165      1.17664         0.000075      0.000597      0.000714
      0.48629      2.51547     11.73127         0.000273      0.000594      0.000423
      0.47041     -1.47426     12.21317         0.000215      0.000230     -0.000322
      0.47639      5.60768      8.41808         0.000265      0.000548     -0.000022
      4.33951      4.64382      1.25416        -0.000087      0.000765     -0.000723
     -3.39240      2.52601     11.80888        -0.000188      0.001099      0.000372
      4.33482     -1.48355     12.15715         0.000504      0.000252     -0.000169
     -3.37885      5.66563      8.48744         0.000224      0.000206      0.000170
 -----------------------------------------------------------------------------------
    total drift:                                0.001305      0.014488     -0.011305
```

Strain 4 reversed is ε₄ = −1.5%.

```
point 1
DAV:  13    -0.908611567694E+03   -0.69509E-06   -0.10114E-06  3720   0.807E-03
   1 F= -.90861157E+03 E0= -.90861157E+03  d E =-.608861E-17
  in kB      -3.78236    -4.67014    -4.27035     0.00621     7.37674     0.02825
  largest force 214.9 meV/Å
point 2
DAV:  11    -0.908634833730E+03    0.79921E-06   -0.49430E-06  4456   0.167E-02
   1 F= -.90863483E+03 E0= -.90863483E+03  d E =-.522047E-27
  in kB      -3.99738    -4.69059    -3.63741     0.00336     1.14475     0.06222
  largest force 45.4 meV/Å
point 3
DAV:   9    -0.908634643392E+03    0.16371E-06   -0.30736E-06  3920   0.122E-02
   1 F= -.90863464E+03 E0= -.90863464E+03  d E =-.226596E-33
  in kB      -4.04538    -4.30982    -3.42316    -0.04777     1.28770     0.01403
  largest force 70.9 meV/Å
point 4
DAV:   8    -0.908635614727E+03    0.63764E-06   -0.46527E-06  4480   0.218E-02
   1 F= -.90863561E+03 E0= -.90863561E+03  d E =-.570809E-36
  in kB      -3.87349    -4.46796    -3.31265    -0.00392     1.40230     0.05731
  largest force 22.4 meV/Å
point 5
DAV:  14    -0.908635736905E+03   -0.55334E-07   -0.31574E-07  3200   0.408E-03
   1 F= -.90863574E+03 E0= -.90863574E+03  d E =-.573837E-39
  in kB      -3.93718    -4.39679    -3.36086    -0.02193     1.27870     0.04677
  largest force 16.2 meV/Å
point 6
DAV:  14    -0.908635758867E+03   -0.11169E-07   -0.16093E-07  3024   0.264E-03
   1 F= -.90863576E+03 E0= -.90863576E+03  d E =-.159021E-36
  in kB      -3.93804    -4.42148    -3.33898    -0.01332     1.29691     0.04612
  largest force 13.9 meV/Å
point 7
DAV:  14    -0.908635752478E+03   -0.22294E-07   -0.21054E-07  2960   0.371E-03
   1 F= -.90863575E+03 E0= -.90863575E+03  d E =-.637395E-35
  in kB      -3.90890    -4.43648    -3.32966    -0.01180     1.29030     0.05267
  largest force 16.0 meV/Å
point 8
DAV:  14    -0.908635776457E+03   -0.26870E-07   -0.15700E-07  2936   0.324E-03
   1 F= -.90863578E+03 E0= -.90863578E+03  d E =-.240118E-33
  in kB      -3.93453    -4.42220    -3.34014    -0.01080     1.27128     0.04423
  largest force 4.1 meV/Å
point 9
DAV:  14    -0.908635772694E+03   -0.83455E-08   -0.10488E-07  2888   0.254E-03
   1 F= -.90863577E+03 E0= -.90863577E+03  d E =-.379827E-32
  in kB      -3.93014    -4.41800    -3.33231    -0.01744     1.29957     0.05094
  largest force 1.9 meV/Å
point 10
DAV:  14    -0.908635772719E+03   -0.72760E-09   -0.12488E-08  2792   0.826E-04
   1 F= -.90863577E+03 E0= -.90863577E+03  d E =-.715780E-31
  in kB      -3.93129    -4.41876    -3.33284    -0.01759     1.29953     0.05125
  largest force 1.4 meV/Å
```

The last point's cell, positions and forces are:

```
  volume of cell :      829.06
      direct lattice vectors                 reciprocal lattice vectors
     7.714701900 -0.002209800 -0.001065400     0.129645929  0.064656608  0.034556047
    -3.853206500  7.749779500 -0.044042100     0.000041564  0.129243573  0.032901234
    -1.939053100 -3.535162700 13.889377300     0.000010076  0.000414781  0.072104446

 POSITION                                       TOTAL-FORCE (eV/Angst)
 -----------------------------------------------------------------------------------
      2.49246      1.49154      1.78838        -0.000014     -0.000088      0.000159
      0.47816      2.19928      7.82214         0.000027      0.000283     -0.000133
      2.57225      2.77666      9.08869        -0.000052     -0.000209      0.000194
      2.30754      1.73443      5.76402         0.000020      0.000144      0.000105
      2.76296      4.54838      5.59126        -0.000077      0.000264     -0.000112
      0.48088      1.04873      3.79891         0.000077      0.000009     -0.000005
      2.54515     -0.61386      4.84732         0.000083      0.000234     -0.000241
      0.47980      0.21239      0.63667        -0.000056     -0.000076     -0.000014
      0.48025      3.54735      5.94905         0.000191     -0.000017     -0.000263
      2.04673      3.21896      3.58169        -0.000015      0.000041     -0.000177
      4.33351      0.15785      3.20322        -0.000037      0.000009      0.000254
     -1.80221      4.54593      5.59298        -0.000046      0.000152      0.000049
      6.19441      1.49723      1.77971         0.000139     -0.000225      0.000223
      0.48189      5.43177      4.27583         0.000318      0.000247     -0.000289
     -1.61369      2.77565      9.09380         0.000440      0.000155      0.000158
     -1.34702      1.73648      5.75326         0.000036      0.000023     -0.000304
     -1.78902      7.07529      2.52539         0.000311     -0.000060      0.000342
      4.33927      2.26155      4.16250        -0.000002     -0.000111      0.000325
      6.13165     -0.61458      4.83166         0.000028      0.000196     -0.000259
      4.35422      0.27185      0.55546         0.000130     -0.000057     -0.000068
      4.33810      2.73522      7.01076         0.000199      0.000011     -0.000297
     -1.08307      3.22221      3.57754         0.000505     -0.000016     -0.000061
      2.74241      7.06978      2.50182         0.000110      0.000034     -0.000167
     -3.37475      5.82770      4.16013         0.000028     -0.000024     -0.000248
      2.44749      4.42751     10.62031        -0.000004      0.000396      0.000573
      2.43408      5.25352      3.62287        -0.000330      0.000274      0.000129
      2.56136      1.16063      3.77385         0.000178     -0.000196      0.000071
      2.23177      3.29104      7.17382         0.000202      0.000781      0.000228
     -1.42807      7.31199      0.38216        -0.000738      0.000470     -0.000738
     -1.49318      4.41849     10.62427        -0.000790     -0.000331      0.000825
     -1.47035      5.25214      3.62936         0.000497      0.000212      0.000083
      6.11520      1.15886      3.75425         0.000270     -0.000075      0.000344
     -1.27207      3.28345      7.17285         0.000293      0.000241      0.000066
      2.41432      7.29047      0.33464         0.000569      0.000668     -0.000850
      0.48837      4.86116      1.07981        -0.000054     -0.001439     -0.000095
      0.48776      2.30269     11.64311        -0.000401     -0.000705     -0.000289
      0.46953     -1.69131     12.32409        -0.000495     -0.000793      0.000238
      0.47693      5.53371      8.42594        -0.000395      0.000264      0.000437
      4.34009      4.56257      1.17374         0.000144      0.000525     -0.001030
     -3.39200      2.30843     11.72504        -0.000099     -0.000651     -0.000004
      4.33660     -1.70206     12.27111        -0.000327     -0.000795      0.000409
     -3.37596      5.57459      8.47627        -0.000862      0.000235      0.000431
 -----------------------------------------------------------------------------------
    total drift:                                0.002971     -0.003367      0.021608
```

Strain 5 is ε₅ = 1.5%.

```
point 1
DAV:  13    -0.908621912494E+03   -0.10100E-05   -0.10605E-06  3744   0.766E-03
   1 F= -.90862191E+03 E0= -.90862191E+03  d E =-.177395E-17
  in kB      -4.27334    -4.34804    -4.25802     0.08015    -0.01922    -4.86561
  largest force 90.7 meV/Å
point 2
DAV:   9    -0.908624040243E+03    0.88054E-06   -0.13669E-05  5528   0.241E-02
   1 F= -.90862404E+03 E0= -.90862404E+03  d E =-.326522E-20
  in kB      -4.16396    -4.42046    -4.08467    -0.22651    -0.04799    -3.19246
  largest force 91.4 meV/Å
point 3
DAV:  11    -0.908620673908E+03   -0.19179E-07   -0.10895E-05  6192   0.195E-02
   1 F= -.90862067E+03 E0= -.90862067E+03  d E =-.567463E-33
  in kB      -4.34296    -4.45627    -4.49391    -0.28304     0.16562    -2.82883
  largest force 137.8 meV/Å
point 4
DAV:  11    -0.908626705970E+03    0.74829E-06   -0.45624E-06  4664   0.146E-02
   1 F= -.90862671E+03 E0= -.90862671E+03  d E =-.754509E-34
  in kB      -4.32311    -4.49885    -4.33154    -0.07897    -0.03742    -3.45604
  largest force 24.1 meV/Å
point 5
DAV:  14    -0.908626652137E+03   -0.41131E-07   -0.21686E-07  3616   0.337E-03
   1 F= -.90862665E+03 E0= -.90862665E+03  d E =-.565265E-32
  in kB      -4.26623    -4.41897    -4.31003    -0.17450     0.02131    -3.48792
  largest force 69.6 meV/Å
point 6
DAV:  14    -0.908627071717E+03   -0.35376E-07   -0.21777E-07  3272   0.431E-03
   1 F= -.90862707E+03 E0= -.90862707E+03  d E =-.280725E-30
  in kB      -4.32659    -4.42908    -4.33174    -0.15193     0.01428    -3.46380
  largest force 33.4 meV/Å
point 7
DAV:  14    -0.908627166895E+03   -0.23771E-07   -0.17315E-07  3440   0.325E-03
   1 F= -.90862717E+03 E0= -.90862717E+03  d E =-.175161E-29
  in kB      -4.30423    -4.46254    -4.37300    -0.07182    -0.01239    -3.48713
  largest force 10.4 meV/Å
point 8
DAV:  14    -0.908627218725E+03   -0.19973E-07   -0.11533E-07  3072   0.275E-03
   1 F= -.90862722E+03 E0= -.90862722E+03  d E =-.119143E-28
  in kB      -4.31120    -4.43056    -4.33733    -0.11211     0.00077    -3.49654
  largest force 2.5 meV/Å
point 9
DAV:  14    -0.908627218780E+03   -0.24884E-08   -0.13241E-08  2888   0.756E-04
   1 F= -.90862722E+03 E0= -.90862722E+03  d E =-.121975E-27
  in kB      -4.31055    -4.42924    -4.33584    -0.11222     0.00036    -3.49619
  largest force 1.8 meV/Å
```

The last point's cell, positions and forces are:

```
  volume of cell :      829.06
      direct lattice vectors                 reciprocal lattice vectors
     7.714693800 -0.002217900  0.056778300     0.129397673  0.064397438  0.033100640
    -3.853100900  7.749885100 -0.014817000    -0.000197937  0.128996814  0.031933392
    -1.835075800 -3.431185400 13.849100500    -0.000530714 -0.000126003  0.072105315

 POSITION                                       TOTAL-FORCE (eV/Angst)
 -----------------------------------------------------------------------------------
      2.50588      1.53555      1.81941        -0.000494      0.000135      0.000127
      0.53780      2.21497      7.86116        -0.000027      0.000086      0.000000
      2.63157      2.83245      9.14688        -0.000440     -0.000044     -0.000002
      2.35024      1.75047      5.80089        -0.000001      0.000073      0.000471
      2.80306      4.56304      5.64928        -0.000227      0.000261     -0.000348
      0.50397      1.07782      3.81470        -0.000064     -0.000256      0.000445
      2.55858     -0.59101      4.86019        -0.000090      0.000017     -0.000135
      0.48580      0.25356      0.63954        -0.000360     -0.000311      0.000194
      0.52330      3.55235      5.97959         0.000127      0.000189      0.000023
      2.07258      3.25155      3.63037         0.000197     -0.000142      0.000061
      4.35736      0.19132      3.24302         0.000056      0.000159     -0.000287
     -1.76305      4.56253      5.61114         0.000113     -0.000144      0.000173
      6.20340      1.53542      1.83866         0.000153     -0.000328      0.000260
      0.50640      5.45862      4.32954        -0.000114     -0.000225     -0.000288
     -1.53999      2.83068      9.12213        -0.000455      0.000701      0.000214
     -1.31818      1.76114      5.76290        -0.000015      0.000139     -0.000231
     -1.76255      7.11188      2.56436         0.000183     -0.000424      0.000443
      4.36457      2.29070      4.21281         0.000147      0.000057     -0.000005
      6.15119     -0.58922      4.88006        -0.000432      0.000153     -0.000068
      4.35648      0.30748      0.58978         0.000378      0.000265      0.000447
      4.38269      2.75025      7.08544         0.000079      0.000083     -0.000254
     -1.05463      3.25142      3.59089        -0.000111     -0.000195      0.000059
      2.76431      7.10592      2.57893         0.000098     -0.000362     -0.000301
     -3.34942      5.85391      4.17856        -0.000210     -0.000087     -0.000168
      2.54154      4.51391     10.65253        -0.001000     -0.000394      0.001016
      2.46167      5.28468      3.68692         0.001209      0.000004     -0.000083
      2.58482      1.19211      3.79918        -0.000202     -0.000423      0.000816
      2.27969      3.29713      7.22108         0.000231     -0.000486     -0.000093
     -1.42566      7.34305      0.42033         0.000847      0.000390     -0.000466
     -1.39758      4.50858     10.63197         0.001710     -0.000094      0.000522
     -1.43982      5.28473      3.65713        -0.000138     -0.000283     -0.000694
      6.13869      1.19096      3.81408         0.000061      0.000350     -0.000900
     -1.22283      3.30387      7.19145         0.000311     -0.000908     -0.000152
      2.41912      7.32998      0.41154        -0.000888      0.000844     -0.000869
      0.51026      4.89639      1.13183        -0.000369     -0.000329     -0.000308
      0.57010      2.41319     11.69369         0.000083      0.000170      0.000157
      0.57122     -1.58228     12.27383         0.000149      0.000229      0.000274
      0.55304      5.57110      8.42517        -0.001042      0.000560      0.000243
      4.36477      4.60379      1.24574         0.000526      0.000385     -0.000211
     -3.30849      2.41472     11.73913        -0.001403     -0.000129      0.000154
      4.44003     -1.59043     12.24742         0.001158      0.000048      0.000041
     -3.28507      5.62043      8.45681         0.000264      0.000268     -0.000276
 -----------------------------------------------------------------------------------
    total drift:                                0.002205     -0.000765      0.012788
```

Strain 5 reversed is ε₅ = −1.5%.

```
point 1
DAV:  13    -0.908620877956E+03   -0.87520E-06   -0.95173E-07  3736   0.763E-03
   1 F= -.90862088E+03 E0= -.90862088E+03  d E =-.747863E-25
  in kB      -4.23334    -4.35663    -4.31123    -0.08664    -0.00914     4.91950
  largest force 90.8 meV/Å
point 2
DAV:   9    -0.908622754401E+03   -0.17075E-06   -0.12136E-05  5136   0.221E-02
   1 F= -.90862275E+03 E0= -.90862275E+03  d E =-.105051E-30
  in kB      -4.18163    -4.34344    -4.08404     0.21428     0.01365     3.23787
  largest force 102.7 meV/Å
point 3
DAV:  11    -0.908616341981E+03   -0.15667E-06   -0.10313E-05  5936   0.204E-02
   1 F= -.90861634E+03 E0= -.90861634E+03  d E =-.962416E-38
  in kB      -4.43989    -4.42858    -4.64544     0.35939     0.22214     2.68298
  largest force 175.4 meV/Å
point 4
DAV:  11    -0.908625768875E+03    0.87535E-06   -0.98313E-06  5248   0.234E-02
   1 F= -.90862577E+03 E0= -.90862577E+03  d E =-.108376E-33
  in kB      -4.29535    -4.46778    -4.29211     0.06598    -0.00601     3.51054
  largest force 36.7 meV/Å
point 5
DAV:  14    -0.908625471809E+03   -0.17237E-07   -0.33445E-07  3440   0.393E-03
   1 F= -.90862547E+03 E0= -.90862547E+03  d E =-.194397E-32
  in kB      -4.41990    -4.44301    -4.36955     0.08996     0.01955     3.58254
  largest force 92.4 meV/Å
point 6
DAV:  14    -0.908626034201E+03   -0.34852E-07   -0.41114E-07  3440   0.433E-03
   1 F= -.90862603E+03 E0= -.90862603E+03  d E =-.287438E-31
  in kB      -4.33693    -4.42811    -4.29466     0.09356     0.00679     3.51396
  largest force 9.2 meV/Å
point 7
DAV:  14    -0.908626202063E+03   -0.13213E-07   -0.13015E-07  3312   0.276E-03
   1 F= -.90862620E+03 E0= -.90862620E+03  d E =-.108811E-30
  in kB      -4.35407    -4.41922    -4.31549     0.09505     0.01863     3.53839
  largest force 12.0 meV/Å
point 8
DAV:  14    -0.908626223122E+03   -0.16029E-07   -0.12513E-07  2960   0.253E-03
   1 F= -.90862622E+03 E0= -.90862622E+03  d E =-.675840E-30
  in kB      -4.33235    -4.41514    -4.33800     0.11273     0.02686     3.54269
  largest force 5.7 meV/Å
point 9
DAV:  14    -0.908626225149E+03   -0.66793E-08   -0.12830E-07  2936   0.282E-03
   1 F= -.90862623E+03 E0= -.90862623E+03  d E =-.323733E-29
  in kB      -4.33018    -4.40753    -4.33000     0.09553     0.02522     3.54843
  largest force 3.9 meV/Å
point 10
DAV:  14    -0.908626225149E+03   -0.93132E-09   -0.12620E-08  2792   0.789E-04
   1 F= -.90862623E+03 E0= -.90862623E+03  d E =-.169381E-28
  in kB      -4.33026    -4.40727    -4.33020     0.09528     0.02498     3.54955
  largest force 2.9 meV/Å
```

The last point's cell, positions and forces are:

```
  volume of cell :      829.06
      direct lattice vectors                 reciprocal lattice vectors
     7.714710000 -0.002217900 -0.058942300     0.129908770  0.064397438  0.035045438
    -3.853312100  7.749885100  0.042981000     0.000281069  0.128996815  0.031934016
    -2.043030400 -3.431185400 13.878186300     0.000550867 -0.000126002  0.072105467

 POSITION                                       TOTAL-FORCE (eV/Angst)
 -----------------------------------------------------------------------------------
      2.48113      1.52928      1.78064         0.000269     -0.000192      0.000455
      0.41956      2.21489      7.85448         0.000216     -0.000033     -0.000086
      2.50141      2.83162      9.10973         0.000308      0.000075     -0.000036
      2.27908      1.75970      5.76578         0.000081     -0.000057      0.000256
      2.72428      4.56482      5.60136         0.000079     -0.000032     -0.000189
      0.45749      1.07686      3.80870        -0.000090      0.000245     -0.000252
      2.52625     -0.58801      4.83030        -0.000111     -0.000112      0.000231
      0.47341      0.25045      0.62906        -0.000433      0.000770      0.000569
      0.43794      3.55254      5.97244         0.000299     -0.000402     -0.000488
      2.01733      3.24783      3.58708         0.000177      0.000061     -0.000217
      4.30889      0.19223      3.17659         0.000045     -0.000240      0.000409
     -1.84277      4.56149      5.64508         0.000217     -0.000286     -0.000038
      6.18423      1.54463      1.74802        -0.000481      0.000079     -0.000034
      0.45665      5.45843      4.32064         0.000189      0.000080      0.000188
     -1.67478      2.83149      9.14361        -0.000243     -0.000004     -0.000322
     -1.38896      1.75197      5.78357        -0.000076     -0.000107     -0.000299
     -1.81220      7.11161      2.59508         0.000279      0.000392      0.000776
      4.31355      2.29101      4.14739         0.000091     -0.000322     -0.000087
      6.11629     -0.59177      4.77860         0.000705      0.000136     -0.000155
      4.35495      0.30785      0.52774        -0.000052     -0.000098     -0.000214
      4.29426      2.75159      7.01954        -0.000042     -0.000119     -0.000149
     -1.10913      3.25557      3.62167         0.000578     -0.000131     -0.000346
      2.71451      7.10639      2.53206         0.000349      0.000423     -0.000153
     -3.40087      5.85584      4.22997         0.000027     -0.000236     -0.000511
      2.35281      4.51770     10.62150        -0.001746      0.000044     -0.000024
      2.40330      5.28619      3.64322        -0.000604      0.000371     -0.000348
      2.53734      1.19299      3.76818        -0.000061     -0.000478      0.000100
      2.18382      3.31221      7.18535         0.000541     -0.000368      0.000081
     -1.43030      7.35379      0.45335        -0.002822      0.000514     -0.000034
     -1.58654      4.50401     10.64915         0.001611     -0.000054      0.000475
     -1.49953      5.28339      3.68681         0.001967      0.000094     -0.000435
      6.09139      1.19085      3.71429         0.000092     -0.000664      0.001120
     -1.31882      3.28901      7.21249         0.000006      0.000944     -0.001175
      2.41180      7.31725      0.36403         0.001165      0.000775     -0.000198
      0.46483      4.89535      1.12394         0.000067     -0.000815      0.000774
      0.40504      2.40515     11.67929        -0.000315      0.000330     -0.000102
      0.37020     -1.58050     12.26679        -0.000522      0.000410      0.000110
      0.40066      5.57054      8.41766        -0.000003      0.000116      0.000109
      4.31408      4.60252      1.18181        -0.000778     -0.001005      0.000725
     -3.47523      2.42145     11.79610         0.000367     -0.000161     -0.000174
      4.23261     -1.59387     12.18369        -0.001298      0.000092      0.000006
     -3.46925      5.62241      8.50942        -0.000045     -0.000039     -0.000315
 -----------------------------------------------------------------------------------
    total drift:                                0.004100      0.007992      0.015722
```

Strain 6 is ε₆ = 1.5%.

```
point 1
DAV:  13    -0.908623238489E+03   -0.79252E-06   -0.97630E-07  3744   0.761E-03
   1 F= -.90862324E+03 E0= -.90862324E+03  d E =-.537897E-19
  in kB      -4.20162    -4.27716    -4.34930    -4.53934     0.01439     0.10498
  largest force 129.5 meV/Å
point 2
DAV:   9    -0.908632439823E+03    0.67375E-06   -0.10245E-05  5352   0.193E-02
   1 F= -.90863244E+03 E0= -.90863244E+03  d E =-.966726E-30
  in kB      -4.43867    -4.39279    -4.52670    -1.50086     0.12409    -0.18933
  largest force 37.0 meV/Å
point 3
DAV:   9    -0.908633000239E+03    0.66702E-06   -0.52788E-06  4384   0.133E-02
   1 F= -.90863300E+03 E0= -.90863300E+03  d E =-.396152E-37
  in kB      -4.30916    -4.51458    -4.43338    -1.63705    -0.03887    -0.02958
  largest force 45.9 meV/Å
point 4
DAV:  10    -0.908632773601E+03    0.63176E-06   -0.24367E-06  3912   0.164E-02
   1 F= -.90863277E+03 E0= -.90863277E+03  d E =-.312296E-33
  in kB      -4.45792    -4.49593    -4.52020    -1.91693     0.06863     0.12390
  largest force 43.8 meV/Å
point 5
DAV:  14    -0.908633902516E+03   -0.62275E-07   -0.22189E-07  3680   0.368E-03
   1 F= -.90863390E+03 E0= -.90863390E+03  d E =-.149530E-30
  in kB      -4.39919    -4.46353    -4.45783    -1.77637    -0.01625    -0.10597
  largest force 13.6 meV/Å
point 6
DAV:  14    -0.908633700408E+03   -0.28755E-07   -0.17292E-07  3504   0.307E-03
   1 F= -.90863370E+03 E0= -.90863370E+03  d E =-.858205E-29
  in kB      -4.37647    -4.43174    -4.45079    -1.78594     0.04342    -0.04860
  largest force 52.8 meV/Å
point 7
DAV:  14    -0.908634050076E+03   -0.29504E-07   -0.22735E-07  3448   0.343E-03
   1 F= -.90863405E+03 E0= -.90863405E+03  d E =-.325949E-27
  in kB      -4.39943    -4.45765    -4.46104    -1.75054     0.01287    -0.08133
  largest force 7.8 meV/Å
point 8
DAV:  14    -0.908634062939E+03   -0.20555E-07   -0.17162E-07  3256   0.305E-03
   1 F= -.90863406E+03 E0= -.90863406E+03  d E =-.981218E-27
  in kB      -4.38938    -4.44547    -4.45437    -1.73707     0.04003    -0.08206
  largest force 7.4 meV/Å
point 9
DAV:  14    -0.908634083268E+03   -0.13577E-07   -0.16654E-07  2936   0.307E-03
   1 F= -.90863408E+03 E0= -.90863408E+03  d E =-.372505E-26
  in kB      -4.38772    -4.44824    -4.46921    -1.74332     0.03113    -0.08231
  largest force 2.6 meV/Å
point 10
DAV:  14    -0.908634083314E+03   -0.24156E-08   -0.17308E-08  2768   0.960E-04
   1 F= -.90863408E+03 E0= -.90863408E+03  d E =-.776613E-26
  in kB      -4.38819    -4.44881    -4.46966    -1.74327     0.03130    -0.08049
  largest force 1.7 meV/Å
```

The last point's cell, positions and forces are:

```
  volume of cell :      829.06
      direct lattice vectors                 reciprocal lattice vectors
     7.714685300  0.055642400 -0.001082000     0.129170213  0.063428661  0.034071122
    -3.795082400  7.720986100  0.014082000    -0.000925965  0.129003758  0.031931907
    -1.964787000 -3.445728300 13.863643400     0.000011022 -0.000126085  0.072101335

 POSITION                                       TOTAL-FORCE (eV/Angst)
 -----------------------------------------------------------------------------------
      2.48566      1.55128      1.79884        -0.000117      0.000132     -0.000034
      0.51887      2.21971      7.85835         0.000078      0.000035     -0.000091
      2.60405      2.85019      9.12869         0.000120      0.000075     -0.000557
      2.34904      1.76943      5.78737         0.000282     -0.000023     -0.000005
      2.80173      4.57828      5.62176         0.000075      0.000047     -0.000004
      0.48633      1.08116      3.81137         0.000233      0.000107     -0.000009
      2.52568     -0.57133      4.84274         0.000149      0.000118      0.000011
      0.47330      0.25619      0.63440        -0.000614      0.000018      0.000218
      0.51538      3.55569      5.97618         0.000208      0.000039      0.000060
      2.06096      3.26773      3.61110         0.000109      0.000118      0.000038
      4.33151      0.22382      3.21032         0.000140      0.000125      0.000019
     -1.76357      4.55549      5.63164         0.000212     -0.000003      0.000065
      6.18557      1.58603      1.79562        -0.000214      0.000083     -0.000180
      0.52338      5.46236      4.32556         0.000351      0.000050      0.000048
     -1.57033      2.82020      9.13303         0.000095      0.000092     -0.000156
     -1.31996      1.74896      5.77014         0.000079     -0.000005      0.000155
     -1.73216      7.09896      2.57664         0.000273      0.000251      0.000138
      4.34996      2.32322      4.18037         0.000134      0.000168     -0.000089
      6.11868     -0.54439      4.83217         0.000128      0.000049      0.000069
      4.35270      0.34088      0.55860        -0.000073      0.000076      0.000184
      4.37516      2.78276      7.05259         0.000340     -0.000061      0.000096
     -1.06575      3.24218      3.60432        -0.000022      0.000107      0.000048
      2.79488      7.12570      2.55834         0.000184      0.000076     -0.000155
     -3.33438      5.82784      4.20337         0.000294     -0.000081      0.000090
      2.47273      4.53480     10.63721        -0.000701     -0.000399      0.000077
      2.47515      5.30252      3.66462         0.000523      0.000104     -0.000097
      2.56489      1.21255      3.78419         0.000711      0.000904     -0.001283
      2.26649      3.32256      7.20436         0.000686     -0.000450      0.000418
     -1.36953      7.34516      0.43683         0.000245     -0.000466     -0.000141
     -1.46581      4.49539     10.64001        -0.001218     -0.000390      0.000286
     -1.42618      5.27345      3.67131        -0.000207     -0.000142     -0.000231
      6.11912      1.23521      3.76501         0.000353     -0.000613      0.000335
     -1.23618      3.28644      7.20113         0.000010     -0.000081      0.000029
      2.47433      7.33589      0.38760        -0.000879     -0.000182      0.000154
      0.53907      4.90001      1.12810        -0.000215      0.000134      0.000283
      0.52971      2.41156     11.68426         0.000061      0.000159      0.000093
      0.42691     -1.57454     12.26776        -0.000468     -0.000147      0.000090
      0.49795      5.57443      8.42181        -0.000150      0.000380     -0.000093
      4.38232      4.63562      1.21239        -0.000577     -0.000313      0.000351
     -3.34966      2.39482     11.76981         0.000091      0.000068     -0.000117
      4.29235     -1.56207     12.21677        -0.000918     -0.000087      0.000070
     -3.35810      5.59453      8.48143         0.000210     -0.000075     -0.000186
 -----------------------------------------------------------------------------------
    total drift:                               -0.004275      0.007798      0.014277
```

Strain 6 reversed is ε₆ = −1.5%.

```
point 1
DAV:  12    -0.908622661814E+03   -0.18587E-05   -0.17876E-06  3856   0.869E-03
   1 F= -.90862266E+03 E0= -.90862266E+03  d E =-.868388E-19
  in kB      -4.22242    -4.27149    -4.34650     4.53943     0.01986    -0.06401
  largest force 130.2 meV/Å
point 2
DAV:   9    -0.908631197240E+03    0.11936E-05   -0.11131E-05  5488   0.201E-02
   1 F= -.90863120E+03 E0= -.90863120E+03  d E =-.501926E-25
  in kB      -4.39714    -4.30739    -4.42423     1.46865     0.17911     0.18235
  largest force 56.0 meV/Å
point 3
DAV:  11    -0.908622897643E+03    0.50585E-06   -0.10127E-05  5424   0.239E-02
   1 F= -.90862290E+03 E0= -.90862290E+03  d E =-.163079E-28
  in kB      -4.17390    -4.54114    -4.22518     1.07010    -0.29007     0.43475
  largest force 187.2 meV/Å
point 4
DAV:  10    -0.908633331316E+03    0.10526E-05   -0.88215E-06  5640   0.237E-02
   1 F= -.90863333E+03 E0= -.90863333E+03  d E =-.241394E-32
  in kB      -4.37529    -4.48532    -4.52549     1.79021     0.05606     0.04729
  largest force 22.5 meV/Å
point 5
DAV:  14    -0.908633463750E+03   -0.37224E-07   -0.26200E-07  3344   0.418E-03
   1 F= -.90863346E+03 E0= -.90863346E+03  d E =-.151096E-35
  in kB      -4.29290    -4.39871    -4.37077     1.82899     0.01407     0.14564
  largest force 30.7 meV/Å
point 6
DAV:  14    -0.908633567113E+03   -0.25393E-07   -0.18900E-07  3200   0.323E-03
   1 F= -.90863357E+03 E0= -.90863357E+03  d E =-.620410E-38
  in kB      -4.34042    -4.37966    -4.40922     1.75415     0.02078     0.13707
  largest force 28.8 meV/Å
point 7
DAV:  14    -0.908633638829E+03   -0.61482E-08   -0.12549E-07  3040   0.277E-03
   1 F= -.90863364E+03 E0= -.90863364E+03  d E =-.388141E-35
  in kB      -4.35915    -4.40374    -4.43498     1.71334     0.02151     0.11672
  largest force 10.4 meV/Å
point 8
DAV:  14    -0.908633653486E+03   -0.12253E-07   -0.11883E-07  2960   0.259E-03
   1 F= -.90863365E+03 E0= -.90863365E+03  d E =-.765783E-33
  in kB      -4.35464    -4.39194    -4.39791     1.73725     0.01671     0.13001
  largest force 2.6 meV/Å
point 9
DAV:  14    -0.908633653540E+03   -0.13897E-08   -0.14914E-08  2912   0.846E-04
   1 F= -.90863365E+03 E0= -.90863365E+03  d E =-.742531E-31
  in kB      -4.35532    -4.39301    -4.39836     1.73743     0.01593     0.13055
  largest force 1.9 meV/Å
```

The last point's cell, positions and forces are:

```
  volume of cell :      829.06
      direct lattice vectors                 reciprocal lattice vectors
     7.714718500 -0.060078200 -0.001082000     0.130136230  0.065373460  0.034071122
    -3.911330600  7.778784100  0.014082000     0.001009097  0.129004384  0.031931908
    -1.913319200 -3.416642500 13.863643400     0.000009132 -0.000125934  0.072101335

 POSITION                                       TOTAL-FORCE (eV/Angst)
 -----------------------------------------------------------------------------------
      2.50182      1.51336      1.80171        -0.000063      0.000043      0.000151
      0.43884      2.21109      7.85722        -0.000472      0.000276     -0.000093
      2.52836      2.81273      9.12848        -0.000270      0.000081      0.000139
      2.28134      1.74034      5.77967         0.000018      0.000077      0.000287
      2.72434      4.55067      5.62944        -0.000061     -0.000237      0.000137
      0.47474      1.07519      3.81062         0.000270     -0.000309      0.000214
      2.55780     -0.60759      4.84816         0.000229      0.000019     -0.000006
      0.48541      0.25005      0.63497         0.000089     -0.000085     -0.000351
      0.44639      3.54803      5.97585         0.000217      0.000089      0.000062
      2.02947      3.23225      3.60659         0.000190     -0.000369      0.000023
      4.33437      0.15931      3.21020         0.000019      0.000170     -0.000405
     -1.83986      4.56982      5.62518        -0.000205     -0.000113     -0.000272
      6.20064      1.49391      1.79116         0.000393      0.000156      0.000215
      0.44011      5.45558      4.32655         0.000256     -0.000273     -0.000201
     -1.64349      2.84069      9.13310        -0.000422      0.001007      0.000070
     -1.38784      1.76417      5.77626         0.000191      0.000149     -0.000138
     -1.84380      7.12491      2.58320         0.000246      0.000009     -0.000189
      4.32785      2.25929      4.17936        -0.000045      0.000085     -0.000145
      6.15035     -0.63623      4.82648         0.000079     -0.000293      0.000140
      4.35806      0.27449      0.55790         0.000215      0.000136      0.000808
      4.30219      2.71734      7.05275        -0.000390     -0.000133      0.000254
     -1.09862      3.26531      3.60815         0.000104      0.000038      0.000064
      2.68462      7.08711      2.55275        -0.000189     -0.000306     -0.000104
     -3.41556      5.87856      4.20503        -0.000083     -0.000014      0.000049
      2.42079      4.49610     10.63655         0.000870      0.000153      0.000887
      2.38947      5.26870      3.66518         0.000618     -0.000486     -0.000022
      2.55653      1.17259      3.78385         0.000652      0.000984     -0.001045
      2.19739      3.28683      7.20232        -0.000806      0.000342     -0.000463
     -1.48774      7.35250      0.43688         0.000378      0.000610     -0.000834
     -1.51837      4.51674     10.64055         0.000424     -0.000520      0.001101
     -1.51181      5.29515      3.67219        -0.000380     -0.000626     -0.000175
      6.11067      1.14698      3.76376         0.001449     -0.001052      0.000777
     -1.30483      3.30664      7.20300        -0.000567     -0.001000     -0.000142
      2.35673      7.31260      0.38828        -0.000446      0.001179     -0.001278
      0.43607      4.89271      1.12883        -0.000553     -0.000751     -0.000607
      0.44511      2.40664     11.68959        -0.000965     -0.000244      0.000047
      0.51408     -1.58896     12.27072         0.000294      0.000489      0.000211
      0.45624      5.56626      8.42174         0.000009      0.000258      0.000449
      4.29711      4.57218      1.21307        -0.001009      0.000563     -0.000241
     -3.43381      2.44099     11.76573        -0.000525     -0.000227      0.000389
      4.38002     -1.62246     12.21315         0.001148      0.000024      0.000426
     -3.39585      5.64419      8.48195        -0.000909      0.000099     -0.000188
 -----------------------------------------------------------------------------------
    total drift:                                0.009040     -0.000839      0.013039
```

### From the stresses to their changes

With a finite basis, VASP's normal stresses carry an offset, which its energies don't, and which falls as one over the volume. It can be read from any strain that changes the volume, provided that both its cells settled and stayed in the same state. Between the two signs, Simpson's rule gives the work per volume as (σ₊ + 4σ₀ + σ₋)·ε/3, and the excess of that over the rise in energy per volume, divided by the change in relative volume, is the offset.

| strain | work (MPa) | rise in energy (MPa) | change in relative volume | offset (GPa) |
| --- | --- | --- | --- | --- |
| 1 | 8.48 | -0.25 | 0.020 | 0.437 |
| 2 | 8.62 | -0.35 | 0.020 | 0.448 |
| 3 | 8.70 | -0.11 | 0.020 | 0.441 |

Their median, 0.441 GPa, times the unstrained volume over the cell's own, is taken off every normal stress from here on. The values span 0.012 GPa. That leaves the unstrained cell with a stress of -0.001 0.002 0.002 -0.001 -0.002 0.000 GPa.

Strain 1. Less the offset, the relaxed stress is 1.755 0.098 0.193 0.030 -0.002 0.001 GPa, and the opposite strain's -1.851 -0.101 -0.198 -0.034 0.000 -0.001. Half their difference is 1.803 0.099 0.195 0.032 -0.001 0.001 GPa. From the first points, with the atoms clamped, it is 2.306 0.424 0.398 0.035 0.001 0.000 GPa. The atoms relaxed away from where the strain put them. Taking half the difference between the two signs, the root mean square and the largest shift of each element are, in mÅ: F 14.8 and 31.7; Zr 5.3 and 10.7; Po 7.4 and 11.6.

Strain 2. Less the offset, the relaxed stress is 0.096 0.756 0.164 0.002 -0.002 0.002 GPa, and the opposite strain's -0.097 -0.820 -0.167 -0.002 -0.002 -0.001. Half their difference is 0.096 0.788 0.165 0.002 0.000 0.002 GPa. From the first points, with the atoms clamped, it is 0.423 1.678 0.662 -0.031 0.000 0.000 GPa. The atoms relaxed away from where the strain put them. Taking half the difference between the two signs, the root mean square and the largest shift of each element are, in mÅ: F 17.2 and 33.9; Zr 12.0 and 22.1; Po 22.6 and 33.0.

Strain 3. Less the offset, the relaxed stress is 0.185 0.166 1.011 0.068 -0.004 0.002 GPa, and the opposite strain's -0.201 -0.180 -1.051 -0.081 -0.004 -0.001. Half their difference is 0.193 0.173 1.031 0.074 0.000 0.001 GPa. From the first points, with the atoms clamped, it is 0.398 0.662 2.045 -0.008 -0.001 0.000 GPa. The atoms relaxed away from where the strain put them. Taking half the difference between the two signs, the root mean square and the largest shift of each element are, in mÅ: F 18.6 and 35.5; Zr 19.8 and 35.1; Po 29.1 and 39.1.

Strain 4. Less the offset, the relaxed stress is 0.045 0.006 0.112 0.123 -0.001 0.000 GPa, and the opposite strain's -0.047 0.001 -0.107 -0.130 -0.005 0.002. Half their difference is 0.046 0.002 0.110 0.127 0.002 -0.001 GPa. From the first points, with the atoms clamped, it is 0.052 -0.046 -0.012 0.736 0.001 0.001 GPa. The atoms relaxed away from where the strain put them. Taking half the difference between the two signs, the root mean square and the largest shift of each element are, in mÅ: F 24.4 and 46.2; Zr 24.7 and 40.3; Po 40.1 and 52.7.

Strain 5. Less the offset, the relaxed stress is -0.009 0.002 -0.007 0.000 0.350 0.011 GPa, and the opposite strain's -0.008 0.000 -0.008 -0.002 -0.355 -0.010. Half their difference is -0.001 0.001 0.000 0.001 0.352 0.010 GPa. From the first points, with the atoms clamped, it is 0.002 0.000 -0.003 0.001 0.489 -0.008 GPa. The atoms relaxed away from where the strain put them. Taking half the difference between the two signs, the root mean square and the largest shift of each element are, in mÅ: F 7.9 and 20.6; Zr 9.4 and 15.1; Po 14.9 and 28.5.

Strain 6. Less the offset, the relaxed stress is -0.002 0.004 0.006 -0.003 0.008 0.174 GPa, and the opposite strain's -0.005 -0.001 -0.001 -0.002 -0.013 -0.174. Half their difference is 0.002 0.003 0.004 -0.001 0.011 0.174 GPa. From the first points, with the atoms clamped, it is -0.001 0.000 0.000 0.000 -0.008 0.454 GPa. The atoms relaxed away from where the strain put them. Taking half the difference between the two signs, the root mean square and the largest shift of each element are, in mÅ: F 12.6 and 23.4; Zr 7.1 and 9.9; Po 23.7 and 32.0.

### Checks

The energies give a second estimate of each strain's stiffness, ε·Cε/|ε|², which owes nothing to the stresses. It can be much noisier, since the number of plane waves changes in steps with the cell, and so is only a check against gross errors. The sag is the work done on a cell, by the trapezoid rule, less its rise in energy, as a mean over the two signs. It is near zero if the response is linear, and large if the atoms or electrons fell into another state.

| strain | stiffness from the stresses (GPa) | from the energies (GPa) | mean sag (meV/atom) | largest shift of an atom (mÅ) | largest stress that the fit misses (GPa) |
| --- | --- | --- | --- | --- | --- |
| 1 | 180.3 | 181.9 | -0.010 | 32.6 | 0.002 |
| 2 | 78.8 | 78.4 | 0.002 | 35.9 | 0.004 |
| 3 | 103.1 | 103.8 | -0.005 | 39.1 | 0.004 |
| 4 | 8.4 | 8.0 | 0.006 | 52.9 | 0.001 |
| 5 | 23.5 | 24.3 | -0.011 | 28.6 | 0.000 |
| 6 | 11.6 | 12.0 | -0.006 | 32.5 | 0.000 |

To test the strain's size, strain 6 was repeated at half of it.

For ε₆ = 0.75%, the points were:

```
point 1
DAV:  13    -0.908636146521E+03   -0.94702E-06   -0.94503E-07  3720   0.750E-03
   1 F= -.90863615E+03 E0= -.90863615E+03  d E =-.468715E-18
  in kB      -4.34131    -4.39060    -4.40380    -2.26694     0.01014     0.05930
  largest force 64.3 meV/Å
point 2
DAV:   8    -0.908638386977E+03   -0.12515E-05   -0.15362E-05  5688   0.192E-02
   1 F= -.90863839E+03 E0= -.90863839E+03  d E =-.143017E-25
  in kB      -4.44115    -4.46298    -4.52881    -0.73544     0.08895    -0.07820
  largest force 19.7 meV/Å
point 3
DAV:   8    -0.908637923055E+03   -0.43218E-06   -0.11572E-05  6000   0.273E-02
   1 F= -.90863792E+03 E0= -.90863792E+03  d E =-.173582E-28
  in kB      -4.37677    -4.53098    -4.45433    -0.69050    -0.01599    -0.07254
  largest force 55.1 meV/Å
point 4
DAV:   8    -0.908638731887E+03    0.80593E-06   -0.97916E-06  5456   0.271E-02
   1 F= -.90863873E+03 E0= -.90863873E+03  d E =-.227394E-32
  in kB      -4.44212    -4.49908    -4.52375    -0.83458     0.05968    -0.02838
  largest force 9.2 meV/Å
point 5
DAV:  14    -0.908638739675E+03   -0.10245E-07   -0.16844E-07  3408   0.295E-03
   1 F= -.90863874E+03 E0= -.90863874E+03  d E =-.242669E-36
  in kB      -4.37481    -4.45355    -4.46406    -0.97042     0.00844     0.02463
  largest force 15.1 meV/Å
point 6
DAV:  14    -0.908638829088E+03   -0.28544E-07   -0.15252E-07  3208   0.293E-03
   1 F= -.90863883E+03 E0= -.90863883E+03  d E =-.185345E-37
  in kB      -4.38986    -4.44619    -4.45449    -0.91445     0.00356    -0.03505
  largest force 9.7 meV/Å
point 7
DAV:  14    -0.908638821129E+03   -0.18204E-07   -0.15580E-07  3088   0.291E-03
   1 F= -.90863882E+03 E0= -.90863882E+03  d E =-.157211E-35
  in kB      -4.39660    -4.44203    -4.45572    -0.84416     0.02776    -0.03065
  largest force 14.7 meV/Å
point 8
DAV:  14    -0.908638846634E+03    0.97280E-08   -0.15446E-07  2960   0.324E-03
   1 F= -.90863885E+03 E0= -.90863885E+03  d E =-.645338E-34
  in kB      -4.39561    -4.43474    -4.44251    -0.87364     0.01263    -0.02860
  largest force 5.6 meV/Å
point 9
DAV:  14    -0.908638850760E+03   -0.11249E-07   -0.11206E-07  2936   0.243E-03
   1 F= -.90863885E+03 E0= -.90863885E+03  d E =-.879771E-33
  in kB      -4.39479    -4.44505    -4.44864    -0.88378     0.01064    -0.03716
  largest force 3.5 meV/Å
point 10
DAV:  14    -0.908638850810E+03   -0.31723E-08   -0.13829E-08  2816   0.804E-04
   1 F= -.90863885E+03 E0= -.90863885E+03  d E =-.123571E-31
  in kB      -4.39647    -4.44520    -4.44865    -0.88388     0.01082    -0.03772
  largest force 3.6 meV/Å
```

For ε₆ = −0.75%, the points were:

```
point 1
DAV:  13    -0.908636303816E+03   -0.75998E-06   -0.98728E-07  3744   0.768E-03
   1 F= -.90863630E+03 E0= -.90863630E+03  d E =-.114324E-12
  in kB      -4.34022    -4.37776    -4.39522     2.26947     0.00974    -0.02118
  largest force 65.6 meV/Å
point 2
DAV:   8    -0.908638659702E+03   -0.57312E-06   -0.86823E-06  4872   0.164E-02
   1 F= -.90863866E+03 E0= -.90863866E+03  d E =-.768216E-26
  in kB      -4.39116    -4.42882    -4.42561     0.74724     0.06623     0.13888
  largest force 19.4 meV/Å
point 3
DAV:   8    -0.908638949191E+03   -0.15689E-05   -0.63797E-06  4432   0.170E-02
   1 F= -.90863895E+03 E0= -.90863895E+03  d E =-.605367E-34
  in kB      -4.42946    -4.49813    -4.52420     0.80510     0.00625     0.00146
  largest force 29.8 meV/Å
point 4
DAV:   8    -0.908639018871E+03    0.40432E-06   -0.53777E-06  4536   0.115E-02
   1 F= -.90863902E+03 E0= -.90863902E+03  d E =-.723222E-38
  in kB      -4.37846    -4.42051    -4.40559     0.90749     0.01855     0.05260
  largest force 24.2 meV/Å
point 5
DAV:  14    -0.908639070800E+03   -0.18103E-07   -0.23359E-07  3200   0.347E-03
   1 F= -.90863907E+03 E0= -.90863907E+03  d E =-.542326E-36
  in kB      -4.38752    -4.42435    -4.42922     0.87401     0.01583     0.08615
  largest force 13.8 meV/Å
point 6
DAV:  14    -0.908639101382E+03   -0.12777E-07   -0.12969E-07  3032   0.270E-03
   1 F= -.90863910E+03 E0= -.90863910E+03  d E =-.830016E-34
  in kB      -4.38084    -4.44461    -4.45783     0.85384     0.00891     0.06521
  largest force 5.0 meV/Å
point 7
DAV:  14    -0.908639097535E+03   -0.37449E-07   -0.16170E-07  2960   0.288E-03
   1 F= -.90863910E+03 E0= -.90863910E+03  d E =-.458586E-32
  in kB      -4.38086    -4.40870    -4.40343     0.86077     0.01627     0.07340
  largest force 4.5 meV/Å
point 8
DAV:  14    -0.908639101873E+03    0.89494E-09   -0.10635E-07  2960   0.280E-03
   1 F= -.90863910E+03 E0= -.90863910E+03  d E =-.165456E-30
  in kB      -4.37737    -4.42702    -4.43656     0.86424     0.00640     0.07765
  largest force 2.4 meV/Å
point 9
DAV:  14    -0.908639101949E+03   -0.96043E-09   -0.10725E-08  2912   0.770E-04
   1 F= -.90863910E+03 E0= -.90863910E+03  d E =-.386371E-29
  in kB      -4.37983    -4.43193    -4.43903     0.86482     0.00670     0.07758
  largest force 1.9 meV/Å
```

Less the offset, the relaxed stress is -0.001 0.004 0.004 -0.001 0.004 0.088 GPa, and the opposite strain's -0.003 0.003 0.003 -0.001 -0.008 -0.086. Half their difference is 0.001 0.001 0.000 0.000 0.006 0.087 GPa. Doubled, that is 0.002 0.001 0.001 0.000 0.012 0.175 GPa, against the whole strain's 0.002 0.003 0.004 -0.001 0.011 0.174. The difference has a part of 0.0013 GPa that is common to the three normal stresses, and at most 0.0014 GPa besides. The first is read as noise in the pressure, which any strain would have, and over a normal strain of 1% it is 0.13 GPa in a constant. The second holds noise as well as any curvature, and over the whole strain's smallest component, 1.5%, it is 0.09 GPa.

### The tensor

A least-squares fit of a tensor with the crystal's symmetry to all these stresses has 15 to spare. It leaves at most 0.37 GPa unexplained in a constant, and a standard deviation of 0.16 GPa. With the atoms relaxed it is, in GPa:

```
   180.3      9.8     19.4      3.1     -0.1      0.1
     9.8     78.8     16.9      0.2      0.1      0.2
    19.4     16.9    103.1      7.3      0.0      0.2
     3.1      0.2      7.3      8.4      0.1     -0.1
    -0.1      0.1      0.0      0.1     23.5      0.7
     0.1      0.2      0.2     -0.1      0.7     11.6
```

With the atoms clamped it is:

```
   230.6     42.3     39.8      3.5      0.1     -0.1
    42.3    167.8     66.2     -3.1      0.0      0.0
    39.8     66.2    204.5     -0.8     -0.2      0.0
     3.5     -3.1     -0.8     49.1      0.0      0.0
     0.1      0.0     -0.2      0.0     32.6     -0.6
    -0.1      0.0      0.0      0.0     -0.6     30.3
```

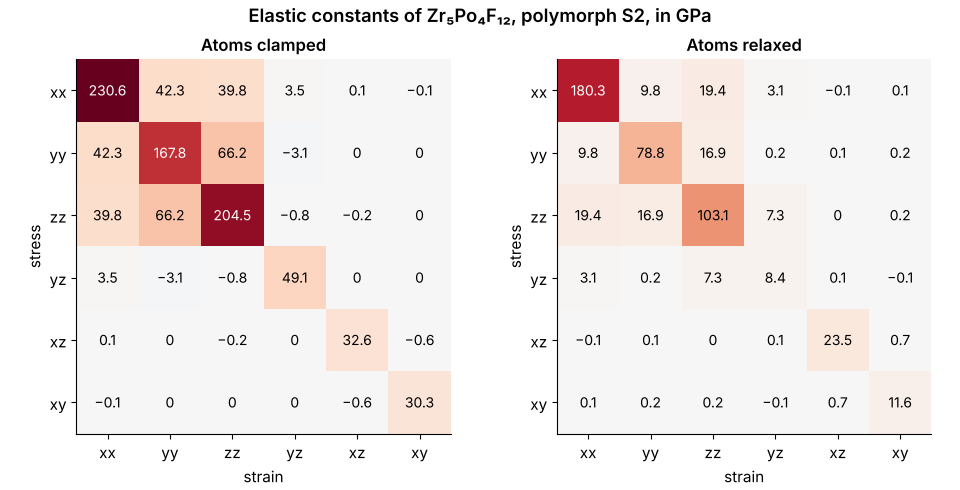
The elastic constants of polymorph S2 in GPa, with the atoms carried along by the strain (left) and after they relax (right). The atoms' own relaxation lowers the six diagonal constants by 22 to 83%.

The error bar of a constant is taken as the root of the summed squares of the fit's scatter and the change with the size of the strain, which is √(0.16² + 0.09²) = 0.18 GPa. A constant with an index of 1, 2 or 3 also has the noise in the pressure, which makes √(0.18² + 0.13²) = 0.23 GPa. It covers those alone, as far as the runs here test them. It leaves out the k-mesh, which wasn't tested, the cutoff, the Fourier grids, the limit on forces, the stress left in the unstrained cell, the functional's error and the effect of temperature.

A crystal is mechanically stable if every strain costs energy, which needs all six eigenvalues to be positive in Kelvin's form, where each shear's row and column is multiplied by √2. They are 15.5, 23.1, 47.1, 70.5, 106.1 and 186.9 GPa. It is mechanically stable, since the tensor's least eigenvalue is 15.5 GPa, for a strain in the proportions ε₃ = −0.09, ε₄ = 1. This tests uniform strains only. The atoms relax within each strained cell's own size and symmetry, so an unstable vibration need not show.

### A polycrystal's moduli

The compliance is the tensor's inverse. In 1/TPa it is:

```
    5.69    -0.51    -0.89    -1.31     0.03    -0.04
   -0.51    13.23    -2.21     1.87    -0.04    -0.15
   -0.89    -2.21    10.88    -9.11     0.05    -0.19
   -1.31     1.87    -9.11   126.93    -0.65     0.75
    0.03    -0.04     0.05    -0.65    42.66    -2.57
   -0.04    -0.15    -0.19     0.75    -2.57    86.35
```

Voigt's bound gives every grain the same strain. With A = C₁₁ + C₂₂ + C₃₃ = 362.2, B = C₁₂ + C₁₃ + C₂₃ = 46.1 and D = C₄₄ + C₅₅ + C₆₆ = 43.5 GPa, the bulk modulus is (A + 2B)/9 = 50.5 GPa and the shear modulus (A − B + 3D)/15 = 29.8 GPa. Reuss's bound gives every grain the same stress. The same sums of the compliance are A′ = 29.80, B′ = -3.61 and D′ = 255.94 per TPa, so the bulk modulus is 1/(A′ + 2B′) = 44.3 GPa and the shear modulus 15/(4A′ − 4B′ + 3D′) = 16.6 GPa.

Hill's means of the two bounds are K = 47.4 GPa and G = 23.2 GPa. Young's modulus is then 9KG/(3K + G) = 59.9 GPa, and Poisson's ratio (3K − 2G)/(6K + 2G) = 0.290. The universal index of anisotropy comes from the ratios of the bounds, as 5 × 29.775/16.639 + 50.485/44.294 − 6 = 4.09, where an isotropic solid has 0. The bounds are so far apart that the means are only a rough guide.

Pugh's ratio K/G is 2.04. The larger it is, the more easily the crystal shears for its resistance to compression.

### How it depends on direction

Written with four indices, C_ijkl is the entry of Voigt's matrix, and S_ijkl is that of the compliance above, halved for each of its two pairs of indices that is a shear. Along a unit vector n, Young's modulus is 1/(S_ijkl n_i n_j n_k n_l), and the linear compressibility, by which a pressure shortens that direction, is S_ijkk n_i n_j. The shear modulus and Poisson's ratio also depend on a second direction at right angles, so the table has their ranges. The squares of the three sound speeds are the eigenvalues of C_ijkl n_j n_l over the density. The directions are those of the conventional cell.

| direction | Young's modulus (GPa) | linear compressibility (1/TPa) | shear modulus (GPa) | Poisson's ratio | sound speeds (km/s) |
| --- | --- | --- | --- | --- | --- |
| [1 0 0] | 175.7 | 4.29 | 11.6 to 23.5 | 0.00 to 0.24 | 1.38, 1.97, 5.44 |
| [0 1 0] | 44.7 | 9.41 | 9.0 to 22.8 | 0.08 to 0.50 | 1.36, 2.63, 3.35 |
| [0 0 1] | 49.2 | 9.81 | 10.3 to 22.5 | 0.04 to 0.48 | 1.43, 2.02, 3.92 |
| [1 1 0] | 45.0 | 9.11 | 9.1 to 22.7 | 0.09 to 0.50 | 1.37, 2.63, 3.36 |
| [1 −1 0] | 44.9 | 6.38 | 14.4 to 33.8 | 0.05 to 0.66 | 1.75, 2.27, 4.60 |
| [1 0 1] | 48.2 | 9.18 | 10.2 to 29.3 | 0.10 to 0.46 | 1.42, 2.57, 3.82 |
| [1 0 −1] | 50.8 | 8.10 | 10.4 to 39.3 | 0.13 to 0.45 | 1.42, 2.95, 3.87 |
| [0 1 1] | 62.7 | 5.44 | 9.7 to 30.3 | 0.21 to 0.45 | 1.43, 2.57, 3.94 |
| [0 1 −1] | 25.1 | 12.97 | 16.3 to 34.7 | 0.01 to 0.67 | 1.80, 2.34, 3.16 |
| [1 1 1] | 68.6 | 5.56 | 9.5 to 23.1 | 0.11 to 0.51 | 1.43, 2.03, 4.06 |
| [1 1 −1] | 26.5 | 12.12 | 17.4 to 31.4 | 0.03 to 0.65 | 2.22, 2.28, 3.16 |
| [1 −1 1] | 28.2 | 11.17 | 19.8 to 27.0 | 0.08 to 0.61 | 2.17, 2.56, 3.32 |
| [1 −1 −1] | 62.4 | 5.03 | 10.3 to 49.7 | 0.22 to 0.47 | 1.41, 2.98, 4.19 |

Over all directions, given as Cartesian unit vectors, Young's modulus runs from 24.7 GPa along (0.04, -0.68, 0.73) to 175.7 GPa along (1.00, 0.00, 0.00), and the linear compressibility runs from 4.26 per TPa along (0.97, 0.15, 0.18) to 13.64 per TPa along (-0.02, 0.81, -0.59). The shear modulus runs from 7.8 to 56.3 GPa, and Poisson's ratio from 0.00 to 0.81.

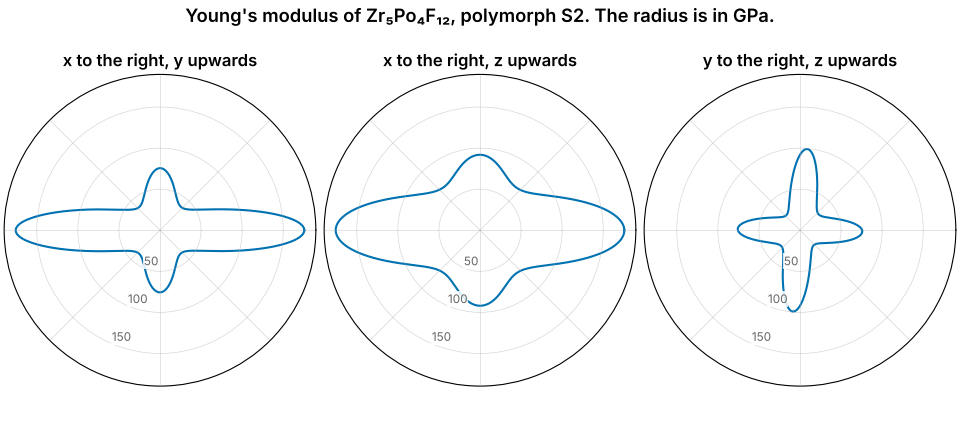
Young's modulus of polymorph S2 along each direction in the three Cartesian planes. An isotropic solid would give three equal circles. Over all directions, in these planes or not, it runs from 24.7 to 175.7 GPa.

### Sound and the Debye temperature

With the standard atomic masses, or that of one of its longest-lived isotopes for an element that has none, the cell's 3040.06 u in 829.10 Å³ make a density ρ of 6.089 g/cm³. In a polycrystal the longitudinal speed is √((K + 4G/3)/ρ) = 3.587 km/s and the transverse √(G/ρ) = 1.952 km/s. With these as v_l and v_t, Debye's mean speed is v = [(2/v_t³ + 1/v_l³)/3]^(−1/3) = 2.178 km/s. Averaging the single crystal's own 1/v³ over directions gives 2.006 km/s instead. With 42 atoms in the cell, Debye's wave number is k_D = (6π² N/V)^(1/3) = 1.4422 per Å, and the Debye temperature is ħ k_D v/k_B = 240 K. It governs the lattice's heat capacity at low temperatures, and ignores the optical branches.

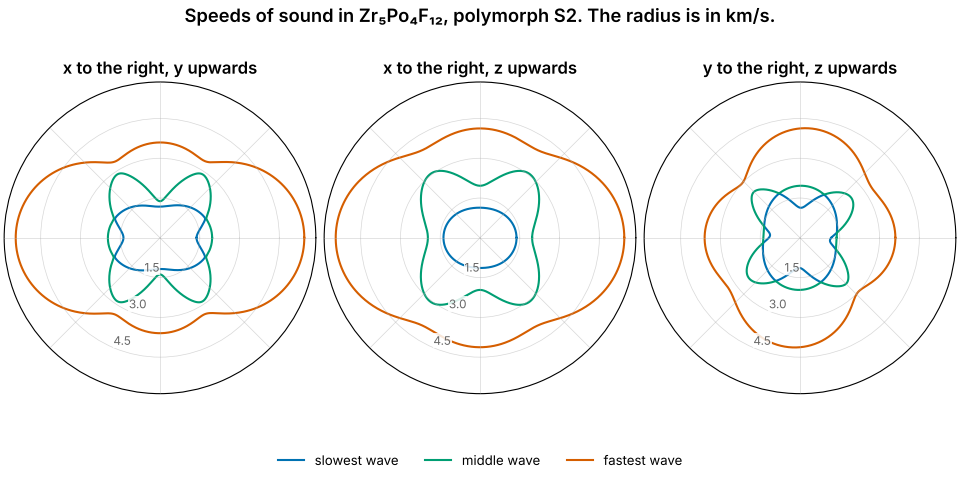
The phase speeds of the three sound waves of polymorph S2 along each direction in the three Cartesian planes. In these planes the slowest falls to 1.13 km/s, and the fastest reaches 5.44 km/s.

For error bars, the working above was repeated on 1,000 tensors. In each, every independent constant was shifted by a Gaussian draw with a standard deviation of 0.18 GPa. The noise in the pressure, 0.13 GPa, was drawn once for all the constants whose indices are both at most 3, and separately for each that has one such index. Half the range that holds the middle 68% of the results gives K = 47.4 ± 0.2 GPa, G = 23.2 ± 0.1 GPa, a Young's modulus of 59.9 ± 0.3 GPa, a Poisson's ratio of 0.290 ± 0.001, a longitudinal speed of 3.59 ± 0.01 km/s, a transverse speed of 1.95 ± 0.01 km/s and a Debye temperature of 240 ± 1 K. These leave out the uncertainty of Hill's mean itself, which the bounds put within ±3.1 GPa for K and ±6.6 GPa for G.

### Films

A film that is held to a substrate has an equal strain e in its plane and no stress on its faces. Its energy per volume is M e², where M is the plane's biaxial modulus, and its strain along the normal is proportional to e. The tensor gives these for the low-index planes:

| plane | biaxial modulus (GPa) | normal strain over e | energy at a misfit of 2% (meV/atom) |
| --- | --- | --- | --- |
| (1 0 0) | 72.3 | -0.81 | 3.6 |
| (0 1 0) | 117.7 | -0.69 | 5.8 |
| (0 0 1) | 132.9 | -0.35 | 6.5 |
| (1 1 0) | 63.5 | -1.08 | 3.1 |
| (1 0 1) | 64.3 | -0.94 | 3.2 |
| (1 0 −1) | 77.4 | -0.82 | 3.8 |
| (1 −1 0) | 81.3 | -0.72 | 4.0 |
| (0 1 1) | 100.8 | -0.91 | 5.0 |
| (0 1 −1) | 140.2 | -0.69 | 6.9 |
| (1 1 1) | 60.7 | -1.15 | 3.0 |
| (1 1 −1) | 77.1 | -0.92 | 3.8 |
| (1 −1 1) | 70.9 | -0.97 | 3.5 |
| (1 −1 −1) | 66.0 | -0.92 | 3.3 |

### How far to trust it

These are the constants of a perfect crystal at 0 K without vibrations. Warming usually softens a crystal, and pores soften a polycrystal much more. No error bar here covers the functional's own error. The cell has no centre of inversion, so a strain may polarise it. These constants are at zero electric field, and the sound speeds leave out the stiffening that such a polarisation would bring.

## Ideal strength of Zr5Po4F12, polymorph S2

The ideal strength is the highest stress that a perfect crystal bears before it gives way. A real one fails at its flaws far sooner, but the ideal strength sets the limit, and shows which bonds go first and whether shear or tension is the easier way to fail.

The settings and the unstrained structure are those of the elastic constants: VASP with plane waves up to 600 eV and r²SCAN+rVV10, in a cell of 42 atoms with a 3×3×2 k-mesh. There is no spin polarisation or spin–orbit coupling. A load is applied in steps, each to the last one's relaxed cell. One strain is imposed, and the other five and the atoms relax until those stresses match the unstrained cell's, to forces under 10 meV/Å, or 20 after eight points. A relaxation starts from a guess in the open learned potential PET-MAD, where that stays near the start. That guess could break a bond too soon, so where the stress falls by over 3% straight after its highest, the step is done again without it. A load ends once its stress has fallen by about 2% from its highest, or after twelve steps, or at a step that doesn't settle. So only the first peak is found, which may be a slip or a change of structure rather than a fracture. The first pull is across the most widely spaced planes. The shear slides the most widely spaced planes along their shortest repeat, in one sense only. The cell keeps whatever symmetry the load leaves it, so a weaker way of failing that breaks that symmetry, or needs a larger cell, would be missed. The numbers of k-points and of points in the Fourier grids stay as they were, so along a stretch the k-mesh gets finer and the grids coarser.

For each point the listings have VASP's last cycle, its energy in eV and its stress, and then the largest force. The stress is in kbar, in the order xx, yy, zz, xy, yz, zx, and is positive in compression. In the tables it is multiplied by −0.1 and resolved on the load. It is the true stress, and the strain is the engineering one. Normal stresses first have the finite basis's offset taken off, which is 0.441 GPa, with tension positive, times the unstrained volume over the cell's own. The unstrained cell keeps a stress of -0.001 0.002 0.002 -0.001 -0.002 0.000 GPa, with tension positive and in the order xx, yy, zz, yz, xz, xy. Indices are the conventional cell's, and Cartesian directions refer to the frame that has x along a and y in the plane of a and b. The unstrained cell's last point was:

```
DAV:  14    -0.908640868966E+03   -0.14552E-08   -0.12110E-08  2720   0.845E-04
   1 F= -.90864087E+03 E0= -.90864087E+03  d E =-.165128E-25
  in kB      -4.39727    -4.42096    -4.42292    -0.00082     0.00512     0.01928
```

Gaps are followed on the k-mesh alone, whose points are in the calculated cell's reciprocal vectors, so the true one may be smaller.

The levels, in eV, are:

```
on the mesh  k = 0.0000 0.0000 0.5000  highest filled 3.8177  lowest empty 4.3617
```

The gap is 4.3617 − 3.8177 = 0.5440 eV.

### The pull across (0 0 1)

In Cartesian axes the pull is along (0.00, 0.00, 1.00). Each step adds a strain of 4% to the last cell.

Step 1:

```
point 1
DAV:  13    -0.907906305461E+03    0.19190E-05   -0.14901E-06  3872   0.797E-03
   1 F= -.90790631E+03 E0= -.90790631E+03  d E =-.781500E-18
  in kB      -9.43979     0.19361   -35.15247     0.01448    -1.85654     0.01192
  largest force 1657.6 meV/Å
point 2
DAV:  13    -0.908215168643E+03   -0.11499E-05   -0.25693E-06  3896   0.102E-02
   1 F= -.90821517E+03 E0= -.90821517E+03  d E =-.179940E-18
  in kB      -2.84998    -3.99313   -38.52502     0.11650    -0.31452     0.06319
  largest force 212.4 meV/Å
point 3
DAV:  13    -0.908266192335E+03   -0.11381E-05   -0.27187E-06  4104   0.150E-02
   1 F= -.90826619E+03 E0= -.90826619E+03  d E =-.124579E-19
  in kB      -2.98058    -5.54410   -39.89133     0.11484     0.09280    -0.01645
  largest force 163.2 meV/Å
point 4
DAV:  10    -0.908275758977E+03   -0.83380E-06   -0.12820E-05  5528   0.218E-02
   1 F= -.90827576E+03 E0= -.90827576E+03  d E =-.753990E-23
  in kB      -4.67169    -4.13059   -38.94947    -0.02281     0.38497    -0.10811
  largest force 78.1 meV/Å
point 5
DAV:   9    -0.908277438979E+03   -0.85845E-06   -0.35944E-06  4072   0.133E-02
   1 F= -.90827744E+03 E0= -.90827744E+03  d E =-.608917E-22
  in kB      -4.29777    -4.41040   -38.79886    -0.01487     0.26092     0.01653
  largest force 32.4 meV/Å
point 6
DAV:   8    -0.908277675037E+03   -0.83572E-06   -0.15072E-06  3680   0.147E-02
   1 F= -.90827768E+03 E0= -.90827768E+03  d E =-.621951E-22
  in kB      -4.33090    -4.27675   -38.68937    -0.02868     0.37481    -0.02233
  largest force 13.4 meV/Å
point 7
DAV:   6    -0.908277749603E+03   -0.15013E-05   -0.16415E-05  6536   0.324E-02
   1 F= -.90827775E+03 E0= -.90827775E+03  d E =-.165195E-21
  in kB      -4.28483    -4.28661   -38.65404    -0.01652     0.36411    -0.02055
  largest force 5.6 meV/Å
```

The last point's cell, positions and forces are:

```
  volume of cell :      852.63
      direct lattice vectors                 reciprocal lattice vectors
     7.692295585 -0.002783923 -0.000452625     0.130025870  0.065430381  0.033738198
    -3.842608923  7.688138266 -0.100753708     0.000049160  0.130523173  0.032666812
    -1.932234481 -3.620142435 14.467511310     0.000004410  0.000911028  0.069348940

 POSITION                                       TOTAL-FORCE (eV/Angst)
 -----------------------------------------------------------------------------------
      2.46982      1.46150      1.88824        -0.000497      0.000459     -0.000206
      0.48122      2.12329      7.97276         0.000686      0.001065     -0.000554
      2.53968      2.66482      9.33496         0.002231      0.000162     -0.000686
      2.29572      1.77482      5.87694        -0.001003      0.000951      0.000034
      2.75724      4.50473      5.76313         0.000312      0.000387      0.000385
      0.47915      1.01590      3.92230        -0.000125      0.000084     -0.000174
      2.54276     -0.59197      4.99007         0.000006     -0.000372     -0.000093
      0.47586      0.16354      0.69291         0.000440     -0.000946     -0.000241
      0.47817      3.62560      6.22078         0.000295      0.001112     -0.000088
      2.00060      3.19906      3.69679        -0.000642      0.000478     -0.000032
      4.32209      0.15809      3.32914        -0.000108     -0.000615     -0.000581
     -1.79880      4.50627      5.76513         0.000063      0.000521      0.000312
      6.18327      1.47021      1.88958         0.000284     -0.000399     -0.000811
      0.48015      5.38459      4.38355         0.000064     -0.000277      0.000073
     -1.57666      2.65774      9.33985         0.001689      0.000681     -0.000940
     -1.34107      1.77667      5.87563        -0.000307      0.001163      0.000887
     -1.76456      6.98774      2.58642        -0.000046     -0.000321      0.000103
      4.32556      2.28164      4.25359        -0.000397      0.000359      0.000050
      6.10670     -0.59388      4.98081         0.000081     -0.000339     -0.000150
      4.33344      0.25210      0.62384         0.001024     -0.000344     -0.000293
      4.32561      2.68672      7.22918         0.000858      0.001191      0.000113
     -1.03855      3.20195      3.69981         0.000203     -0.000222      0.000276
      2.71917      6.98519      2.57172         0.000519      0.000226      0.000569
     -3.36620      5.79522      4.30411        -0.000262      0.000209      0.000743
      2.42635      4.17595     11.01139        -0.002676      0.000139     -0.001144
      2.43448      5.20982      3.76583         0.001592      0.000573      0.001343
      2.55114      1.16096      3.88043        -0.000758      0.000514      0.000623
      2.23326      3.25260      7.40207        -0.002272     -0.000196      0.000450
     -1.42490      7.18772      0.38569         0.001492     -0.000270     -0.003017
     -1.49024      4.16069     11.01501        -0.000921     -0.003194     -0.004337
     -1.47550      5.20874      3.77329         0.002129      0.000328      0.002202
      6.09942      1.15965      3.87117        -0.000766      0.000623      0.000587
     -1.27282      3.25173      7.40305        -0.003809     -0.001045      0.003419
      2.39656      7.17292      0.35216         0.002225      0.005039     -0.000847
      0.48494      4.78575      1.13197        -0.001889     -0.000540      0.000415
      0.50001      2.08477     12.17000         0.000384     -0.001212      0.000163
      0.45998     -1.91792     12.83108        -0.001146     -0.001497      0.001967
      0.49224      5.40208      8.84517         0.000667      0.000004      0.000433
      4.32883      4.48300      1.28686         0.000064      0.000166     -0.001102
     -3.37186      2.09054     12.22027         0.000983     -0.002827      0.001124
      4.31137     -1.92704     12.79218        -0.001561     -0.002905      0.000673
     -3.34424      5.43435      8.87575         0.000895      0.001084     -0.001651
 -----------------------------------------------------------------------------------
    total drift:                                0.006762     -0.008380     -0.006370
```

The levels, in eV, are:

```
on the mesh  k = 0.0000 0.0000 0.5000  highest filled 3.6900  lowest empty 4.1100
```

The gap is 4.1100 − 3.6900 = 0.4200 eV.

Step 2:

```
point 1
DAV:  14    -0.906836822210E+03    0.36308E-06   -0.12137E-06  3736   0.804E-03
   1 F= -.90683682E+03 E0= -.90683682E+03  d E =-.332822E-13
  in kB     -16.75880   -24.75846  -101.58192    -0.06397     0.63082    -0.05723
  largest force 866.7 meV/Å
point 2
DAV:  16    -0.907167431634E+03    0.83215E-07   -0.60526E-07  3680   0.671E-03
   1 F= -.90716743E+03 E0= -.90716743E+03  d E =-.347709E-12
  in kB      -5.27193    -0.28146   -63.09017    -0.21575    -0.88090    -0.49973
  largest force 551.1 meV/Å
point 3
DAV:  13    -0.907078538561E+03    0.34022E-06   -0.27549E-06  3872   0.147E-02
   1 F= -.90707854E+03 E0= -.90707854E+03  d E =-.189513E-11
  in kB      -5.68129    -0.19350   -66.43920    -0.46142     0.63482    -0.27167
  largest force 903.6 meV/Å
point 4
DAV:  14    -0.907191523517E+03   -0.20184E-05   -0.11241E-06  3776   0.942E-03
   1 F= -.90719152E+03 E0= -.90719152E+03  d E =-.126378E-12
  in kB      -4.37487    -5.14619   -72.46613    -0.15031    -0.12160    -0.40578
  largest force 389.1 meV/Å
point 5
DAV:  13    -0.907207418793E+03   -0.10598E-05   -0.12315E-06  3720   0.116E-02
   1 F= -.90720742E+03 E0= -.90720742E+03  d E =-.566405E-13
  in kB      -4.52907    -5.31587   -71.23715    -0.11667    -0.00186    -0.31557
  largest force 274.4 meV/Å
point 6
DAV:  15    -0.907200951559E+03   -0.16920E-05   -0.62443E-07  3680   0.614E-03
   1 F= -.90720095E+03 E0= -.90720095E+03  d E =-.283722E-14
  in kB      -5.69587    -2.46978   -65.40478    -0.64644     0.83767    -0.50616
  largest force 369.8 meV/Å
point 7
DAV:  15    -0.907217861274E+03    0.89123E-06   -0.59594E-07  3680   0.607E-03
   1 F= -.90721786E+03 E0= -.90721786E+03  d E =-.147383E-13
  in kB      -4.18957    -4.20111   -69.30328    -0.04253    -0.18182    -0.20967
  largest force 48.3 meV/Å
point 8
DAV:  11    -0.907223062056E+03   -0.16229E-05   -0.10993E-06  3712   0.853E-03
   1 F= -.90722306E+03 E0= -.90722306E+03  d E =-.213902E-12
  in kB      -4.36000    -4.07702   -68.83276    -0.05781     0.00170    -0.16408
  largest force 45.3 meV/Å
point 9
DAV:  14    -0.907222227349E+03   -0.16429E-05   -0.67191E-07  3680   0.630E-03
   1 F= -.90722223E+03 E0= -.90722223E+03  d E =-.231220E-16
  in kB      -4.43055    -4.55637   -67.20360     0.08787     0.31855     0.24303
  largest force 158.8 meV/Å
point 10
DAV:  13    -0.907224844164E+03    0.20190E-05   -0.98488E-07  3680   0.703E-03
   1 F= -.90722484E+03 E0= -.90722484E+03  d E =-.182212E-15
  in kB      -4.17585    -4.12775   -68.28527     0.03982     0.00775    -0.03347
  largest force 16.0 meV/Å
```

The last point's cell, positions and forces are:

```
  volume of cell :      876.98
      direct lattice vectors                 reciprocal lattice vectors
     7.654721959 -0.001406080 -0.005160643     0.130672321  0.065805206  0.032507484
    -3.822415170  7.640220855 -0.100975122     0.000045282  0.131323715  0.031384940
    -1.932613315 -3.595334552 15.046713734     0.000045121  0.000903854  0.066681461

 POSITION                                       TOTAL-FORCE (eV/Angst)
 -----------------------------------------------------------------------------------
      2.42849      1.49355      2.02883        -0.003145      0.003776     -0.015275
      0.49242      2.08920      8.15022         0.002230     -0.001238     -0.000906
      2.52272      2.62607      9.59418         0.003914     -0.006887     -0.007158
      2.26075      1.83105      6.03371        -0.000457      0.003157      0.004747
      2.74026      4.50189      5.97421         0.001263      0.002559      0.002020
      0.46852      1.01703      4.08299        -0.001379     -0.000701      0.001039
      2.53406     -0.53979      5.14301         0.000481      0.000886      0.002684
      0.45604      0.15035      0.74826        -0.001831     -0.004072     -0.001178
      0.46062      3.72890      6.51923         0.002188      0.006162      0.001640
      1.95122      3.22767      3.85602        -0.001749      0.002405      0.001115
      4.29315      0.20628      3.46621        -0.001526     -0.000793     -0.001360
     -1.80454      4.51258      5.97723        -0.000469      0.001651     -0.001070
      6.15641      1.52139      2.05100        -0.001553     -0.002019      0.003607
      0.47296      5.38173      4.53476        -0.000916      0.000909      0.000375
     -1.53345      2.59098      9.60366         0.001847     -0.002864      0.007664
     -1.34500      1.83437      6.05822         0.002052      0.002039      0.005675
     -1.73606      6.95570      2.71270        -0.000594     -0.001494     -0.003928
      4.29423      2.33203      4.40249        -0.000103      0.001167      0.000709
      6.05920     -0.54399      5.13564        -0.002122      0.003606      0.004603
      4.30069      0.28462      0.69946        -0.006352     -0.002383      0.004914
      4.29545      2.68314      7.47230         0.002458      0.000424     -0.000158
     -1.00214      3.23028      3.88022        -0.000213      0.002500      0.000895
      2.67348      6.95829      2.69546        -0.000437     -0.001117     -0.000372
     -3.35722      5.81860      4.50857         0.000335      0.002455      0.000688
      2.36740      4.00546     11.41395        -0.000295     -0.002297      0.002763
      2.42773      5.22019      3.94630        -0.000074     -0.000736     -0.003831
      2.52769      1.20072      4.01135         0.001734     -0.002204      0.014546
      2.21993      3.23672      7.64291        -0.000605      0.005900     -0.002567
     -1.41828      7.12005      0.43701        -0.001637      0.002842     -0.005141
     -1.52084      3.97305     11.41619         0.001906     -0.008134     -0.011206
     -1.48609      5.21582      3.96441        -0.000276      0.000880      0.001770
     -1.59139      1.20307      4.01927        -0.001361      0.001085     -0.011028
     -1.27596      3.25432      7.65641         0.003315      0.002318     -0.002825
      2.36771      7.09441      0.38852        -0.000281     -0.009965     -0.006854
      0.47932      4.75926      1.20392         0.001307     -0.002848     -0.002573
      0.58312      1.95734     12.74221         0.002458      0.002612      0.004111
      0.38498     -2.04502     13.29848        -0.004506      0.000526      0.003525
      0.56440      5.32515      9.27330         0.002540      0.003575      0.002010
      4.30655      4.45608      1.45986        -0.003301     -0.001613     -0.001476
     -3.28658      1.97223     12.79587         0.006148     -0.004195      0.002088
      4.21014     -2.05685     13.26643        -0.002075      0.001755      0.005942
     -3.22125      5.36919      9.30384         0.001084      0.000374     -0.000227
 -----------------------------------------------------------------------------------
    total drift:                                0.001165     -0.022910      0.032410
```

The levels, in eV, are:

```
on the mesh  k = 0.0000 0.0000 0.5000  highest filled 3.5554  lowest empty 3.9577
```

The gap is 3.9577 − 3.5554 = 0.4023 eV.

Step 3:

```
point 1
DAV:  12    -0.905175742905E+03   -0.49997E-06   -0.53016E-06  3984   0.112E-02
   1 F= -.90517574E+03 E0= -.90517574E+03  d E =-.840316E-13
  in kB     -16.83313   -22.31983  -123.46165    -0.10460     1.21014    -0.12030
  largest force 975.7 meV/Å
point 2
DAV:  14    -0.905503630650E+03    0.34364E-07   -0.16346E-06  3760   0.131E-02
   1 F= -.90550363E+03 E0= -.90550363E+03  d E =-.236982E-15
  in kB      -3.70341    -1.98365   -86.45848     0.26698     0.35406     0.01797
  largest force 688.9 meV/Å
point 3
DAV:  14    -0.905512996954E+03    0.12688E-05   -0.11275E-06  3752   0.879E-03
   1 F= -.90551300E+03 E0= -.90551300E+03  d E =-.290468E-12
  in kB      -4.47099    -0.64736   -90.21384    -0.29195    -0.52701     0.01322
  largest force 531.1 meV/Å
point 4
DAV:  17    -0.905496180269E+03   -0.18529E-05   -0.32380E-07  3680   0.462E-03
   1 F= -.90549618E+03 E0= -.90549618E+03  d E =-.130749E-11
  in kB      -5.56274    -5.40771   -93.99993    -0.11466    -0.23486    -0.30965
  largest force 665.3 meV/Å
point 5
DAV:  12    -0.905562985906E+03    0.42099E-06   -0.79332E-06  4376   0.150E-02
   1 F= -.90556299E+03 E0= -.90556299E+03  d E =-.512567E-14
  in kB      -5.27734    -4.39147   -90.74580     0.10625     0.07500    -0.14118
  largest force 239.4 meV/Å
point 6
DAV:  15    -0.905582036563E+03   -0.81682E-06   -0.12378E-06  3680   0.912E-03
   1 F= -.90558204E+03 E0= -.90558204E+03  d E =-.190036E-11
  in kB      -4.32357    -4.34198   -89.24903     0.04548    -0.21141    -0.25356
  largest force 124.8 meV/Å
point 7
DAV:  12    -0.905584322046E+03   -0.13577E-07   -0.22621E-06  3872   0.159E-02
   1 F= -.90558432E+03 E0= -.90558432E+03  d E =-.814344E-12
  in kB      -3.60133    -4.50234   -86.06522     0.28570    -0.36990    -0.13673
  largest force 223.3 meV/Å
point 8
DAV:  14    -0.905611901545E+03   -0.13129E-05   -0.72967E-07  3680   0.754E-03
   1 F= -.90561190E+03 E0= -.90561190E+03  d E =-.443698E-14
  in kB      -4.84284    -5.46225   -84.05679     0.46834    -0.03700    -0.42140
  largest force 244.6 meV/Å
point 9
DAV:  14    -0.905593875285E+03    0.77233E-06   -0.29719E-06  4008   0.143E-02
   1 F= -.90559388E+03 E0= -.90559388E+03  d E =-.273240E-22
  in kB      -5.17201    -4.34894   -79.40605     0.36302    -1.01496     0.14555
  largest force 909.4 meV/Å
point 10
DAV:  14    -0.905634019829E+03   -0.10645E-05   -0.15349E-06  3728   0.112E-02
   1 F= -.90563402E+03 E0= -.90563402E+03  d E =-.564639E-14
  in kB      -3.60629    -4.29629   -83.47463     0.12618     0.13389    -0.21520
  largest force 209.4 meV/Å
point 11
DAV:  13    -0.905664863175E+03    0.13320E-05   -0.14042E-06  3680   0.110E-02
   1 F= -.90566486E+03 E0= -.90566486E+03  d E =-.143273E-14
  in kB      -4.02668    -3.48043   -80.45661     0.16588    -0.35755    -0.25980
  largest force 125.7 meV/Å
point 12
DAV:  15    -0.905714957862E+03    0.42423E-06   -0.87679E-07  3680   0.751E-03
   1 F= -.90571496E+03 E0= -.90571496E+03  d E =-.136013E-17
  in kB      -5.40789    -2.97649   -73.47199     0.13786    -1.14234     0.13344
  largest force 463.8 meV/Å
point 13
DAV:  13    -0.905794339543E+03    0.18726E-05   -0.76958E-06  4800   0.152E-02
   1 F= -.90579434E+03 E0= -.90579434E+03  d E =-.195625E-20
  in kB      -8.05091    -4.43384   -63.90963    -0.04170    -3.68851     1.08231
  largest force 1097.0 meV/Å
point 14
DAV:  16    -0.905954792493E+03    0.84948E-06   -0.53683E-07  3680   0.606E-03
   1 F= -.90595479E+03 E0= -.90595479E+03  d E =-.729879E-18
  in kB      -9.79347    -4.76390   -55.93605    -0.36414    -3.43295     0.78905
  largest force 864.6 meV/Å
point 15
DAV:  16    -0.906094410217E+03   -0.17054E-05   -0.48385E-07  3680   0.550E-03
   1 F= -.90609441E+03 E0= -.90609441E+03  d E =-.103132E-24
  in kB      -4.93014    -6.89284   -56.96266     0.17815    -2.23467     1.15204
  largest force 938.8 meV/Å
point 16
DAV:  15    -0.906347700799E+03    0.17202E-05   -0.91587E-07  3680   0.867E-03
   1 F= -.90634770E+03 E0= -.90634770E+03  d E =-.386486E-11
  in kB     -10.34873    -4.26302   -48.16042    -1.25853    -0.57810     0.14386
  largest force 712.0 meV/Å
point 17
DAV:  15    -0.906391115086E+03    0.10814E-05   -0.67015E-07  3680   0.647E-03
   1 F= -.90639112E+03 E0= -.90639112E+03  d E =-.257746E-19
  in kB      -1.94919    -2.10119   -45.45858    -0.65413     0.25992     0.82398
  largest force 805.9 meV/Å
point 18
DAV:  11    -0.906617917677E+03   -0.49776E-06   -0.20055E-05  6552   0.344E-02
   1 F= -.90661792E+03 E0= -.90661792E+03  d E =-.215132E-30
  in kB      -5.04666    -4.66858   -42.15269     0.06841    -2.32569     1.05967
  largest force 563.2 meV/Å
```

The last point's cell, positions and forces are:

```
  volume of cell :      884.26
      direct lattice vectors                 reciprocal lattice vectors
     7.592621082  0.050354883 -0.036591736     0.131425785  0.068160970  0.035484067
    -3.739618311  7.472055882 -0.502205862    -0.000721050  0.135993519  0.037529685
    -2.005097322 -4.384119153 15.847881974     0.000280604  0.004466898  0.064371129

 POSITION                                       TOTAL-FORCE (eV/Angst)
 -----------------------------------------------------------------------------------
      2.13981      0.97137      2.02515        -0.003763     -0.089668     -0.092850
      0.49457      1.69546      8.27036        -0.008449      0.003784      0.013632
      2.52704      2.13392      9.68772        -0.009747      0.041383     -0.043832
      2.12271      1.51752      6.19493        -0.010688     -0.006890      0.050001
      2.75094      4.14753      6.15902         0.027163     -0.009737      0.079004
      0.46592      0.64696      4.39197        -0.004639     -0.020788      0.012942
      2.76292     -0.74682      5.51903         0.018991     -0.088936      0.035097
     -3.29258      6.94353     -0.09635        -0.110729     -0.037771     -0.107183
      0.43873      3.44943      6.67035         0.032678      0.059737     -0.033497
      1.88360      2.82891      3.99154         0.035759      0.017144      0.061159
      4.23288      0.10350      3.25585        -0.082673     -0.095797     -0.001598
     -1.87565      4.14494      6.22623        -0.001852     -0.097533      0.124197
      6.39906      1.10451      2.21313         0.149553     -0.013039     -0.542863
      0.44334      4.92962      3.78648         0.043110     -0.081481     -0.019586
     -1.55592      2.02870      9.69135        -0.008573      0.086745      0.109883
     -1.23111      1.44781      6.28070         0.025290     -0.044012     -0.012812
     -1.71357      6.36805      2.80779         0.063791      0.040566      0.164084
      4.23465      1.74336      4.90317         0.040738      0.050332      0.060988
      5.62078     -0.74353      5.49183         0.034195     -0.074490     -0.025376
      4.37553      0.75317      0.35162        -0.107346      0.026537      0.067041
      4.24946      2.24528      7.60573        -0.004073      0.051358     -0.041947
     -0.95890      2.84208      4.17589         0.060424     -0.077524      0.031150
      2.71728      6.39984      2.82029        -0.073541     -0.133348      0.058007
     -3.34880      5.63694      4.90236        -0.025315      0.083565      0.077178
      2.35508      3.49122     11.48042        -0.061459      0.001755     -0.040398
      2.48043      4.84285      4.20149        -0.148448      0.025077     -0.365811
      2.49569      0.82484      4.16306         0.035475     -0.222736     -0.224671
      2.20339      2.83154      7.77395         0.028073      0.004396      0.195786
     -1.21329      7.30443     -0.28736        -0.046866      0.101819      0.017463
     -1.53057      3.36042     11.49021        -0.045558      0.021304     -0.131846
     -1.59763      4.80250      4.23659         0.322774      0.146858     -0.213496
      6.00779      0.86587      4.11146        -0.195268     -0.186713      0.295622
     -1.27703      2.79417      7.79091        -0.030449      0.093725      0.089141
      0.30039      2.70152     15.14017         0.225223      0.093615      0.166054
      0.52598      4.94990      0.12884        -0.034225      0.069353     -0.014753
      0.65616      1.25097     12.51352        -0.028956      0.124366     -0.005569
      0.29059     -2.48784     13.88852         0.015096      0.029254      0.013891
      4.24577     -2.59537      9.98274         0.016982      0.017509      0.027233
      4.30658      3.75150      2.06873        -0.180543     -0.043737      0.258894
     -3.23344      1.35953     12.84113        -0.034659      0.038344     -0.031146
      4.09512     -2.49511     13.77372         0.055351      0.054521     -0.031092
      0.48033     -2.59732     10.00044         0.027155      0.041154     -0.028123
 -----------------------------------------------------------------------------------
    total drift:                               -0.002939     -0.040770      0.049491
```

The levels, in eV, are:

```
on the mesh  k = 0.0000 0.0000 0.5000  highest filled 3.2575  lowest empty 3.7735
on the mesh  k = 0.0000 0.3333 0.0000  highest filled 3.2374  lowest empty 3.7692
```

The gap is 3.7692 − 3.2575 = 0.5117 eV.

The table follows the longest of each kind of bond that the unstrained crystal has, which are the contacts within 1.2 times an atom's nearest distance and under 1 Å longer than the sum of the covalent radii, or else under 1.1 times that sum, counting only a cation's distances to anions. Together, the steps are:

| strain (%) | stress (GPa) | energy (meV/atom) | volume (Å³/atom) | space group | gap on the mesh (eV) | longest Zr–F (Å) | longest Zr–Po (Å) |
| --- | --- | --- | --- | --- | --- | --- | --- |
| 0.00 | 0.002 | 0.00 | 19.741 | P1 | 0.544 | 2.426 | 3.451 |
| 3.99 | 3.437 | 8.65 | 20.301 | P1 | 0.420 | 2.451 | 3.445 |
| 8.15 | 6.412 | 33.71 | 20.881 | P1 | 0.402 | 2.591 | 3.490 |
| 12.56 | 3.801 | 48.17 | 21.054 | P1 | 0.512 | 3.618 | 4.796 |

At step 3 the atoms were still moving when the relaxation stopped, with a force of 563 meV/Å, so that row is no relaxed state. In the relaxed steps the other five stresses stay within 0.030 GPa of the unstrained cell's. The first step's rise in stress over its strain is 86.0 GPa, where the elastic tensor, calculated separately, gives 91.6 for a very small one. The work of a step is the mean of stress times volume at its two ends, times its logarithmic strain, summed over the components. Up to step 2 that comes to 33.5 meV per atom, against a rise in energy of 33.7.

The stress was at its highest in the last relaxed step, and the next step did not settle, so that stress, 6.41 GPa at a strain of 8.2%, is only a lower bound on this path's strength.

### The shear on (0 0 −1) along [1 0 0]

In Cartesian axes the plane's normal is (0.00, 0.00, -1.00), and the side that it faces slides along (1.00, 0.00, 0.00). Each step adds a strain of 5.3% to the last cell.

Step 1:

```
point 1
DAV:  13    -0.908399189832E+03   -0.83072E-06   -0.91189E-07  3728   0.764E-03
   1 F= -.90839919E+03 E0= -.90839919E+03  d E =-.119756E-21
  in kB      -3.16324    -4.11447    -3.81691    -0.31777    -0.22458    17.49586
  largest force 345.6 meV/Å
point 2
DAV:  11    -0.908465439494E+03    0.18928E-05   -0.11321E-05  5200   0.222E-02
   1 F= -.90846544E+03 E0= -.90846544E+03  d E =-.610636E-36
  in kB      -3.33356    -3.77193    -4.49116     0.27158     0.30671    12.26378
  largest force 85.3 meV/Å
point 3
DAV:   9    -0.908465507141E+03    0.45955E-07   -0.11395E-05  5160   0.250E-02
   1 F= -.90846551E+03 E0= -.90846551E+03  d E =-.557343E-34
  in kB      -4.44361    -4.64734    -4.16670    -0.22720    -0.00475    12.04981
  largest force 176.1 meV/Å
point 4
DAV:   9    -0.908468303771E+03   -0.16840E-05   -0.13989E-05  5232   0.287E-02
   1 F= -.90846830E+03 E0= -.90846830E+03  d E =-.483865E-27
  in kB      -4.58236    -4.58517    -4.40046    -0.23792    -0.01316    12.19489
  largest force 97.4 meV/Å
point 5
DAV:   8    -0.908468739659E+03   -0.67005E-06   -0.16503E-05  5600   0.302E-02
   1 F= -.90846874E+03 E0= -.90846874E+03  d E =-.180798E-26
  in kB      -4.25336    -4.14707    -4.56246     0.07352     0.03289    12.17364
  largest force 50.8 meV/Å
point 6
DAV:   8    -0.908469572037E+03   -0.16378E-05   -0.46514E-06  4176   0.190E-02
   1 F= -.90846957E+03 E0= -.90846957E+03  d E =-.101384E-25
  in kB      -4.35105    -4.47171    -4.41247    -0.01370     0.03694    12.15395
  largest force 14.2 meV/Å
point 7
DAV:   8    -0.908469479175E+03    0.41787E-06   -0.25904E-06  3992   0.156E-02
   1 F= -.90846948E+03 E0= -.90846948E+03  d E =-.677272E-25
  in kB      -4.48255    -4.44209    -4.39928    -0.10406    -0.01443    12.08566
  largest force 16.9 meV/Å
point 8
DAV:   7    -0.908469677185E+03   -0.13666E-05   -0.15356E-05  6344   0.222E-02
   1 F= -.90846968E+03 E0= -.90846968E+03  d E =-.235572E-24
  in kB      -4.40315    -4.40692    -4.44211    -0.01311     0.03412    12.12734
  largest force 5.8 meV/Å
```

The last point's cell, positions and forces are:

```
  volume of cell :      830.01
      direct lattice vectors                 reciprocal lattice vectors
     7.718178555  0.013406482 -0.001055181     0.129458399  0.064162600  0.040973695
    -3.839250732  7.739592594  0.010515817    -0.000219796  0.129053312  0.031960330
    -2.686860225 -3.441678260 13.878749408     0.000010009 -0.000092904  0.072031501

 POSITION                                       TOTAL-FORCE (eV/Angst)
 -----------------------------------------------------------------------------------
      2.39498      1.52376      1.80193         0.001667     -0.000536      0.001022
      0.07255      2.20352      7.85971         0.000203      0.000484      0.000212
      2.10813      2.83694      9.13139         0.000624     -0.000693     -0.000813
      2.04912      1.77439      5.78748         0.000498      0.000177      0.000109
      2.49255      4.56609      5.61479        -0.000048      0.000404      0.000099
      0.29851      1.06701      3.81740        -0.000022      0.000503     -0.000232
      2.35225     -0.58082      4.86447        -0.000452     -0.000469      0.000172
      0.43974      0.23197      0.62660        -0.000137      0.001002      0.001016
      0.18338      3.55407      5.97983         0.000462     -0.000153     -0.000351
      1.85153      3.24230      3.59275         0.001127      0.000644      0.000455
      4.16169      0.19994      3.20915         0.000583     -0.001062      0.001600
     -2.08937      4.54862      5.64364         0.001254      0.000437      0.000124
      6.11822      1.56780      1.80095        -0.002250     -0.000446      0.000481
      0.28903      5.45611      4.31689         0.000131      0.000302      0.001305
     -2.08590      2.83562      9.12590        -0.000354      0.000931     -0.000267
     -1.62070      1.73465      5.77182         0.000106      0.000249      0.000101
     -1.92239      7.09845      2.58369        -0.000560      0.000202      0.000661
      4.14235      2.29723      4.18065        -0.000090      0.000135     -0.000122
      5.94078     -0.58420      4.81533         0.000417     -0.000393      0.000545
      4.34167      0.31594      0.57037        -0.001335     -0.001250      0.000541
      4.00906      2.77500      7.05255         0.000280      0.000272     -0.000367
     -1.26760      3.25236      3.63517        -0.000014     -0.000029     -0.000101
      2.59136      7.10399      2.54076         0.000194     -0.000220      0.000499
     -3.56856      5.85642      4.20627        -0.000421     -0.001318     -0.000304
      1.83998      4.52283     10.65600        -0.000997      0.000149      0.005676
      2.24633      5.28706      3.65570         0.002400     -0.000888     -0.002512
      2.37691      1.19632      3.80027        -0.000744     -0.000192     -0.001826
      1.88563      3.33522      7.20320        -0.000787     -0.001807     -0.001124
     -1.42812      7.36132      0.45753         0.001732      0.002357     -0.004241
     -2.10386      4.48800     10.63938         0.002520     -0.000756      0.003918
     -1.66560      5.27275      3.69094        -0.002901     -0.000446      0.000747
      5.93487      1.19898      3.74883        -0.000695      0.001311     -0.001367
     -1.61910      3.25931      7.20603        -0.001660     -0.001739     -0.000040
      2.40814      7.29300      0.36177        -0.001236     -0.000534     -0.003776
      0.39081      4.88571      1.12167         0.000998     -0.001159     -0.000865
     -0.10863      2.38664     11.68050         0.000780      0.001429     -0.000485
     -0.22291     -1.58127     12.29359        -0.001426     -0.000309      0.001177
     -0.02254      5.56704      8.42539         0.000716      0.001655     -0.000174
      4.22531      4.59264      1.23027        -0.000759      0.001199      0.000058
     -3.99723      2.41882     11.78942         0.000105     -0.000262     -0.000091
      3.63304     -1.59798     12.23534        -0.001273     -0.000117     -0.001010
     -0.10712     -2.10053      8.50409         0.001365      0.000938     -0.000453
 -----------------------------------------------------------------------------------
    total drift:                                0.006258      0.001326     -0.007813
```

The levels, in eV, are:

```
on the mesh  k = 0.0000 0.3333 0.5000  highest filled 3.8295  lowest empty 4.4060
on the mesh  k = 0.0000 0.0000 0.5000  highest filled 3.8233  lowest empty 4.3695
```

The gap is 4.3695 − 3.8295 = 0.5400 eV.

Step 2:

```
point 1
DAV:  11    -0.907892199275E+03   -0.16474E-05   -0.43038E-06  4000   0.120E-02
   1 F= -.90789220E+03 E0= -.90789220E+03  d E =-.984601E-19
  in kB      -1.57433    -3.89740    -3.15517    -0.32159    -0.52571    29.75199
  largest force 401.5 meV/Å
point 2
DAV:  12    -0.907982468668E+03    0.15747E-05   -0.43008E-06  4120   0.166E-02
   1 F= -.90798247E+03 E0= -.90798247E+03  d E =-.118969E-29
  in kB      -3.54649    -3.68207    -4.13562     0.12923     0.29042    23.07920
  largest force 119.1 meV/Å
point 3
DAV:  10    -0.907993879731E+03    0.12268E-06   -0.87490E-06  4936   0.270E-02
   1 F= -.90799388E+03 E0= -.90799388E+03  d E =-.186435E-22
  in kB      -4.15914    -4.57033    -4.22043     0.14107     0.10960    21.55610
  largest force 84.4 meV/Å
point 4
DAV:  10    -0.907995565504E+03    0.75335E-06   -0.39858E-06  4112   0.172E-02
   1 F= -.90799557E+03 E0= -.90799557E+03  d E =-.229543E-17
  in kB      -4.76994    -4.64581    -4.56030     0.07800     0.12525    21.01281
  largest force 147.5 meV/Å
point 5
DAV:   9    -0.907997230712E+03   -0.44070E-06   -0.43780E-06  4128   0.236E-02
   1 F= -.90799723E+03 E0= -.90799723E+03  d E =-.136248E-16
  in kB      -4.85320    -4.44196    -4.63401     0.06984     0.03748    21.10902
  largest force 81.0 meV/Å
point 6
DAV:   9    -0.907997769908E+03   -0.15596E-05   -0.37241E-06  4024   0.126E-02
   1 F= -.90799777E+03 E0= -.90799777E+03  d E =-.683103E-15
  in kB      -4.39356    -4.53165    -4.33171    -0.00320     0.05188    21.40696
  largest force 39.6 meV/Å
point 7
DAV:   8    -0.907998481648E+03    0.15595E-05   -0.13940E-05  6368   0.382E-02
   1 F= -.90799848E+03 E0= -.90799848E+03  d E =-.536583E-14
  in kB      -4.37408    -4.41197    -4.25695    -0.00336     0.02879    21.07972
  largest force 23.3 meV/Å
point 8
DAV:   7    -0.907998629922E+03   -0.14981E-05   -0.19274E-05  6384   0.218E-02
   1 F= -.90799863E+03 E0= -.90799863E+03  d E =-.208122E-13
  in kB      -4.38810    -4.30111    -4.49539    -0.01639     0.08370    21.10539
  largest force 14.8 meV/Å
point 9
DAV:   7    -0.907998659914E+03   -0.15966E-05   -0.35613E-06  3928   0.171E-02
   1 F= -.90799866E+03 E0= -.90799866E+03  d E =-.244087E-12
  in kB      -4.39977    -4.43120    -4.34528    -0.05546     0.05417    21.11824
  largest force 10.5 meV/Å
```

The last point's cell, positions and forces are:

```
  volume of cell :      833.12
      direct lattice vectors                 reciprocal lattice vectors
     7.735110079  0.064814736 -0.001004026     0.128754826  0.063493597  0.047879132
    -3.795871559  7.703105606 -0.007541939    -0.001079414  0.129317345  0.032151019
    -3.457614505 -3.491823883 13.928678055     0.000008697  0.000074598  0.071815182

 POSITION                                       TOTAL-FORCE (eV/Angst)
 -----------------------------------------------------------------------------------
      2.24640      1.51768      1.81170        -0.001527     -0.000014     -0.000398
     -0.29503      2.14275      7.86261        -0.000735      0.001411      0.000513
      1.68597      2.85637      9.13452        -0.001470      0.003158      0.003225
      1.81592      1.79501      5.80850        -0.000701     -0.000119     -0.000262
      2.25028      4.56920      5.60739        -0.000571     -0.000038     -0.000017
      0.11904      1.01230      3.85205         0.000114     -0.001333     -0.000096
      2.16565     -0.57290      4.89327         0.000355     -0.000501      0.000919
      0.43733      0.10467      0.57126         0.000516     -0.002216     -0.001890
     -0.08688      3.56856      6.00623        -0.001080     -0.000087     -0.000694
      1.64340      3.21507      3.60089         0.000311     -0.000564     -0.000308
      3.98971      0.23540      3.15893         0.000393      0.000604     -0.000205
     -2.38719      4.47013      5.65255        -0.000925     -0.000281     -0.001228
      6.12971      1.60005      1.80973        -0.000725     -0.001242      0.000516
      0.09412      5.42043      4.24200         0.001024      0.000250     -0.001807
     -2.55357      2.84886      9.11475        -0.001036     -0.000549     -0.001033
     -1.84365      1.68559      5.75430        -0.000305      0.000549      0.000181
     -2.00706      7.02823      2.56833         0.001235      0.000028     -0.000892
      3.95498      2.28739      4.20937         0.000093      0.000059      0.000122
      5.69691     -0.56048      4.79662         0.000982     -0.000425     -0.000839
      4.37190      0.39650      0.58243         0.000010      0.001105      0.000556
      3.71446      2.84419      7.06107        -0.001021     -0.000560      0.000364
     -1.43651      3.21609      3.66006         0.000164     -0.000424      0.000193
      2.46917      7.07938      2.51079        -0.000362      0.000371     -0.000963
     -3.76322      5.86681      4.23503        -0.000018      0.001984      0.001073
      1.27115      4.54332     10.69692         0.000240      0.001780     -0.010339
      2.08392      5.26954      3.64512        -0.002897      0.000609      0.002974
      2.19147      1.19135      3.82751        -0.000072      0.000821      0.000351
      1.58125      3.37309      7.21248         0.002607      0.000269     -0.000614
     -1.33190      7.38524      0.47621         0.000307     -0.001798      0.007979
     -2.67318      4.46295     10.65717         0.005481      0.007741     -0.003563
     -1.88782      5.22078      3.72725         0.000118     -0.000065      0.001375
      5.76834      1.21497      3.72177        -0.000585     -0.000146     -0.001443
     -1.93059      3.17035      7.21474         0.005721      0.002916      0.000356
      2.44821      7.24010      0.31651         0.003017     -0.000212      0.006829
      0.35509      4.87094      1.04863         0.000050      0.002922     -0.002237
     -0.68710      2.34666     11.67812        -0.001287     -0.001597      0.000938
     -0.91549     -1.57243     12.36228         0.001863      0.000167     -0.000198
     -0.58511      5.55186      8.45404        -0.004658     -0.006914     -0.001166
      4.09402      4.50793      1.33045         0.001032     -0.000406      0.000170
     -4.60027      2.40762     11.82713        -0.001524     -0.002313     -0.000027
      2.93971     -1.59762     12.31093         0.001050      0.000826      0.000529
     -0.79725     -2.01764      8.61884        -0.005185     -0.005761      0.001059
 -----------------------------------------------------------------------------------
    total drift:                               -0.001982      0.000339      0.014115
```

The levels, in eV, are:

```
on the mesh  k = 0.0000 0.3333 0.5000  highest filled 3.8797  lowest empty 4.4043
on the mesh  k = 0.0000 0.0000 0.5000  highest filled 3.8713  lowest empty 4.3757
```

The gap is 4.3757 − 3.8797 = 0.4960 eV.

Step 3:

```
point 1
DAV:  11    -0.907171023898E+03    0.23641E-06   -0.48611E-06  4000   0.115E-02
   1 F= -.90717102E+03 E0= -.90717102E+03  d E =-.709290E-21
  in kB      -0.57031    -3.89643    -3.15937    -0.44534    -0.67567    38.66465
  largest force 491.9 meV/Å
point 2
DAV:  12    -0.907310724995E+03    0.75908E-06   -0.34930E-06  3960   0.161E-02
   1 F= -.90731072E+03 E0= -.90731072E+03  d E =-.516355E-20
  in kB      -3.90617    -3.39832    -3.47322     0.39103    -0.32102    28.80757
  largest force 173.9 meV/Å
point 3
DAV:  11    -0.907327006993E+03    0.14261E-05   -0.86305E-06  4224   0.215E-02
   1 F= -.90732701E+03 E0= -.90732701E+03  d E =-.281356E-22
  in kB      -6.21168    -5.29742    -4.87580     0.32315     0.42497    24.64093
  largest force 388.3 meV/Å
point 4
DAV:  11    -0.907352864068E+03    0.48782E-06   -0.61425E-06  4296   0.191E-02
   1 F= -.90735286E+03 E0= -.90735286E+03  d E =-.241259E-29
  in kB      -6.05224    -6.09941    -4.62100    -0.32270     0.40169    22.17875
  largest force 305.0 meV/Å
point 5
DAV:  11    -0.907353233399E+03   -0.68831E-06   -0.56959E-06  4192   0.131E-02
   1 F= -.90735323E+03 E0= -.90735323E+03  d E =-.794761E-16
  in kB      -4.65426    -5.55494    -4.78908    -0.35818    -0.69507    23.89667
  largest force 381.1 meV/Å
point 6
DAV:  12    -0.907386407102E+03    0.55355E-06   -0.21353E-06  3832   0.119E-02
   1 F= -.90738641E+03 E0= -.90738641E+03  d E =-.177794E-16
  in kB      -4.78143    -3.08077    -5.45566     0.25982    -0.10255    22.56638
  largest force 165.5 meV/Å
point 7
DAV:  11    -0.907391699174E+03    0.10308E-05   -0.13013E-05  5648   0.279E-02
   1 F= -.90739170E+03 E0= -.90739170E+03  d E =-.227535E-21
  in kB      -5.70990    -5.02394    -3.65947    -0.32549     0.48024    21.15585
  largest force 167.7 meV/Å
point 8
DAV:   9    -0.907404195805E+03   -0.12380E-05   -0.14106E-05  5616   0.251E-02
   1 F= -.90740420E+03 E0= -.90740420E+03  d E =-.147904E-14
  in kB      -4.17847    -4.51319    -4.47644    -0.41264     0.36491    21.51908
  largest force 82.9 meV/Å
point 9
DAV:  11    -0.907386601864E+03    0.11609E-05   -0.49159E-06  4072   0.180E-02
   1 F= -.90738660E+03 E0= -.90738660E+03  d E =-.666977E-25
  in kB      -4.51961    -3.78338    -4.69515     0.97751    -1.05970    20.36469
  largest force 198.7 meV/Å
point 10
DAV:  10    -0.907407219708E+03   -0.75973E-06   -0.47963E-06  4000   0.163E-02
   1 F= -.90740722E+03 E0= -.90740722E+03  d E =-.170472E-17
  in kB      -4.25718    -4.14107    -4.51230    -0.20784     0.13619    21.36338
  largest force 61.3 meV/Å
point 11
DAV:  10    -0.907408459118E+03    0.15306E-05   -0.38520E-06  4224   0.181E-02
   1 F= -.90740846E+03 E0= -.90740846E+03  d E =-.238709E-19
  in kB      -3.97782    -4.08821    -4.27936     0.21826    -0.16168    20.75577
  largest force 126.2 meV/Å
point 12
DAV:   9    -0.907411515270E+03    0.29947E-06   -0.93188E-06  5384   0.181E-02
   1 F= -.90741152E+03 E0= -.90741152E+03  d E =-.110157E-20
  in kB      -3.84258    -4.25281    -4.82256     0.12065    -0.02017    20.58006
  largest force 45.8 meV/Å
point 13
DAV:  12    -0.907425046517E+03    0.11170E-05   -0.38775E-06  4240   0.230E-02
   1 F= -.90742505E+03 E0= -.90742505E+03  d E =-.255818E-23
  in kB      -3.32884    -4.25820    -5.29533     0.01461     0.22879    20.05718
  largest force 191.5 meV/Å
point 14
DAV:  13    -0.907471505068E+03   -0.64159E-06   -0.11525E-05  5728   0.186E-02
   1 F= -.90747151E+03 E0= -.90747151E+03  d E =-.195881E-26
  in kB      -3.08272    -4.49232    -5.99162    -0.29642     0.55468    19.13561
  largest force 348.4 meV/Å
point 15
DAV:  11    -0.907537092873E+03   -0.12753E-05   -0.19189E-05  6464   0.230E-02
   1 F= -.90753709E+03 E0= -.90753709E+03  d E =-.106075E-28
  in kB      -4.02782    -4.78006    -6.47194    -0.38496     0.59432    18.19766
  largest force 399.5 meV/Å
point 16
DAV:  12    -0.907615998462E+03   -0.55931E-06   -0.92511E-06  5632   0.146E-02
   1 F= -.90761600E+03 E0= -.90761600E+03  d E =-.144112E-31
  in kB      -3.83869    -4.81138    -5.44520    -0.16110     0.29202    17.26766
  largest force 230.3 meV/Å
point 17
DAV:  12    -0.907653010385E+03    0.10790E-05   -0.27526E-06  3952   0.182E-02
   1 F= -.90765301E+03 E0= -.90765301E+03  d E =-.729253E-36
  in kB      -5.96227    -4.51263    -5.62776    -0.96841     0.36227    17.25726
  largest force 425.3 meV/Å
point 18
DAV:  13    -0.907447843648E+03    0.66678E-06   -0.15037E-05  5792   0.232E-02
   1 F= -.90744784E+03 E0= -.90744784E+03  d E =-.407810E-49
  in kB       2.32885     0.19099     5.19565     1.34731    -3.13189    15.24795
  largest force 1377.1 meV/Å
point 19
DAV:  12    -0.907653009140E+03   -0.48381E-06   -0.65843E-06  4720   0.234E-02
   1 F= -.90765301E+03 E0= -.90765301E+03  d E =-.301388E-35
  in kB      -5.93326    -4.47579    -5.61881    -0.98239     0.36772    17.25901
  largest force 424.9 meV/Å
```

The last point's cell, positions and forces are:

```
  volume of cell :      842.92
      direct lattice vectors                 reciprocal lattice vectors
     7.846700824  0.151840051 -0.001370231     0.126234292  0.062912114  0.054954049
    -3.761993136  7.605771380 -0.065556941    -0.002519851  0.130516439  0.032915873
    -4.300239138 -3.619150121 14.021278473     0.000000555  0.000616382  0.071479442

 POSITION                                       TOTAL-FORCE (eV/Angst)
 -----------------------------------------------------------------------------------
      2.07804      1.47566      1.74858         0.019079      0.002798      0.002933
     -1.16765      1.63272      8.18649        -0.032650     -0.055703      0.032946
      1.02202      2.78999      8.93641         0.099539      0.108832     -0.157814
      1.65034      1.81274      5.72324         0.045548      0.010367     -0.020869
      2.15725      4.50600      5.50519        -0.032650     -0.016921      0.028712
      0.00810      0.92040      3.82419         0.008192      0.006435     -0.004880
      2.06074     -0.57387      4.89905        -0.000550     -0.001339      0.000685
     -3.29094      7.46333      0.42013        -0.014708      0.010545      0.000936
     -0.17302      3.54446      6.61584        -0.029419     -0.020272     -0.019453
      1.53103      3.15881      3.51968         0.014679      0.003673     -0.000028
      3.93455      0.30958      3.02733         0.005828     -0.019748      0.003456
     -2.50069      4.29746      5.66056         0.027931      0.006678     -0.005381
      6.23745      1.59184      1.79273        -0.015601     -0.008091     -0.002268
     -0.03824      5.23995      4.13122        -0.002420      0.002343     -0.013480
     -3.26249      2.91028      9.14902        -0.009256      0.005728     -0.084769
     -1.88669      1.70668      5.68522         0.029315     -0.000727      0.050581
     -1.97938      6.84474      2.49529         0.003418     -0.003199      0.002777
      3.86314      2.21801      4.28055         0.023085      0.022252     -0.005732
      5.51024     -0.51513      4.77613         0.012846      0.002648      0.004383
      4.41253      0.53105      0.51559        -0.007613     -0.008897     -0.008728
     -4.16510      2.52189      6.95414         0.048281      0.004171     -0.013829
     -1.51959      3.13860      3.63014         0.002045      0.007417     -0.021571
      2.47558      7.01765      2.47070         0.011637      0.015319     -0.003835
     -3.95310      5.76923      4.27936         0.005162     -0.017964     -0.000575
      0.54869      4.53052     10.67951        -0.020449     -0.050755     -0.019520
      1.99956      5.22527      3.55105        -0.008870     -0.005539     -0.011864
      2.09050      1.15908      3.77292         0.014898      0.007015     -0.005554
      1.75970      3.37070      7.19231        -0.260662     -0.187092      0.278583
     -1.22410      7.33831      0.38374        -0.038233     -0.004158     -0.018954
     -3.39387      4.41221     10.73230         0.035782      0.071457      0.008972
     -2.08323      5.11327      3.79119         0.013928     -0.000813      0.018556
     -2.11140      1.10507      3.71857         0.005865     -0.002643     -0.008012
     -2.16263      3.02564      7.38427         0.101382      0.047206     -0.013948
      2.53676      7.24453      0.27586         0.014494     -0.003426     -0.003953
      0.46223      4.87362      0.84628         0.019820      0.007622     -0.015035
     -1.41572      2.29575     11.68742        -0.031724      0.013875     -0.002647
     -1.75268     -1.59376     12.42255        -0.005305      0.001900     -0.008021
      2.19942     -1.94482      8.75720        -0.033212     -0.034608      0.034029
      4.08374      4.37890      1.44028         0.004763      0.000240     -0.013083
     -5.44363      2.28532     11.77831        -0.029501      0.013592     -0.014636
      2.22448     -1.60429     12.49436        -0.009630      0.010958      0.002368
     -1.68421     -1.94000      8.66536         0.014936      0.058825      0.028521
 -----------------------------------------------------------------------------------
    total drift:                                0.012064     -0.001857     -0.016836
```

The levels, in eV, are:

```
on the mesh  k = 0.0000 0.0000 0.5000  highest filled 3.8341  lowest empty 4.4065
on the mesh  k = 0.0000 0.0000 0.0000  highest filled 3.8307  lowest empty 4.4013
```

The gap is 4.4013 − 3.8341 = 0.5672 eV.

The table follows the longest of each kind of bond that the unstrained crystal has, which are the contacts within 1.2 times an atom's nearest distance and under 1 Å longer than the sum of the covalent radii, or else under 1.1 times that sum, counting only a cation's distances to anions. Together, the steps are:

| strain (%) | stress (GPa) | energy (meV/atom) | volume (Å³/atom) | space group | gap on the mesh (eV) | longest Zr–F (Å) | longest Zr–Po (Å) |
| --- | --- | --- | --- | --- | --- | --- | --- |
| 0.00 | 0.002 | 0.00 | 19.741 | P1 | 0.544 | 2.426 | 3.451 |
| 5.34 | 1.213 | 4.08 | 19.762 | P1 | 0.540 | 2.485 | 3.577 |
| 10.70 | 2.112 | 15.29 | 19.836 | P1 | 0.496 | 2.545 | 3.920 |
| 16.29 | 1.726 | 23.52 | 20.070 | P1 | 0.567 | 3.547 | 4.385 |

At step 3 the atoms were still moving when the relaxation stopped, with a force of 425 meV/Å, so that row is no relaxed state. In the relaxed steps the other five stresses stay within 0.006 GPa of the unstrained cell's. The first step's rise in stress over its strain is 22.7 GPa, where the elastic tensor, calculated separately, gives 23.4 for a very small one. The work of a step is the mean of stress times volume at its two ends, times its logarithmic strain, summed over the components. Up to step 2 that comes to 15.0 meV per atom, against a rise in energy of 15.3.

The stress was at its highest in the last relaxed step, and the next step did not settle, so that stress, 2.11 GPa at a strain of 10.7%, is only a lower bound on this path's strength.

### All the loads

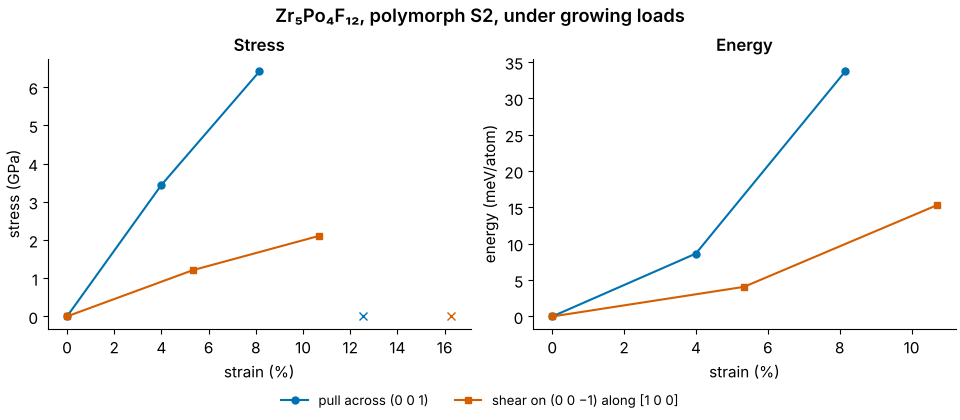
The stress (left) and the energy (right) of polymorph S2 along each load, with the other strains and the atoms relaxed at every step. A curve that ends without a peak gives only a lower bound on its strength. A cross at zero stress marks the strain of a further step, which isn't drawn since its atoms didn't settle.

In the pull across (0 0 1), the atoms were still moving when the last step stopped, with a force of 563 meV/Å. In the shear on (0 0 −1) along [1 0 0], the atoms were still moving when the last step stopped, with a force of 425 meV/Å. These strengths are for a perfect crystal at 0 K, with its symmetry kept, and along these loads alone. The weakest direction may be another, and vibrations and flaws would lower them all. Their ranges come from the steps' size alone, and leave out the k-mesh and the functional's error.

## Vibrations at the zone centre, in DFT: polymorph S2 of Zr5Po4F12

### The relaxed cell

Frequencies are curvatures of the energy at its minimum, and a low one moves a lot with a small error in the structure. So the cell and the atoms were relaxed again with the settings that give the forces: r²SCAN+rVV10 in our DFT code, with projector-augmented waves up to 500 eV and a mesh of 5×5×3 k-points through Γ. All the runs here are without spin polarisation or spin–orbit coupling. Our DFT code's steps follow, between which the energy can also shift slightly as the basis follows the cell. The aim was forces under 0.004 eV/Å and stresses under 0.01 GPa.

| Step | Energy above the lowest (meV/atom) | Largest force component (eV/Å) | Pressure (GPa) |
| --- | --- | --- | --- |
| 1 | 0.357 | 0.0728 | -0.141 |
| 2 | 0.076 | 0.1029 | 0.009 |
| 3 | 0.045 | 0.0276 | 0.005 |
| 4 | 0.012 | 0.0101 | -0.006 |
| 5 | 0.008 | 0.0271 | -0.001 |
| 6 | 0.000 | 0.0113 | 0.004 |
| 7 | 0.002 | 0.0035 | -0.001 |
| 8 | 0.159 | 0.0035 | -0.015 |
| 9 | 0.140 | 0.0049 | -0.006 |
| 10 | 0.133 | 0.0028 | 0.001 |
| 11 | 0.153 | 0.0028 | 0.000 |

The volume went from 19.763 to 19.713 Å³ per atom. The total energy at rest is -4681.7486 eV per atom, which compares only with runs of the same build and settings. The space group is P1 and the point group 1. The gap on this mesh is 0.53 eV. The primitive cell that it returned, averaged over that symmetry, has these vectors, as rows in Å. They fix the Cartesian axes x, y and z of every tensor below:

```
 7.7077  -0.0015  -0.0006
-3.8490   7.7476   0.0173
-1.9368  -3.4244  13.8586
```

| Atom | Fractional coordinates in the primitive cell |
| --- | --- |
| F1 | 0.48391 0.25581 0.12976 |
| F2 | 0.47236 0.53668 0.56631 |
| F3 | 0.82588 0.65650 0.65774 |
| F4 | 0.61021 0.41119 0.41687 |
| F5 | 0.84386 0.76843 0.40504 |
| F6 | 0.26158 0.26072 0.27475 |
| F7 | 0.45648 0.07873 0.34946 |
| F8 | 0.10071 0.05388 0.04611 |
| F9 | 0.49466 0.64906 0.43046 |
| F10 | 0.59739 0.53474 0.25988 |
| F11 | 0.68351 0.12733 0.23167 |
| F12 | 0.25181 0.76817 0.40522 |
| F13 | 0.96332 0.25687 0.12935 |
| F14 | 0.56149 0.84237 0.31147 |
| F15 | 0.28476 0.65644 0.65803 |
| F16 | 0.13432 0.41092 0.41610 |
| F17 | 0.31421 0.99975 0.18496 |
| F18 | 0.85251 0.42932 0.30114 |
| F19 | 0.92197 0.07823 0.34832 |
| F20 | 0.60363 0.05765 0.04070 |
| F21 | 0.97951 0.57951 0.50821 |
| F22 | 0.19237 0.53505 0.25971 |
| F23 | 0.89984 0.99848 0.18324 |
| F24 | 0.08251 0.88896 0.30220 |
| Zr1 | 0.97016 0.92199 0.76627 |
| Zr2 | 0.78046 0.79896 0.26342 |
| Zr3 | 0.53775 0.27477 0.27266 |
| Zr4 | 0.74754 0.65631 0.51894 |
| Zr5 | 0.30262 0.96163 0.03030 |
| Zr6 | 0.45941 0.92084 0.76647 |
| Zr7 | 0.27509 0.79888 0.26391 |
| Zr8 | 0.99770 0.27413 0.27130 |
| Zr9 | 0.29275 0.65507 0.51882 |
| Zr10 | 0.79817 0.95712 0.02682 |
| Po1 | 0.41693 0.66746 0.08075 |
| Po2 | 0.61624 0.68366 0.84230 |
| Po3 | 0.37720 0.18768 0.88478 |
| Po4 | 0.70765 0.98802 0.60684 |
| Po5 | 0.90058 0.63314 0.08656 |
| Po6 | 0.11676 0.68722 0.84807 |
| Po7 | 0.87599 0.18498 0.88115 |
| Po8 | 0.21277 0.99553 0.61070 |

### Displaced cells and force constants

Each atom that symmetry doesn't relate to an earlier one was moved by 0.015 Å, in as many directions as its site's symmetry needs, and in both senses unless symmetry turns one into the other. That takes 252 cells, where there would be 252 without symmetry. Our DFT code returned these energies in eV (at zero smearing) and forces along x, y and z in eV/Å, with the shifts in Å:

```
at rest; energy -196633.439685
F1 0.00002 -0.00018 -0.00076
F2 0.00002 -0.00024 -0.00051
F3 0.00021 0.00109 0.00096
F4 -0.00017 0.00052 0.00004
F5 -0.00033 0.00088 -0.00032
F6 -0.00048 0.00044 -0.00004
F7 0.00012 -0.00065 0.00006
F8 0.00019 -0.00041 -0.00093
F9 0.00007 0.00064 -0.00021
F10 -0.00057 0.00014 0.00003
F11 0.00032 0.00063 -0.00001
F12 0.00030 0.00109 0.00002
F13 0.00006 0.00005 -0.00085
F14 -0.00009 -0.00042 0.00035
F15 -0.00050 0.00092 0.00133
F16 0.00016 0.00039 -0.00014
F17 0.00058 0.00006 -0.00071
F18 0.00039 -0.00105 -0.00207
F19 0.00002 -0.00095 -0.00012
F20 -0.00012 0.00001 -0.00046
F21 0.00004 0.00093 -0.00023
F22 0.00085 -0.00043 -0.00036
F23 -0.00065 -0.00003 -0.00032
F24 -0.00049 -0.00028 0.00007
Zr1 -0.00013 -0.00053 -0.00069
Zr2 0.00055 0.00050 0.00094
Zr3 0.00045 0.00076 0.00194
Zr4 0.00002 -0.00281 -0.00142
Zr5 -0.00027 0.00086 0.00087
Zr6 0.00024 -0.00074 -0.00053
Zr7 -0.00026 0.00005 0.00154
Zr8 -0.00083 0.00110 0.00199
Zr9 -0.00010 -0.00265 -0.00171
Zr10 0.00053 0.00104 0.00063
Po1 0.00044 -0.00128 0.00010
Po2 -0.00009 -0.00026 0.00021
Po3 -0.00020 -0.00039 -0.00028
Po4 0.00020 0.00132 0.00093
Po5 -0.00042 -0.00034 -0.00033
Po6 0.00001 -0.00050 0.00057
Po7 0.00019 -0.00001 0.00023
Po8 -0.00029 0.00068 0.00026

F1 moved by 0.01500 0.00000 0.00000; energy -196633.439335
F1 -0.04674 0.00166 0.00118
F2 0.00000 -0.00024 -0.00052
F3 0.00026 0.00107 0.00109
F4 0.00066 0.00188 0.00236
F5 -0.00039 0.00079 -0.00064
F6 0.00582 0.00186 -0.00691
F7 0.00040 -0.00157 0.00005
F8 0.01109 0.00863 0.00633
F9 0.00009 0.00059 -0.00034
F10 -0.00343 -0.00429 -0.00399
F11 0.01045 -0.00640 0.01012
F12 0.00033 0.00112 -0.00014
F13 0.00167 0.00012 -0.00112
F14 -0.00006 -0.00087 0.00022
F15 -0.00046 0.00096 0.00138
F16 0.00069 0.00041 0.00004
F17 -0.00472 0.01287 -0.00501
F18 0.00176 -0.00082 0.00068
F19 0.00108 -0.00139 0.00022
F20 0.01386 -0.01160 -0.01088
F21 0.00012 0.00103 -0.00007
F22 0.00137 -0.00007 -0.00036
F23 0.00004 -0.00011 -0.00051
F24 -0.00033 -0.00011 0.00009
Zr1 -0.00018 -0.00042 -0.00083
Zr2 0.00051 0.00243 0.00109
Zr3 0.01519 -0.00105 0.00578
Zr4 0.00040 -0.00336 -0.00172
Zr5 0.00990 -0.00014 -0.00107
Zr6 0.00053 -0.00088 -0.00055
Zr7 0.00005 -0.00068 0.00255
Zr8 -0.01305 -0.00025 0.00064
Zr9 -0.00035 -0.00278 -0.00183
Zr10 -0.00666 0.00123 0.00103
Po1 0.00056 -0.00136 0.00016
Po2 -0.00024 -0.00032 0.00014
Po3 -0.00090 -0.00047 -0.00003
Po4 0.00009 0.00137 0.00100
Po5 0.00030 0.00097 -0.00094
Po6 0.00032 -0.00051 0.00084
Po7 0.00027 -0.00002 0.00020
Po8 -0.00030 0.00069 0.00032

F1 moved by -0.01500 0.00000 0.00000; energy -196633.439336
F1 0.04655 -0.00181 -0.00102
F2 0.00005 -0.00024 -0.00051
F3 0.00016 0.00112 0.00082
F4 -0.00095 -0.00095 -0.00247
F5 -0.00027 0.00096 0.00000
F6 -0.00688 -0.00102 0.00704
F7 -0.00014 0.00038 0.00006
F8 -0.01105 -0.00975 -0.00846
F9 0.00006 0.00069 -0.00008
F10 0.00236 0.00446 0.00401
F11 -0.00961 0.00740 -0.00986
F12 0.00027 0.00106 0.00018
F13 -0.00154 -0.00002 -0.00056
F14 -0.00012 0.00004 0.00049
F15 -0.00053 0.00089 0.00130
F16 -0.00037 0.00038 -0.00029
F17 0.00605 -0.01245 0.00350
F18 -0.00100 -0.00128 -0.00476
F19 -0.00104 -0.00054 -0.00046
F20 -0.01371 0.01126 0.00959
F21 -0.00004 0.00083 -0.00040
F22 0.00033 -0.00077 -0.00036
F23 -0.00133 0.00004 -0.00013
F24 -0.00063 -0.00046 0.00004
Zr1 -0.00011 -0.00065 -0.00055
Zr2 0.00058 -0.00137 0.00076
Zr3 -0.01450 0.00292 -0.00330
Zr4 -0.00037 -0.00221 -0.00108
Zr5 -0.01047 0.00206 0.00284
Zr6 -0.00003 -0.00060 -0.00049
Zr7 -0.00056 0.00070 0.00052
Zr8 0.01139 0.00245 0.00328
Zr9 0.00015 -0.00252 -0.00161
Zr10 0.00773 0.00089 0.00026
Po1 0.00031 -0.00121 0.00006
Po2 0.00007 -0.00021 0.00026
Po3 0.00050 -0.00031 -0.00047
Po4 0.00031 0.00128 0.00085
Po5 -0.00113 -0.00163 0.00029
Po6 -0.00030 -0.00049 0.00034
Po7 0.00011 0.00000 0.00026
Po8 -0.00028 0.00067 0.00020

F1 moved by -0.00667 0.01343 0.00003; energy -196633.438927
F1 0.02244 -0.10143 0.03696
F2 0.00010 -0.00029 -0.00039
F3 0.00047 0.00086 0.00147
F4 0.00029 -0.00167 -0.00489
F5 -0.00006 0.00118 0.00151
F6 -0.00372 -0.00144 0.00317
F7 -0.00016 -0.00440 -0.00052
F8 0.00096 -0.00183 -0.00142
F9 -0.00013 0.00066 0.00052
F10 -0.00153 0.01931 0.01748
F11 -0.00933 0.00438 -0.00917
F12 0.00037 0.00095 0.00020
F13 -0.00071 -0.00037 -0.00102
F14 -0.00066 0.00020 0.00028
F15 -0.00080 0.00067 0.00185
F16 0.00007 0.00060 0.00039
F17 0.01051 0.04261 -0.01747
F18 0.00154 -0.00217 -0.00166
F19 -0.00074 -0.00047 -0.00022
F20 -0.01409 0.00867 0.00862
F21 -0.00004 0.00086 -0.00004
F22 0.00046 0.00056 -0.00028
F23 -0.00092 0.00055 -0.00067
F24 0.00041 0.00009 -0.00011
Zr1 -0.00057 0.00007 -0.00115
Zr2 -0.00109 -0.00857 0.00074
Zr3 -0.00956 0.03163 -0.03657
Zr4 -0.00018 -0.00159 -0.00302
Zr5 -0.00480 0.01430 -0.00342
Zr6 0.00056 -0.00002 -0.00096
Zr7 0.00078 -0.00509 0.00402
Zr8 0.00495 0.00369 0.00233
Zr9 0.00015 -0.00271 -0.00307
Zr10 0.00431 0.00015 0.00160
Po1 -0.00011 -0.00067 -0.00009
Po2 -0.00003 -0.00035 0.00027
Po3 0.00017 -0.00205 0.00004
Po4 0.00027 0.00134 0.00103
Po5 0.00073 0.00109 -0.00087
Po6 -0.00016 0.00028 0.00404
Po7 0.00013 -0.00009 0.00022
Po8 -0.00027 0.00054 0.00032

F1 moved by 0.00667 -0.01343 -0.00003; energy -196633.438925
F1 -0.02213 0.10273 -0.03829
F2 -0.00006 -0.00019 -0.00064
F3 -0.00006 0.00133 0.00043
F4 -0.00057 0.00255 0.00475
F5 -0.00060 0.00058 -0.00214
F6 0.00290 0.00231 -0.00325
F7 0.00040 0.00328 0.00064
F8 -0.00053 0.00106 -0.00039
F9 0.00028 0.00061 -0.00095
F10 0.00038 -0.01873 -0.01684
F11 0.01018 -0.00320 0.00943
F12 0.00023 0.00124 -0.00017
F13 0.00083 0.00047 -0.00064
F14 0.00047 -0.00102 0.00043
F15 -0.00019 0.00118 0.00080
F16 0.00025 0.00016 -0.00069
F17 -0.00993 -0.04377 0.01670
F18 -0.00087 0.00003 -0.00251
F19 0.00079 -0.00141 -0.00003
F20 0.01437 -0.00886 -0.00991
F21 0.00012 0.00100 -0.00044
F22 0.00124 -0.00146 -0.00044
F23 -0.00037 -0.00058 0.00004
F24 -0.00139 -0.00064 0.00025
Zr1 0.00031 -0.00115 -0.00021
Zr2 0.00218 0.00953 0.00113
Zr3 0.01011 -0.02934 0.04014
Zr4 0.00021 -0.00396 0.00026
Zr5 0.00412 -0.01371 0.00439
Zr6 -0.00008 -0.00148 -0.00008
Zr7 -0.00132 0.00518 -0.00102
Zr8 -0.00659 -0.00150 0.00164
Zr9 -0.00034 -0.00256 -0.00031
Zr10 -0.00332 0.00193 -0.00038
Po1 0.00097 -0.00188 0.00030
Po2 -0.00014 -0.00017 0.00014
Po3 -0.00058 0.00130 -0.00056
Po4 0.00012 0.00130 0.00081
Po5 -0.00156 -0.00176 0.00023
Po6 0.00020 -0.00130 -0.00298
Po7 0.00026 0.00008 0.00024
Po8 -0.00030 0.00081 0.00020

F1 moved by -0.00202 -0.00357 0.01443; energy -196633.438043
F1 0.00639 0.06949 -0.21140
F2 -0.00084 0.00052 0.00043
F3 0.00056 0.00132 0.00357
F4 -0.00437 0.01670 0.02821
F5 -0.00025 0.00212 0.00189
F6 -0.01819 -0.00079 0.00314
F7 -0.00049 -0.02115 0.00250
F8 0.00766 0.00355 0.00067
F9 -0.00107 0.00178 0.00192
F10 -0.00329 0.02784 0.00659
F11 0.01625 -0.00624 0.00015
F12 0.00035 0.00060 0.00188
F13 0.00014 -0.00011 -0.00622
F14 0.00027 -0.00140 -0.00071
F15 -0.00083 0.00104 0.00350
F16 0.00038 0.00225 0.00339
F17 -0.00369 -0.03898 -0.00251
F18 0.01152 0.00327 -0.00100
F19 0.00047 -0.00331 0.00042
F20 -0.01445 0.00909 0.00555
F21 0.00120 0.00225 0.00142
F22 0.00106 0.00247 -0.00146
F23 -0.00023 -0.00184 -0.00371
F24 -0.00140 -0.00249 -0.00068
Zr1 -0.00269 -0.00151 -0.00348
Zr2 -0.00162 -0.00492 0.00571
Zr3 0.00857 -0.03211 0.16082
Zr4 0.00005 -0.01299 -0.01476
Zr5 -0.00304 -0.02475 -0.00545
Zr6 0.00302 -0.00120 -0.00334
Zr7 0.00049 0.01093 0.00733
Zr8 -0.00315 -0.00005 0.00695
Zr9 0.00056 -0.00584 -0.00862
Zr10 0.00207 -0.00108 0.00493
Po1 0.00017 0.00019 -0.00225
Po2 -0.00017 -0.00013 -0.00020
Po3 0.00008 0.00220 0.00795
Po4 -0.00021 0.00216 0.00264
Po5 -0.00118 0.00006 -0.00270
Po6 -0.00022 -0.00053 0.00377
Po7 0.00019 -0.00002 0.00036
Po8 -0.00007 0.00158 0.00286

F1 moved by 0.00202 0.00357 -0.01443; energy -196633.438137
F1 -0.00740 -0.06669 0.19526
F2 0.00085 -0.00098 -0.00144
F3 -0.00013 0.00087 -0.00162
F4 0.00392 -0.01527 -0.02744
F5 -0.00041 -0.00033 -0.00255
F6 0.01686 0.00167 -0.00322
F7 0.00072 0.01935 -0.00235
F8 -0.00721 -0.00431 -0.00241
F9 0.00119 -0.00048 -0.00233
F10 0.00208 -0.02714 -0.00656
F11 -0.01540 0.00741 -0.00035
F12 0.00026 0.00157 -0.00185
F13 -0.00002 0.00022 0.00447
F14 -0.00043 0.00055 0.00139
F15 -0.00018 0.00081 -0.00080
F16 -0.00006 -0.00147 -0.00366
F17 0.00476 0.03871 0.00081
F18 -0.01053 -0.00527 -0.00321
F19 -0.00043 0.00139 -0.00068
F20 0.01432 -0.00916 -0.00641
F21 -0.00109 -0.00036 -0.00187
F22 0.00066 -0.00332 0.00072
F23 -0.00105 0.00178 0.00303
F24 0.00041 0.00191 0.00080
Zr1 0.00242 0.00046 0.00205
Zr2 0.00270 0.00593 -0.00374
Zr3 -0.00659 0.03113 -0.14172
Zr4 -0.00001 0.00716 0.01171
Zr5 0.00254 0.02608 0.00626
Zr6 -0.00253 -0.00026 0.00225
Zr7 -0.00100 -0.01074 -0.00406
Zr8 0.00150 0.00226 -0.00278
Zr9 -0.00075 0.00051 0.00513
Zr10 -0.00104 0.00310 -0.00369
Po1 0.00071 -0.00274 0.00246
Po2 0.00000 -0.00040 0.00062
Po3 -0.00050 -0.00305 -0.00868
Po4 0.00059 0.00051 -0.00076
Po5 0.00033 -0.00073 0.00205
Po6 0.00025 -0.00045 -0.00255
Po7 0.00020 0.00000 0.00012
Po8 -0.00050 -0.00023 -0.00232

F2 moved by 0.01500 0.00000 0.00000; energy -196633.438909
F1 -0.00001 -0.00010 -0.00163
F2 -0.10356 -0.00136 -0.00054
F3 0.02284 0.01468 0.02345
F4 0.00523 -0.00246 -0.01269
F5 -0.00026 0.00745 -0.00957
F6 -0.00210 0.00044 -0.00004
F7 0.00013 -0.00203 -0.00032
F8 0.00013 -0.00046 -0.00093
F9 -0.01622 0.00046 -0.00004
F10 -0.00069 0.00067 -0.00065
F11 0.00123 0.00062 -0.00001
F12 0.00036 -0.00548 0.00917
F13 0.00001 -0.00005 0.00001
F14 -0.00053 -0.00041 0.00038
F15 0.02132 -0.01235 -0.02051
F16 0.00539 0.00328 0.01225
F17 0.00054 -0.00034 -0.00089
F18 0.00237 -0.00104 -0.00208
F19 0.00003 0.00041 0.00026
F20 -0.00003 0.00005 -0.00047
F21 0.01256 0.00096 -0.00027
F22 0.00071 -0.00098 0.00032
F23 -0.00070 0.00036 -0.00014
F24 0.00016 -0.00029 0.00006
Zr1 0.00040 -0.00777 -0.00434
Zr2 0.00096 -0.00163 0.00375
Zr3 -0.00034 0.00246 0.00812
Zr4 0.02441 -0.00236 -0.00350
Zr5 -0.00013 0.00103 0.00108
Zr6 0.00063 0.00650 0.00314
Zr7 0.00026 0.00223 -0.00129
Zr8 -0.00159 -0.00055 -0.00407
Zr9 0.02272 -0.00208 -0.00009
Zr10 0.00039 0.00093 0.00042
Po1 0.00020 -0.00129 0.00018
Po2 0.00023 -0.00030 0.00024
Po3 -0.00008 -0.00040 -0.00027
Po4 -0.00589 0.00127 0.00093
Po5 -0.00030 -0.00034 -0.00038
Po6 -0.00038 -0.00046 0.00049
Po7 -0.00018 0.00000 0.00024
Po8 0.00976 0.00071 0.00031

F2 moved by -0.01500 0.00000 0.00000; energy -196633.438908
F1 0.00004 -0.00026 0.00010
F2 0.10372 -0.00435 0.00088
F3 -0.02171 -0.01211 -0.02073
F4 -0.00552 0.00339 0.01251
F5 -0.00041 -0.00550 0.00861
F6 0.00113 0.00044 -0.00003
F7 0.00011 0.00072 0.00044
F8 0.00024 -0.00036 -0.00093
F9 0.01636 0.00031 0.00024
F10 -0.00046 -0.00038 0.00070
F11 -0.00058 0.00062 -0.00001
F12 0.00025 0.00786 -0.00947
F13 0.00012 0.00015 -0.00173
F14 0.00035 -0.00043 0.00033
F15 -0.02302 0.01458 0.02400
F16 -0.00511 -0.00262 -0.01279
F17 0.00061 0.00047 -0.00055
F18 -0.00159 -0.00107 -0.00208
F19 0.00001 -0.00231 -0.00050
F20 -0.00021 -0.00002 -0.00046
F21 -0.01248 0.00088 -0.00017
F22 0.00101 0.00012 -0.00105
F23 -0.00059 -0.00041 -0.00051
F24 -0.00113 -0.00027 0.00006
Zr1 -0.00061 0.00667 0.00292
Zr2 0.00017 0.00260 -0.00178
Zr3 0.00127 -0.00092 -0.00419
Zr4 -0.02034 -0.00080 -0.00069
Zr5 -0.00042 0.00069 0.00068
Zr6 -0.00021 -0.00801 -0.00422
Zr7 -0.00083 -0.00215 0.00447
Zr8 -0.00010 0.00279 0.00811
Zr9 -0.02710 -0.00066 -0.00474
Zr10 0.00068 0.00114 0.00085
Po1 0.00067 -0.00128 0.00002
Po2 -0.00040 -0.00024 0.00019
Po3 -0.00032 -0.00038 -0.00029
Po4 0.00628 0.00130 0.00096
Po5 -0.00054 -0.00033 -0.00029
Po6 0.00040 -0.00053 0.00066
Po7 0.00057 -0.00001 0.00023
Po8 -0.01033 0.00069 0.00030

F2 moved by -0.00667 0.01343 0.00003; energy -196633.438851
F1 0.00003 -0.00026 0.00031
F2 0.04957 -0.10016 0.05176
F3 -0.00696 -0.00774 -0.00721
F4 -0.00578 -0.00024 0.00923
F5 -0.00047 -0.00096 0.00203
F6 0.00023 0.00037 0.00051
F7 -0.00009 0.00083 0.00057
F8 0.00024 -0.00038 -0.00085
F9 0.00747 0.01507 -0.03195
F10 -0.00030 -0.00096 0.00037
F11 -0.00007 0.00085 0.00018
F12 0.00038 0.00520 -0.00592
F13 0.00008 -0.00006 -0.00059
F14 0.00010 0.00026 -0.00031
F15 -0.01332 0.00402 0.01308
F16 0.00105 -0.00304 -0.00212
F17 0.00059 0.00060 -0.00029
F18 -0.00048 -0.00136 -0.00165
F19 0.00022 -0.00069 0.00005
F20 -0.00020 0.00002 -0.00037
F21 -0.00578 -0.00214 0.00016
F22 0.00070 -0.00106 -0.00064
F23 -0.00063 0.00024 -0.00014
F24 -0.00078 0.00006 0.00012
Zr1 -0.00170 0.00399 0.00030
Zr2 -0.00032 0.00048 0.00057
Zr3 0.00156 -0.00016 -0.00442
Zr4 0.02210 0.03749 -0.01426
Zr5 -0.00031 0.00065 0.00024
Zr6 0.00140 -0.00268 -0.00278
Zr7 0.00018 -0.00186 0.00372
Zr8 -0.00124 0.00169 0.00116
Zr9 -0.04630 0.03982 -0.01765
Zr10 0.00060 0.00095 0.00007
Po1 0.00054 -0.00128 0.00014
Po2 -0.00024 -0.00008 0.00112
Po3 -0.00025 -0.00021 -0.00010
Po4 0.00292 0.01360 0.00408
Po5 -0.00047 -0.00035 -0.00024
Po6 0.00019 -0.00065 0.00084
Po7 0.00036 -0.00041 0.00041
Po8 -0.00484 0.00055 0.00054

F2 moved by 0.00667 -0.01343 -0.00003; energy -196633.438878
F1 0.00000 -0.00009 -0.00183
F2 -0.04532 0.09737 -0.05055
F3 0.00720 0.00995 0.00904
F4 0.00549 0.00133 -0.00926
F5 -0.00020 0.00268 -0.00263
F6 -0.00120 0.00052 -0.00059
F7 0.00034 -0.00213 -0.00047
F8 0.00013 -0.00044 -0.00102
F9 -0.00708 -0.01386 0.03100
F10 -0.00083 0.00126 -0.00031
F11 0.00073 0.00040 -0.00020
F12 0.00024 -0.00290 0.00580
F13 0.00004 0.00016 -0.00111
F14 -0.00027 -0.00110 0.00102
F15 0.01204 -0.00219 -0.01010
F16 -0.00069 0.00378 0.00185
F17 0.00057 -0.00048 -0.00114
F18 0.00127 -0.00074 -0.00251
F19 -0.00018 -0.00122 -0.00030
F20 -0.00005 0.00001 -0.00056
F21 0.00564 0.00394 -0.00061
F22 0.00100 0.00020 -0.00009
F23 -0.00066 -0.00030 -0.00051
F24 -0.00021 -0.00064 0.00001
Zr1 0.00142 -0.00502 -0.00166
Zr2 0.00142 0.00053 0.00130
Zr3 -0.00065 0.00168 0.00835
Zr4 -0.02146 -0.04341 0.01135
Zr5 -0.00024 0.00108 0.00152
Zr6 -0.00092 0.00116 0.00172
Zr7 -0.00072 0.00196 -0.00057
Zr8 -0.00043 0.00051 0.00283
Zr9 0.04168 -0.04275 0.01246
Zr10 0.00046 0.00113 0.00120
Po1 0.00034 -0.00128 0.00007
Po2 0.00007 -0.00045 -0.00072
Po3 -0.00015 -0.00056 -0.00046
Po4 -0.00246 -0.01063 -0.00214
Po5 -0.00037 -0.00032 -0.00041
Po6 -0.00016 -0.00035 0.00031
Po7 0.00002 0.00040 0.00005
Po8 0.00417 0.00081 -0.00005

F2 moved by -0.00202 -0.00357 0.01443; energy -196633.438645
F1 0.00002 -0.00004 0.00014
F2 0.01259 0.07887 -0.12200
F3 0.01103 0.00782 0.00213
F4 -0.00511 0.00238 0.00559
F5 -0.00081 -0.00011 0.00049
F6 -0.00024 0.00069 0.00033
F7 0.00018 -0.00013 0.00011
F8 0.00029 -0.00035 -0.00073
F9 0.00210 -0.04246 0.04893
F10 -0.00099 -0.00035 0.00073
F11 0.00018 0.00076 0.00020
F12 0.00076 0.00184 -0.00160
F13 0.00006 0.00037 0.00002
F14 -0.00001 -0.00154 0.00189
F15 -0.01743 0.01135 0.00859
F16 0.00371 0.00149 0.00217
F17 0.00058 0.00035 -0.00028
F18 0.00011 -0.00109 -0.00173
F19 -0.00004 -0.00082 -0.00014
F20 -0.00024 0.00007 -0.00029
F21 -0.00150 0.00198 -0.00129
F22 0.00131 -0.00078 0.00020
F23 -0.00062 0.00002 0.00025
F24 -0.00058 -0.00018 0.00018
Zr1 -0.00066 -0.00313 -0.00112
Zr2 0.00203 0.00180 -0.00138
Zr3 0.00120 -0.00070 -0.00134
Zr4 -0.02349 -0.02671 0.03289
Zr5 -0.00026 0.00069 -0.00013
Zr6 0.00063 -0.00531 -0.00203
Zr7 -0.00186 0.00067 -0.00002
Zr8 -0.00134 0.00011 0.00012
Zr9 0.01850 -0.02755 0.03278
Zr10 0.00049 0.00096 -0.00033
Po1 0.00038 -0.00141 0.00046
Po2 -0.00008 0.00052 -0.00016
Po3 -0.00022 -0.00003 -0.00040
Po4 0.00099 0.00136 -0.00099
Po5 -0.00038 -0.00045 0.00012
Po6 0.00004 -0.00037 0.00057
Po7 0.00025 0.00019 0.00001
Po8 -0.00157 -0.00080 -0.00291

F2 moved by 0.00202 0.00357 -0.01443; energy -196633.438643
F1 0.00002 -0.00031 -0.00165
F2 -0.01322 -0.08257 0.12314
F3 -0.01054 -0.00558 -0.00027
F4 0.00492 -0.00139 -0.00564
F5 0.00015 0.00185 -0.00109
F6 -0.00073 0.00019 -0.00039
F7 0.00007 -0.00117 0.00000
F8 0.00008 -0.00047 -0.00114
F9 -0.00209 0.04570 -0.05153
F10 -0.00014 0.00064 -0.00067
F11 0.00047 0.00050 -0.00022
F12 -0.00017 0.00029 0.00171
F13 0.00007 -0.00026 -0.00170
F14 -0.00017 0.00073 -0.00121
F15 0.01607 -0.00931 -0.00587
F16 -0.00344 -0.00073 -0.00243
F17 0.00057 -0.00022 -0.00114
F18 0.00067 -0.00101 -0.00242
F19 0.00008 -0.00108 -0.00010
F20 -0.00001 -0.00005 -0.00064
F21 0.00163 -0.00011 0.00081
F22 0.00039 -0.00009 -0.00092
F23 -0.00067 -0.00008 -0.00088
F24 -0.00039 -0.00038 -0.00004
Zr1 0.00039 0.00205 -0.00025
Zr2 -0.00096 -0.00081 0.00325
Zr3 -0.00030 0.00223 0.00522
Zr4 0.02514 0.02205 -0.03593
Zr5 -0.00029 0.00104 0.00188
Zr6 -0.00015 0.00382 0.00098
Zr7 0.00136 -0.00057 0.00308
Zr8 -0.00033 0.00209 0.00382
Zr9 -0.01938 0.02256 -0.03597
Zr10 0.00057 0.00112 0.00158
Po1 0.00049 -0.00116 -0.00025
Po2 -0.00009 -0.00103 0.00058
Po3 -0.00018 -0.00075 -0.00016
Po4 -0.00062 0.00117 0.00284
Po5 -0.00046 -0.00022 -0.00077
Po6 -0.00001 -0.00063 0.00057
Po7 0.00014 -0.00020 0.00045
Po8 0.00104 0.00217 0.00344

F3 moved by 0.01500 0.00000 0.00000; energy -196633.439237
F1 0.00007 0.00015 -0.00031
F2 0.02194 0.00278 0.01427
F3 -0.05992 0.00374 -0.03201
F4 -0.00075 0.00155 0.00092
F5 -0.00177 -0.00363 0.00351
F6 -0.00048 0.00047 0.00005
F7 0.00018 -0.00058 0.00020
F8 -0.00013 -0.00041 -0.00089
F9 -0.00121 0.00042 -0.00012
F10 -0.00056 0.00005 0.00034
F11 0.00035 0.00062 0.00004
F12 0.00057 0.00129 0.00031
F13 0.00010 -0.00008 -0.00089
F14 -0.00012 -0.00043 0.00056
F15 0.00054 0.00112 0.00092
F16 0.00082 0.00028 0.00022
F17 0.00059 -0.00008 -0.00029
F18 0.00034 -0.00112 -0.00215
F19 0.00002 -0.00106 0.00002
F20 0.00004 0.00010 -0.00043
F21 0.00653 0.00271 -0.00897
F22 0.00089 -0.00045 -0.00036
F23 -0.00062 0.00014 -0.00041
F24 -0.00054 -0.00033 0.00027
Zr1 0.01474 -0.00520 -0.00280
Zr2 0.00030 0.00068 -0.00086
Zr3 0.00070 0.00061 0.00085
Zr4 0.01996 -0.00623 0.02412
Zr5 0.00015 -0.00024 0.00050
Zr6 -0.00216 -0.00079 -0.00062
Zr7 -0.00043 0.00010 0.00117
Zr8 -0.00104 0.00120 0.00181
Zr9 -0.01018 -0.00123 -0.00259
Zr10 0.00085 0.00182 0.00061
Po1 0.00101 -0.00134 0.00029
Po2 0.00286 -0.00220 -0.00516
Po3 -0.00188 -0.00048 -0.00115
Po4 0.00403 -0.00521 0.00174
Po5 -0.00065 -0.00035 -0.00017
Po6 0.00257 0.00193 0.00720
Po7 -0.00136 0.00054 0.00059
Po8 0.00366 0.00914 -0.00024

F3 moved by -0.01500 0.00000 0.00000; energy -196633.439231
F1 -0.00003 -0.00050 -0.00120
F2 -0.02261 -0.00349 -0.01593
F3 0.06040 -0.00089 0.03399
F4 0.00042 -0.00047 -0.00082
F5 0.00106 0.00533 -0.00407
F6 -0.00049 0.00042 -0.00012
F7 0.00007 -0.00071 -0.00008
F8 0.00050 -0.00042 -0.00098
F9 0.00143 0.00086 -0.00032
F10 -0.00057 0.00025 -0.00027
F11 0.00030 0.00063 -0.00006
F12 0.00004 0.00091 -0.00029
F13 0.00002 0.00019 -0.00080
F14 -0.00005 -0.00041 0.00014
F15 -0.00153 0.00075 0.00177
F16 -0.00050 0.00049 -0.00052
F17 0.00057 0.00020 -0.00113
F18 0.00043 -0.00098 -0.00200
F19 0.00003 -0.00085 -0.00026
F20 -0.00029 -0.00007 -0.00050
F21 -0.00634 -0.00083 0.00824
F22 0.00082 -0.00041 -0.00036
F23 -0.00067 -0.00020 -0.00023
F24 -0.00044 -0.00024 -0.00013
Zr1 -0.01495 0.00385 0.00127
Zr2 0.00079 0.00034 0.00271
Zr3 0.00021 0.00090 0.00302
Zr4 -0.01939 0.00040 -0.02622
Zr5 -0.00069 0.00196 0.00126
Zr6 0.00267 -0.00072 -0.00043
Zr7 -0.00009 0.00000 0.00191
Zr8 -0.00062 0.00102 0.00219
Zr9 0.00997 -0.00415 -0.00079
Zr10 0.00021 0.00025 0.00065
Po1 -0.00014 -0.00123 -0.00008
Po2 -0.00307 0.00169 0.00568
Po3 0.00147 -0.00029 0.00060
Po4 -0.00365 0.00794 0.00011
Po5 -0.00020 -0.00033 -0.00048
Po6 -0.00256 -0.00293 -0.00599
Po7 0.00174 -0.00054 -0.00013
Po8 -0.00428 -0.00775 0.00073

F3 moved by -0.00667 0.01343 0.00003; energy -196633.439095
F1 -0.00003 -0.00057 -0.00080
F2 0.00227 -0.00452 0.00003
F3 0.02878 -0.07486 0.04577
F4 0.00011 -0.00048 0.00134
F5 -0.00094 0.00154 -0.00055
F6 -0.00039 0.00047 0.00005
F7 0.00010 -0.00029 -0.00010
F8 0.00046 -0.00056 -0.00071
F9 0.00056 0.00030 0.00003
F10 -0.00057 -0.00013 -0.00001
F11 0.00025 0.00075 0.00003
F12 -0.00018 0.00039 -0.00002
F13 0.00006 -0.00005 -0.00060
F14 -0.00006 -0.00045 0.00030
F15 -0.00111 -0.00100 0.00102
F16 -0.00015 0.00047 0.00017
F17 0.00058 0.00045 -0.00102
F18 0.00031 -0.00099 -0.00175
F19 0.00003 -0.00068 -0.00020
F20 -0.00051 -0.00026 -0.00037
F21 -0.00744 -0.00282 0.00703
F22 0.00084 -0.00066 -0.00026
F23 -0.00067 0.00015 -0.00031
F24 -0.00056 -0.00025 0.00009
Zr1 -0.00784 0.03755 0.02317
Zr2 0.00049 0.00054 0.00127
Zr3 0.00032 0.00032 0.00114
Zr4 -0.01730 0.02697 -0.07473
Zr5 -0.00068 0.00179 0.00082
Zr6 0.00142 0.00205 -0.00228
Zr7 -0.00013 -0.00001 0.00165
Zr8 -0.00064 0.00074 0.00122
Zr9 0.00438 0.00278 -0.00150
Zr10 0.00072 0.00125 -0.00004
Po1 0.00019 -0.00130 0.00042
Po2 -0.00268 -0.00183 0.00358
Po3 0.00165 0.00009 0.00031
Po4 -0.00673 0.00946 -0.00271
Po5 -0.00030 -0.00038 -0.00028
Po6 -0.00056 -0.00432 -0.00168
Po7 -0.00049 0.00005 0.00111
Po8 0.00643 0.00829 -0.00059

F3 moved by 0.00667 -0.01343 -0.00003; energy -196633.439074
F1 0.00006 0.00022 -0.00070
F2 -0.00198 0.00406 -0.00095
F3 -0.02874 0.07559 -0.04494
F4 -0.00044 0.00152 -0.00126
F5 0.00022 0.00009 0.00004
F6 -0.00058 0.00042 -0.00012
F7 0.00015 -0.00102 0.00020
F8 -0.00009 -0.00026 -0.00116
F9 -0.00031 0.00096 -0.00045
F10 -0.00056 0.00043 0.00007
F11 0.00040 0.00050 -0.00005
F12 0.00079 0.00179 0.00004
F13 0.00006 0.00015 -0.00110
F14 -0.00011 -0.00038 0.00040
F15 0.00013 0.00285 0.00164
F16 0.00048 0.00031 -0.00044
F17 0.00058 -0.00033 -0.00040
F18 0.00047 -0.00111 -0.00240
F19 0.00001 -0.00123 -0.00005
F20 0.00026 0.00029 -0.00055
F21 0.00752 0.00476 -0.00755
F22 0.00087 -0.00021 -0.00046
F23 -0.00063 -0.00021 -0.00033
F24 -0.00043 -0.00032 0.00005
Zr1 0.00749 -0.03685 -0.02261
Zr2 0.00060 0.00048 0.00056
Zr3 0.00058 0.00119 0.00276
Zr4 0.01762 -0.03318 0.07106
Zr5 0.00014 -0.00003 0.00093
Zr6 -0.00097 -0.00353 0.00120
Zr7 -0.00040 0.00013 0.00143
Zr8 -0.00103 0.00146 0.00277
Zr9 -0.00464 -0.00803 -0.00188
Zr10 0.00035 0.00084 0.00129
Po1 0.00068 -0.00126 -0.00021
Po2 0.00253 0.00126 -0.00318
Po3 -0.00200 -0.00084 -0.00085
Po4 0.00695 -0.00655 0.00448
Po5 -0.00054 -0.00029 -0.00037
Po6 0.00055 0.00329 0.00272
Po7 0.00086 -0.00004 -0.00064
Po8 -0.00691 -0.00690 0.00109

F3 moved by -0.00202 -0.00357 0.01443; energy -196633.438240
F1 0.00015 0.00046 0.00190
F2 0.01510 0.00188 0.00029
F3 -0.02264 0.05183 -0.18917
F4 -0.00079 0.00645 0.00662
F5 -0.00522 -0.01283 0.01659
F6 -0.00009 0.00065 0.00080
F7 0.00013 0.00062 0.00108
F8 0.00014 -0.00015 -0.00029
F9 0.01247 0.00022 0.00187
F10 -0.00044 -0.00081 0.00187
F11 0.00014 0.00111 0.00073
F12 0.00047 -0.00082 0.00213
F13 -0.00002 0.00050 0.00113
F14 0.00030 -0.00058 0.00181
F15 -0.00019 0.00087 -0.00247
F16 0.00041 0.00149 0.00193
F17 0.00056 0.00055 0.00094
F18 -0.00013 -0.00077 -0.00089
F19 0.00006 -0.00093 0.00082
F20 0.00003 0.00011 0.00027
F21 -0.01421 -0.00038 0.00709
F22 0.00094 -0.00155 0.00070
F23 -0.00068 0.00021 0.00124
F24 -0.00123 -0.00021 0.00126
Zr1 0.00033 -0.01041 0.00687
Zr2 -0.00054 0.00329 -0.00952
Zr3 0.00088 -0.00162 -0.00694
Zr4 0.01884 -0.02990 0.14398
Zr5 0.00101 -0.00043 -0.00262
Zr6 0.00135 -0.00544 0.00854
Zr7 -0.00010 0.00051 -0.00375
Zr8 -0.00074 0.00032 -0.00339
Zr9 -0.00141 0.00134 0.00177
Zr10 -0.00091 -0.00026 -0.00262
Po1 0.00073 -0.00153 0.00196
Po2 -0.00626 0.00297 0.00843
Po3 0.00231 0.00048 0.00046
Po4 0.00349 -0.00260 -0.00514
Po5 -0.00053 -0.00061 0.00037
Po6 0.00591 0.00279 0.01029
Po7 -0.00211 0.00086 0.00010
Po8 -0.00752 -0.00771 -0.00698

F3 moved by 0.00202 0.00357 -0.01443; energy -196633.438157
F1 -0.00011 -0.00082 -0.00344
F2 -0.01503 -0.00246 -0.00106
F3 0.02588 -0.05383 0.20374
F4 0.00050 -0.00562 -0.00666
F5 0.00472 0.01491 -0.01760
F6 -0.00089 0.00023 -0.00088
F7 0.00011 -0.00194 -0.00096
F8 0.00023 -0.00066 -0.00157
F9 -0.01282 0.00109 -0.00235
F10 -0.00069 0.00110 -0.00183
F11 0.00052 0.00013 -0.00075
F12 0.00012 0.00301 -0.00207
F13 0.00015 -0.00040 -0.00283
F14 -0.00049 -0.00024 -0.00112
F15 -0.00081 0.00096 0.00515
F16 -0.00010 -0.00072 -0.00217
F17 0.00061 -0.00043 -0.00238
F18 0.00093 -0.00134 -0.00326
F19 -0.00002 -0.00096 -0.00106
F20 -0.00027 -0.00008 -0.00119
F21 0.01472 0.00221 -0.00771
F22 0.00075 0.00069 -0.00143
F23 -0.00062 -0.00027 -0.00189
F24 0.00027 -0.00035 -0.00114
Zr1 -0.00071 0.01014 -0.00729
Zr2 0.00164 -0.00235 0.01155
Zr3 0.00000 0.00319 0.01093
Zr4 -0.02180 0.02758 -0.16062
Zr5 -0.00155 0.00214 0.00439
Zr6 -0.00088 0.00397 -0.00952
Zr7 -0.00041 -0.00040 0.00684
Zr8 -0.00092 0.00190 0.00737
Zr9 0.00126 -0.00663 -0.00546
Zr10 0.00196 0.00231 0.00389
Po1 0.00014 -0.00103 -0.00177
Po2 0.00590 -0.00344 -0.00784
Po3 -0.00269 -0.00125 -0.00100
Po4 -0.00310 0.00524 0.00709
Po5 -0.00031 -0.00006 -0.00105
Po6 -0.00568 -0.00375 -0.00894
Po7 0.00248 -0.00087 0.00037
Po8 0.00702 0.00909 0.00758

F4 moved by 0.01500 0.00000 0.00000; energy -196633.439240
F1 0.00084 0.00070 -0.00469
F2 0.00536 -0.00381 -0.00579
F3 -0.00038 0.00111 0.00019
F4 -0.05918 0.00751 0.01286
F5 -0.00164 0.00256 0.00003
F6 0.00523 0.00289 0.00782
F7 -0.00325 -0.00452 -0.00083
F8 0.00008 -0.00035 -0.00100
F9 0.01438 -0.01413 -0.00572
F10 -0.00323 -0.00092 0.00219
F11 0.00026 0.00005 -0.00082
F12 0.00128 0.00085 0.00070
F13 0.00059 -0.00013 -0.00118
F14 -0.00004 -0.00078 0.00066
F15 0.00017 0.00096 0.00098
F16 0.00219 0.00064 0.00066
F17 0.00033 -0.00131 -0.00143
F18 0.01519 0.00076 -0.01529
F19 0.00050 -0.00121 -0.00007
F20 -0.00002 -0.00011 -0.00068
F21 0.01542 0.01076 0.01041
F22 0.00193 -0.00021 -0.00024
F23 -0.00037 0.00001 -0.00036
F24 -0.00067 -0.00024 0.00007
Zr1 -0.00024 -0.00046 -0.00049
Zr2 0.00133 0.00070 0.00132
Zr3 0.01521 -0.00365 -0.00663
Zr4 0.01579 -0.00126 0.00048
Zr5 -0.00020 0.00139 0.00207
Zr6 0.00123 -0.00088 -0.00015
Zr7 -0.00096 0.00123 0.00127
Zr8 -0.01189 0.00366 0.00210
Zr9 -0.01176 -0.00225 0.00027
Zr10 0.00046 0.00110 0.00106
Po1 0.00048 -0.00127 -0.00001
Po2 -0.00026 -0.00018 0.00013
Po3 -0.00018 -0.00025 -0.00047
Po4 -0.00132 0.00258 0.00167
Po5 -0.00051 -0.00028 -0.00047
Po6 -0.00013 -0.00053 0.00044
Po7 0.00022 -0.00013 0.00013
Po8 -0.00223 -0.00060 -0.00113

F4 moved by -0.01500 0.00000 0.00000; energy -196633.439245
F1 -0.00077 -0.00108 0.00327
F2 -0.00540 0.00341 0.00492
F3 0.00079 0.00108 0.00170
F4 0.05892 -0.00690 -0.01316
F5 0.00096 -0.00083 -0.00067
F6 -0.00628 -0.00207 -0.00810
F7 0.00347 0.00333 0.00097
F8 0.00030 -0.00047 -0.00087
F9 -0.01457 0.01591 0.00542
F10 0.00212 0.00113 -0.00205
F11 0.00035 0.00120 0.00078
F12 -0.00068 0.00135 -0.00068
F13 -0.00046 0.00023 -0.00054
F14 -0.00013 -0.00005 0.00003
F15 -0.00116 0.00090 0.00171
F16 -0.00188 0.00014 -0.00093
F17 0.00084 0.00145 0.00001
F18 -0.01404 -0.00274 0.01071
F19 -0.00046 -0.00071 -0.00018
F20 -0.00023 0.00014 -0.00025
F21 -0.01489 -0.00857 -0.01049
F22 -0.00021 -0.00062 -0.00049
F23 -0.00093 -0.00008 -0.00029
F24 -0.00031 -0.00034 0.00006
Zr1 -0.00003 -0.00059 -0.00090
Zr2 -0.00023 0.00037 0.00055
Zr3 -0.01465 0.00540 0.01136
Zr4 -0.01582 -0.00510 -0.00393
Zr5 -0.00034 0.00032 -0.00034
Zr6 -0.00075 -0.00061 -0.00091
Zr7 0.00044 -0.00116 0.00183
Zr8 0.01023 -0.00141 0.00194
Zr9 0.01158 -0.00310 -0.00375
Zr10 0.00060 0.00098 0.00021
Po1 0.00039 -0.00129 0.00021
Po2 0.00009 -0.00034 0.00028
Po3 -0.00023 -0.00053 -0.00008
Po4 0.00175 0.00004 0.00016
Po5 -0.00033 -0.00039 -0.00018
Po6 0.00015 -0.00046 0.00071
Po7 0.00016 0.00011 0.00034
Po8 0.00166 0.00195 0.00166

F4 moved by -0.00667 0.01343 0.00003; energy -196633.438826
F1 0.00095 -0.00210 0.01574
F2 -0.00504 -0.00074 0.00276
F3 0.00140 0.00049 0.00700
F4 0.03292 -0.11260 -0.06798
F5 0.00158 0.01147 -0.00620
F6 0.00577 -0.00105 0.00034
F7 -0.00012 0.03042 0.01376
F8 0.00069 -0.00018 -0.00004
F9 -0.02258 0.01599 0.00412
F10 0.00057 -0.00062 -0.00928
F11 -0.00424 0.00212 0.00146
F12 -0.00063 0.00295 -0.00300
F13 -0.00019 0.00031 0.00109
F14 -0.00175 0.00116 0.00014
F15 -0.00071 0.00092 0.00254
F16 -0.00098 -0.00199 -0.00373
F17 0.00093 0.00372 0.00272
F18 -0.00794 -0.00599 0.00243
F19 -0.00044 0.00101 -0.00056
F20 -0.00058 0.00047 0.00052
F21 0.00269 -0.00316 -0.00148
F22 0.00004 -0.00130 -0.00057
F23 -0.00072 0.00121 0.00079
F24 0.00136 0.00138 0.00005
Zr1 -0.00019 -0.00106 -0.00296
Zr2 0.00062 -0.00428 0.00547
Zr3 -0.00751 0.02167 -0.00195
Zr4 -0.00774 0.04818 0.03666
Zr5 -0.00010 -0.00214 -0.00602
Zr6 0.00016 0.00079 -0.00304
Zr7 -0.00031 -0.01033 -0.00102
Zr8 0.00382 0.00134 0.00209
Zr9 0.00754 -0.00101 -0.00089
Zr10 0.00047 0.00069 -0.00276
Po1 0.00003 -0.00123 0.00079
Po2 -0.00002 -0.00052 0.00088
Po3 -0.00020 -0.00049 0.00063
Po4 -0.00215 0.00340 0.00346
Po5 0.00013 -0.00043 0.00058
Po6 -0.00002 -0.00052 0.00146
Po7 0.00019 -0.00015 0.00096
Po8 0.00233 0.00221 0.00310

F4 moved by 0.00667 -0.01343 -0.00003; energy -196633.438823
F1 -0.00088 0.00173 -0.01728
F2 0.00502 0.00021 -0.00377
F3 -0.00093 0.00162 -0.00491
F4 -0.03252 0.11098 0.06576
F5 -0.00217 -0.00942 0.00542
F6 -0.00661 0.00197 -0.00031
F7 0.00033 -0.03264 -0.01418
F8 -0.00031 -0.00064 -0.00181
F9 0.02186 -0.01408 -0.00438
F10 -0.00169 0.00082 0.00926
F11 0.00483 -0.00084 -0.00148
F12 0.00121 -0.00077 0.00301
F13 0.00032 -0.00021 -0.00275
F14 0.00159 -0.00199 0.00055
F15 -0.00029 0.00092 0.00014
F16 0.00130 0.00274 0.00342
F17 0.00025 -0.00351 -0.00410
F18 0.00858 0.00395 -0.00651
F19 0.00049 -0.00288 0.00030
F20 0.00034 -0.00044 -0.00144
F21 -0.00271 0.00494 0.00091
F22 0.00167 0.00038 -0.00015
F23 -0.00057 -0.00124 -0.00142
F24 -0.00235 -0.00194 0.00008
Zr1 -0.00008 -0.00003 0.00154
Zr2 0.00049 0.00534 -0.00352
Zr3 0.00842 -0.02028 0.00536
Zr4 0.00786 -0.05103 -0.03643
Zr5 -0.00044 0.00386 0.00771
Zr6 0.00031 -0.00225 0.00197
Zr7 -0.00020 0.01049 0.00416
Zr8 -0.00553 0.00084 0.00189
Zr9 -0.00763 -0.00422 -0.00256
Zr10 0.00059 0.00138 0.00398
Po1 0.00084 -0.00133 -0.00058
Po2 -0.00014 0.00000 -0.00046
Po3 -0.00020 -0.00029 -0.00118
Po4 0.00255 -0.00075 -0.00161
Po5 -0.00098 -0.00024 -0.00123
Po6 0.00005 -0.00047 -0.00031
Po7 0.00019 0.00013 -0.00049
Po8 -0.00283 -0.00082 -0.00253

F4 moved by -0.00202 -0.00357 0.01443; energy -196633.438710
F1 0.00189 -0.00392 0.02281
F2 -0.01228 0.00475 0.00493
F3 0.00089 0.00306 0.00677
F4 0.01808 -0.03655 -0.14048
F5 0.00019 0.00131 -0.00778
F6 0.01440 0.00268 0.00353
F7 0.00054 0.01546 -0.00366
F8 0.00100 -0.00010 0.00056
F9 -0.00300 0.00320 -0.00596
F10 0.00115 -0.02458 0.01556
F11 -0.00874 0.00423 0.00105
F12 -0.00009 0.00328 -0.00468
F13 -0.00017 0.00058 0.00239
F14 -0.00019 0.00030 0.00013
F15 -0.00104 0.00139 0.00336
F16 -0.00081 -0.00246 -0.00721
F17 0.00163 0.00902 0.00453
F18 -0.02072 -0.00463 0.00600
F19 -0.00021 0.00066 -0.00188
F20 -0.00095 0.00055 0.00115
F21 0.01273 0.00567 0.00035
F22 0.00034 -0.00314 -0.00041
F23 -0.00074 0.00137 0.00183
F24 -0.00001 0.00110 -0.00020
Zr1 -0.00020 -0.00117 -0.00551
Zr2 0.00249 0.00906 0.00269
Zr3 -0.01110 0.01853 0.06522
Zr4 -0.00040 0.00094 0.02269
Zr5 -0.00004 -0.00292 -0.01073
Zr6 0.00105 0.00152 -0.00542
Zr7 -0.00056 -0.00699 0.00250
Zr8 0.00358 0.00009 0.00569
Zr9 0.00344 -0.00527 0.00636
Zr10 0.00046 0.00080 -0.00577
Po1 0.00059 -0.00185 0.00169
Po2 -0.00018 -0.00065 0.00132
Po3 -0.00021 -0.00050 0.00124
Po4 -0.00440 0.00471 0.00598
Po5 -0.00027 -0.00069 0.00149
Po6 -0.00024 -0.00089 0.00230
Po7 0.00021 -0.00036 0.00164
Po8 0.00192 0.00239 0.00402

F4 moved by 0.00202 0.00357 -0.01443; energy -196633.438679
F1 -0.00188 0.00368 -0.02474
F2 0.01201 -0.00513 -0.00582
F3 -0.00046 -0.00083 -0.00485
F4 -0.01939 0.03839 0.14752
F5 -0.00085 0.00033 0.00719
F6 -0.01560 -0.00182 -0.00355
F7 -0.00032 -0.01676 0.00404
F8 -0.00065 -0.00073 -0.00244
F9 0.00341 -0.00212 0.00540
F10 -0.00240 0.02553 -0.01600
F11 0.00961 -0.00304 -0.00106
F12 0.00070 -0.00111 0.00475
F13 0.00031 -0.00048 -0.00409
F14 0.00001 -0.00114 0.00059
F15 0.00003 0.00046 -0.00071
F16 0.00115 0.00325 0.00698
F17 -0.00051 -0.00913 -0.00605
F18 0.02201 0.00264 -0.01026
F19 0.00026 -0.00258 0.00167
F20 0.00072 -0.00054 -0.00210
F21 -0.01269 -0.00383 -0.00098
F22 0.00138 0.00230 -0.00031
F23 -0.00055 -0.00144 -0.00248
F24 -0.00098 -0.00167 0.00035
Zr1 -0.00006 0.00009 0.00414
Zr2 -0.00142 -0.00811 -0.00097
Zr3 0.01294 -0.01982 -0.06872
Zr4 0.00037 -0.00492 -0.02420
Zr5 -0.00050 0.00472 0.01264
Zr6 -0.00057 -0.00299 0.00439
Zr7 0.00003 0.00716 0.00048
Zr8 -0.00534 0.00210 -0.00184
Zr9 -0.00362 -0.00003 -0.00967
Zr10 0.00060 0.00129 0.00707
Po1 0.00029 -0.00072 -0.00148
Po2 0.00001 0.00013 -0.00091
Po3 -0.00019 -0.00028 -0.00181
Po4 0.00476 -0.00207 -0.00411
Po5 -0.00058 0.00001 -0.00215
Po6 0.00027 -0.00011 -0.00116
Po7 0.00017 0.00035 -0.00119
Po8 -0.00246 -0.00103 -0.00349

F5 moved by 0.01500 0.00000 0.00000; energy -196633.439113
F1 -0.00004 0.00009 -0.00061
F2 0.00012 -0.00035 -0.00102
F3 -0.00122 -0.00024 -0.00476
F4 -0.00146 0.00199 0.00076
F5 -0.07594 -0.03307 0.00518
F6 -0.00047 0.00078 0.00004
F7 0.00080 -0.00036 0.00008
F8 0.00005 -0.00042 -0.00095
F9 0.02576 0.01232 -0.00881
F10 -0.00271 0.00528 0.00681
F11 0.00039 0.00000 -0.00021
F12 0.00359 0.00073 0.00098
F13 0.00010 -0.00003 -0.00110
F14 0.00853 -0.00282 0.00593
F15 -0.00023 0.00133 0.00126
F16 0.00113 0.00091 0.00025
F17 0.00103 0.00036 -0.00135
F18 0.00109 -0.00334 -0.00331
F19 -0.00103 -0.00278 0.00024
F20 0.00000 0.00007 -0.00052
F21 0.00378 -0.00294 0.00534
F22 0.00135 -0.00056 -0.00040
F23 -0.00095 -0.00082 0.00008
F24 0.01285 0.01066 -0.01583
Zr1 0.00065 0.00034 0.00003
Zr2 0.01918 -0.00592 0.02184
Zr3 0.00236 0.00006 0.00235
Zr4 0.02176 0.01793 -0.02026
Zr5 -0.00021 0.00082 0.00132
Zr6 -0.00174 -0.00081 0.00002
Zr7 -0.01011 0.00088 0.00315
Zr8 -0.00231 0.00203 0.00211
Zr9 -0.00973 -0.00281 -0.00061
Zr10 0.00036 0.00065 0.00086
Po1 -0.00017 -0.00119 -0.00088
Po2 0.00015 -0.00038 0.00007
Po3 -0.00022 -0.00070 -0.00006
Po4 0.00266 0.00163 -0.00214
Po5 -0.00132 0.00037 0.00018
Po6 0.00006 -0.00036 0.00027
Po7 0.00017 0.00023 -0.00015
Po8 0.00192 0.00042 0.00389

F5 moved by -0.01500 0.00000 0.00000; energy -196633.439124
F1 0.00008 -0.00044 -0.00089
F2 -0.00003 -0.00013 0.00001
F3 0.00161 0.00243 0.00663
F4 0.00114 -0.00089 -0.00067
F5 0.07509 0.03509 -0.00602
F6 -0.00049 0.00011 -0.00012
F7 -0.00055 -0.00092 0.00003
F8 0.00032 -0.00040 -0.00092
F9 -0.02661 -0.01160 0.00865
F10 0.00167 -0.00494 -0.00670
F11 0.00026 0.00125 0.00018
F12 -0.00288 0.00146 -0.00095
F13 0.00003 0.00013 -0.00060
F14 -0.00897 0.00210 -0.00545
F15 -0.00076 0.00052 0.00143
F16 -0.00082 -0.00015 -0.00054
F17 0.00014 -0.00023 -0.00009
F18 -0.00030 0.00119 -0.00086
F19 0.00109 0.00083 -0.00048
F20 -0.00024 -0.00005 -0.00041
F21 -0.00366 0.00470 -0.00570
F22 0.00035 -0.00031 -0.00033
F23 -0.00034 0.00074 -0.00071
F24 -0.01356 -0.01085 0.01553
Zr1 -0.00092 -0.00139 -0.00141
Zr2 -0.01771 0.00679 -0.01947
Zr3 -0.00143 0.00140 0.00153
Zr4 -0.02119 -0.02351 0.01739
Zr5 -0.00034 0.00091 0.00043
Zr6 0.00223 -0.00067 -0.00107
Zr7 0.00954 -0.00078 0.00002
Zr8 0.00064 0.00021 0.00190
Zr9 0.00954 -0.00246 -0.00293
Zr10 0.00071 0.00143 0.00039
Po1 0.00107 -0.00137 0.00111
Po2 -0.00033 -0.00014 0.00034
Po3 -0.00018 -0.00008 -0.00050
Po4 -0.00228 0.00102 0.00403
Po5 0.00047 -0.00104 -0.00085
Po6 -0.00003 -0.00064 0.00088
Po7 0.00021 -0.00025 0.00061
Po8 -0.00254 0.00093 -0.00339

F5 moved by -0.00667 0.01343 0.00003; energy -196633.439190
F1 -0.00003 -0.00003 0.00038
F2 0.00573 0.00085 -0.00012
F3 -0.00315 0.00043 -0.01024
F4 0.00189 0.01090 0.00312
F5 0.00302 -0.07340 0.05573
F6 0.00115 0.00096 0.00034
F7 -0.00003 0.00175 0.00072
F8 0.00044 -0.00016 -0.00100
F9 0.00238 -0.00352 0.00147
F10 0.00427 0.00006 0.01081
F11 -0.00101 0.00206 0.00014
F12 -0.00082 -0.00070 0.00226
F13 0.00003 -0.00003 -0.00124
F14 -0.01037 0.00079 -0.00342
F15 -0.00073 0.00015 -0.00045
F16 -0.00005 0.00188 0.00210
F17 0.00076 0.00108 -0.00061
F18 -0.00199 0.00153 0.00017
F19 -0.00136 0.01411 -0.00564
F20 -0.00039 0.00021 -0.00054
F21 -0.00986 0.00597 -0.00740
F22 0.00073 -0.00078 0.00019
F23 -0.00048 0.00127 -0.00170
F24 0.00798 -0.00007 -0.00326
Zr1 -0.00066 0.00101 0.00216
Zr2 -0.00683 0.02088 -0.01549
Zr3 0.00010 -0.00592 -0.00626
Zr4 0.00390 0.02856 -0.01987
Zr5 -0.00006 -0.00123 0.00183
Zr6 0.00123 -0.00106 0.00167
Zr7 0.00204 0.00176 -0.00042
Zr8 0.00067 -0.00607 0.00171
Zr9 0.00375 0.00045 -0.00211
Zr10 0.00061 -0.00042 0.00315
Po1 -0.00148 -0.00031 -0.00265
Po2 -0.00016 -0.00026 -0.00022
Po3 -0.00022 -0.00009 -0.00077
Po4 -0.00049 -0.00083 0.00106
Po5 0.00131 -0.00072 -0.00259
Po6 -0.00028 -0.00015 -0.00016
Po7 0.00029 0.00013 -0.00037
Po8 -0.00185 -0.00106 -0.00241

F5 moved by 0.00667 -0.01343 -0.00003; energy -196633.439161
F1 0.00007 -0.00032 -0.00190
F2 -0.00576 -0.00135 -0.00090
F3 0.00361 0.00172 0.01217
F4 -0.00232 -0.01018 -0.00307
F5 -0.00313 0.07552 -0.05675
F6 -0.00210 -0.00007 -0.00042
F7 0.00027 -0.00307 -0.00062
F8 -0.00006 -0.00066 -0.00087
F9 -0.00202 0.00488 -0.00199
F10 -0.00546 0.00038 -0.01071
F11 0.00165 -0.00081 -0.00017
F12 0.00143 0.00289 -0.00223
F13 0.00010 0.00013 -0.00048
F14 0.00997 -0.00161 0.00398
F15 -0.00026 0.00171 0.00313
F16 0.00038 -0.00108 -0.00236
F17 0.00040 -0.00096 -0.00082
F18 0.00279 -0.00367 -0.00436
F19 0.00136 -0.01551 0.00517
F20 0.00014 -0.00019 -0.00039
F21 0.01022 -0.00429 0.00718
F22 0.00098 -0.00006 -0.00091
F23 -0.00082 -0.00137 0.00108
F24 -0.00901 -0.00062 0.00349
Zr1 0.00038 -0.00208 -0.00355
Zr2 0.00790 -0.01977 0.01673
Zr3 0.00083 0.00737 0.01025
Zr4 -0.00441 -0.03445 0.01810
Zr5 -0.00049 0.00296 -0.00007
Zr6 -0.00074 -0.00044 -0.00273
Zr7 -0.00249 -0.00165 0.00350
Zr8 -0.00236 0.00820 0.00235
Zr9 -0.00403 -0.00582 -0.00129
Zr10 0.00046 0.00250 -0.00188
Po1 0.00235 -0.00224 0.00286
Po2 -0.00001 -0.00026 0.00063
Po3 -0.00019 -0.00068 0.00021
Po4 0.00088 0.00349 0.00081
Po5 -0.00213 0.00005 0.00190
Po6 0.00030 -0.00084 0.00131
Po7 0.00009 -0.00014 0.00083
Po8 0.00123 0.00241 0.00288

F5 moved by -0.00202 -0.00357 0.01443; energy -196633.438266
F1 -0.00026 0.00152 0.00155
F2 -0.01048 -0.00237 -0.00138
F3 0.00516 0.00307 0.02354
F4 -0.00004 -0.00867 -0.00998
F5 0.02492 0.09419 -0.16955
F6 -0.00064 0.00026 -0.00092
F7 -0.00022 -0.00219 -0.00176
F8 -0.00016 -0.00110 -0.00021
F9 -0.01637 -0.00252 -0.00313
F10 0.00765 0.02346 0.01645
F11 0.00085 0.00016 0.00028
F12 -0.00118 0.00454 -0.00700
F13 0.00019 0.00018 0.00107
F14 0.00972 -0.00182 0.00012
F15 -0.00089 0.00111 0.00387
F16 -0.00070 -0.00303 -0.00620
F17 -0.00006 -0.00066 0.00078
F18 -0.00053 0.00062 -0.00308
F19 0.00196 -0.01335 0.00018
F20 0.00021 -0.00050 0.00029
F21 0.01050 -0.00407 0.00272
F22 0.00092 -0.00018 -0.00107
F23 -0.00103 -0.00579 0.00460
F24 -0.02572 -0.01339 0.01440
Zr1 0.00064 -0.00251 -0.00944
Zr2 0.00155 -0.01763 0.04378
Zr3 0.00133 -0.00558 0.01092
Zr4 -0.01973 -0.05500 0.05298
Zr5 -0.00065 0.00532 -0.00556
Zr6 -0.00001 0.00432 -0.00704
Zr7 0.00506 -0.00377 0.00368
Zr8 -0.00051 0.00783 0.00505
Zr9 0.00238 -0.00457 0.00419
Zr10 0.00030 0.00516 -0.00852
Po1 0.00530 -0.00305 0.00760
Po2 0.00039 -0.00091 0.00220
Po3 -0.00043 -0.00121 0.00220
Po4 -0.00576 0.00303 0.00821
Po5 -0.00354 -0.00128 0.00499
Po6 0.00004 -0.00210 0.00300
Po7 0.00030 -0.00058 0.00303
Po8 0.00951 0.00304 0.01322

F5 moved by 0.00202 0.00357 -0.01443; energy -196633.438278
F1 0.00030 -0.00187 -0.00302
F2 0.01012 0.00183 0.00034
F3 -0.00465 -0.00086 -0.02123
F4 -0.00025 0.00976 0.00990
F5 -0.02237 -0.08969 0.17032
F6 -0.00032 0.00063 0.00086
F7 0.00048 0.00090 0.00189
F8 0.00055 0.00028 -0.00165
F9 0.01664 0.00392 0.00240
F10 -0.00899 -0.02368 -0.01644
F11 -0.00021 0.00112 -0.00028
F12 0.00171 -0.00237 0.00703
F13 -0.00007 -0.00006 -0.00273
F14 -0.00997 0.00097 0.00074
F15 -0.00012 0.00075 -0.00122
F16 0.00102 0.00381 0.00591
F17 0.00123 0.00080 -0.00219
F18 0.00127 -0.00264 -0.00100
F19 -0.00195 0.01154 -0.00026
F20 -0.00046 0.00053 -0.00122
F21 -0.01025 0.00591 -0.00326
F22 0.00078 -0.00070 0.00037
F23 -0.00021 0.00599 -0.00530
F24 0.02558 0.01334 -0.01454
Zr1 -0.00092 0.00138 0.00800
Zr2 -0.00196 0.02158 -0.04992
Zr3 -0.00050 0.00694 -0.00721
Zr4 0.01742 0.04326 -0.04892
Zr5 0.00010 -0.00363 0.00730
Zr6 0.00049 -0.00580 0.00599
Zr7 -0.00565 0.00397 -0.00079
Zr8 -0.00107 -0.00571 -0.00122
Zr9 -0.00248 -0.00085 -0.00737
Zr10 0.00077 -0.00311 0.00982
Po1 -0.00455 0.00049 -0.00753
Po2 -0.00056 0.00039 -0.00180
Po3 0.00003 0.00044 -0.00278
Po4 0.00609 -0.00032 -0.00630
Po5 0.00277 0.00061 -0.00571
Po6 -0.00001 0.00110 -0.00185
Po7 0.00007 0.00058 -0.00258
Po8 -0.00991 -0.00154 -0.01251

F6 moved by 0.01500 0.00000 0.00000; energy -196633.437802
F1 0.00632 -0.00067 -0.01845
F2 -0.00160 -0.00025 -0.00050
F3 0.00021 0.00120 0.00140
F4 0.00554 0.01032 0.01904
F5 -0.00032 0.00271 -0.00004
F6 -0.25075 0.00048 -0.00027
F7 0.00741 -0.01814 0.00401
F8 -0.00231 -0.00038 -0.00089
F9 -0.00222 0.00065 -0.00021
F10 0.00570 0.02479 -0.00141
F11 0.03629 0.00045 -0.00041
F12 0.00036 -0.00071 -0.00031
F13 0.00639 0.00017 0.01653
F14 0.00143 -0.00043 0.00033
F15 -0.00036 0.00087 0.00084
F16 0.00617 -0.00934 -0.01888
F17 0.00815 -0.01581 -0.01064
F18 0.03910 -0.00056 -0.00226
F19 0.00752 0.01627 -0.00391
F20 0.00228 0.00004 -0.00046
F21 0.00271 0.00092 -0.00023
F22 0.00723 -0.02468 0.00094
F23 0.00653 0.01504 0.00905
F24 -0.00302 -0.00019 0.00007
Zr1 0.00065 -0.00087 -0.00072
Zr2 -0.00115 -0.02075 -0.00036
Zr3 0.06390 0.00324 0.00408
Zr4 0.00097 -0.01016 -0.00834
Zr5 -0.00078 0.00496 0.00972
Zr6 -0.00039 -0.00042 -0.00046
Zr7 -0.00183 0.02123 0.00292
Zr8 0.05010 -0.00100 0.00097
Zr9 0.00054 0.00464 0.00527
Zr10 0.00002 -0.00286 -0.00805
Po1 0.00094 -0.00125 0.00012
Po2 -0.00008 -0.00010 0.00090
Po3 -0.00023 -0.00040 -0.00061
Po4 -0.00058 0.00136 0.00098
Po5 -0.00117 -0.00033 -0.00032
Po6 0.00000 -0.00066 -0.00014
Po7 0.00015 -0.00003 0.00063
Po8 0.00017 0.00064 0.00018

F6 moved by -0.01500 0.00000 0.00000; energy -196633.437817
F1 -0.00637 0.00034 0.01647
F2 0.00164 -0.00024 -0.00054
F3 0.00021 0.00098 0.00051
F4 -0.00597 -0.00914 -0.01857
F5 -0.00035 -0.00094 -0.00061
F6 0.24973 -0.00080 0.00073
F7 -0.00719 0.01642 -0.00372
F8 0.00268 -0.00041 -0.00091
F9 0.00236 0.00058 -0.00030
F10 -0.00700 -0.02420 0.00144
F11 -0.03565 0.00035 0.00015
F12 0.00025 0.00290 0.00034
F13 -0.00617 -0.00003 -0.01870
F14 -0.00160 -0.00044 0.00036
F15 -0.00063 0.00098 0.00183
F16 -0.00575 0.01025 0.01900
F17 -0.00709 0.01571 0.00906
F18 -0.03831 -0.00101 -0.00169
F19 -0.00746 -0.01859 0.00384
F20 -0.00252 -0.00004 -0.00050
F21 -0.00262 0.00097 -0.00021
F22 -0.00536 0.02411 -0.00169
F23 -0.00772 -0.01531 -0.00984
F24 0.00204 -0.00023 0.00009
Zr1 -0.00092 -0.00019 -0.00066
Zr2 0.00210 0.02176 0.00227
Zr3 -0.05089 -0.00106 -0.00031
Zr4 -0.00082 0.00450 0.00550
Zr5 0.00035 -0.00320 -0.00796
Zr6 0.00087 -0.00106 -0.00059
Zr7 0.00145 -0.02111 0.00020
Zr8 -0.06383 0.00389 0.00279
Zr9 -0.00085 -0.00996 -0.00870
Zr10 0.00093 0.00497 0.00932
Po1 -0.00007 -0.00130 0.00009
Po2 -0.00009 -0.00043 -0.00049
Po3 -0.00018 -0.00038 0.00005
Po4 0.00097 0.00129 0.00088
Po5 0.00033 -0.00035 -0.00034
Po6 0.00002 -0.00034 0.00129
Po7 0.00023 0.00001 -0.00016
Po8 -0.00074 0.00072 0.00035

F6 moved by -0.00667 0.01343 0.00003; energy -196633.438987
F1 -0.00157 -0.00118 0.00575
F2 0.00074 -0.00032 -0.00031
F3 0.00023 0.00108 0.00097
F4 -0.00053 -0.00422 -0.00604
F5 -0.00004 0.00074 -0.00042
F6 0.11177 -0.04917 -0.00477
F7 -0.00839 0.00924 -0.00223
F8 0.00131 -0.00038 -0.00041
F9 0.00109 0.00129 0.00124
F10 0.00585 0.00152 -0.00027
F11 -0.01583 -0.00181 -0.00130
F12 -0.00003 0.00256 0.00019
F13 -0.00406 -0.00122 -0.00996
F14 -0.00074 0.00048 0.00040
F15 -0.00058 0.00099 0.00176
F16 -0.00481 0.00434 0.01073
F17 -0.01078 0.01356 0.00936
F18 -0.01678 -0.00246 -0.00284
F19 0.00224 -0.00629 0.00097
F20 -0.00120 -0.00012 -0.00064
F21 -0.00115 0.00108 -0.00014
F22 -0.01132 0.02300 -0.00191
F23 0.00374 -0.00063 0.00094
F24 0.00061 0.00383 0.00053
Zr1 -0.00054 -0.00032 -0.00083
Zr2 -0.00235 0.00041 0.00121
Zr3 -0.01739 0.01284 0.00146
Zr4 -0.00125 -0.00033 0.00006
Zr5 0.00090 -0.00026 -0.00502
Zr6 0.00058 -0.00084 -0.00072
Zr7 0.00414 -0.01895 0.00066
Zr8 -0.03431 0.01491 0.00281
Zr9 0.00045 -0.00670 -0.00646
Zr10 -0.00013 0.00341 0.00257
Po1 0.00021 -0.00100 0.00048
Po2 -0.00011 -0.00030 -0.00006
Po3 -0.00020 -0.00046 -0.00007
Po4 0.00054 0.00144 0.00116
Po5 -0.00009 -0.00004 -0.00033
Po6 0.00004 -0.00040 0.00094
Po7 0.00022 -0.00009 0.00015
Po8 -0.00049 0.00076 0.00045

F6 moved by 0.00667 -0.01343 -0.00003; energy -196633.438971
F1 0.00153 0.00085 -0.00725
F2 -0.00070 -0.00017 -0.00072
F3 0.00019 0.00110 0.00094
F4 0.00011 0.00525 0.00606
F5 -0.00063 0.00102 -0.00023
F6 -0.11179 0.05006 0.00497
F7 0.00890 -0.01071 0.00246
F8 -0.00093 -0.00044 -0.00144
F9 -0.00094 -0.00002 -0.00166
F10 -0.00695 -0.00126 0.00034
F11 0.01624 0.00303 0.00126
F12 0.00063 -0.00038 -0.00014
F13 0.00418 0.00129 0.00816
F14 0.00060 -0.00132 0.00030
F15 -0.00042 0.00086 0.00091
F16 0.00508 -0.00357 -0.01086
F17 0.01231 -0.01379 -0.01116
F18 0.01770 0.00039 -0.00129
F19 -0.00213 0.00439 -0.00121
F20 0.00095 0.00014 -0.00029
F21 0.00123 0.00079 -0.00033
F22 0.01256 -0.02316 0.00112
F23 -0.00500 0.00063 -0.00156
F24 -0.00161 -0.00451 -0.00039
Zr1 0.00027 -0.00074 -0.00055
Zr2 0.00345 0.00061 0.00067
Zr3 0.01934 -0.01109 0.00233
Zr4 0.00129 -0.00526 -0.00285
Zr5 -0.00143 0.00196 0.00680
Zr6 -0.00009 -0.00064 -0.00033
Zr7 -0.00465 0.01903 0.00242
Zr8 0.03067 -0.01299 0.00125
Zr9 -0.00066 0.00140 0.00300
Zr10 0.00117 -0.00134 -0.00134
Po1 0.00067 -0.00157 -0.00028
Po2 -0.00006 -0.00022 0.00047
Po3 -0.00020 -0.00032 -0.00049
Po4 -0.00015 0.00121 0.00069
Po5 -0.00076 -0.00063 -0.00033
Po6 -0.00001 -0.00060 0.00021
Po7 0.00016 0.00007 0.00032
Po8 -0.00008 0.00059 0.00007

F6 moved by -0.00202 -0.00357 0.01443; energy -196633.439361
F1 -0.00776 0.00033 0.00414
F2 0.00023 0.00037 -0.00007
F3 0.00028 0.00120 0.00173
F4 0.00619 0.00349 0.00255
F5 -0.00034 0.00091 -0.00114
F6 0.03238 0.00814 -0.03840
F7 0.00431 -0.00204 -0.00162
F8 0.00054 0.00057 0.00060
F9 0.00038 0.00171 0.00063
F10 -0.00466 -0.00750 -0.00151
F11 -0.00429 0.00020 0.00006
F12 0.00030 0.00161 -0.00073
F13 0.00636 0.00037 -0.00064
F14 -0.00030 -0.00112 -0.00025
F15 -0.00059 0.00106 0.00224
F16 -0.00793 0.00606 0.00756
F17 -0.00437 0.00696 0.00096
F18 -0.00458 -0.00206 -0.00179
F19 -0.00622 -0.00700 -0.00080
F20 -0.00044 0.00034 0.00009
F21 -0.00032 0.00160 0.00032
F22 0.00326 -0.00167 -0.00224
F23 0.00214 0.00255 -0.00121
F24 -0.00014 -0.00229 -0.00085
Zr1 -0.00022 -0.00042 -0.00178
Zr2 0.00161 0.00641 0.00532
Zr3 -0.01244 -0.00266 0.01660
Zr4 -0.00084 -0.00569 -0.00387
Zr5 0.00100 -0.00185 -0.00347
Zr6 0.00030 -0.00073 -0.00162
Zr7 -0.00091 0.00036 0.00557
Zr8 -0.00288 -0.00176 0.01710
Zr9 0.00055 -0.00750 -0.00606
Zr10 -0.00056 -0.00050 -0.00136
Po1 0.00037 -0.00076 -0.00003
Po2 -0.00009 -0.00030 0.00048
Po3 -0.00022 -0.00038 0.00004
Po4 0.00030 0.00177 0.00163
Po5 -0.00032 -0.00017 -0.00055
Po6 0.00001 -0.00047 0.00104
Po7 0.00022 -0.00004 0.00054
Po8 -0.00034 0.00091 0.00089

F6 moved by 0.00202 0.00357 -0.01443; energy -196633.439364
F1 0.00805 -0.00068 -0.00577
F2 -0.00019 -0.00085 -0.00096
F3 0.00014 0.00099 0.00019
F4 -0.00640 -0.00239 -0.00244
F5 -0.00033 0.00086 0.00049
F6 -0.03354 -0.00712 0.03806
F7 -0.00402 0.00074 0.00171
F8 -0.00017 -0.00142 -0.00250
F9 -0.00024 -0.00042 -0.00105
F10 0.00355 0.00779 0.00162
F11 0.00493 0.00113 -0.00004
F12 0.00030 0.00058 0.00075
F13 -0.00637 -0.00026 -0.00108
F14 0.00011 0.00028 0.00095
F15 -0.00041 0.00080 0.00043
F16 0.00801 -0.00516 -0.00769
F17 0.00557 -0.00690 -0.00235
F18 0.00537 -0.00011 -0.00239
F19 0.00612 0.00503 0.00053
F20 0.00020 -0.00032 -0.00102
F21 0.00040 0.00027 -0.00079
F22 -0.00153 0.00072 0.00155
F23 -0.00342 -0.00257 0.00063
F24 -0.00083 0.00170 0.00098
Zr1 -0.00005 -0.00064 0.00040
Zr2 -0.00051 -0.00540 -0.00341
Zr3 0.01245 0.00405 -0.01250
Zr4 0.00087 0.00005 0.00104
Zr5 -0.00156 0.00362 0.00523
Zr6 0.00018 -0.00074 0.00057
Zr7 0.00037 -0.00023 -0.00248
Zr8 0.00228 0.00394 -0.01319
Zr9 -0.00074 0.00216 0.00262
Zr10 0.00164 0.00259 0.00259
Po1 0.00050 -0.00181 0.00025
Po2 -0.00008 -0.00022 -0.00007
Po3 -0.00019 -0.00040 -0.00059
Po4 0.00009 0.00088 0.00023
Po5 -0.00052 -0.00050 -0.00009
Po6 0.00002 -0.00052 0.00011
Po7 0.00016 0.00002 -0.00007
Po8 -0.00023 0.00044 -0.00037

F7 moved by 0.01500 0.00000 0.00000; energy -196633.439199
F1 0.00029 -0.00034 -0.00134
F2 0.00003 -0.00047 -0.00051
F3 0.00027 0.00109 0.00097
F4 -0.00351 -0.00145 -0.00050
F5 0.00034 0.00104 -0.00055
F6 0.00675 -0.00551 0.00376
F7 -0.06500 -0.00325 -0.00346
F8 0.00035 -0.00038 -0.00081
F9 -0.00008 0.00042 0.00006
F10 -0.00013 0.00185 -0.00003
F11 0.01656 0.01109 -0.01580
F12 -0.00074 0.00322 -0.00138
F13 0.00109 0.00037 -0.00134
F14 0.01481 -0.01609 -0.00669
F15 -0.00051 0.00092 0.00126
F16 0.00065 0.00068 0.00010
F17 -0.00489 0.00077 0.01470
F18 -0.00036 0.00034 -0.00271
F19 0.00216 -0.00126 -0.00028
F20 -0.00015 -0.00023 -0.00101
F21 0.00004 0.00120 -0.00021
F22 0.00104 0.00139 -0.00066
F23 0.00032 -0.00044 -0.00033
F24 0.01946 0.01424 0.00873
Zr1 -0.00049 -0.00051 -0.00077
Zr2 -0.01065 0.00030 0.00144
Zr3 0.01793 -0.00028 0.00255
Zr4 -0.00011 -0.00265 -0.00133
Zr5 0.00064 0.00135 -0.00015
Zr6 0.00057 -0.00075 -0.00052
Zr7 0.01699 -0.00133 0.00427
Zr8 -0.01303 -0.00258 0.00085
Zr9 0.00012 -0.00311 -0.00112
Zr10 -0.00013 0.00143 0.00116
Po1 0.00005 -0.00159 0.00033
Po2 -0.00017 -0.00026 0.00020
Po3 -0.00022 -0.00045 -0.00024
Po4 0.00024 0.00122 0.00090
Po5 -0.00052 -0.00022 -0.00060
Po6 0.00003 -0.00047 0.00067
Po7 0.00021 -0.00003 0.00023
Po8 -0.00024 0.00073 0.00025

F7 moved by -0.01500 0.00000 0.00000; energy -196633.439196
F1 -0.00025 0.00001 -0.00009
F2 0.00001 -0.00001 -0.00051
F3 0.00015 0.00109 0.00094
F4 0.00321 0.00239 0.00051
F5 -0.00101 0.00071 -0.00009
F6 -0.00785 0.00657 -0.00396
F7 0.06507 0.00330 0.00357
F8 0.00003 -0.00045 -0.00105
F9 0.00023 0.00086 -0.00048
F10 -0.00096 -0.00172 0.00008
F11 -0.01556 -0.00958 0.01525
F12 0.00136 -0.00099 0.00138
F13 -0.00096 -0.00026 -0.00037
F14 -0.01460 0.01472 0.00722
F15 -0.00048 0.00093 0.00141
F16 -0.00033 0.00011 -0.00037
F17 0.00625 -0.00066 -0.01580
F18 0.00111 -0.00243 -0.00144
F19 -0.00210 -0.00064 0.00002
F20 -0.00010 0.00025 0.00007
F21 0.00005 0.00067 -0.00025
F22 0.00065 -0.00218 -0.00007
F23 -0.00161 0.00038 -0.00032
F24 -0.02109 -0.01538 -0.00891
Zr1 0.00022 -0.00055 -0.00062
Zr2 0.01176 0.00079 0.00049
Zr3 -0.01713 0.00098 0.00195
Zr4 0.00014 -0.00296 -0.00150
Zr5 -0.00117 0.00037 0.00183
Zr6 -0.00009 -0.00072 -0.00054
Zr7 -0.01748 0.00169 -0.00094
Zr8 0.01136 0.00471 0.00316
Zr9 -0.00031 -0.00220 -0.00231
Zr10 0.00119 0.00066 0.00011
Po1 0.00081 -0.00097 -0.00013
Po2 0.00000 -0.00026 0.00021
Po3 -0.00018 -0.00033 -0.00030
Po4 0.00016 0.00143 0.00095
Po5 -0.00030 -0.00047 -0.00004
Po6 0.00000 -0.00053 0.00048
Po7 0.00017 0.00002 0.00024
Po8 -0.00034 0.00062 0.00027

F7 moved by -0.00667 0.01343 0.00003; energy -196633.438707
F1 -0.00100 -0.00438 -0.02066
F2 -0.00122 0.00072 0.00002
F3 0.00024 0.00149 0.00225
F4 -0.00218 0.03158 0.02241
F5 -0.00038 0.00335 -0.00100
F6 -0.01937 0.00547 -0.00470
F7 0.02559 -0.13276 0.03026
F8 -0.00044 -0.00131 -0.00185
F9 -0.00208 0.00248 -0.00013
F10 -0.00395 0.02130 0.00019
F11 0.00750 -0.00686 -0.00122
F12 0.00238 0.01407 -0.00755
F13 -0.00004 0.00025 -0.00274
F14 -0.02668 0.01754 0.00853
F15 -0.00028 0.00118 0.00139
F16 0.00017 0.00208 0.00167
F17 0.00345 -0.01471 -0.00623
F18 0.01035 0.00212 -0.00109
F19 -0.00066 -0.00434 0.00045
F20 0.00072 -0.00082 -0.00155
F21 0.00188 0.00215 0.00052
F22 -0.00040 0.01200 -0.00149
F23 -0.00054 -0.00204 -0.00158
F24 0.00920 -0.00051 0.00050
Zr1 0.00059 -0.00075 -0.00129
Zr2 0.00498 -0.00667 -0.00017
Zr3 -0.00258 0.06689 -0.02072
Zr4 0.00104 -0.01384 -0.01126
Zr5 -0.00032 0.00716 0.00597
Zr6 -0.00033 -0.00028 -0.00104
Zr7 -0.00954 0.00559 -0.00328
Zr8 0.00065 0.00022 0.00307
Zr9 0.00119 -0.00908 0.00153
Zr10 0.00030 0.00472 0.00246
Po1 -0.00066 -0.00274 0.00196
Po2 0.00001 -0.00088 0.00076
Po3 -0.00018 -0.00059 -0.00041
Po4 -0.00046 0.00206 0.00164
Po5 0.00262 -0.00231 0.00318
Po6 -0.00004 -0.00049 0.00009
Po7 0.00022 -0.00009 0.00039
Po8 0.00024 0.00104 0.00080

F7 moved by 0.00667 -0.01343 -0.00003; energy -196633.438739
F1 0.00100 0.00392 0.01880
F2 0.00125 -0.00121 -0.00104
F3 0.00018 0.00070 -0.00033
F4 0.00185 -0.02966 -0.02175
F5 -0.00028 -0.00157 0.00036
F6 0.01805 -0.00448 0.00452
F7 -0.02633 0.12817 -0.02588
F8 0.00082 0.00048 -0.00001
F9 0.00221 -0.00121 -0.00028
F10 0.00279 -0.02093 -0.00011
F11 -0.00706 0.00789 0.00143
F12 -0.00187 -0.01223 0.00778
F13 0.00015 -0.00016 0.00105
F14 0.02754 -0.01908 -0.00814
F15 -0.00072 0.00068 0.00128
F16 0.00015 -0.00133 -0.00194
F17 -0.00220 0.01479 0.00554
F18 -0.00944 -0.00423 -0.00301
F19 0.00069 0.00245 -0.00067
F20 -0.00096 0.00085 0.00063
F21 -0.00179 -0.00029 -0.00098
F22 0.00214 -0.01295 0.00080
F23 -0.00076 0.00199 0.00096
F24 -0.01001 0.00019 -0.00023
Zr1 -0.00086 -0.00031 -0.00008
Zr2 -0.00407 0.00754 0.00202
Zr3 0.00396 -0.05944 0.02093
Zr4 -0.00101 0.00819 0.00833
Zr5 -0.00021 -0.00538 -0.00428
Zr6 0.00082 -0.00120 0.00000
Zr7 0.00886 -0.00802 0.00479
Zr8 -0.00215 0.00217 0.00089
Zr9 -0.00139 0.00383 -0.00503
Zr10 0.00077 -0.00266 -0.00121
Po1 0.00154 0.00019 -0.00176
Po2 -0.00019 0.00037 -0.00035
Po3 -0.00022 -0.00020 -0.00015
Po4 0.00085 0.00059 0.00022
Po5 -0.00352 0.00165 -0.00390
Po6 0.00007 -0.00049 0.00106
Po7 0.00016 0.00008 0.00007
Po8 -0.00081 0.00032 -0.00028

F7 moved by -0.00202 -0.00357 0.01443; energy -196633.438442
F1 0.00022 0.00036 0.00689
F2 -0.00002 -0.00006 -0.00056
F3 0.00032 0.00089 0.00163
F4 0.00035 0.00743 -0.00608
F5 -0.00047 0.00093 -0.00173
F6 0.00634 -0.00004 -0.00108
F7 0.00643 0.06140 -0.15545
F8 0.00119 -0.00031 0.00030
F9 0.00045 0.00048 -0.00057
F10 0.00198 -0.01498 -0.00047
F11 -0.01985 -0.00615 0.01030
F12 -0.00036 -0.00859 0.00123
F13 -0.00048 -0.00003 0.00037
F14 0.00076 0.00031 -0.00302
F15 -0.00073 0.00084 0.00229
F16 -0.00002 -0.00058 -0.00257
F17 0.01239 0.00544 0.05879
F18 -0.00405 -0.00300 -0.00404
F19 -0.00020 0.00054 -0.00193
F20 -0.00062 0.00034 0.00056
F21 -0.00001 0.00101 -0.00023
F22 0.00046 0.00033 -0.00078
F23 -0.00103 0.00098 0.00008
F24 -0.00395 -0.00157 -0.00428
Zr1 -0.00049 -0.00026 -0.00223
Zr2 0.00272 0.00491 0.00395
Zr3 -0.00662 -0.06516 0.06705
Zr4 -0.00027 -0.00402 -0.00087
Zr5 0.00072 -0.00094 -0.00975
Zr6 0.00042 -0.00057 -0.00213
Zr7 0.00163 0.01864 0.03872
Zr8 0.00339 0.00119 0.00737
Zr9 -0.00057 0.00047 -0.00426
Zr10 0.00052 -0.00002 -0.00202
Po1 0.00026 -0.00067 0.00010
Po2 -0.00009 -0.00040 0.00056
Po3 -0.00015 -0.00063 0.00043
Po4 0.00028 0.00136 0.00131
Po5 -0.00079 -0.00018 -0.00088
Po6 0.00010 -0.00048 0.00158
Po7 0.00017 0.00003 0.00073
Po8 -0.00033 0.00070 0.00074

F7 moved by 0.00202 0.00357 -0.01443; energy -196633.438408
F1 -0.00017 -0.00068 -0.00845
F2 0.00006 -0.00042 -0.00047
F3 0.00010 0.00129 0.00029
F4 -0.00068 -0.00645 0.00612
F5 -0.00020 0.00085 0.00107
F6 -0.00734 0.00088 0.00104
F7 -0.00583 -0.06716 0.16031
F8 -0.00084 -0.00052 -0.00218
F9 -0.00031 0.00080 0.00014
F10 -0.00318 0.01560 0.00051
F11 0.02107 0.00759 -0.01061
F12 0.00094 0.01059 -0.00121
F13 0.00062 0.00013 -0.00207
F14 -0.00112 -0.00100 0.00378
F15 -0.00027 0.00101 0.00039
F16 0.00034 0.00134 0.00228
F17 -0.01191 -0.00556 -0.06259
F18 0.00489 0.00090 -0.00010
F19 0.00024 -0.00246 0.00169
F20 0.00038 -0.00032 -0.00149
F21 0.00009 0.00085 -0.00024
F22 0.00124 -0.00112 0.00004
F23 -0.00025 -0.00105 -0.00072
F24 0.00320 0.00114 0.00445
Zr1 0.00023 -0.00080 0.00084
Zr2 -0.00163 -0.00401 -0.00210
Zr3 0.00751 0.07182 -0.06530
Zr4 0.00030 -0.00161 -0.00194
Zr5 -0.00129 0.00269 0.01158
Zr6 0.00007 -0.00090 0.00106
Zr7 -0.00233 -0.01954 -0.03564
Zr8 -0.00510 0.00104 -0.00339
Zr9 0.00037 -0.00575 0.00082
Zr10 0.00055 0.00213 0.00327
Po1 0.00060 -0.00191 0.00013
Po2 -0.00009 -0.00013 -0.00013
Po3 -0.00026 -0.00015 -0.00098
Po4 0.00011 0.00129 0.00054
Po5 -0.00002 -0.00050 0.00027
Po6 -0.00007 -0.00052 -0.00043
Po7 0.00021 -0.00005 -0.00026
Po8 -0.00024 0.00065 -0.00021

F8 moved by 0.01500 0.00000 0.00000; energy -196633.437837
F1 0.01118 0.00627 0.01022
F2 -0.00004 -0.00021 -0.00041
F3 -0.00011 0.00125 0.00089
F4 -0.00027 0.00101 0.00099
F5 -0.00047 0.00109 -0.00066
F6 -0.00298 0.00045 -0.00005
F7 0.00028 -0.00126 0.00098
F8 -0.24670 0.00122 -0.00166
F9 -0.00008 0.00094 0.00001
F10 -0.00047 0.00102 0.00128
F11 0.00299 0.00061 0.00000
F12 0.00040 0.00088 0.00015
F13 0.01109 -0.00621 -0.01174
F14 0.00045 -0.00045 0.00037
F15 -0.00027 0.00123 0.00120
F16 0.00004 -0.00013 -0.00114
F17 0.00682 -0.00550 0.00953
F18 0.00209 -0.00106 -0.00209
F19 0.00015 -0.00029 -0.00105
F20 0.01808 0.00020 -0.00073
F21 0.00012 0.00069 -0.00029
F22 0.00100 -0.00134 -0.00165
F23 0.00571 0.00560 -0.01044
F24 -0.00095 -0.00029 0.00006
Zr1 0.00289 -0.00069 -0.00074
Zr2 -0.00070 -0.00519 0.00215
Zr3 -0.00075 0.00017 -0.00599
Zr4 0.00066 -0.00337 -0.00167
Zr5 0.09383 -0.02985 -0.01276
Zr6 -0.00539 -0.00079 -0.00028
Zr7 -0.00168 0.00578 0.00049
Zr8 -0.00214 0.00166 0.01003
Zr9 -0.00084 -0.00240 -0.00158
Zr10 0.08719 0.02972 0.01533
Po1 0.00953 -0.00149 -0.00009
Po2 -0.00009 0.00257 0.00769
Po3 0.00732 0.00417 -0.01047
Po4 0.00033 0.00119 0.00106
Po5 -0.00533 -0.00038 -0.00035
Po6 0.00023 -0.00331 -0.00672
Po7 0.00712 -0.00434 0.01019
Po8 -0.00023 0.00085 -0.00001

F8 moved by -0.01500 0.00000 0.00000; energy -196633.437831
F1 -0.01096 -0.00635 -0.01144
F2 0.00007 -0.00027 -0.00063
F3 0.00053 0.00095 0.00100
F4 -0.00006 0.00001 -0.00094
F5 -0.00020 0.00067 0.00001
F6 0.00201 0.00042 -0.00010
F7 -0.00004 -0.00001 -0.00087
F8 0.24707 0.00504 0.00225
F9 0.00022 0.00033 -0.00045
F10 -0.00064 -0.00078 -0.00120
F11 -0.00234 0.00066 -0.00001
F12 0.00021 0.00130 -0.00012
F13 -0.01115 0.00658 0.01033
F14 -0.00063 -0.00037 0.00033
F15 -0.00073 0.00062 0.00146
F16 0.00028 0.00089 0.00083
F17 -0.00569 0.00562 -0.01074
F18 -0.00131 -0.00104 -0.00208
F19 -0.00011 -0.00159 0.00079
F20 -0.01831 0.00004 -0.00011
F21 -0.00003 0.00117 -0.00019
F22 0.00069 0.00043 0.00094
F23 -0.00698 -0.00566 0.01002
F24 -0.00002 -0.00025 0.00005
Zr1 -0.00316 -0.00039 -0.00068
Zr2 0.00170 0.00612 -0.00027
Zr3 0.00181 0.00139 0.01000
Zr4 -0.00062 -0.00225 -0.00113
Zr5 -0.08444 0.02777 0.01299
Zr6 0.00589 -0.00067 -0.00072
Zr7 0.00126 -0.00575 0.00259
Zr8 0.00032 0.00059 -0.00591
Zr9 0.00064 -0.00288 -0.00182
Zr10 -0.09610 -0.03163 -0.01590
Po1 -0.00866 -0.00130 0.00054
Po2 -0.00003 -0.00315 -0.00737
Po3 -0.00760 -0.00479 0.00972
Po4 0.00006 0.00147 0.00079
Po5 0.00449 -0.00016 -0.00032
Po6 -0.00026 0.00225 0.00777
Po7 -0.00686 0.00448 -0.00991
Po8 -0.00034 0.00050 0.00052

F8 moved by -0.00667 0.01343 0.00003; energy -196633.438833
F1 0.00329 -0.00038 -0.00013
F2 0.00000 -0.00024 -0.00051
F3 0.00035 0.00088 0.00118
F4 -0.00006 0.00056 -0.00002
F5 -0.00028 0.00104 -0.00076
F6 0.00065 0.00047 0.00089
F7 0.00008 -0.00126 -0.00046
F8 0.10548 -0.07343 -0.00608
F9 0.00011 0.00054 -0.00041
F10 0.00008 0.00113 -0.00071
F11 -0.00085 0.00015 0.00014
F12 0.00027 0.00143 -0.00053
F13 -0.01350 0.00576 0.01002
F14 -0.00032 -0.00052 0.00027
F15 -0.00067 0.00052 0.00151
F16 0.00017 0.00092 0.00074
F17 -0.00453 0.00208 -0.00764
F18 -0.00037 -0.00019 -0.00227
F19 -0.00007 -0.00215 0.00016
F20 -0.00813 -0.00504 -0.00177
F21 0.00005 0.00105 -0.00022
F22 0.00010 0.00139 0.00003
F23 -0.00092 -0.00293 0.00154
F24 -0.00028 -0.00077 -0.00070
Zr1 -0.00146 0.00060 -0.00056
Zr2 -0.00125 0.00355 0.00268
Zr3 -0.00104 0.00127 0.00178
Zr4 -0.00034 -0.00276 -0.00121
Zr5 -0.08865 0.04088 0.01136
Zr6 0.00288 0.00203 -0.00056
Zr7 0.00271 -0.00195 0.00420
Zr8 0.00182 0.00119 -0.00543
Zr9 0.00037 -0.00306 -0.00172
Zr10 0.01302 0.01669 0.00036
Po1 -0.00355 -0.00209 0.00098
Po2 -0.00004 -0.00148 -0.00185
Po3 0.00012 -0.00301 0.00107
Po4 0.00027 0.00136 0.00084
Po5 0.00179 0.01307 -0.00424
Po6 -0.00038 0.00084 0.00504
Po7 -0.00633 0.00130 -0.00723
Po8 -0.00056 0.00057 0.00030

F8 moved by 0.00667 -0.01343 -0.00003; energy -196633.438831
F1 -0.00334 -0.00003 -0.00142
F2 0.00004 -0.00023 -0.00051
F3 0.00006 0.00131 0.00073
F4 -0.00027 0.00049 0.00011
F5 -0.00038 0.00073 0.00011
F6 -0.00160 0.00041 -0.00097
F7 0.00016 -0.00004 0.00058
F8 -0.11066 0.07328 0.00454
F9 0.00003 0.00073 -0.00001
F10 -0.00122 -0.00085 0.00079
F11 0.00150 0.00110 -0.00016
F12 0.00033 0.00075 0.00057
F13 0.01324 -0.00550 -0.01137
F14 0.00016 -0.00031 0.00044
F15 -0.00032 0.00133 0.00116
F16 0.00016 -0.00013 -0.00101
F17 0.00579 -0.00197 0.00638
F18 0.00114 -0.00192 -0.00187
F19 0.00012 0.00023 -0.00041
F20 0.00832 0.00515 0.00084
F21 0.00003 0.00082 -0.00025
F22 0.00161 -0.00224 -0.00076
F23 -0.00026 0.00295 -0.00228
F24 -0.00070 0.00021 0.00085
Zr1 0.00119 -0.00166 -0.00084
Zr2 0.00235 -0.00260 -0.00078
Zr3 0.00199 0.00026 0.00213
Zr4 0.00037 -0.00288 -0.00163
Zr5 0.09355 -0.04022 -0.01034
Zr6 -0.00240 -0.00350 -0.00051
Zr7 -0.00326 0.00205 -0.00114
Zr8 -0.00353 0.00109 0.00936
Zr9 -0.00056 -0.00224 -0.00171
Zr10 -0.01185 -0.01413 0.00094
Po1 0.00447 -0.00048 -0.00078
Po2 -0.00012 0.00096 0.00233
Po3 -0.00056 0.00224 -0.00159
Po4 0.00012 0.00129 0.00102
Po5 -0.00273 -0.01405 0.00366
Po6 0.00042 -0.00187 -0.00395
Po7 0.00662 -0.00133 0.00761
Po8 0.00000 0.00079 0.00023

F8 moved by -0.00202 -0.00357 0.01443; energy -196633.439289
F1 0.00344 0.00125 -0.00043
F2 0.00004 -0.00016 -0.00032
F3 0.00029 0.00137 0.00163
F4 -0.00023 0.00131 0.00153
F5 -0.00033 0.00071 0.00058
F6 -0.00014 0.00100 0.00142
F7 0.00021 -0.00127 0.00099
F8 0.03183 0.01272 -0.04660
F9 0.00011 0.00081 0.00033
F10 -0.00085 0.00115 -0.00023
F11 -0.00003 0.00061 0.00025
F12 0.00030 0.00098 0.00077
F13 -0.00638 0.00336 0.00255
F14 -0.00015 -0.00064 0.00033
F15 -0.00058 0.00101 0.00214
F16 0.00025 0.00127 0.00156
F17 0.00973 -0.00664 0.00627
F18 0.00016 -0.00071 -0.00157
F19 -0.00010 -0.00177 0.00105
F20 -0.00223 -0.00009 -0.00148
F21 0.00001 0.00122 0.00012
F22 0.00112 0.00084 -0.00032
F23 -0.01176 -0.00840 0.00956
F24 -0.00044 -0.00113 0.00061
Zr1 -0.00036 -0.00190 -0.00043
Zr2 0.00220 0.00523 -0.00060
Zr3 -0.00145 -0.00141 -0.00216
Zr4 -0.00008 -0.00353 -0.00345
Zr5 -0.02261 0.00604 0.01469
Zr6 0.00096 -0.00360 -0.00170
Zr7 -0.00158 0.00329 0.00039
Zr8 0.00142 -0.00119 -0.00425
Zr9 -0.00004 -0.00332 -0.00390
Zr10 0.00073 -0.00117 0.01119
Po1 -0.00060 0.00011 -0.00201
Po2 -0.00047 -0.00036 -0.00202
Po3 -0.00754 -0.00300 0.00749
Po4 0.00000 0.00143 0.00104
Po5 0.00012 -0.00531 -0.00165
Po6 -0.00016 0.00044 0.00082
Po7 0.00522 -0.00125 0.00528
Po8 0.00000 0.00070 0.00059

F8 moved by 0.00202 0.00357 -0.01443; energy -196633.439316
F1 -0.00343 -0.00161 -0.00116
F2 0.00000 -0.00032 -0.00071
F3 0.00013 0.00081 0.00030
F4 -0.00010 -0.00026 -0.00145
F5 -0.00034 0.00105 -0.00122
F6 -0.00082 -0.00010 -0.00145
F7 0.00004 -0.00004 -0.00087
F8 -0.03163 -0.01414 0.04402
F9 0.00003 0.00047 -0.00075
F10 -0.00029 -0.00086 0.00029
F11 0.00067 0.00065 -0.00028
F12 0.00030 0.00121 -0.00075
F13 0.00644 -0.00319 -0.00427
F14 -0.00003 -0.00019 0.00037
F15 -0.00041 0.00084 0.00052
F16 0.00007 -0.00050 -0.00184
F17 -0.00827 0.00662 -0.00749
F18 0.00062 -0.00139 -0.00258
F19 0.00014 -0.00014 -0.00128
F20 0.00198 0.00006 0.00052
F21 0.00008 0.00065 -0.00059
F22 0.00059 -0.00169 -0.00041
F23 0.00999 0.00806 -0.00978
F24 -0.00053 0.00055 -0.00048
Zr1 0.00010 0.00084 -0.00098
Zr2 -0.00109 -0.00413 0.00248
Zr3 0.00232 0.00290 0.00607
Zr4 0.00011 -0.00210 0.00061
Zr5 0.02132 -0.00409 -0.01254
Zr6 -0.00048 0.00216 0.00067
Zr7 0.00106 -0.00314 0.00272
Zr8 -0.00304 0.00333 0.00822
Zr9 -0.00015 -0.00198 0.00048
Zr10 0.00139 0.00365 -0.00980
Po1 0.00148 -0.00264 0.00217
Po2 0.00026 -0.00018 0.00244
Po3 0.00740 0.00236 -0.00824
Po4 0.00040 0.00123 0.00082
Po5 -0.00096 0.00469 0.00095
Po6 0.00025 -0.00145 0.00034
Po7 -0.00499 0.00131 -0.00491
Po8 -0.00058 0.00066 -0.00006

F9 moved by 0.01500 0.00000 0.00000; energy -196633.438617
F1 0.00003 -0.00040 -0.00198
F2 -0.01627 -0.00001 -0.00097
F3 -0.00113 0.00087 0.01406
F4 0.01445 -0.01738 -0.00571
F5 0.02637 0.01671 -0.01019
F6 -0.00277 0.00046 -0.00002
F7 -0.00003 -0.00313 -0.00019
F8 0.00004 -0.00044 -0.00091
F9 -0.14249 0.00098 -0.00278
F10 0.00146 0.00015 -0.00418
F11 0.00152 0.00062 -0.00001
F12 0.02608 -0.01413 0.00949
F13 0.00005 0.00026 0.00041
F14 -0.00427 -0.00054 0.00052
F15 -0.00172 0.00099 -0.01131
F16 0.01451 0.01770 0.00548
F17 0.00060 -0.00064 -0.00072
F18 0.00314 -0.00105 -0.00208
F19 -0.00014 0.00151 0.00011
F20 -0.00004 0.00003 -0.00048
F21 0.01519 0.00089 -0.00022
F22 0.00292 -0.00052 0.00381
F23 -0.00064 0.00068 -0.00029
F24 0.00187 -0.00027 0.00004
Zr1 0.00064 -0.00526 -0.00197
Zr2 0.00048 -0.00640 0.01003
Zr3 -0.00130 0.00565 0.00981
Zr4 0.03679 -0.00485 0.00291
Zr5 -0.00015 0.00108 0.00103
Zr6 0.00074 0.00392 0.00068
Zr7 -0.00054 0.00710 -0.00763
Zr8 -0.00267 -0.00377 -0.00581
Zr9 0.03171 -0.00095 -0.00305
Zr10 0.00049 0.00086 0.00038
Po1 -0.00006 -0.00130 0.00017
Po2 -0.00007 -0.00033 0.00031
Po3 -0.00022 -0.00041 -0.00028
Po4 -0.00995 0.00129 0.00090
Po5 0.00008 -0.00034 -0.00034
Po6 -0.00045 -0.00040 0.00047
Po7 0.00022 0.00003 0.00024
Po8 0.00551 0.00074 0.00031

F9 moved by -0.01500 0.00000 0.00000; energy -196633.438615
F1 0.00000 0.00005 0.00048
F2 0.01631 -0.00007 -0.00078
F3 0.00150 0.00128 -0.01176
F4 -0.01449 0.01783 0.00560
F5 -0.02600 -0.01428 0.00916
F6 0.00180 0.00046 -0.00002
F7 0.00028 0.00182 0.00029
F8 0.00033 -0.00038 -0.00095
F9 0.14263 0.00119 -0.00245
F10 -0.00265 0.00011 0.00421
F11 -0.00087 0.00062 -0.00001
F12 -0.02652 0.01699 -0.00984
F13 0.00008 -0.00014 -0.00209
F14 0.00409 -0.00054 0.00046
F15 0.00077 0.00083 0.01437
F16 -0.01449 -0.01752 -0.00595
F17 0.00056 0.00077 -0.00069
F18 -0.00236 -0.00106 -0.00209
F19 0.00017 -0.00342 -0.00037
F20 -0.00020 -0.00001 -0.00045
F21 -0.01510 0.00097 -0.00030
F22 -0.00116 -0.00038 -0.00456
F23 -0.00065 -0.00073 -0.00034
F24 -0.00284 -0.00027 0.00004
Zr1 -0.00086 0.00414 0.00051
Zr2 0.00089 0.00746 -0.00813
Zr3 0.00233 -0.00420 -0.00589
Zr4 -0.03233 -0.00131 -0.00287
Zr5 -0.00040 0.00065 0.00068
Zr6 -0.00031 -0.00546 -0.00181
Zr7 -0.00026 -0.00694 0.01074
Zr8 0.00088 0.00592 0.00983
Zr9 -0.03631 -0.00491 0.00250
Zr10 0.00057 0.00120 0.00084
Po1 0.00093 -0.00127 0.00005
Po2 -0.00011 -0.00020 0.00012
Po3 -0.00019 -0.00037 -0.00027
Po4 0.01034 0.00140 0.00095
Po5 -0.00092 -0.00033 -0.00030
Po6 0.00048 -0.00058 0.00068
Po7 0.00016 -0.00002 0.00020
Po8 -0.00608 0.00066 0.00028

F9 moved by -0.00667 0.01343 0.00003; energy -196633.438951
F1 -0.00003 -0.00007 0.00083
F2 0.00721 0.01426 -0.03748
F3 0.00060 0.00075 -0.00530
F4 -0.01964 0.01636 0.00511
F5 -0.00136 -0.00490 0.00275
F6 0.00056 0.00111 0.00113
F7 0.00000 0.00218 0.00041
F8 0.00052 -0.00036 -0.00073
F9 0.06301 -0.07861 0.04127
F10 -0.00202 -0.00177 0.00260
F11 -0.00024 0.00130 0.00024
F12 -0.02254 0.00922 -0.00562
F13 0.00010 -0.00012 -0.00002
F14 0.00181 0.01024 -0.01224
F15 0.00021 0.00045 0.00644
F16 0.00720 0.00096 0.00005
F17 0.00054 0.00098 -0.00036
F18 -0.00084 -0.00149 -0.00133
F19 0.00028 -0.00032 0.00003
F20 -0.00048 0.00007 -0.00026
F21 -0.00661 0.00018 -0.00065
F22 0.00048 -0.00230 -0.00150
F23 -0.00062 0.00029 0.00003
F24 -0.00153 0.00034 -0.00014
Zr1 -0.00261 0.00296 0.00081
Zr2 -0.00164 0.00350 -0.00052
Zr3 0.00335 -0.00342 -0.00737
Zr4 -0.01448 0.01609 -0.00514
Zr5 -0.00022 0.00029 0.00031
Zr6 0.00216 -0.00141 -0.00016
Zr7 0.00210 -0.00325 0.00827
Zr8 -0.00210 0.00132 -0.00057
Zr9 -0.01563 0.01451 -0.00319
Zr10 0.00054 0.00139 -0.00010
Po1 0.00056 -0.00132 -0.00015
Po2 -0.00008 -0.00029 0.00028
Po3 -0.00019 -0.00018 -0.00035
Po4 0.00468 0.00420 0.01210
Po5 -0.00060 -0.00039 -0.00036
Po6 0.00022 -0.00100 0.00071
Po7 0.00019 -0.00115 0.00165
Po8 -0.00287 -0.00062 -0.00139

F9 moved by 0.00667 -0.01343 -0.00003; energy -196633.438933
F1 0.00007 -0.00028 -0.00236
F2 -0.00743 -0.01474 0.03708
F3 -0.00018 0.00141 0.00725
F4 0.02017 -0.01601 -0.00522
F5 0.00055 0.00665 -0.00339
F6 -0.00155 -0.00023 -0.00121
F7 0.00025 -0.00351 -0.00031
F8 -0.00015 -0.00046 -0.00113
F9 -0.06356 0.08002 -0.04245
F10 0.00088 0.00209 -0.00255
F11 0.00090 -0.00005 -0.00026
F12 0.02230 -0.00686 0.00546
F13 0.00003 0.00023 -0.00166
F14 -0.00188 -0.01078 0.01253
F15 -0.00123 0.00140 -0.00378
F16 -0.00687 -0.00010 -0.00028
F17 0.00061 -0.00087 -0.00107
F18 0.00164 -0.00060 -0.00283
F19 -0.00024 -0.00158 -0.00027
F20 0.00024 -0.00004 -0.00067
F21 0.00673 0.00170 0.00020
F22 0.00125 0.00141 0.00079
F23 -0.00067 -0.00035 -0.00067
F24 0.00054 -0.00091 0.00027
Zr1 0.00233 -0.00402 -0.00219
Zr2 0.00275 -0.00247 0.00236
Zr3 -0.00245 0.00493 0.01140
Zr4 0.01553 -0.02163 0.00295
Zr5 -0.00033 0.00144 0.00145
Zr6 -0.00169 -0.00007 -0.00089
Zr7 -0.00265 0.00338 -0.00513
Zr8 0.00041 0.00085 0.00449
Zr9 0.01528 -0.01987 -0.00022
Zr10 0.00052 0.00068 0.00136
Po1 0.00031 -0.00124 0.00036
Po2 -0.00009 -0.00023 0.00013
Po3 -0.00021 -0.00060 -0.00021
Po4 -0.00419 -0.00156 -0.01010
Po5 -0.00025 -0.00028 -0.00029
Po6 -0.00019 0.00000 0.00044
Po7 0.00019 0.00115 -0.00120
Po8 0.00233 0.00198 0.00193

F9 moved by -0.00202 -0.00357 0.01443; energy -196633.438268
F1 -0.00009 0.00057 0.00141
F2 0.00212 -0.03904 0.05233
F3 0.00055 0.00153 0.00150
F4 -0.00398 0.00265 -0.00581
F5 -0.01503 -0.00378 -0.00313
F6 -0.00015 0.00183 0.00089
F7 0.00045 -0.00057 -0.00024
F8 0.00035 -0.00052 -0.00044
F9 0.01975 0.06764 -0.17742
F10 -0.00584 -0.00016 0.00585
F11 0.00014 0.00046 0.00051
F12 0.00808 0.00059 -0.00543
F13 0.00016 0.00070 0.00121
F14 0.00043 -0.01680 0.01619
F15 -0.00050 0.00132 0.00537
F16 0.00012 -0.00216 -0.00756
F17 0.00055 0.00038 0.00059
F18 0.00000 -0.00082 -0.00229
F19 -0.00027 -0.00154 -0.00046
F20 -0.00030 -0.00010 0.00006
F21 -0.00213 -0.00112 -0.00352
F22 0.00559 -0.00072 0.00438
F23 -0.00063 0.00008 0.00100
F24 -0.00077 -0.00029 0.00040
Zr1 -0.00115 0.00073 -0.00294
Zr2 0.00851 0.00685 -0.00764
Zr3 0.00411 -0.00430 -0.00101
Zr4 0.03655 -0.01255 0.05786
Zr5 -0.00027 0.00148 -0.00254
Zr6 0.00109 -0.00077 -0.00318
Zr7 -0.00826 0.00454 -0.00463
Zr8 -0.00396 -0.00258 0.00098
Zr9 -0.04625 -0.01322 0.05891
Zr10 0.00057 0.00235 -0.00279
Po1 0.00043 -0.00199 0.00169
Po2 -0.00008 -0.00049 0.00056
Po3 -0.00021 -0.00051 0.00024
Po4 0.00155 0.01129 0.01266
Po5 -0.00044 -0.00097 0.00142
Po6 0.00007 -0.00092 0.00134
Po7 0.00022 -0.00105 0.00177
Po8 -0.00109 0.00196 0.00196

F9 moved by 0.00202 0.00357 -0.01443; energy -196633.438302
F1 0.00013 -0.00094 -0.00293
F2 -0.00196 0.03669 -0.05119
F3 -0.00010 0.00065 0.00030
F4 0.00349 -0.00148 0.00599
F5 0.01448 0.00557 0.00264
F6 -0.00082 -0.00096 -0.00096
F7 -0.00021 -0.00072 0.00037
F8 0.00002 -0.00030 -0.00142
F9 -0.01832 -0.06510 0.17261
F10 0.00490 0.00041 -0.00600
F11 0.00051 0.00080 -0.00053
F12 -0.00738 0.00157 0.00553
F13 -0.00003 -0.00061 -0.00291
F14 -0.00065 0.01672 -0.01603
F15 -0.00053 0.00053 -0.00273
F16 0.00031 0.00301 0.00729
F17 0.00061 -0.00026 -0.00203
F18 0.00078 -0.00129 -0.00184
F19 0.00032 -0.00034 0.00023
F20 0.00006 0.00013 -0.00099
F21 0.00211 0.00294 0.00302
F22 -0.00402 -0.00017 -0.00523
F23 -0.00066 -0.00013 -0.00165
F24 -0.00020 -0.00029 -0.00025
Zr1 0.00089 -0.00178 0.00156
Zr2 -0.00754 -0.00591 0.00954
Zr3 -0.00323 0.00587 0.00481
Zr4 -0.03451 0.00684 -0.05979
Zr5 -0.00028 0.00025 0.00431
Zr6 -0.00062 -0.00074 0.00213
Zr7 0.00786 -0.00447 0.00771
Zr8 0.00231 0.00481 0.00294
Zr9 0.04253 0.00758 -0.06023
Zr10 0.00049 -0.00028 0.00407
Po1 0.00044 -0.00057 -0.00150
Po2 -0.00009 -0.00004 -0.00016
Po3 -0.00019 -0.00027 -0.00080
Po4 -0.00110 -0.00839 -0.01072
Po5 -0.00040 0.00031 -0.00209
Po6 -0.00004 -0.00007 -0.00020
Po7 0.00016 0.00104 -0.00132
Po8 0.00049 -0.00060 -0.00144

F10 moved by 0.01500 0.00000 0.00000; energy -196633.439225
F1 -0.00291 -0.00264 -0.00453
F2 -0.00009 0.00000 -0.00091
F3 0.00021 0.00109 0.00108
F4 -0.00285 0.00048 0.00144
F5 -0.00258 0.00519 0.00906
F6 0.00584 0.01063 -0.00086
F7 0.00055 -0.00419 0.00191
F8 0.00028 0.00036 -0.00102
F9 0.00212 0.00006 -0.00559
F10 -0.06068 0.00481 -0.00793
F11 -0.00018 -0.00020 -0.00013
F12 0.00079 0.00099 -0.00014
F13 0.00060 0.00023 -0.00112
F14 0.00343 -0.00612 0.00014
F15 -0.00045 0.00091 0.00099
F16 0.00126 0.00076 0.00036
F17 0.00043 -0.00087 -0.00142
F18 0.02427 -0.01492 0.00189
F19 0.00023 0.00034 0.00057
F20 -0.00010 -0.00072 -0.00046
F21 0.00021 0.00100 0.00014
F22 0.00423 -0.00067 -0.00020
F23 0.00016 0.00085 -0.00107
F24 -0.00007 -0.00007 -0.00015
Zr1 -0.00001 -0.00070 -0.00063
Zr2 0.01476 0.02844 0.00054
Zr3 0.02276 -0.02471 0.00273
Zr4 0.00317 -0.00177 -0.00159
Zr5 -0.00326 0.00058 0.00156
Zr6 0.00022 -0.00061 -0.00047
Zr7 -0.00591 0.00296 0.00103
Zr8 -0.01196 0.00085 0.00371
Zr9 -0.00252 -0.00311 -0.00055
Zr10 0.00240 0.00089 0.00090
Po1 0.00282 -0.00517 0.00328
Po2 -0.00017 -0.00023 0.00016
Po3 -0.00026 -0.00041 -0.00018
Po4 0.00011 0.00124 0.00080
Po5 0.00286 0.00424 -0.00416
Po6 0.00018 -0.00040 0.00042
Po7 0.00026 0.00002 0.00019
Po8 -0.00018 0.00060 0.00029

F10 moved by -0.01500 0.00000 0.00000; energy -196633.439239
F1 0.00288 0.00236 0.00311
F2 0.00014 -0.00048 -0.00011
F3 0.00020 0.00110 0.00082
F4 0.00250 0.00061 -0.00147
F5 0.00180 -0.00345 -0.00975
F6 -0.00686 -0.00998 0.00081
F7 -0.00028 0.00294 -0.00182
F8 0.00010 -0.00118 -0.00084
F9 -0.00200 0.00123 0.00528
F10 0.06012 -0.00362 0.00770
F11 0.00077 0.00144 0.00011
F12 -0.00019 0.00120 0.00017
F13 -0.00047 -0.00014 -0.00059
F14 -0.00365 0.00544 0.00059
F15 -0.00054 0.00094 0.00168
F16 -0.00093 0.00002 -0.00061
F17 0.00073 0.00101 0.00000
F18 -0.02263 0.01229 -0.00579
F19 -0.00018 -0.00230 -0.00083
F20 -0.00015 0.00075 -0.00046
F21 -0.00014 0.00087 -0.00061
F22 -0.00266 -0.00016 -0.00053
F23 -0.00146 -0.00097 0.00046
F24 -0.00091 -0.00050 0.00028
Zr1 -0.00026 -0.00036 -0.00075
Zr2 -0.01429 -0.02782 0.00128
Zr3 -0.02229 0.02619 0.00114
Zr4 -0.00317 -0.00384 -0.00120
Zr5 0.00271 0.00115 0.00017
Zr6 0.00026 -0.00087 -0.00058
Zr7 0.00544 -0.00295 0.00207
Zr8 0.01030 0.00147 0.00030
Zr9 0.00234 -0.00220 -0.00290
Zr10 -0.00134 0.00120 0.00035
Po1 -0.00192 0.00259 -0.00305
Po2 -0.00001 -0.00029 0.00024
Po3 -0.00015 -0.00037 -0.00038
Po4 0.00028 0.00141 0.00106
Po5 -0.00368 -0.00486 0.00345
Po6 -0.00016 -0.00060 0.00073
Po7 0.00012 -0.00004 0.00028
Po8 -0.00040 0.00075 0.00024

F10 moved by -0.00667 0.01343 0.00003; energy -196633.438261
F1 -0.00263 0.01785 0.02981
F2 0.00054 -0.00121 -0.00095
F3 0.00012 0.00077 -0.00009
F4 0.00007 -0.00051 -0.02412
F5 0.00526 0.00092 0.01859
F6 0.01847 0.00817 -0.00068
F7 0.00151 0.02259 -0.00921
F8 0.00096 0.00062 0.00049
F9 -0.00080 -0.00103 0.00141
F10 0.02800 -0.19808 -0.00594
F11 -0.01201 0.00538 0.00287
F12 0.00018 0.00072 0.00024
F13 -0.00045 0.00106 0.00225
F14 -0.01444 0.00964 0.00288
F15 -0.00041 0.00069 0.00049
F16 -0.00050 -0.00052 -0.00304
F17 0.00178 0.00992 0.00591
F18 -0.02991 0.00591 -0.00662
F19 -0.00167 0.01179 0.00385
F20 -0.00118 0.00219 0.00129
F21 -0.00071 -0.00040 -0.00137
F22 -0.00045 -0.00467 0.00047
F23 -0.00008 0.01260 -0.00588
F24 0.00720 0.00082 0.00272
Zr1 0.00000 -0.00089 0.00027
Zr2 0.00870 0.06903 -0.00234
Zr3 -0.01458 0.03549 0.00403
Zr4 -0.00020 0.01075 0.00377
Zr5 0.00225 -0.01034 -0.00987
Zr6 -0.00003 -0.00118 0.00049
Zr7 0.00460 -0.00829 -0.00189
Zr8 0.00417 -0.00744 -0.00013
Zr9 0.00090 0.00052 0.00133
Zr10 -0.00043 -0.00315 0.00082
Po1 -0.00723 0.00750 -0.00837
Po2 -0.00008 -0.00030 0.00015
Po3 -0.00015 -0.00026 -0.00043
Po4 0.00032 0.00069 0.00015
Po5 0.00307 0.00107 -0.00305
Po6 -0.00024 0.00085 0.00015
Po7 0.00016 0.00028 -0.00011
Po8 -0.00009 0.00043 -0.00027

F10 moved by 0.00667 -0.01343 -0.00003; energy -196633.438235
F1 0.00263 -0.01845 -0.03213
F2 -0.00050 0.00075 -0.00009
F3 0.00030 0.00142 0.00198
F4 -0.00048 0.00173 0.02458
F5 -0.00587 0.00058 -0.01931
F6 -0.01975 -0.00723 0.00062
F7 -0.00132 -0.02445 0.00963
F8 -0.00059 -0.00147 -0.00237
F9 0.00102 0.00229 -0.00197
F10 -0.03316 0.19958 0.00530
F11 0.01293 -0.00416 -0.00295
F12 0.00043 0.00142 -0.00018
F13 0.00059 -0.00092 -0.00399
F14 0.01388 -0.01020 -0.00205
F15 -0.00059 0.00116 0.00217
F16 0.00085 0.00134 0.00282
F17 -0.00065 -0.00998 -0.00752
F18 0.03139 -0.00797 0.00266
F19 0.00168 -0.01356 -0.00402
F20 0.00094 -0.00220 -0.00224
F21 0.00080 0.00228 0.00090
F22 0.00223 0.00382 -0.00120
F23 -0.00120 -0.01250 0.00506
F24 -0.00800 -0.00148 -0.00254
Zr1 -0.00027 -0.00017 -0.00164
Zr2 -0.00569 -0.06049 0.00430
Zr3 0.01743 -0.04224 0.00041
Zr4 0.00027 -0.01650 -0.00637
Zr5 -0.00277 0.01218 0.01176
Zr6 0.00051 -0.00030 -0.00153
Zr7 -0.00509 0.00877 0.00512
Zr8 -0.00600 0.00940 0.00413
Zr9 -0.00117 -0.00584 -0.00475
Zr10 0.00150 0.00525 0.00054
Po1 0.00799 -0.00999 0.00838
Po2 -0.00009 -0.00023 0.00026
Po3 -0.00026 -0.00052 -0.00012
Po4 0.00007 0.00196 0.00169
Po5 -0.00397 -0.00186 0.00241
Po6 0.00026 -0.00185 0.00100
Po7 0.00022 -0.00029 0.00057
Po8 -0.00048 0.00092 0.00079

F10 moved by -0.00202 -0.00357 0.01443; energy -196633.439132
F1 -0.00238 0.01202 0.00206
F2 -0.00075 0.00001 0.00033
F3 0.00053 0.00128 0.00312
F4 0.00254 -0.00838 0.02032
F5 0.00534 0.01467 0.01338
F6 -0.00855 -0.00523 -0.00169
F7 -0.00040 -0.00582 0.00160
F8 0.00114 -0.00110 -0.00143
F9 -0.00431 0.00200 0.00634
F10 -0.00099 0.04232 -0.06653
F11 0.00474 -0.00091 -0.00155
F12 0.00023 0.00180 -0.00057
F13 0.00008 -0.00015 -0.00269
F14 0.00075 0.00067 -0.00131
F15 -0.00067 0.00107 0.00276
F16 -0.00006 0.00038 0.00045
F17 0.00012 -0.00365 -0.00444
F18 0.00936 -0.00265 -0.00392
F19 0.00071 -0.00606 -0.00217
F20 -0.00110 -0.00099 -0.00093
F21 0.00116 0.00150 0.00064
F22 0.00019 0.00175 -0.00125
F23 -0.00093 -0.00315 -0.00078
F24 -0.00177 -0.00084 -0.00158
Zr1 -0.00071 -0.00022 -0.00254
Zr2 -0.00691 -0.02429 0.01779
Zr3 -0.00078 -0.00372 0.01798
Zr4 -0.00045 -0.00798 -0.01534
Zr5 -0.00126 0.00487 0.00191
Zr6 0.00084 -0.00004 -0.00226
Zr7 0.00068 0.00137 0.00630
Zr8 -0.00024 0.00447 0.00445
Zr9 0.00189 -0.00410 -0.00531
Zr10 0.00106 0.00278 0.00102
Po1 0.00632 -0.00855 0.00563
Po2 -0.00001 -0.00039 0.00026
Po3 -0.00022 -0.00058 0.00041
Po4 -0.00019 0.00193 0.00228
Po5 -0.00528 -0.00563 0.00327
Po6 -0.00004 -0.00128 0.00186
Po7 0.00021 -0.00021 0.00055
Po8 0.00012 0.00099 0.00165

F10 moved by 0.00202 0.00357 -0.01443; energy -196633.439134
F1 0.00245 -0.01262 -0.00367
F2 0.00077 -0.00048 -0.00135
F3 -0.00011 0.00091 -0.00120
F4 -0.00275 0.00896 -0.01958
F5 -0.00582 -0.01256 -0.01383
F6 0.00755 0.00608 0.00156
F7 0.00067 0.00461 -0.00153
F8 -0.00079 0.00027 -0.00042
F9 0.00432 -0.00068 -0.00660
F10 -0.00020 -0.04174 0.06588
F11 -0.00407 0.00216 0.00153
F12 0.00037 0.00040 0.00059
F13 0.00005 0.00025 0.00100
F14 -0.00087 -0.00155 0.00201
F15 -0.00033 0.00078 -0.00008
F16 0.00037 0.00039 -0.00075
F17 0.00103 0.00376 0.00302
F18 -0.00867 0.00063 -0.00030
F19 -0.00067 0.00419 0.00192
F20 0.00087 0.00102 0.00001
F21 -0.00106 0.00037 -0.00111
F22 0.00152 -0.00262 0.00053
F23 -0.00037 0.00305 0.00023
F24 0.00078 0.00028 0.00172
Zr1 0.00045 -0.00085 0.00115
Zr2 0.00801 0.02519 -0.01575
Zr3 0.00161 0.00524 -0.01414
Zr4 0.00047 0.00224 0.01248
Zr5 0.00073 -0.00319 -0.00018
Zr6 -0.00036 -0.00144 0.00121
Zr7 -0.00123 -0.00127 -0.00325
Zr8 -0.00139 -0.00228 -0.00045
Zr9 -0.00206 -0.00120 0.00190
Zr10 -0.00001 -0.00071 0.00022
Po1 -0.00558 0.00612 -0.00553
Po2 -0.00017 -0.00014 0.00015
Po3 -0.00018 -0.00019 -0.00097
Po4 0.00058 0.00072 -0.00042
Po5 0.00454 0.00506 -0.00398
Po6 0.00007 0.00029 -0.00072
Po7 0.00017 0.00019 -0.00008
Po8 -0.00069 0.00037 -0.00112

F11 moved by 0.01500 0.00000 0.00000; energy -196633.438143
F1 0.01001 -0.00604 0.01544
F2 0.00093 -0.00023 -0.00054
F3 0.00024 0.00102 0.00075
F4 -0.00019 -0.00451 -0.01065
F5 -0.00027 -0.00056 -0.00012
F6 0.03549 0.00036 0.00017
F7 0.01608 0.01531 -0.01475
F8 0.00285 -0.00041 -0.00093
F9 0.00126 0.00061 -0.00024
F10 -0.00103 -0.01387 0.00102
F11 -0.20606 -0.00118 -0.00119
F12 0.00034 0.00253 -0.00011
F13 0.00964 0.00581 -0.01692
F14 -0.00344 -0.00034 0.00035
F15 -0.00059 0.00094 0.00160
F16 0.00016 0.00542 0.01053
F17 0.02633 0.01648 0.01073
F18 -0.02260 -0.00114 -0.00205
F19 0.01660 -0.01752 0.01524
F20 -0.00349 -0.00001 -0.00046
F21 -0.00129 0.00095 -0.00022
F22 0.00037 0.01390 -0.00126
F23 0.02588 -0.01711 -0.01246
F24 0.00308 -0.00029 0.00006
Zr1 -0.00081 -0.00035 -0.00069
Zr2 0.00032 0.02118 0.00139
Zr3 0.04352 -0.01773 -0.01025
Zr4 -0.00047 0.00145 0.00194
Zr5 -0.00040 -0.00316 -0.01078
Zr6 0.00083 -0.00090 -0.00056
Zr7 -0.00067 -0.02066 0.00106
Zr8 0.04704 0.02283 0.01559
Zr9 -0.00038 -0.00688 -0.00515
Zr10 0.00056 0.00479 0.01184
Po1 -0.00061 -0.00124 0.00012
Po2 -0.00011 -0.00053 -0.00049
Po3 -0.00019 -0.00041 0.00002
Po4 0.00060 0.00129 0.00089
Po5 0.00075 -0.00036 -0.00035
Po6 -0.00001 -0.00022 0.00129
Po7 0.00022 0.00006 -0.00012
Po8 -0.00051 0.00072 0.00034

F11 moved by -0.01500 0.00000 0.00000; energy -196633.438133
F1 -0.01005 0.00584 -0.01734
F2 -0.00089 -0.00024 -0.00048
F3 0.00018 0.00116 0.00117
F4 -0.00010 0.00562 0.01095
F5 -0.00040 0.00234 -0.00053
F6 -0.03644 0.00044 -0.00028
F7 -0.01604 -0.01697 0.01532
F8 -0.00247 -0.00043 -0.00095
F9 -0.00112 0.00069 -0.00017
F10 -0.00008 0.01445 -0.00101
F11 0.20673 -0.00287 -0.00230
F12 0.00026 -0.00033 0.00014
F13 -0.00944 -0.00556 0.01483
F14 0.00326 -0.00031 0.00032
F15 -0.00041 0.00091 0.00109
F16 0.00012 -0.00459 -0.01060
F17 -0.02626 -0.01695 -0.01261
F18 0.02337 -0.00170 -0.00242
F19 -0.01634 0.01525 -0.01501
F20 0.00324 0.00007 -0.00026
F21 0.00138 0.00092 -0.00025
F22 0.00132 -0.01446 0.00048
F23 -0.02611 0.01647 0.01136
F24 -0.00405 -0.00029 0.00007
Zr1 0.00054 -0.00071 -0.00070
Zr2 0.00100 -0.02029 0.00049
Zr3 -0.04863 0.02281 0.01626
Zr4 0.00049 -0.00714 -0.00485
Zr5 -0.00035 0.00488 0.01252
Zr6 -0.00035 -0.00057 -0.00051
Zr7 -0.00008 0.02065 0.00203
Zr8 -0.04270 -0.01709 -0.00955
Zr9 0.00020 0.00151 0.00166
Zr10 0.00070 -0.00273 -0.01058
Po1 0.00148 -0.00127 0.00013
Po2 -0.00006 0.00001 0.00090
Po3 -0.00021 -0.00037 -0.00057
Po4 -0.00021 0.00137 0.00098
Po5 -0.00159 -0.00032 -0.00031
Po6 0.00004 -0.00077 -0.00014
Po7 0.00016 -0.00007 0.00059
Po8 -0.00007 0.00064 0.00019

F11 moved by -0.00667 0.01343 0.00003; energy -196633.438395
F1 -0.01075 0.00324 -0.01528
F2 -0.00039 -0.00002 -0.00032
F3 0.00019 0.00124 0.00154
F4 -0.00065 0.00402 0.00853
F5 -0.00093 0.00269 -0.00065
F6 -0.01675 -0.00194 -0.00117
F7 0.00230 -0.01063 0.00094
F8 -0.00103 -0.00090 -0.00108
F9 -0.00047 0.00133 -0.00018
F10 -0.00109 0.01090 -0.00087
F11 0.09500 -0.14616 -0.04280
F12 0.00085 0.00161 -0.00017
F13 0.00152 -0.00177 -0.00035
F14 0.00137 0.00994 -0.00262
F15 -0.00045 0.00104 0.00167
F16 0.00069 -0.00069 -0.00136
F17 0.00050 -0.00660 -0.00265
F18 0.01100 0.05238 0.02654
F19 -0.01650 0.00369 -0.01243
F20 0.00131 -0.00074 0.00103
F21 0.00065 0.00140 0.00074
F22 0.00179 -0.00239 -0.00040
F23 -0.02327 0.00821 0.00818
F24 -0.00207 0.00020 -0.00021
Zr1 0.00021 -0.00055 -0.00118
Zr2 0.00794 -0.01834 0.00194
Zr3 -0.05573 0.05525 0.02427
Zr4 0.00117 -0.00699 -0.00542
Zr5 -0.00244 0.00493 0.00392
Zr6 -0.00007 -0.00051 -0.00101
Zr7 -0.00742 -0.00040 0.00302
Zr8 0.01213 0.03576 0.01130
Zr9 -0.00091 -0.00298 -0.00263
Zr10 0.00262 0.00142 -0.00631
Po1 0.00089 0.00157 0.00269
Po2 -0.00007 -0.00015 0.00055
Po3 -0.00022 -0.00052 -0.00023
Po4 0.00002 0.00159 0.00137
Po5 -0.00094 -0.00016 -0.00030
Po6 -0.00001 -0.00061 0.00026
Po7 0.00019 -0.00015 0.00059
Po8 -0.00019 0.00077 0.00059

F11 moved by 0.00667 -0.01343 -0.00003; energy -196633.438407
F1 0.01050 -0.00350 0.01338
F2 0.00041 -0.00046 -0.00070
F3 0.00022 0.00094 0.00038
F4 0.00034 -0.00292 -0.00831
F5 0.00026 -0.00091 0.00001
F6 0.01517 0.00282 0.00107
F7 -0.00186 0.00930 -0.00090
F8 0.00139 0.00008 -0.00079
F9 0.00059 -0.00006 -0.00023
F10 -0.00004 -0.01052 0.00093
F11 -0.09012 0.14401 0.03962
F12 -0.00024 0.00057 0.00020
F13 -0.00155 0.00181 -0.00117
F14 -0.00162 -0.01120 0.00354
F15 -0.00054 0.00081 0.00100
F16 -0.00038 0.00141 0.00097
F17 0.00078 0.00670 0.00122
F18 -0.00975 -0.05278 -0.02955
F19 0.01681 -0.00544 0.01251
F20 -0.00155 0.00080 -0.00186
F21 -0.00055 0.00047 -0.00121
F22 -0.00009 0.00140 -0.00033
F23 0.02277 -0.00833 -0.00910
F24 0.00109 -0.00076 0.00035
Zr1 -0.00048 -0.00052 -0.00021
Zr2 -0.00697 0.01936 -0.00010
Zr3 0.05130 -0.05117 -0.01841
Zr4 -0.00113 0.00132 0.00253
Zr5 0.00184 -0.00318 -0.00217
Zr6 0.00055 -0.00097 -0.00004
Zr7 0.00696 0.00053 0.00008
Zr8 -0.01330 -0.03397 -0.00725
Zr9 0.00072 -0.00227 -0.00077
Zr10 -0.00151 0.00056 0.00755
Po1 -0.00003 -0.00418 -0.00253
Po2 -0.00011 -0.00037 -0.00014
Po3 -0.00018 -0.00026 -0.00033
Po4 0.00037 0.00106 0.00049
Po5 0.00010 -0.00051 -0.00036
Po6 0.00003 -0.00039 0.00089
Po7 0.00019 0.00014 -0.00012
Po8 -0.00038 0.00058 -0.00006

F11 moved by -0.00202 -0.00357 0.01443; energy -196633.439130
F1 0.00982 -0.00475 -0.00079
F2 -0.00011 -0.00010 -0.00030
F3 0.00026 0.00114 0.00162
F4 -0.00080 0.00208 0.00176
F5 -0.00038 0.00084 -0.00002
F6 -0.00563 -0.00041 -0.00014
F7 -0.01977 -0.01109 0.00996
F8 -0.00016 -0.00012 -0.00058
F9 -0.00009 0.00073 0.00038
F10 -0.00042 0.00394 -0.00078
F11 0.02867 -0.00443 -0.07366
F12 0.00033 0.00065 0.00036
F13 -0.01156 -0.00558 0.00290
F14 0.00037 -0.00689 0.00107
F15 -0.00054 0.00096 0.00192
F16 0.00079 0.00055 -0.00135
F17 0.00296 0.00119 -0.00478
F18 0.00360 0.01700 -0.00850
F19 0.01541 -0.00690 0.00539
F20 0.00000 0.00167 0.01381
F21 0.00023 0.00128 0.00014
F22 0.00085 -0.00066 -0.00088
F23 -0.01014 0.00567 -0.00099
F24 -0.00096 -0.00139 -0.00097
Zr1 -0.00005 -0.00063 -0.00161
Zr2 -0.00105 0.00037 0.00706
Zr3 -0.01753 0.00781 0.02838
Zr4 0.00017 -0.00442 -0.00414
Zr5 -0.00487 -0.00219 -0.00139
Zr6 0.00017 -0.00067 -0.00152
Zr7 0.00148 0.00564 0.00781
Zr8 0.00437 0.00224 0.02451
Zr9 -0.00014 -0.00309 -0.00350
Zr10 0.00494 -0.00286 -0.00438
Po1 0.00057 0.00068 0.00013
Po2 -0.00005 -0.00012 0.00059
Po3 -0.00013 -0.00035 -0.00004
Po4 0.00015 0.00152 0.00133
Po5 -0.00058 0.00028 -0.00119
Po6 -0.00002 -0.00039 0.00074
Po7 0.00011 0.00000 0.00063
Po8 -0.00027 0.00079 0.00070

F11 moved by 0.00202 0.00357 -0.01443; energy -196633.439131
F1 -0.00997 0.00448 -0.00074
F2 0.00014 -0.00038 -0.00073
F3 0.00016 0.00105 0.00029
F4 0.00046 -0.00103 -0.00171
F5 -0.00028 0.00092 -0.00063
F6 0.00460 0.00132 0.00010
F7 0.01934 0.00951 -0.00952
F8 0.00054 -0.00071 -0.00128
F9 0.00023 0.00054 -0.00080
F10 -0.00071 -0.00367 0.00085
F11 -0.02744 0.00658 0.07498
F12 0.00027 0.00152 -0.00033
F13 0.01203 0.00588 -0.00468
F14 -0.00053 0.00588 -0.00033
F15 -0.00046 0.00089 0.00074
F16 -0.00047 0.00021 0.00104
F17 -0.00168 -0.00101 0.00342
F18 -0.00279 -0.01937 0.00401
F19 -0.01503 0.00490 -0.00556
F20 -0.00026 -0.00167 -0.01563
F21 -0.00014 0.00059 -0.00062
F22 0.00086 -0.00027 0.00017
F23 0.00889 -0.00576 0.00046
F24 -0.00002 0.00082 0.00110
Zr1 -0.00022 -0.00043 0.00023
Zr2 0.00216 0.00063 -0.00519
Zr3 0.01844 -0.00628 -0.02490
Zr4 -0.00014 -0.00120 0.00132
Zr5 0.00440 0.00395 0.00312
Zr6 0.00031 -0.00081 0.00047
Zr7 -0.00200 -0.00549 -0.00469
Zr8 -0.00658 -0.00042 -0.02099
Zr9 -0.00004 -0.00219 0.00010
Zr10 -0.00396 0.00499 0.00564
Po1 0.00030 -0.00324 0.00009
Po2 -0.00012 -0.00041 -0.00018
Po3 -0.00027 -0.00043 -0.00052
Po4 0.00024 0.00113 0.00052
Po5 -0.00026 -0.00096 0.00054
Po6 0.00005 -0.00061 0.00040
Po7 0.00027 -0.00002 -0.00016
Po8 -0.00030 0.00056 -0.00018

F12 moved by 0.01500 0.00000 0.00000; energy -196633.439124
F1 0.00005 -0.00008 -0.00069
F2 0.00005 -0.00013 0.00001
F3 0.00047 0.00068 0.00109
F4 0.00082 -0.00003 -0.00037
F5 0.00285 0.00124 -0.00129
F6 -0.00044 0.00011 -0.00012
F7 -0.00093 0.00118 -0.00030
F8 0.00028 -0.00040 -0.00092
F9 0.02687 -0.01163 0.00868
F10 -0.00007 0.00025 0.00005
F11 0.00037 0.00125 0.00018
F12 -0.07513 0.03507 -0.00506
F13 0.00000 -0.00024 -0.00081
F14 0.00860 0.00206 -0.00537
F15 -0.00188 0.00228 0.00683
F16 -0.00116 -0.00104 -0.00084
F17 0.00026 0.00082 -0.00111
F18 0.00107 0.00120 -0.00086
F19 0.00070 -0.00124 -0.00015
F20 -0.00029 -0.00003 -0.00041
F21 0.00371 0.00473 -0.00574
F22 -0.00136 -0.00547 -0.00708
F23 -0.00022 -0.00029 0.00029
F24 0.01251 -0.01086 0.01553
Zr1 -0.00206 -0.00047 -0.00130
Zr2 -0.00914 -0.00028 -0.00058
Zr3 -0.00104 -0.00015 0.00195
Zr4 -0.00960 -0.00260 -0.00267
Zr5 -0.00045 0.00086 0.00082
Zr6 0.00096 -0.00157 -0.00118
Zr7 0.01810 0.00650 -0.01936
Zr8 0.00103 0.00178 0.00148
Zr9 0.02106 -0.02333 0.01708
Zr10 0.00069 0.00146 0.00003
Po1 -0.00031 -0.00141 0.00110
Po2 0.00008 -0.00013 0.00042
Po3 -0.00028 -0.00009 -0.00055
Po4 0.00270 0.00102 0.00406
Po5 -0.00125 -0.00102 -0.00086
Po6 0.00014 -0.00065 0.00081
Po7 0.00025 -0.00025 0.00067
Po8 0.00199 0.00092 -0.00339

F12 moved by -0.01500 0.00000 0.00000; energy -196633.439114
F1 -0.00001 -0.00027 -0.00083
F2 -0.00007 -0.00034 -0.00103
F3 -0.00006 0.00150 0.00085
F4 -0.00114 0.00106 0.00045
F5 -0.00363 0.00053 0.00065
F6 -0.00054 0.00079 0.00004
F7 0.00116 -0.00253 0.00042
F8 0.00009 -0.00042 -0.00095
F9 -0.02574 0.01235 -0.00883
F10 -0.00106 0.00003 0.00001
F11 0.00028 0.00000 -0.00021
F12 0.07592 -0.03262 0.00489
F13 0.00013 0.00035 -0.00088
F14 -0.00852 -0.00278 0.00585
F15 0.00091 -0.00043 -0.00420
F16 0.00146 0.00187 0.00057
F17 0.00090 -0.00072 -0.00030
F18 -0.00029 -0.00334 -0.00331
F19 -0.00066 -0.00064 -0.00010
F20 0.00004 0.00005 -0.00052
F21 -0.00366 -0.00298 0.00538
F22 0.00297 0.00466 0.00641
F23 -0.00108 0.00025 -0.00095
F24 -0.01374 0.01067 -0.01583
Zr1 0.00178 -0.00060 -0.00008
Zr2 0.01028 0.00128 0.00254
Zr3 0.00195 0.00170 0.00196
Zr4 0.00963 -0.00300 -0.00029
Zr5 -0.00010 0.00086 0.00093
Zr6 -0.00047 0.00011 0.00013
Zr7 -0.01901 -0.00653 0.02293
Zr8 -0.00273 0.00037 0.00250
Zr9 -0.02179 0.01808 -0.02054
Zr10 0.00038 0.00063 0.00123
Po1 0.00115 -0.00116 -0.00087
Po2 -0.00026 -0.00040 0.00000
Po3 -0.00012 -0.00069 -0.00001
Po4 -0.00230 0.00163 -0.00217
Po5 0.00041 0.00035 0.00020
Po6 -0.00011 -0.00034 0.00034
Po7 0.00014 0.00023 -0.00020
Po8 -0.00251 0.00044 0.00390

F12 moved by -0.00667 0.01343 0.00003; energy -196633.438784
F1 0.00003 -0.00035 -0.00127
F2 -0.00592 0.00079 -0.00059
F3 0.00026 0.00067 -0.00099
F4 -0.00082 0.00250 0.00264
F5 -0.00210 -0.00123 0.00277
F6 -0.00212 0.00126 0.00041
F7 0.00252 0.01276 -0.00505
F8 -0.00004 -0.00017 -0.00101
F9 -0.02516 0.00702 -0.00617
F10 -0.00088 -0.00030 0.00056
F11 0.00159 0.00150 -0.00004
F12 0.06370 -0.10315 0.06003
F13 0.00016 0.00043 0.00034
F14 0.00227 -0.00142 0.00173
F15 0.00395 -0.00105 -0.01446
F16 -0.00080 0.01213 0.00357
F17 0.00072 0.00065 -0.00176
F18 0.00218 -0.00044 -0.00090
F19 -0.00044 0.00170 0.00057
F20 0.00015 0.00026 -0.00058
F21 0.00681 0.00266 -0.00266
F22 -0.00204 0.00375 0.01617
F23 -0.00121 0.00124 -0.00074
F24 -0.02105 0.00974 -0.01769
Zr1 0.00043 -0.00093 0.00201
Zr2 0.00702 0.00295 0.00037
Zr3 0.00024 -0.00565 0.00166
Zr4 0.00473 0.00016 -0.00074
Zr5 -0.00013 -0.00066 0.00349
Zr6 0.00023 0.00157 0.00297
Zr7 -0.00918 0.01491 0.00354
Zr8 -0.00211 -0.00610 -0.00578
Zr9 -0.02260 0.04660 -0.03579
Zr10 0.00012 -0.00140 0.00209
Po1 0.00288 -0.00013 -0.00347
Po2 -0.00005 0.00017 -0.00069
Po3 -0.00011 -0.00028 -0.00076
Po4 -0.00135 -0.00048 -0.00171
Po5 -0.00133 -0.00005 -0.00217
Po6 0.00009 -0.00059 -0.00009
Po7 0.00002 0.00025 -0.00054
Po8 -0.00068 -0.00133 0.00080

F12 moved by 0.00667 -0.01343 -0.00003; energy -196633.438748
F1 0.00001 -0.00001 -0.00025
F2 0.00604 -0.00127 -0.00043
F3 0.00016 0.00152 0.00293
F4 0.00050 -0.00146 -0.00258
F5 0.00143 0.00300 -0.00344
F6 0.00115 -0.00037 -0.00049
F7 -0.00218 -0.01375 0.00500
F8 0.00042 -0.00066 -0.00085
F9 0.02607 -0.00589 0.00590
F10 -0.00025 0.00060 -0.00050
F11 -0.00093 -0.00025 0.00001
F12 -0.06407 0.10731 -0.06269
F13 -0.00003 -0.00032 -0.00203
F14 -0.00256 0.00055 -0.00098
F15 -0.00505 0.00290 0.01752
F16 0.00116 -0.01183 -0.00395
F17 0.00045 -0.00061 0.00037
F18 -0.00139 -0.00162 -0.00325
F19 0.00048 -0.00363 -0.00084
F20 -0.00040 -0.00023 -0.00035
F21 -0.00681 -0.00077 0.00217
F22 0.00374 -0.00457 -0.01714
F23 -0.00010 -0.00130 0.00008
F24 0.01950 -0.01006 0.01719
Zr1 -0.00070 -0.00015 -0.00341
Zr2 -0.00582 -0.00190 0.00152
Zr3 0.00064 0.00713 0.00229
Zr4 -0.00477 -0.00584 -0.00211
Zr5 -0.00041 0.00240 -0.00177
Zr6 0.00025 -0.00310 -0.00408
Zr7 0.00856 -0.01462 -0.00059
Zr8 0.00047 0.00819 0.00991
Zr9 0.02328 -0.05385 0.03567
Zr10 0.00094 0.00349 -0.00085
Po1 -0.00200 -0.00243 0.00367
Po2 -0.00012 -0.00070 0.00111
Po3 -0.00030 -0.00049 0.00021
Po4 0.00173 0.00316 0.00357
Po5 0.00051 -0.00061 0.00154
Po6 -0.00007 -0.00040 0.00125
Po7 0.00036 -0.00027 0.00101
Po8 0.00013 0.00270 -0.00028

F12 moved by -0.00202 -0.00357 0.01443; energy -196633.438321
F1 -0.00014 -0.00002 0.00125
F2 0.01076 -0.00241 -0.00149
F3 0.00042 0.00143 0.00360
F4 0.00043 -0.00274 -0.00588
F5 0.00028 0.00423 -0.00707
F6 -0.00038 0.00034 -0.00091
F7 -0.00156 -0.01346 0.00040
F8 0.00035 -0.00100 -0.00027
F9 0.00934 0.00074 -0.00548
F10 -0.00075 0.00038 -0.00066
F11 -0.00014 -0.00001 0.00022
F12 -0.00392 0.08534 -0.16774
F13 0.00037 0.00182 0.00128
F14 -0.01203 -0.00239 0.00157
F15 -0.00480 0.00258 0.02178
F16 0.00042 -0.00847 -0.01003
F17 0.00093 -0.00582 0.00431
F18 0.00115 0.00001 -0.00342
F19 0.00021 -0.00244 -0.00192
F20 -0.00019 -0.00054 0.00031
F21 -0.01154 -0.00512 0.00434
F22 -0.00679 0.02404 0.01781
F23 -0.00014 -0.00068 0.00090
F24 0.02140 -0.01066 0.01044
Zr1 0.00117 0.00455 -0.00696
Zr2 -0.00224 -0.00315 0.00353
Zr3 0.00053 0.00772 0.00506
Zr4 0.00008 -0.00483 0.00468
Zr5 -0.00004 0.00502 -0.00815
Zr6 -0.00117 -0.00250 -0.00913
Zr7 -0.00680 -0.02024 0.05118
Zr8 -0.00227 -0.00537 0.01106
Zr9 0.01315 -0.04869 0.04685
Zr10 0.00092 0.00540 -0.00562
Po1 -0.00403 -0.00320 0.00732
Po2 -0.00086 -0.00208 0.00282
Po3 -0.00013 -0.00149 0.00257
Po4 0.00551 0.00299 0.00741
Po5 0.00283 -0.00119 0.00511
Po6 0.00015 -0.00089 0.00221
Po7 0.00028 -0.00032 0.00263
Po8 -0.01076 0.00314 0.01420

F12 moved by 0.00202 0.00357 -0.01443; energy -196633.438315
F1 0.00019 -0.00030 -0.00273
F2 -0.01033 0.00187 0.00045
F3 0.00001 0.00078 -0.00171
F4 -0.00076 0.00381 0.00597
F5 -0.00088 -0.00248 0.00644
F6 -0.00059 0.00055 0.00086
F7 0.00182 0.01230 -0.00013
F8 0.00002 0.00018 -0.00160
F9 -0.00958 0.00076 0.00475
F10 -0.00037 -0.00011 0.00076
F11 0.00080 0.00129 -0.00022
F12 0.00144 -0.08138 0.17092
F13 -0.00025 -0.00172 -0.00294
F14 0.01210 0.00159 -0.00080
F15 0.00374 -0.00073 -0.01889
F16 -0.00013 0.00933 0.00962
F17 0.00017 0.00625 -0.00582
F18 -0.00032 -0.00202 -0.00066
F19 -0.00017 0.00055 0.00170
F20 -0.00005 0.00057 -0.00123
F21 0.01139 0.00687 -0.00479
F22 0.00869 -0.02558 -0.01875
F23 -0.00116 0.00064 -0.00152
F24 -0.02293 0.01036 -0.01030
Zr1 -0.00142 -0.00562 0.00559
Zr2 0.00330 0.00424 -0.00185
Zr3 0.00028 -0.00632 -0.00133
Zr4 -0.00006 -0.00094 -0.00726
Zr5 -0.00053 -0.00333 0.00998
Zr6 0.00166 0.00096 0.00806
Zr7 0.00782 0.02358 -0.05692
Zr8 0.00068 0.00746 -0.00728
Zr9 -0.01123 0.03819 -0.04428
Zr10 0.00014 -0.00337 0.00687
Po1 0.00501 0.00065 -0.00724
Po2 0.00068 0.00156 -0.00242
Po3 -0.00027 0.00073 -0.00315
Po4 -0.00510 -0.00029 -0.00555
Po5 -0.00376 0.00051 -0.00585
Po6 -0.00012 -0.00010 -0.00108
Po7 0.00010 0.00032 -0.00219
Po8 0.00998 -0.00163 -0.01343

F13 moved by 0.01500 0.00000 0.00000; energy -196633.439340
F1 0.00162 -0.00024 -0.00046
F2 -0.00004 -0.00025 -0.00053
F3 0.00025 0.00111 0.00088
F4 0.00036 0.00051 -0.00013
F5 -0.00030 0.00086 -0.00019
F6 0.00584 -0.00107 0.00719
F7 0.00115 -0.00026 -0.00027
F8 0.01148 -0.00995 -0.00850
F9 0.00005 0.00067 -0.00011
F10 -0.00003 -0.00016 0.00004
F11 0.00978 0.00699 -0.00920
F12 0.00023 0.00116 0.00034
F13 -0.04613 -0.00275 -0.00067
F14 -0.00004 0.00003 0.00049
F15 -0.00048 0.00087 0.00123
F16 0.00090 -0.00124 -0.00293
F17 0.00126 0.00011 -0.00052
F18 0.00187 -0.00124 -0.00476
F19 0.00033 0.00028 -0.00014
F20 0.01386 0.01173 0.00994
F21 0.00016 0.00082 -0.00041
F22 -0.00218 0.00378 0.00363
F23 -0.00631 -0.01169 0.00362
F24 -0.00037 -0.00044 0.00004
Zr1 -0.00013 -0.00065 -0.00055
Zr2 0.00081 0.00099 -0.00009
Zr3 -0.01167 0.00203 0.00319
Zr4 -0.00024 -0.00265 -0.00126
Zr5 -0.00754 0.00071 0.00049
Zr6 0.00051 -0.00059 -0.00049
Zr7 -0.00028 -0.00174 0.00134
Zr8 0.01423 0.00345 -0.00445
Zr9 0.00034 -0.00197 -0.00129
Zr10 0.01060 0.00274 0.00282
Po1 0.00056 -0.00121 0.00004
Po2 0.00015 -0.00024 -0.00005
Po3 -0.00014 -0.00039 -0.00025
Po4 0.00013 0.00126 0.00082
Po5 0.00031 -0.00168 0.00032
Po6 -0.00011 -0.00045 0.00063
Po7 -0.00042 0.00007 0.00001
Po8 -0.00039 0.00066 0.00022

F13 moved by -0.01500 0.00000 0.00000; energy -196633.439337
F1 -0.00159 -0.00012 -0.00105
F2 0.00007 -0.00023 -0.00050
F3 0.00017 0.00107 0.00103
F4 -0.00069 0.00055 0.00024
F5 -0.00037 0.00090 -0.00045
F6 -0.00672 0.00192 -0.00706
F7 -0.00090 -0.00106 0.00039
F8 -0.01077 0.00883 0.00637
F9 0.00008 0.00061 -0.00031
F10 -0.00110 0.00048 0.00002
F11 -0.00931 -0.00597 0.00945
F12 0.00037 0.00102 -0.00031
F13 0.04643 0.00310 0.00079
F14 -0.00013 -0.00086 0.00021
F15 -0.00051 0.00098 0.00144
F16 -0.00063 0.00189 0.00245
F17 -0.00010 0.00000 -0.00090
F18 -0.00108 -0.00085 0.00068
F19 -0.00029 -0.00207 -0.00011
F20 -0.01450 -0.01208 -0.01125
F21 -0.00007 0.00104 -0.00006
F22 0.00382 -0.00478 -0.00440
F23 0.00485 0.01196 -0.00435
F24 -0.00062 -0.00012 0.00009
Zr1 -0.00012 -0.00041 -0.00082
Zr2 0.00027 -0.00008 0.00196
Zr3 0.01257 -0.00053 0.00063
Zr4 0.00028 -0.00299 -0.00159
Zr5 0.00698 0.00106 0.00130
Zr6 -0.00004 -0.00089 -0.00055
Zr7 -0.00025 0.00191 0.00172
Zr8 -0.01565 -0.00087 0.00698
Zr9 -0.00053 -0.00328 -0.00209
Zr10 -0.00950 -0.00053 -0.00158
Po1 0.00031 -0.00136 0.00018
Po2 -0.00032 -0.00028 0.00048
Po3 -0.00026 -0.00039 -0.00031
Po4 0.00026 0.00138 0.00103
Po5 -0.00116 0.00101 -0.00097
Po6 0.00013 -0.00055 0.00051
Po7 0.00081 -0.00009 0.00051
Po8 -0.00018 0.00069 0.00030

F13 moved by -0.00667 0.01343 0.00003; energy -196633.438988
F1 -0.00064 -0.00054 -0.00112
F2 -0.00005 -0.00039 -0.00026
F3 0.00007 0.00093 0.00135
F4 -0.00056 0.00071 0.00064
F5 -0.00042 0.00078 -0.00030
F6 -0.00322 -0.00010 -0.00319
F7 -0.00005 -0.00048 0.00025
F8 -0.01031 0.00648 0.00521
F9 0.00025 0.00054 0.00036
F10 -0.00064 0.00134 0.00013
F11 0.00123 -0.00149 -0.00033
F12 0.00007 0.00130 0.00155
F13 0.01771 -0.09462 0.04098
F14 0.00046 -0.00019 0.00017
F15 -0.00038 0.00077 0.00175
F16 -0.00105 -0.00085 -0.00343
F17 0.00025 0.00064 -0.00118
F18 -0.00182 -0.00208 0.00074
F19 0.00004 -0.00546 -0.00073
F20 0.00224 -0.00117 0.00005
F21 0.00007 0.00099 0.00005
F22 0.00446 0.01462 0.01369
F23 -0.00541 0.05356 -0.02054
F24 -0.00150 0.00025 -0.00007
Zr1 0.00029 0.00002 -0.00117
Zr2 -0.00069 -0.00533 0.00434
Zr3 0.00551 0.00213 0.00112
Zr4 0.00009 -0.00293 -0.00271
Zr5 0.00228 0.00014 0.00202
Zr6 -0.00026 -0.00028 -0.00090
Zr7 0.00139 -0.00736 0.00138
Zr8 -0.00410 0.03087 -0.03275
Zr9 -0.00035 -0.00176 -0.00331
Zr10 -0.00368 0.00788 -0.00803
Po1 0.00085 -0.00076 0.00000
Po2 -0.00013 0.00023 0.00322
Po3 -0.00019 -0.00049 -0.00029
Po4 0.00020 0.00123 0.00106
Po5 -0.00226 0.00228 -0.00144
Po6 0.00007 -0.00063 0.00060
Po7 0.00041 -0.00151 0.00077
Po8 -0.00027 0.00072 0.00038

F13 moved by 0.00667 -0.01343 -0.00003; energy -196633.438976
F1 0.00067 0.00018 -0.00036
F2 0.00007 -0.00009 -0.00078
F3 0.00035 0.00126 0.00054
F4 0.00023 0.00032 -0.00058
F5 -0.00025 0.00099 -0.00033
F6 0.00213 0.00101 0.00313
F7 0.00030 -0.00080 -0.00014
F8 0.01107 -0.00747 -0.00729
F9 -0.00012 0.00073 -0.00079
F10 -0.00050 -0.00111 -0.00006
F11 -0.00040 0.00282 0.00025
F12 0.00053 0.00087 -0.00152
F13 -0.01819 0.09704 -0.04242
F14 -0.00064 -0.00063 0.00054
F15 -0.00062 0.00108 0.00090
F16 0.00134 0.00144 0.00288
F17 0.00092 -0.00049 -0.00023
F18 0.00264 -0.00008 -0.00484
F19 -0.00002 0.00373 0.00050
F20 -0.00241 0.00128 -0.00089
F21 0.00003 0.00087 -0.00053
F22 -0.00259 -0.01544 -0.01409
F23 0.00429 -0.05583 0.02088
F24 0.00054 -0.00081 0.00022
Zr1 -0.00056 -0.00110 -0.00020
Zr2 0.00181 0.00634 -0.00257
Zr3 -0.00462 -0.00056 0.00276
Zr4 -0.00006 -0.00267 -0.00009
Zr5 -0.00288 0.00158 -0.00032
Zr6 0.00076 -0.00120 -0.00013
Zr7 -0.00193 0.00746 0.00168
Zr8 0.00221 -0.02788 0.03622
Zr9 0.00016 -0.00345 -0.00001
Zr10 0.00480 -0.00684 0.00869
Po1 0.00001 -0.00181 0.00022
Po2 -0.00004 -0.00078 -0.00290
Po3 -0.00021 -0.00029 -0.00027
Po4 0.00019 0.00141 0.00079
Po5 0.00137 -0.00290 0.00077
Po6 -0.00005 -0.00036 0.00054
Po7 -0.00003 0.00152 -0.00027
Po8 -0.00030 0.00063 0.00013

F13 moved by -0.00202 -0.00357 0.01443; energy -196633.437986
F1 -0.00048 -0.00038 -0.00622
F2 0.00090 0.00050 0.00058
F3 0.00019 0.00138 0.00292
F4 -0.00051 0.00238 0.00360
F5 -0.00056 0.00038 0.00137
F6 0.01573 -0.00034 0.00122
F7 -0.00056 -0.00307 0.00068
F8 -0.01036 0.00629 0.00278
F9 0.00124 0.00214 0.00221
F10 -0.00095 0.00314 -0.00109
F11 -0.01775 -0.00767 0.00228
F12 0.00042 0.00232 0.00195
F13 0.00644 0.07281 -0.21868
F14 -0.00046 -0.00151 -0.00069
F15 -0.00054 0.00133 0.00383
F16 0.00413 0.01693 0.02879
F17 0.00001 -0.00174 -0.00417
F18 -0.01126 0.00337 -0.00028
F19 0.00054 -0.02242 0.00238
F20 0.01125 0.00666 0.00310
F21 -0.00114 0.00210 0.00141
F22 0.00443 0.02628 0.00525
F23 0.00480 -0.03471 -0.00375
F24 0.00035 -0.00244 -0.00073
Zr1 0.00241 -0.00106 -0.00325
Zr2 -0.00023 0.01126 0.00719
Zr3 0.00598 -0.00068 0.00647
Zr4 0.00028 -0.00622 -0.00839
Zr5 -0.00001 -0.00119 0.00538
Zr6 -0.00250 -0.00153 -0.00319
Zr7 0.00188 -0.00496 0.00641
Zr8 -0.01404 -0.03457 0.17362
Zr9 -0.00112 -0.01322 -0.01534
Zr10 0.00054 -0.02668 -0.00895
Po1 0.00065 0.00017 -0.00218
Po2 0.00006 -0.00043 0.00320
Po3 -0.00023 -0.00039 -0.00019
Po4 0.00062 0.00268 0.00345
Po5 0.00012 0.00046 -0.00284
Po6 0.00013 -0.00027 0.00016
Po7 0.00015 0.00186 0.00798
Po8 -0.00052 0.00105 0.00183

F13 moved by 0.00202 0.00357 -0.01443; energy -196633.438091
F1 0.00052 0.00004 0.00465
F2 -0.00084 -0.00097 -0.00159
F3 0.00022 0.00081 -0.00098
F4 0.00017 -0.00133 -0.00351
F5 -0.00011 0.00138 -0.00202
F6 -0.01643 0.00124 -0.00139
F7 0.00080 0.00175 -0.00057
F8 0.01081 -0.00716 -0.00457
F9 -0.00107 -0.00084 -0.00262
F10 -0.00020 -0.00283 0.00114
F11 0.01806 0.00875 -0.00237
F12 0.00019 -0.00010 -0.00194
F13 -0.00599 -0.06943 0.20113
F14 0.00027 0.00067 0.00137
F15 -0.00045 0.00052 -0.00111
F16 -0.00370 -0.01575 -0.02835
F17 0.00114 0.00185 0.00271
F18 0.01180 -0.00537 -0.00389
F19 -0.00049 0.01999 -0.00259
F20 -0.01141 -0.00657 -0.00385
F21 0.00120 -0.00021 -0.00186
F22 -0.00262 -0.02682 -0.00607
F23 -0.00595 0.03449 0.00276
F24 -0.00131 0.00186 0.00084
Zr1 -0.00268 0.00002 0.00183
Zr2 0.00130 -0.01018 -0.00511
Zr3 -0.00501 0.00219 -0.00242
Zr4 -0.00026 0.00056 0.00549
Zr5 -0.00057 0.00286 -0.00365
Zr6 0.00299 0.00006 0.00210
Zr7 -0.00238 0.00509 -0.00324
Zr8 0.01182 0.03397 -0.15327
Zr9 0.00092 0.00772 0.01171
Zr10 0.00057 0.02843 0.00933
Po1 0.00022 -0.00271 0.00239
Po2 -0.00024 -0.00007 -0.00273
Po3 -0.00017 -0.00039 -0.00035
Po4 -0.00022 -0.00002 -0.00157
Po5 -0.00095 -0.00114 0.00219
Po6 -0.00010 -0.00073 0.00101
Po7 0.00023 -0.00194 -0.00765
Po8 -0.00006 0.00032 -0.00129

F14 moved by 0.01500 0.00000 0.00000; energy -196633.437933
F1 0.00006 -0.00079 -0.00053
F2 -0.00042 -0.00023 -0.00053
F3 0.00017 0.00111 0.00135
F4 -0.00013 -0.00131 -0.00050
F5 0.00854 -0.00627 0.00961
F6 0.00103 0.00045 -0.00003
F7 0.01472 -0.02329 -0.00248
F8 0.00073 -0.00041 -0.00092
F9 -0.00411 0.00079 -0.00045
F10 0.00291 -0.01404 -0.00210
F11 -0.00303 0.00047 0.00003
F12 0.00874 0.00794 -0.00940
F13 0.00010 0.00069 -0.00105
F14 -0.23364 -0.00007 0.00358
F15 -0.00020 0.00090 0.00084
F16 0.00022 0.00220 0.00038
F17 0.00051 -0.00166 0.00184
F18 0.00073 -0.00108 -0.00208
F19 0.01492 0.02223 0.00242
F20 -0.00079 0.00003 -0.00048
F21 0.00079 0.00093 -0.00023
F22 0.00445 0.01358 0.00181
F23 -0.00067 0.00177 -0.00291
F24 0.02049 -0.00028 0.00017
Zr1 0.00077 -0.00078 -0.00073
Zr2 0.08182 -0.00685 -0.02457
Zr3 -0.00018 0.01454 -0.00254
Zr4 0.00141 0.00122 -0.00626
Zr5 0.00042 0.00068 -0.00219
Zr6 -0.00054 -0.00053 -0.00044
Zr7 0.07261 0.00687 0.02367
Zr8 -0.00133 -0.01255 0.00643
Zr9 0.00105 -0.00663 0.00319
Zr10 0.00121 0.00137 0.00368
Po1 -0.00655 -0.00137 0.00015
Po2 -0.00001 -0.00164 0.00106
Po3 -0.00023 -0.00049 -0.00007
Po4 -0.00011 0.00123 0.00094
Po5 0.01314 -0.00056 -0.00061
Po6 0.00002 0.00096 -0.00028
Po7 0.00020 0.00008 0.00005
Po8 0.00017 0.00078 0.00025

F14 moved by -0.01500 0.00000 0.00000; energy -196633.437935
F1 -0.00001 0.00044 -0.00096
F2 0.00046 -0.00021 -0.00056
F3 0.00024 0.00108 0.00053
F4 -0.00022 0.00237 0.00060
F5 -0.00896 0.00779 -0.00984
F6 -0.00200 0.00045 -0.00003
F7 -0.01468 0.02263 0.00280
F8 -0.00035 -0.00040 -0.00094
F9 0.00425 0.00082 -0.00040
F10 -0.00416 0.01406 0.00216
F11 0.00367 0.00047 0.00002
F12 -0.00838 -0.00600 0.00985
F13 0.00001 -0.00059 -0.00062
F14 0.23358 0.00045 0.00406
F15 -0.00079 0.00096 0.00180
F16 0.00011 -0.00141 -0.00064
F17 0.00068 0.00189 -0.00332
F18 0.00005 -0.00107 -0.00208
F19 -0.01466 -0.02349 -0.00247
F20 0.00054 -0.00003 -0.00042
F21 -0.00070 0.00092 -0.00022
F22 -0.00263 -0.01471 -0.00254
F23 -0.00066 -0.00172 0.00222
F24 -0.02147 -0.00010 0.00023
Zr1 -0.00102 -0.00029 -0.00061
Zr2 -0.07084 0.00685 0.02266
Zr3 0.00089 -0.01294 0.00637
Zr4 -0.00113 -0.00682 0.00349
Zr5 -0.00107 0.00098 0.00395
Zr6 0.00100 -0.00094 -0.00057
Zr7 -0.08314 -0.00780 -0.02439
Zr8 -0.00015 0.01484 -0.00249
Zr9 -0.00150 0.00136 -0.00654
Zr10 -0.00004 0.00064 -0.00240
Po1 0.00742 -0.00110 0.00010
Po2 -0.00017 0.00111 -0.00066
Po3 -0.00017 -0.00029 -0.00050
Po4 0.00050 0.00143 0.00090
Po5 -0.01398 -0.00012 -0.00053
Po6 0.00000 -0.00196 0.00142
Po7 0.00018 -0.00008 0.00039
Po8 -0.00074 0.00056 0.00025

F14 moved by -0.00667 0.01343 0.00003; energy -196633.438988
F1 -0.00041 0.00050 -0.00175
F2 0.00022 0.00045 -0.00140
F3 0.00022 0.00105 0.00061
F4 -0.00051 0.00277 0.00129
F5 -0.00633 0.00409 -0.00612
F6 -0.00118 0.00134 -0.00047
F7 -0.02068 0.02143 0.00287
F8 -0.00009 -0.00053 -0.00119
F9 0.00189 0.01104 -0.01299
F10 -0.00717 0.01351 0.00302
F11 0.00185 0.01135 -0.00342
F12 -0.00132 -0.00192 0.00277
F13 0.00044 0.00019 -0.00162
F14 0.10304 -0.05222 -0.01120
F15 -0.00061 0.00089 0.00125
F16 0.00047 0.00097 0.00060
F17 0.00045 0.00056 -0.00312
F18 0.00027 0.00076 -0.00163
F19 0.00720 0.00015 0.00016
F20 0.00020 -0.00002 -0.00103
F21 -0.00028 0.00122 -0.00014
F22 0.00448 0.00054 0.00082
F23 -0.00046 -0.00106 -0.00041
F24 -0.00966 -0.00145 -0.00229
Zr1 -0.00056 -0.00046 -0.00048
Zr2 -0.04422 0.00932 0.01996
Zr3 0.00468 -0.01544 0.00608
Zr4 0.00170 -0.00562 0.00249
Zr5 -0.00071 0.00167 0.00405
Zr6 0.00062 -0.00079 -0.00054
Zr7 -0.02309 0.00227 -0.00020
Zr8 -0.00459 -0.00277 0.00213
Zr9 -0.00293 -0.00192 -0.00205
Zr10 0.00041 0.00164 0.00101
Po1 0.00345 -0.00473 0.00267
Po2 -0.00028 0.00029 -0.00023
Po3 -0.00019 -0.00033 -0.00040
Po4 0.00034 0.00127 0.00068
Po5 -0.00650 0.00069 -0.00097
Po6 0.00016 -0.00122 0.00089
Po7 0.00019 -0.00003 0.00028
Po8 -0.00049 0.00055 0.00007

F14 moved by 0.00667 -0.01343 -0.00003; energy -196633.438998
F1 0.00044 -0.00087 0.00017
F2 -0.00019 -0.00093 0.00038
F3 0.00020 0.00114 0.00131
F4 0.00018 -0.00168 -0.00115
F5 0.00585 -0.00237 0.00568
F6 0.00016 -0.00046 0.00039
F7 0.02002 -0.02193 -0.00250
F8 0.00045 -0.00029 -0.00069
F9 -0.00184 -0.01001 0.01292
F10 0.00634 -0.01368 -0.00312
F11 -0.00112 -0.00978 0.00326
F12 0.00198 0.00410 -0.00274
F13 -0.00031 -0.00009 -0.00010
F14 -0.10417 0.05086 0.01213
F15 -0.00038 0.00096 0.00142
F16 -0.00014 -0.00019 -0.00086
F17 0.00070 -0.00043 0.00162
F18 0.00055 -0.00285 -0.00250
F19 -0.00718 -0.00215 -0.00037
F20 -0.00044 0.00003 0.00010
F21 0.00038 0.00064 -0.00032
F22 -0.00281 -0.00143 -0.00156
F23 -0.00084 0.00102 -0.00028
F24 0.00890 0.00088 0.00247
Zr1 0.00030 -0.00060 -0.00091
Zr2 0.04682 -0.00782 -0.01891
Zr3 -0.00380 0.01695 -0.00213
Zr4 -0.00163 -0.00002 -0.00542
Zr5 0.00016 0.00009 -0.00225
Zr6 -0.00015 -0.00068 -0.00052
Zr7 0.02231 -0.00250 0.00328
Zr8 0.00290 0.00500 0.00183
Zr9 0.00271 -0.00340 -0.00137
Zr10 0.00069 0.00048 0.00028
Po1 -0.00262 0.00220 -0.00232
Po2 0.00010 -0.00082 0.00064
Po3 -0.00022 -0.00045 -0.00015
Po4 0.00004 0.00138 0.00118
Po5 0.00565 -0.00137 0.00028
Po6 -0.00014 0.00022 0.00026
Po7 0.00019 0.00001 0.00019
Po8 -0.00008 0.00080 0.00046

F14 moved by -0.00202 -0.00357 0.01443; energy -196633.439055
F1 -0.00001 -0.00035 -0.00166
F2 0.00010 -0.00113 0.00111
F3 0.00042 0.00114 0.00246
F4 0.00022 0.00032 -0.00036
F5 0.00460 0.00052 -0.00105
F6 -0.00070 0.00025 -0.00051
F7 -0.00484 0.00501 -0.00297
F8 0.00014 -0.00046 -0.00091
F9 0.00067 -0.01582 0.01631
F10 0.00009 0.00265 -0.00131
F11 0.00078 -0.00539 0.00075
F12 -0.00694 -0.00115 0.00190
F13 0.00008 -0.00028 -0.00164
F14 0.03025 0.00160 -0.08343
F15 -0.00073 0.00097 0.00269
F16 -0.00024 -0.00033 -0.00070
F17 0.00085 -0.00125 -0.00167
F18 0.00035 -0.00159 -0.00256
F19 0.00091 -0.00171 -0.00384
F20 -0.00011 -0.00122 0.00043
F21 -0.00008 0.00078 0.00010
F22 -0.00077 -0.00170 -0.00228
F23 -0.00095 -0.00190 -0.00060
F24 -0.00318 -0.00232 -0.00284
Zr1 -0.00063 -0.00010 -0.00189
Zr2 -0.06593 0.00880 0.03571
Zr3 -0.00041 -0.00033 0.00645
Zr4 -0.00442 -0.00177 -0.00697
Zr5 -0.00267 0.00243 0.00051
Zr6 0.00074 0.00044 -0.00206
Zr7 0.04670 0.00662 0.03010
Zr8 0.00018 0.00379 0.00524
Zr9 0.00395 -0.00052 -0.00841
Zr10 0.00287 0.00254 -0.00061
Po1 0.00114 0.00366 0.02040
Po2 -0.00033 -0.00089 0.00076
Po3 -0.00029 -0.00054 -0.00016
Po4 0.00026 0.00118 0.00204
Po5 -0.00218 -0.00101 -0.00154
Po6 0.00015 -0.00156 0.00128
Po7 0.00029 -0.00024 0.00055
Po8 -0.00035 0.00087 0.00126

F14 moved by 0.00202 0.00357 -0.01443; energy -196633.439047
F1 0.00005 0.00000 0.00014
F2 -0.00006 0.00064 -0.00211
F3 0.00000 0.00104 -0.00052
F4 -0.00055 0.00071 0.00042
F5 -0.00516 0.00120 0.00044
F6 -0.00027 0.00064 0.00044
F7 0.00517 -0.00635 0.00300
F8 0.00023 -0.00036 -0.00096
F9 -0.00050 0.01642 -0.01625
F10 -0.00128 -0.00232 0.00137
F11 -0.00014 0.00682 -0.00080
F12 0.00730 0.00322 -0.00176
F13 0.00004 0.00039 -0.00006
F14 -0.03217 -0.00099 0.08299
F15 -0.00026 0.00089 0.00001
F16 0.00056 0.00109 0.00040
F17 0.00031 0.00137 0.00022
F18 0.00043 -0.00051 -0.00160
F19 -0.00097 -0.00027 0.00356
F20 -0.00014 0.00127 -0.00139
F21 0.00017 0.00108 -0.00056
F22 0.00253 0.00090 0.00154
F23 -0.00035 0.00185 -0.00008
F24 0.00234 0.00183 0.00298
Zr1 0.00036 -0.00095 0.00046
Zr2 0.06845 -0.00835 -0.03348
Zr3 0.00132 0.00185 -0.00252
Zr4 0.00440 -0.00384 0.00406
Zr5 0.00216 -0.00067 0.00122
Zr6 -0.00025 -0.00193 0.00098
Zr7 -0.04687 -0.00666 -0.02613
Zr8 -0.00185 -0.00159 -0.00122
Zr9 -0.00411 -0.00473 0.00489
Zr10 -0.00183 -0.00042 0.00187
Po1 -0.00030 -0.00647 -0.02069
Po2 0.00015 0.00036 -0.00033
Po3 -0.00011 -0.00023 -0.00037
Po4 0.00013 0.00146 -0.00016
Po5 0.00135 0.00033 0.00096
Po6 -0.00012 0.00056 -0.00011
Po7 0.00009 0.00023 -0.00006
Po8 -0.00023 0.00049 -0.00072

F15 moved by 0.01500 0.00000 0.00000; energy -196633.439226
F1 0.00005 -0.00050 -0.00116
F2 0.02254 -0.00347 -0.01592
F3 0.00124 0.00092 0.00139
F4 0.00050 0.00062 -0.00041
F5 -0.00007 0.00076 -0.00073
F6 -0.00035 0.00042 -0.00012
F7 0.00011 -0.00041 -0.00012
F8 0.00041 -0.00049 -0.00101
F9 -0.00121 0.00082 -0.00034
F10 -0.00052 0.00027 -0.00011
F11 0.00023 0.00063 -0.00007
F12 -0.00107 0.00540 -0.00351
F13 0.00008 0.00019 -0.00086
F14 0.00021 -0.00040 0.00015
F15 -0.06073 -0.00107 0.03378
F16 -0.00042 -0.00064 -0.00097
F17 0.00061 0.00014 -0.00111
F18 0.00024 -0.00097 -0.00201
F19 0.00006 -0.00116 -0.00023
F20 -0.00054 0.00001 -0.00049
F21 0.00626 -0.00084 0.00821
F22 0.00085 -0.00043 -0.00053
F23 -0.00062 -0.00016 -0.00026
F24 -0.00085 -0.00025 -0.00014
Zr1 -0.00257 -0.00051 -0.00060
Zr2 0.00049 0.00085 0.00128
Zr3 0.00029 0.00053 0.00256
Zr4 -0.00999 -0.00430 -0.00047
Zr5 0.00005 0.00213 0.00122
Zr6 0.01505 0.00372 0.00155
Zr7 -0.00032 -0.00051 0.00333
Zr8 -0.00052 0.00139 0.00269
Zr9 0.01934 0.00057 -0.02615
Zr10 0.00078 0.00012 0.00075
Po1 0.00028 -0.00125 -0.00006
Po2 0.00297 0.00172 0.00570
Po3 -0.00188 -0.00029 0.00066
Po4 0.00406 0.00797 0.00012
Po5 -0.00015 -0.00032 -0.00050
Po6 0.00273 -0.00291 -0.00596
Po7 -0.00136 -0.00054 -0.00020
Po8 0.00374 -0.00775 0.00069

F15 moved by -0.01500 0.00000 0.00000; energy -196633.439241
F1 -0.00002 0.00015 -0.00034
F2 -0.02181 0.00276 0.01426
F3 -0.00083 0.00128 0.00054
F4 -0.00083 0.00042 0.00047
F5 -0.00060 0.00102 0.00007
F6 -0.00062 0.00047 0.00005
F7 0.00014 -0.00090 0.00024
F8 -0.00004 -0.00033 -0.00085
F9 0.00127 0.00046 -0.00011
F10 -0.00061 0.00002 0.00017
F11 0.00042 0.00062 0.00004
F12 0.00172 -0.00328 0.00362
F13 0.00005 -0.00008 -0.00083
F14 -0.00039 -0.00043 0.00055
F15 0.05967 0.00359 -0.03101
F16 0.00074 0.00144 0.00071
F17 0.00055 -0.00001 -0.00031
F18 0.00055 -0.00113 -0.00214
F19 -0.00002 -0.00073 -0.00002
F20 0.00030 0.00002 -0.00044
F21 -0.00627 0.00271 -0.00893
F22 0.00085 -0.00043 -0.00019
F23 -0.00067 0.00011 -0.00038
F24 -0.00012 -0.00032 0.00028
Zr1 0.00229 -0.00058 -0.00078
Zr2 0.00061 0.00016 0.00060
Zr3 0.00061 0.00099 0.00134
Zr4 0.01004 -0.00141 -0.00233
Zr5 -0.00060 -0.00042 0.00054
Zr6 -0.01463 -0.00550 -0.00276
Zr7 -0.00020 0.00063 -0.00029
Zr8 -0.00115 0.00081 0.00128
Zr9 -0.02006 -0.00606 0.02344
Zr10 0.00028 0.00195 0.00052
Po1 0.00059 -0.00131 0.00028
Po2 -0.00310 -0.00223 -0.00519
Po3 0.00148 -0.00047 -0.00121
Po4 -0.00366 -0.00524 0.00173
Po5 -0.00069 -0.00035 -0.00015
Po6 -0.00270 0.00192 0.00717
Po7 0.00174 0.00054 0.00066
Po8 -0.00428 0.00915 -0.00020

F15 moved by -0.00667 0.01343 0.00003; energy -196633.439121
F1 0.00004 -0.00027 -0.00051
F2 -0.02177 -0.00169 0.01327
F3 -0.00009 -0.00068 0.00029
F4 -0.00044 0.00049 0.00067
F5 -0.00009 0.00033 -0.00007
F6 -0.00060 0.00049 0.00013
F7 0.00012 -0.00052 0.00012
F8 0.00036 -0.00065 -0.00084
F9 0.00061 0.00013 0.00012
F10 -0.00060 -0.00016 0.00017
F11 0.00038 0.00075 0.00008
F12 0.00217 -0.00232 0.00304
F13 0.00001 -0.00019 -0.00051
F14 -0.00025 -0.00047 0.00046
F15 0.02390 -0.07348 0.01473
F16 0.00040 0.00031 0.00190
F17 0.00059 0.00028 -0.00059
F18 0.00053 -0.00105 -0.00181
F19 0.00000 -0.00049 -0.00015
F20 -0.00011 -0.00015 -0.00012
F21 0.00197 -0.00129 -0.00055
F22 0.00087 -0.00072 -0.00017
F23 -0.00066 0.00026 -0.00033
F24 -0.00022 -0.00028 0.00025
Zr1 0.00087 0.00217 -0.00259
Zr2 0.00057 0.00038 0.00073
Zr3 0.00043 0.00052 0.00093
Zr4 0.00446 0.00395 -0.00195
Zr5 -0.00020 0.00087 0.00041
Zr6 -0.00503 0.03375 0.02211
Zr7 -0.00007 0.00035 0.00030
Zr8 -0.00092 0.00047 0.00028
Zr9 0.00004 0.02400 -0.05097
Zr10 0.00018 0.00212 -0.00017
Po1 0.00043 -0.00131 0.00027
Po2 -0.00005 -0.00353 -0.00123
Po3 -0.00054 0.00006 -0.00047
Po4 0.00358 0.00347 -0.00202
Po5 -0.00055 -0.00039 0.00005
Po6 -0.00189 -0.00215 0.00425
Po7 0.00229 0.00057 0.00153
Po8 -0.01073 0.01603 -0.00098

F15 moved by 0.00667 -0.01343 -0.00003; energy -196633.439093
F1 0.00000 -0.00008 -0.00100
F2 0.02215 0.00133 -0.01460
F3 0.00051 0.00285 0.00162
F4 0.00011 0.00055 -0.00060
F5 -0.00058 0.00143 -0.00057
F6 -0.00037 0.00039 -0.00020
F7 0.00013 -0.00079 0.00000
F8 0.00002 -0.00018 -0.00101
F9 -0.00059 0.00117 -0.00053
F10 -0.00053 0.00044 -0.00010
F11 0.00027 0.00051 -0.00010
F12 -0.00151 0.00435 -0.00293
F13 0.00012 0.00030 -0.00118
F14 0.00007 -0.00036 0.00024
F15 -0.02558 0.07412 -0.01385
F16 -0.00008 0.00050 -0.00217
F17 0.00057 -0.00016 -0.00083
F18 0.00025 -0.00104 -0.00233
F19 0.00004 -0.00141 -0.00010
F20 -0.00015 0.00018 -0.00080
F21 -0.00176 0.00313 0.00014
F22 0.00083 -0.00014 -0.00055
F23 -0.00064 -0.00032 -0.00031
F24 -0.00074 -0.00029 -0.00011
Zr1 -0.00118 -0.00322 0.00118
Zr2 0.00053 0.00063 0.00114
Zr3 0.00047 0.00099 0.00295
Zr4 -0.00447 -0.00958 -0.00085
Zr5 -0.00034 0.00086 0.00134
Zr6 0.00567 -0.03384 -0.02147
Zr7 -0.00044 -0.00022 0.00273
Zr8 -0.00074 0.00172 0.00369
Zr9 0.00007 -0.02993 0.04798
Zr10 0.00089 -0.00002 0.00142
Po1 0.00043 -0.00126 -0.00005
Po2 -0.00013 0.00298 0.00159
Po3 0.00015 -0.00082 -0.00011
Po4 -0.00316 -0.00085 0.00382
Po5 -0.00030 -0.00029 -0.00070
Po6 0.00196 0.00111 -0.00313
Po7 -0.00184 -0.00054 -0.00105
Po8 0.00988 -0.01422 0.00146

F15 moved by -0.00202 -0.00357 0.01443; energy -196633.438154
F1 0.00004 0.00051 0.00158
F2 -0.02102 0.00267 0.00435
F3 -0.00038 0.00107 -0.00296
F4 -0.00061 0.00162 0.00226
F5 -0.00054 -0.00090 0.00177
F6 -0.00096 0.00065 0.00083
F7 0.00006 -0.00072 0.00104
F8 -0.00005 -0.00020 -0.00011
F9 -0.01191 0.00009 0.00187
F10 -0.00090 -0.00087 0.00114
F11 0.00058 0.00107 0.00072
F12 0.00538 -0.01349 0.01738
F13 -0.00002 0.00048 0.00161
F14 -0.00058 -0.00073 0.00156
F15 0.03797 0.05029 -0.19316
F16 0.00096 0.00666 0.00665
F17 0.00055 0.00031 0.00095
F18 0.00099 -0.00088 -0.00086
F19 0.00004 0.00042 0.00091
F20 0.00011 0.00051 0.00018
F21 0.01265 -0.00002 0.00493
F22 0.00096 -0.00127 0.00145
F23 -0.00063 0.00062 0.00112
F24 0.00039 -0.00012 0.00148
Zr1 -0.00060 -0.00510 0.00840
Zr2 0.00125 0.00049 -0.00422
Zr3 0.00048 0.00010 -0.00382
Zr4 0.00402 0.00162 0.00180
Zr5 -0.00126 -0.00087 -0.00271
Zr6 -0.00419 -0.01148 0.00658
Zr7 -0.00013 0.00285 -0.00923
Zr8 -0.00143 -0.00126 -0.00696
Zr9 -0.02377 -0.02899 0.14636
Zr10 0.00157 -0.00017 -0.00271
Po1 0.00028 -0.00166 0.00072
Po2 0.00509 0.00232 0.00708
Po3 -0.00223 0.00041 0.00027
Po4 -0.00408 -0.00436 -0.00489
Po5 -0.00043 -0.00055 0.00155
Po6 -0.00647 0.00336 0.01208
Po7 0.00290 0.00096 0.00024
Po8 0.00589 -0.00544 -0.00713

F15 moved by 0.00202 0.00357 -0.01443; energy -196633.438047
F1 -0.00001 -0.00086 -0.00310
F2 0.02135 -0.00332 -0.00525
F3 0.00081 0.00110 0.00489
F4 0.00028 -0.00057 -0.00215
F5 -0.00011 0.00267 -0.00239
F6 0.00000 0.00023 -0.00091
F7 0.00019 -0.00057 -0.00092
F8 0.00041 -0.00061 -0.00175
F9 0.01250 0.00121 -0.00233
F10 -0.00023 0.00117 -0.00108
F11 0.00007 0.00018 -0.00074
F12 -0.00496 0.01610 -0.01781
F13 0.00015 -0.00038 -0.00333
F14 0.00041 -0.00010 -0.00087
F15 -0.04172 -0.05273 0.20973
F16 -0.00069 -0.00614 -0.00707
F17 0.00061 -0.00018 -0.00239
F18 -0.00023 -0.00122 -0.00330
F19 0.00000 -0.00235 -0.00116
F20 -0.00035 -0.00048 -0.00111
F21 -0.01285 0.00183 -0.00538
F22 0.00074 0.00041 -0.00220
F23 -0.00066 -0.00068 -0.00178
F24 -0.00139 -0.00044 -0.00136
Zr1 0.00033 0.00404 -0.00972
Zr2 -0.00016 0.00051 0.00613
Zr3 0.00042 0.00142 0.00771
Zr4 -0.00408 -0.00726 -0.00490
Zr5 0.00071 0.00256 0.00448
Zr6 0.00467 0.01080 -0.00665
Zr7 -0.00042 -0.00282 0.01250
Zr8 -0.00021 0.00353 0.01108
Zr9 0.02629 0.02718 -0.16484
Zr10 -0.00051 0.00224 0.00400
Po1 0.00060 -0.00090 -0.00053
Po2 -0.00515 -0.00281 -0.00659
Po3 0.00182 -0.00118 -0.00082
Po4 0.00450 0.00704 0.00685
Po5 -0.00042 -0.00011 -0.00222
Po6 0.00626 -0.00431 -0.01062
Po7 -0.00249 -0.00096 0.00024
Po8 -0.00649 0.00676 0.00772

F16 moved by 0.01500 0.00000 0.00000; energy -196633.439241
F1 0.00055 -0.00001 -0.00042
F2 0.00530 0.00337 0.00490
F3 0.00087 0.00107 0.00132
F4 0.00188 0.00027 -0.00075
F5 0.00065 0.00113 -0.00102
F6 0.00553 -0.00213 -0.00823
F7 0.00061 -0.00040 0.00000
F8 0.00006 -0.00047 -0.00087
F9 0.01473 0.01594 0.00549
F10 0.00052 -0.00005 -0.00009
F11 0.00036 0.00123 0.00079
F12 -0.00100 -0.00068 -0.00031
F13 0.00081 -0.00092 0.00313
F14 -0.00004 -0.00005 0.00003
F15 -0.00107 0.00091 0.00209
F16 -0.05938 -0.00679 -0.01288
F17 0.00087 0.00002 -0.00070
F18 0.01520 -0.00282 0.01092
F19 -0.00327 0.00295 0.00080
F20 0.00000 0.00014 -0.00025
F21 0.01473 -0.00847 -0.01043
F22 -0.00184 0.00062 -0.00248
F23 -0.00089 0.00130 0.00041
F24 -0.00067 -0.00034 0.00006
Zr1 0.00095 -0.00041 -0.00105
Zr2 -0.00014 -0.00068 0.00122
Zr3 -0.01082 -0.00179 0.00190
Zr4 -0.01157 -0.00324 -0.00349
Zr5 -0.00038 0.00089 0.00050
Zr6 0.00006 -0.00081 -0.00074
Zr7 0.00053 -0.00009 0.00113
Zr8 0.01429 0.00566 0.01082
Zr9 0.01588 -0.00487 -0.00421
Zr10 0.00059 0.00045 -0.00060
Po1 0.00049 -0.00129 0.00021
Po2 -0.00025 -0.00033 0.00034
Po3 -0.00016 -0.00057 -0.00015
Po4 -0.00135 0.00005 0.00019
Po5 -0.00051 -0.00039 -0.00018
Po6 -0.00014 -0.00047 0.00065
Po7 0.00021 0.00015 0.00040
Po8 -0.00221 0.00192 0.00162

F16 moved by -0.01500 0.00000 0.00000; energy -196633.439237
F1 -0.00051 -0.00034 -0.00111
F2 -0.00519 -0.00376 -0.00577
F3 -0.00045 0.00112 0.00062
F4 -0.00220 0.00078 0.00084
F5 -0.00131 0.00064 0.00037
F6 -0.00640 0.00295 0.00794
F7 -0.00036 -0.00092 0.00011
F8 0.00030 -0.00036 -0.00099
F9 -0.01427 -0.01416 -0.00579
F10 -0.00166 0.00037 0.00015
F11 0.00033 0.00002 -0.00082
F12 0.00162 0.00282 0.00035
F13 -0.00072 0.00100 -0.00474
F14 -0.00014 -0.00078 0.00066
F15 0.00008 0.00095 0.00055
F16 0.05965 0.00715 0.01229
F17 0.00029 0.00009 -0.00074
F18 -0.01481 0.00085 -0.01552
F19 0.00335 -0.00475 -0.00102
F20 -0.00024 -0.00011 -0.00068
F21 -0.01508 0.01065 0.01034
F22 0.00352 -0.00156 0.00183
F23 -0.00041 -0.00134 -0.00105
F24 -0.00031 -0.00023 0.00007
Zr1 -0.00120 -0.00067 -0.00034
Zr2 0.00123 0.00165 0.00067
Zr3 0.01172 0.00335 0.00204
Zr4 0.01159 -0.00244 0.00060
Zr5 -0.00017 0.00085 0.00126
Zr6 0.00043 -0.00067 -0.00032
Zr7 -0.00106 0.00026 0.00195
Zr8 -0.01562 -0.00324 -0.00602
Zr9 -0.01601 -0.00116 0.00018
Zr10 0.00047 0.00161 0.00184
Po1 0.00038 -0.00128 0.00000
Po2 0.00007 -0.00019 0.00007
Po3 -0.00024 -0.00021 -0.00041
Po4 0.00170 0.00257 0.00165
Po5 -0.00033 -0.00028 -0.00047
Po6 0.00017 -0.00052 0.00050
Po7 0.00017 -0.00016 0.00006
Po8 0.00164 -0.00057 -0.00109

F16 moved by -0.00667 0.01343 0.00003; energy -196633.438913
F1 -0.00020 -0.00002 0.00090
F2 0.00035 -0.00393 -0.00201
F3 -0.00018 0.00113 0.00183
F4 -0.00084 -0.00162 -0.00282
F5 -0.00029 0.00250 -0.00272
F6 -0.01193 0.00118 0.00740
F7 0.00016 0.00109 -0.00033
F8 -0.00022 -0.00009 -0.00012
F9 0.00941 0.00227 -0.00090
F10 -0.00072 -0.00055 -0.00006
F11 0.00485 0.00155 0.00071
F12 -0.00043 0.01345 -0.00559
F13 -0.00167 -0.00142 0.01205
F14 0.00150 0.00081 0.00040
F15 -0.00119 0.00034 0.00677
F16 0.02031 -0.10538 -0.05575
F17 0.00037 0.00134 0.00039
F18 -0.00462 -0.00447 -0.00932
F19 0.00311 0.02643 0.01275
F20 0.00028 0.00035 0.00036
F21 -0.01614 0.00545 0.00795
F22 0.00216 -0.00195 -0.00787
F23 -0.00079 0.00244 0.00243
F24 -0.00218 0.00143 0.00004
Zr1 -0.00073 0.00090 -0.00284
Zr2 0.00120 -0.00881 -0.00185
Zr3 0.00571 0.00327 0.00215
Zr4 0.00285 -0.00086 0.00119
Zr5 -0.00018 0.00040 -0.00220
Zr6 0.00019 -0.00127 -0.00264
Zr7 -0.00106 -0.00463 0.00653
Zr8 -0.00607 0.01805 -0.01043
Zr9 -0.00613 0.04947 0.03816
Zr10 0.00033 -0.00122 -0.00501
Po1 0.00081 -0.00120 0.00067
Po2 0.00002 -0.00030 0.00093
Po3 -0.00024 -0.00043 0.00024
Po4 0.00391 0.00459 0.00414
Po5 -0.00089 -0.00037 0.00046
Po6 0.00016 -0.00072 0.00121
Po7 0.00019 -0.00022 0.00107
Po8 -0.00116 0.00103 0.00178

F16 moved by 0.00667 -0.01343 -0.00003; energy -196633.438913
F1 0.00024 -0.00033 -0.00239
F2 -0.00032 0.00343 0.00095
F3 0.00059 0.00105 0.00009
F4 0.00052 0.00265 0.00287
F5 -0.00038 -0.00074 0.00206
F6 0.01100 -0.00027 -0.00759
F7 0.00009 -0.00236 0.00043
F8 0.00059 -0.00073 -0.00174
F9 -0.00925 -0.00108 0.00042
F10 -0.00041 0.00081 0.00013
F11 -0.00414 -0.00028 -0.00072
F12 0.00101 -0.01081 0.00548
F13 0.00182 0.00148 -0.01365
F14 -0.00169 -0.00165 0.00030
F15 0.00016 0.00146 -0.00395
F16 -0.02003 0.10426 0.05286
F17 0.00079 -0.00120 -0.00181
F18 0.00542 0.00231 0.00513
F19 -0.00326 -0.02901 -0.01342
F20 -0.00052 -0.00032 -0.00128
F21 0.01579 -0.00351 -0.00815
F22 -0.00041 0.00095 0.00713
F23 -0.00053 -0.00241 -0.00303
F24 0.00120 -0.00199 0.00008
Zr1 0.00046 -0.00195 0.00143
Zr2 -0.00010 0.00985 0.00376
Zr3 -0.00491 -0.00179 0.00173
Zr4 -0.00276 -0.00475 -0.00398
Zr5 -0.00037 0.00132 0.00392
Zr6 0.00029 -0.00024 0.00155
Zr7 0.00050 0.00479 -0.00333
Zr8 0.00444 -0.01587 0.01447
Zr9 0.00652 -0.05251 -0.03886
Zr10 0.00073 0.00328 0.00621
Po1 0.00006 -0.00136 -0.00046
Po2 -0.00019 -0.00022 -0.00051
Po3 -0.00016 -0.00035 -0.00080
Po4 -0.00347 -0.00188 -0.00225
Po5 0.00005 -0.00030 -0.00110
Po6 -0.00013 -0.00028 -0.00005
Po7 0.00019 0.00021 -0.00060
Po8 0.00057 0.00032 -0.00125

F16 moved by -0.00202 -0.00357 0.01443; energy -196633.438769
F1 0.00010 0.00040 0.00243
F2 0.01075 0.00371 0.00348
F3 0.00051 0.00159 0.00285
F4 0.00026 -0.00228 -0.00682
F5 -0.00022 0.00298 -0.00486
F6 -0.01700 0.00338 0.00569
F7 0.00021 0.00088 -0.00170
F8 -0.00062 -0.00002 0.00051
F9 -0.00069 -0.00077 -0.00745
F10 -0.00034 -0.00253 0.00004
F11 0.00919 0.00400 0.00077
F12 0.00015 0.00197 -0.00741
F13 -0.00223 -0.00400 0.02162
F14 -0.00003 0.00019 0.00020
F15 -0.00098 0.00287 0.00690
F16 -0.00179 -0.03386 -0.13436
F17 0.00054 0.00149 0.00148
F18 0.01796 -0.00417 0.00269
F19 0.00052 0.01410 -0.00394
F20 0.00076 0.00050 0.00113
F21 -0.01669 0.00828 0.00320
F22 -0.00018 -0.02567 0.01584
F23 -0.00160 0.00851 0.00467
F24 -0.00087 0.00111 -0.00019
Zr1 -0.00060 0.00178 -0.00544
Zr2 0.00104 -0.00624 0.00181
Zr3 -0.00095 0.00035 0.00582
Zr4 -0.00026 -0.00526 0.00719
Zr5 -0.00025 0.00034 -0.00556
Zr6 -0.00024 -0.00140 -0.00531
Zr7 -0.00247 0.00883 0.00344
Zr8 0.00638 0.01686 0.05844
Zr9 -0.00408 0.00201 0.02399
Zr10 0.00032 -0.00211 -0.01040
Po1 0.00029 -0.00183 0.00165
Po2 0.00010 -0.00061 0.00181
Po3 -0.00025 -0.00059 0.00087
Po4 0.00528 0.00517 0.00627
Po5 -0.00052 -0.00067 0.00148
Po6 0.00024 -0.00092 0.00174
Po7 0.00024 -0.00033 0.00197
Po8 -0.00198 0.00200 0.00354

F16 moved by 0.00202 0.00357 -0.01443; energy -196633.438749
F1 -0.00007 -0.00075 -0.00395
F2 -0.01053 -0.00414 -0.00448
F3 -0.00008 0.00060 -0.00096
F4 -0.00060 0.00334 0.00695
F5 -0.00046 -0.00123 0.00424
F6 0.01638 -0.00258 -0.00583
F7 0.00003 -0.00219 0.00185
F8 0.00100 -0.00081 -0.00239
F9 0.00058 0.00187 0.00693
F10 -0.00080 0.00284 0.00004
F11 -0.00876 -0.00280 -0.00077
F12 0.00045 0.00008 0.00749
F13 0.00241 0.00421 -0.02367
F14 -0.00014 -0.00103 0.00052
F15 -0.00002 -0.00098 -0.00423
F16 0.00318 0.03509 0.14012
F17 0.00061 -0.00137 -0.00292
F18 -0.01742 0.00214 -0.00676
F19 -0.00047 -0.01598 0.00395
F20 -0.00102 -0.00048 -0.00208
F21 0.01660 -0.00630 -0.00374
F22 0.00195 0.02551 -0.01713
F23 0.00035 -0.00877 -0.00540
F24 -0.00010 -0.00169 0.00034
Zr1 0.00032 -0.00283 0.00408
Zr2 0.00006 0.00731 -0.00003
Zr3 0.00187 0.00111 -0.00207
Zr4 0.00035 -0.00036 -0.00991
Zr5 -0.00029 0.00140 0.00735
Zr6 0.00073 -0.00009 0.00426
Zr7 0.00199 -0.00878 -0.00052
Zr8 -0.00912 -0.01711 -0.06097
Zr9 0.00395 -0.00571 -0.02613
Zr10 0.00074 0.00424 0.01179
Po1 0.00058 -0.00074 -0.00144
Po2 -0.00028 0.00009 -0.00141
Po3 -0.00015 -0.00019 -0.00144
Po4 -0.00483 -0.00251 -0.00437
Po5 -0.00032 -0.00001 -0.00214
Po6 -0.00021 -0.00007 -0.00060
Po7 0.00014 0.00032 -0.00152
Po8 0.00140 -0.00065 -0.00302

F17 moved by 0.01500 0.00000 0.00000; energy -196633.439213
F1 -0.00544 0.00844 -0.00369
F2 -0.00002 -0.00024 -0.00051
F3 0.00022 0.00110 0.00093
F4 -0.00041 0.00077 0.00117
F5 0.00011 0.00130 -0.00082
F6 0.00709 -0.00853 -0.00630
F7 -0.00553 -0.00028 0.01185
F8 0.00637 -0.00304 0.00849
F9 0.00009 0.00061 -0.00024
F10 -0.00071 0.00142 -0.00015
F11 0.02715 0.01379 0.00947
F12 -0.00002 0.00108 0.00037
F13 0.00074 0.00002 -0.00135
F14 -0.00017 -0.00060 0.00058
F15 -0.00046 0.00095 0.00132
F16 0.00045 0.00030 -0.00015
F17 -0.06344 -0.01119 -0.00793
F18 -0.00025 -0.00059 -0.00191
F19 0.00101 -0.00155 0.00000
F20 0.00041 0.00020 -0.00058
F21 0.00007 0.00098 -0.00023
F22 0.00168 -0.00149 -0.00045
F23 0.00176 0.00018 -0.00023
F24 0.00694 0.00869 -0.00750
Zr1 -0.00026 -0.00050 -0.00073
Zr2 -0.00605 -0.00119 -0.00007
Zr3 0.01776 0.01028 0.00885
Zr4 0.00004 -0.00334 -0.00132
Zr5 0.00853 0.00335 -0.01977
Zr6 0.00006 -0.00088 -0.00048
Zr7 0.01135 -0.01677 0.01064
Zr8 -0.01042 0.00033 0.00148
Zr9 -0.00020 -0.00250 -0.00169
Zr10 -0.00514 -0.00028 -0.00029
Po1 0.00458 -0.00864 -0.00480
Po2 0.00010 -0.00004 0.00021
Po3 -0.00017 -0.00027 -0.00023
Po4 0.00016 0.00133 0.00094
Po5 0.00158 0.00755 0.00411
Po6 0.00045 -0.00137 0.00037
Po7 0.00021 -0.00002 0.00044
Po8 -0.00025 0.00066 0.00027

F17 moved by -0.01500 0.00000 0.00000; energy -196633.439192
F1 0.00534 -0.00902 0.00226
F2 0.00006 -0.00023 -0.00051
F3 0.00020 0.00109 0.00098
F4 0.00009 0.00027 -0.00111
F5 -0.00078 0.00046 0.00019
F6 -0.00815 0.00964 0.00639
F7 0.00560 -0.00101 -0.01200
F8 -0.00614 0.00232 -0.01064
F9 0.00005 0.00067 -0.00017
F10 -0.00041 -0.00115 0.00021
F11 -0.02543 -0.01198 -0.00907
F12 0.00063 0.00110 -0.00033
F13 -0.00061 0.00009 -0.00036
F14 0.00000 -0.00024 0.00012
F15 -0.00053 0.00090 0.00135
F16 -0.00013 0.00049 -0.00011
F17 0.06531 0.01057 0.00601
F18 0.00099 -0.00150 -0.00224
F19 -0.00097 -0.00037 -0.00024
F20 -0.00063 -0.00017 -0.00037
F21 0.00002 0.00088 -0.00023
F22 0.00003 0.00072 -0.00026
F23 -0.00314 -0.00027 -0.00043
F24 -0.00809 -0.00950 0.00791
Zr1 -0.00001 -0.00056 -0.00066
Zr2 0.00720 0.00229 0.00198
Zr3 -0.01710 -0.00872 -0.00493
Zr4 -0.00001 -0.00227 -0.00153
Zr5 -0.00953 -0.00170 0.02197
Zr6 0.00043 -0.00058 -0.00058
Zr7 -0.01236 0.01723 -0.00788
Zr8 0.00875 0.00181 0.00248
Zr9 0.00001 -0.00281 -0.00176
Zr10 0.00624 0.00240 0.00161
Po1 -0.00370 0.00598 0.00493
Po2 -0.00027 -0.00049 0.00020
Po3 -0.00023 -0.00052 -0.00032
Po4 0.00023 0.00132 0.00092
Po5 -0.00238 -0.00822 -0.00477
Po6 -0.00041 0.00038 0.00080
Po7 0.00017 0.00001 0.00001
Po8 -0.00032 0.00069 0.00025

F17 moved by -0.00667 0.01343 0.00003; energy -196633.438566
F1 0.01408 0.04544 -0.02229
F2 -0.00033 0.00013 -0.00021
F3 0.00008 0.00142 0.00149
F4 -0.00130 0.00341 0.00860
F5 -0.00027 0.00185 -0.00045
F6 -0.01823 0.01131 0.00909
F7 0.00321 -0.01519 -0.00369
F8 -0.00761 0.00035 -0.01223
F9 -0.00057 0.00126 0.00018
F10 -0.00134 0.00914 -0.00111
F11 0.00348 -0.00439 -0.00089
F12 0.00111 0.00206 -0.00528
F13 -0.00019 0.00065 -0.00216
F14 -0.00160 -0.00063 -0.00125
F15 -0.00045 0.00117 0.00166
F16 -0.00001 0.00168 0.00153
F17 0.01901 -0.15672 0.03183
F18 0.00774 0.00120 -0.00185
F19 -0.00005 -0.00292 0.00017
F20 0.00109 -0.00127 -0.00194
F21 0.00051 0.00149 0.00023
F22 -0.00033 0.01313 0.00026
F23 -0.00191 -0.00269 -0.00199
F24 0.00524 -0.00180 -0.00208
Zr1 0.00013 -0.00082 -0.00124
Zr2 0.00022 -0.00095 0.00373
Zr3 -0.00743 0.00945 -0.00843
Zr4 0.00015 -0.00669 -0.00526
Zr5 -0.00526 0.02037 0.02186
Zr6 -0.00004 -0.00079 -0.00100
Zr7 -0.01678 0.06079 -0.02528
Zr8 0.00288 -0.00281 0.00276
Zr9 0.00057 -0.00552 -0.00192
Zr10 0.00435 0.00621 0.00304
Po1 -0.00655 0.00555 0.00764
Po2 -0.00036 -0.00083 0.00027
Po3 -0.00017 -0.00111 -0.00009
Po4 0.00007 0.00154 0.00135
Po5 0.00740 0.00757 0.00592
Po6 -0.00070 -0.00258 -0.00173
Po7 0.00019 -0.00027 0.00027
Po8 -0.00005 0.00083 0.00059

F17 moved by 0.00667 -0.01343 -0.00003; energy -196633.438564
F1 -0.01340 -0.04445 0.02010
F2 0.00036 -0.00060 -0.00082
F3 0.00034 0.00077 0.00043
F4 0.00095 -0.00234 -0.00844
F5 -0.00040 -0.00008 -0.00019
F6 0.01682 -0.01010 -0.00882
F7 -0.00308 0.01400 0.00339
F8 0.00788 -0.00116 0.01020
F9 0.00072 0.00002 -0.00058
F10 0.00021 -0.00882 0.00116
F11 -0.00310 0.00550 0.00075
F12 -0.00055 0.00009 0.00558
F13 0.00031 -0.00056 0.00044
F14 0.00149 -0.00021 0.00198
F15 -0.00055 0.00068 0.00103
F16 0.00032 -0.00090 -0.00177
F17 -0.01868 0.15823 -0.03616
F18 -0.00686 -0.00329 -0.00231
F19 0.00009 0.00101 -0.00042
F20 -0.00133 0.00130 0.00104
F21 -0.00042 0.00038 -0.00069
F22 0.00207 -0.01419 -0.00098
F23 0.00062 0.00263 0.00135
F24 -0.00628 0.00134 0.00219
Zr1 -0.00042 -0.00023 -0.00017
Zr2 0.00084 0.00193 -0.00184
Zr3 0.00872 -0.00614 0.01348
Zr4 -0.00012 0.00104 0.00237
Zr5 0.00468 -0.01863 -0.02032
Zr6 0.00053 -0.00068 -0.00007
Zr7 0.01685 -0.06536 0.03133
Zr8 -0.00440 0.00518 0.00127
Zr9 -0.00077 0.00025 -0.00161
Zr10 -0.00329 -0.00416 -0.00177
Po1 0.00758 -0.00825 -0.00767
Po2 0.00019 0.00030 0.00014
Po3 -0.00022 0.00029 -0.00042
Po4 0.00032 0.00111 0.00051
Po5 -0.00839 -0.00829 -0.00672
Po6 0.00072 0.00163 0.00294
Po7 0.00019 0.00026 0.00020
Po8 -0.00052 0.00053 -0.00006

F17 moved by -0.00202 -0.00357 0.01443; energy -196633.438030
F1 -0.00632 -0.03435 -0.00152
F2 -0.00004 0.00004 -0.00009
F3 0.00064 0.00087 0.00249
F4 -0.00049 0.00297 0.00340
F5 -0.00107 0.00032 0.00119
F6 -0.00715 0.00618 0.00103
F7 0.01576 0.00416 0.06220
F8 0.01023 -0.00257 0.00711
F9 0.00023 0.00085 0.00109
F10 -0.00100 0.00424 -0.00173
F11 0.00381 0.00211 -0.00386
F12 -0.00023 -0.00051 0.00603
F13 0.00014 -0.00051 -0.00386
F14 0.00286 -0.00161 -0.00020
F15 -0.00090 0.00079 0.00284
F16 0.00015 0.00124 0.00189
F17 0.00410 0.07881 -0.20818
F18 0.00252 -0.00015 -0.00236
F19 -0.00023 -0.00163 -0.00019
F20 -0.00145 -0.00020 -0.00002
F21 0.00011 0.00130 0.00058
F22 0.00170 -0.01028 -0.00271
F23 -0.00098 -0.00110 -0.00241
F24 -0.01695 -0.01299 0.00847
Zr1 -0.00175 0.00018 -0.00296
Zr2 0.00477 0.00379 0.00654
Zr3 -0.00104 -0.01239 0.02893
Zr4 -0.00010 -0.00511 -0.00667
Zr5 -0.01387 -0.01295 0.06301
Zr6 0.00120 -0.00013 -0.00243
Zr7 0.00616 -0.02161 0.03872
Zr8 0.00124 0.00278 0.00430
Zr9 -0.00038 -0.00271 -0.00776
Zr10 -0.00170 -0.00087 0.00396
Po1 -0.00219 0.00415 -0.00238
Po2 0.00003 -0.00045 -0.00071
Po3 0.00034 -0.00317 0.00156
Po4 0.00020 0.00175 0.00199
Po5 0.00117 0.00484 -0.00434
Po6 0.00050 0.00276 0.00566
Po7 0.00039 0.00036 0.00026
Po8 -0.00040 0.00079 0.00122

F17 moved by 0.00202 0.00357 -0.01443; energy -196633.438043
F1 0.00645 0.03468 0.00025
F2 0.00008 -0.00052 -0.00094
F3 -0.00023 0.00132 -0.00061
F4 0.00018 -0.00199 -0.00353
F5 0.00040 0.00143 -0.00185
F6 0.00636 -0.00534 -0.00121
F7 -0.01476 -0.00507 -0.05963
F8 -0.01023 0.00188 -0.00918
F9 -0.00008 0.00042 -0.00153
F10 -0.00012 -0.00412 0.00183
F11 -0.00363 -0.00101 0.00372
F12 0.00083 0.00270 -0.00603
F13 -0.00002 0.00061 0.00223
F14 -0.00296 0.00081 0.00090
F15 -0.00008 0.00107 -0.00019
F16 0.00017 -0.00050 -0.00224
F17 -0.00497 -0.07757 0.20889
F18 -0.00184 -0.00201 -0.00180
F19 0.00027 -0.00022 -0.00008
F20 0.00127 0.00026 -0.00091
F21 -0.00003 0.00056 -0.00107
F22 0.00003 0.00910 0.00195
F23 -0.00030 0.00109 0.00181
F24 0.01547 0.01215 -0.00803
Zr1 0.00151 -0.00127 0.00161
Zr2 -0.00363 -0.00282 -0.00463
Zr3 0.00227 0.01503 -0.02426
Zr4 0.00013 -0.00044 0.00395
Zr5 0.01458 0.01540 -0.06812
Zr6 -0.00074 -0.00137 0.00140
Zr7 -0.00605 0.01835 -0.03400
Zr8 -0.00287 -0.00043 -0.00028
Zr9 0.00019 -0.00254 0.00440
Zr10 0.00278 0.00297 -0.00286
Po1 0.00306 -0.00672 0.00267
Po2 -0.00021 -0.00007 0.00115
Po3 -0.00076 0.00249 -0.00216
Po4 0.00020 0.00090 -0.00015
Po5 -0.00205 -0.00550 0.00378
Po6 -0.00049 -0.00388 -0.00470
Po7 -0.00002 -0.00039 0.00021
Po8 -0.00017 0.00056 -0.00071

F18 moved by 0.01500 0.00000 0.00000; energy -196633.438394
F1 0.00142 0.00182 0.01128
F2 0.00200 -0.00022 -0.00052
F3 0.00017 0.00098 0.00037
F4 0.01431 -0.00141 -0.02033
F5 0.00039 -0.00145 -0.00173
F6 0.03821 0.00046 0.00021
F7 -0.00058 0.00995 -0.00201
F8 0.00189 -0.00043 -0.00095
F9 0.00282 0.00063 -0.00023
F10 0.02246 -0.02212 0.00697
F11 -0.02266 0.00114 0.00029
F12 0.00096 0.00341 0.00145
F13 0.00152 -0.00167 -0.01317
F14 0.00025 -0.00040 0.00036
F15 -0.00066 0.00099 0.00196
F16 0.01531 0.00218 0.02108
F17 -0.00003 0.00780 0.00333
F18 -0.17254 0.00105 -0.00118
F19 -0.00072 -0.01160 0.00199
F20 -0.00166 -0.00001 -0.00047
F21 -0.00285 0.00093 -0.00029
F22 0.02448 0.02241 -0.00744
F23 -0.00130 -0.00796 -0.00446
F24 0.00011 -0.00029 0.00008
Zr1 -0.00076 -0.00013 -0.00063
Zr2 0.00179 0.01956 0.00071
Zr3 0.03630 0.01576 0.00597
Zr4 -0.00156 0.00423 0.00773
Zr5 -0.00001 -0.00168 -0.00400
Zr6 0.00076 -0.00111 -0.00060
Zr7 0.00111 -0.01902 0.00159
Zr8 0.03935 -0.01674 -0.00356
Zr9 -0.00135 -0.00975 -0.01093
Zr10 0.00075 0.00347 0.00552
Po1 0.00062 -0.00129 0.00009
Po2 -0.00010 -0.00026 -0.00032
Po3 -0.00018 -0.00036 -0.00002
Po4 0.00099 0.00130 0.00088
Po5 -0.00034 -0.00036 -0.00032
Po6 0.00003 -0.00051 0.00111
Po7 0.00022 -0.00001 -0.00008
Po8 -0.00094 0.00070 0.00033

F18 moved by -0.01500 0.00000 0.00000; energy -196633.438382
F1 -0.00135 -0.00218 -0.01301
F2 -0.00196 -0.00024 -0.00050
F3 0.00026 0.00120 0.00154
F4 -0.01492 0.00243 0.02095
F5 -0.00100 0.00319 0.00109
F6 -0.03919 0.00050 -0.00025
F7 0.00089 -0.01142 0.00221
F8 -0.00151 -0.00042 -0.00094
F9 -0.00268 0.00066 -0.00017
F10 -0.02443 0.02308 -0.00718
F11 0.02331 0.00084 0.00000
F12 -0.00040 -0.00124 -0.00142
F13 -0.00143 0.00178 0.01125
F14 -0.00042 -0.00042 0.00034
F15 -0.00034 0.00085 0.00070
F16 -0.01470 -0.00144 -0.02080
F17 0.00120 -0.00787 -0.00489
F18 0.17340 0.00249 -0.00076
F19 0.00070 0.00953 -0.00216
F20 0.00142 0.00004 -0.00046
F21 0.00293 0.00090 -0.00031
F22 -0.02195 -0.02260 0.00644
F23 -0.00001 0.00771 0.00368
F24 -0.00109 -0.00032 0.00007
Zr1 0.00049 -0.00093 -0.00074
Zr2 -0.00085 -0.01846 0.00110
Zr3 -0.04094 -0.01778 -0.00332
Zr4 0.00144 -0.00991 -0.01055
Zr5 -0.00054 0.00345 0.00584
Zr6 -0.00028 -0.00036 -0.00044
Zr7 -0.00147 0.01923 0.00143
Zr8 -0.03556 0.01547 0.00627
Zr9 0.00131 0.00440 0.00753
Zr10 0.00030 -0.00135 -0.00418
Po1 0.00025 -0.00126 0.00012
Po2 -0.00007 -0.00027 0.00073
Po3 -0.00023 -0.00042 -0.00054
Po4 -0.00060 0.00134 0.00097
Po5 -0.00050 -0.00038 -0.00030
Po6 -0.00001 -0.00049 0.00003
Po7 0.00016 -0.00001 0.00055
Po8 0.00037 0.00065 0.00019

F18 moved by -0.00667 0.01343 0.00003; energy -196633.438496
F1 -0.00037 -0.00206 -0.00233
F2 -0.00085 -0.00055 -0.00062
F3 0.00016 0.00117 0.00148
F4 -0.00505 -0.00287 0.00495
F5 -0.00271 0.00353 0.00198
F6 -0.01715 -0.00088 -0.00133
F7 0.00169 -0.00155 0.00028
F8 -0.00057 0.00045 -0.00040
F9 -0.00115 0.00020 -0.00009
F10 -0.02354 0.01112 -0.00623
F11 0.01058 0.05241 0.02933
F12 0.00204 0.00167 0.00101
F13 -0.00079 -0.00026 0.00828
F14 -0.00025 0.00138 0.00029
F15 -0.00036 0.00092 0.00123
F16 -0.00809 -0.00457 -0.01353
F17 0.00126 -0.00094 -0.00100
F18 0.07446 -0.13771 -0.04665
F19 -0.00090 0.00748 -0.00172
F20 0.00053 0.00051 0.00084
F21 0.00133 0.00058 0.00183
F22 0.00252 -0.00947 -0.00028
F23 -0.00078 0.00589 0.00298
F24 -0.00074 0.00091 -0.00039
Zr1 0.00020 -0.00086 -0.00082
Zr2 0.00475 -0.01937 0.00266
Zr3 0.01628 0.04174 0.01147
Zr4 0.00297 -0.00374 -0.00727
Zr5 -0.00213 -0.00006 -0.00021
Zr6 -0.00004 -0.00063 -0.00066
Zr7 -0.00560 -0.00291 0.00311
Zr8 -0.04765 0.05458 0.01525
Zr9 -0.00181 0.00263 0.00063
Zr10 0.00216 -0.00204 -0.00458
Po1 0.00036 -0.00049 0.00039
Po2 -0.00014 -0.00009 0.00044
Po3 -0.00022 -0.00039 -0.00029
Po4 -0.00014 0.00132 0.00107
Po5 -0.00050 0.00254 -0.00218
Po6 0.00005 -0.00028 0.00033
Po7 0.00019 0.00002 0.00047
Po8 -0.00001 0.00064 0.00034

F18 moved by 0.00667 -0.01343 -0.00003; energy -196633.438501
F1 0.00044 0.00172 0.00096
F2 0.00089 0.00007 -0.00041
F3 0.00026 0.00101 0.00043
F4 0.00487 0.00380 -0.00503
F5 0.00197 -0.00172 -0.00253
F6 0.01689 0.00176 0.00129
F7 -0.00144 0.00037 -0.00018
F8 0.00096 -0.00127 -0.00146
F9 0.00130 0.00107 -0.00033
F10 0.02167 -0.01076 0.00609
F11 -0.01041 -0.05286 -0.03050
F12 -0.00142 0.00053 -0.00096
F13 0.00088 0.00039 -0.01014
F14 0.00006 -0.00221 0.00042
F15 -0.00064 0.00093 0.00144
F16 0.00850 0.00545 0.01348
F17 -0.00011 0.00113 -0.00039
F18 -0.07813 0.13978 0.04524
F19 0.00094 -0.00950 0.00151
F20 -0.00078 -0.00048 -0.00177
F21 -0.00125 0.00125 -0.00232
F22 -0.00095 0.00864 -0.00043
F23 -0.00053 -0.00600 -0.00367
F24 -0.00021 -0.00146 0.00051
Zr1 -0.00047 -0.00020 -0.00056
Zr2 -0.00358 0.02034 -0.00073
Zr3 -0.01609 -0.03986 -0.00767
Zr4 -0.00295 -0.00176 0.00446
Zr5 0.00159 0.00174 0.00191
Zr6 0.00053 -0.00085 -0.00039
Zr7 0.00503 0.00293 -0.00003
Zr8 0.05154 -0.05540 -0.01276
Zr9 0.00164 -0.00794 -0.00408
Zr10 -0.00109 0.00413 0.00589
Po1 0.00051 -0.00207 -0.00018
Po2 -0.00004 -0.00043 -0.00003
Po3 -0.00018 -0.00039 -0.00027
Po4 0.00054 0.00132 0.00078
Po5 -0.00033 -0.00319 0.00150
Po6 -0.00002 -0.00072 0.00082
Po7 0.00019 -0.00003 -0.00001
Po8 -0.00057 0.00071 0.00018

F18 moved by -0.00202 -0.00357 0.01443; energy -196633.439315
F1 0.00238 0.00156 -0.00148
F2 -0.00025 0.00030 -0.00002
F3 0.00016 0.00141 0.00222
F4 -0.01528 0.00044 0.01007
F5 -0.00107 0.00263 -0.00132
F6 -0.00600 -0.00018 0.00027
F7 -0.00072 -0.00236 -0.00136
F8 -0.00004 -0.00085 -0.00062
F9 -0.00030 0.00157 -0.00026
F10 0.00324 -0.00024 -0.00216
F11 0.00352 0.01700 -0.00658
F12 0.00085 0.00221 -0.00138
F13 -0.00267 0.00223 0.00163
F14 -0.00013 -0.00042 0.00000
F15 -0.00043 0.00122 0.00251
F16 0.01140 -0.00020 0.00432
F17 0.00071 -0.00130 -0.00184
F18 0.02347 -0.01384 -0.04971
F19 0.00103 0.00027 -0.00212
F20 0.00011 0.00019 -0.00030
F21 0.00046 0.00321 0.00555
F22 -0.00912 -0.00696 -0.00061
F23 -0.00060 0.00082 -0.00029
F24 -0.00057 -0.00016 -0.00032
Zr1 0.00002 -0.00043 -0.00208
Zr2 0.00067 0.00001 0.00385
Zr3 0.00317 0.00048 0.02255
Zr4 0.00289 -0.00935 -0.00731
Zr5 0.00044 0.00084 0.00004
Zr6 0.00010 -0.00057 -0.00189
Zr7 -0.00076 0.00481 0.00443
Zr8 -0.01359 0.00515 0.02410
Zr9 -0.00260 -0.00724 -0.00516
Zr10 -0.00029 0.00043 -0.00155
Po1 0.00041 -0.00125 0.00014
Po2 -0.00004 -0.00042 0.00073
Po3 -0.00020 -0.00046 0.00002
Po4 0.00008 0.00187 0.00180
Po5 -0.00040 -0.00279 0.00141
Po6 -0.00003 -0.00064 0.00091
Po7 0.00018 -0.00006 0.00067
Po8 -0.00020 0.00109 0.00123

F18 moved by 0.00202 0.00357 -0.01443; energy -196633.439374
F1 -0.00239 -0.00195 -0.00003
F2 0.00028 -0.00078 -0.00100
F3 0.00026 0.00078 -0.00030
F4 0.01449 0.00056 -0.00977
F5 0.00040 -0.00085 0.00066
F6 0.00506 0.00105 -0.00036
F7 0.00096 0.00107 0.00144
F8 0.00042 0.00003 -0.00124
F9 0.00043 -0.00028 -0.00017
F10 -0.00431 0.00045 0.00229
F11 -0.00289 -0.01542 0.00689
F12 -0.00025 -0.00002 0.00139
F13 0.00288 -0.00220 -0.00336
F14 -0.00004 -0.00040 0.00070
F15 -0.00057 0.00063 0.00016
F16 -0.01087 0.00097 -0.00457
F17 0.00044 0.00145 0.00044
F18 -0.02293 0.01079 0.04426
F19 -0.00100 -0.00217 0.00186
F20 -0.00035 -0.00017 -0.00062
F21 -0.00037 -0.00128 -0.00581
F22 0.01097 0.00612 -0.00004
F23 -0.00070 -0.00084 -0.00032
F24 -0.00040 -0.00040 0.00046
Zr1 -0.00029 -0.00064 0.00069
Zr2 0.00044 0.00100 -0.00196
Zr3 -0.00175 0.00151 -0.01845
Zr4 -0.00284 0.00366 0.00445
Zr5 -0.00100 0.00089 0.00168
Zr6 0.00038 -0.00090 0.00083
Zr7 0.00023 -0.00473 -0.00134
Zr8 0.01165 -0.00269 -0.01982
Zr9 0.00238 0.00193 0.00175
Zr10 0.00137 0.00166 0.00278
Po1 0.00046 -0.00132 0.00008
Po2 -0.00014 -0.00011 -0.00032
Po3 -0.00021 -0.00032 -0.00057
Po4 0.00031 0.00078 0.00006
Po5 -0.00044 0.00216 -0.00210
Po6 0.00006 -0.00035 0.00024
Po7 0.00020 0.00004 -0.00020
Po8 -0.00037 0.00027 -0.00070

F19 moved by 0.01500 0.00000 0.00000; energy -196633.439193
F1 0.00107 -0.00050 -0.00024
F2 0.00002 -0.00001 -0.00052
F3 0.00020 0.00110 0.00100
F4 0.00032 0.00025 -0.00020
F5 -0.00140 -0.00115 0.00104
F6 0.00707 0.00671 -0.00394
F7 0.00225 -0.00035 0.00019
F8 0.00031 -0.00045 -0.00105
F9 -0.00008 0.00086 -0.00048
F10 -0.00036 -0.00159 0.00034
F11 0.01661 -0.00969 0.01526
F12 0.00099 0.00091 0.00027
F13 0.00037 0.00025 -0.00018
F14 0.01451 0.01468 0.00710
F15 -0.00046 0.00092 0.00136
F16 -0.00317 0.00224 0.00034
F17 0.00157 0.00047 -0.00074
F18 -0.00030 -0.00243 -0.00146
F19 -0.06557 0.00373 0.00285
F20 -0.00015 0.00025 0.00007
F21 0.00004 0.00068 -0.00025
F22 0.00124 -0.00221 -0.00032
F23 -0.00640 -0.00080 -0.01473
F24 0.02071 -0.01585 -0.00894
Zr1 0.00012 -0.00057 -0.00066
Zr2 0.01775 0.00206 -0.00166
Zr3 -0.01183 0.00440 0.00316
Zr4 0.00023 -0.00239 -0.00199
Zr5 -0.00096 0.00047 0.00027
Zr6 -0.00004 -0.00070 -0.00052
Zr7 -0.01158 0.00036 0.00111
Zr8 0.01647 0.00105 0.00205
Zr9 -0.00020 -0.00279 -0.00184
Zr10 0.00135 0.00058 0.00163
Po1 0.00007 -0.00095 -0.00014
Po2 -0.00007 -0.00034 0.00008
Po3 -0.00018 -0.00042 -0.00025
Po4 0.00023 0.00142 0.00097
Po5 -0.00058 -0.00048 -0.00003
Po6 -0.00010 -0.00045 0.00062
Po7 0.00017 0.00010 0.00018
Po8 -0.00023 0.00062 0.00027

F19 moved by -0.01500 0.00000 0.00000; energy -196633.439192
F1 -0.00105 0.00015 -0.00130
F2 0.00001 -0.00047 -0.00051
F3 0.00022 0.00109 0.00092
F4 -0.00065 0.00081 0.00029
F5 0.00072 0.00295 -0.00171
F6 -0.00791 -0.00563 0.00374
F7 -0.00201 -0.00095 -0.00009
F8 0.00005 -0.00037 -0.00081
F9 0.00022 0.00042 0.00006
F10 -0.00076 0.00196 -0.00028
F11 -0.01633 0.01121 -0.01582
F12 -0.00038 0.00126 -0.00023
F13 -0.00025 -0.00012 -0.00144
F14 -0.01508 -0.01605 -0.00657
F15 -0.00054 0.00093 0.00131
F16 0.00346 -0.00157 -0.00070
F17 -0.00041 -0.00036 -0.00070
F18 0.00111 0.00034 -0.00269
F19 0.06577 -0.00429 -0.00311
F20 -0.00009 -0.00023 -0.00100
F21 0.00005 0.00120 -0.00022
F22 0.00043 0.00120 -0.00041
F23 0.00492 0.00073 0.01441
F24 -0.02100 0.01469 0.00877
Zr1 -0.00039 -0.00049 -0.00073
Zr2 -0.01669 -0.00078 0.00379
Zr3 0.01274 -0.00296 0.00074
Zr4 -0.00020 -0.00326 -0.00085
Zr5 0.00042 0.00127 0.00150
Zr6 0.00052 -0.00078 -0.00055
Zr7 0.01105 -0.00017 0.00202
Zr8 -0.01803 0.00034 0.00255
Zr9 0.00001 -0.00249 -0.00158
Zr10 -0.00031 0.00149 -0.00045
Po1 0.00081 -0.00161 0.00035
Po2 -0.00010 -0.00018 0.00034
Po3 -0.00022 -0.00036 -0.00030
Po4 0.00016 0.00123 0.00089
Po5 -0.00029 -0.00021 -0.00061
Po6 0.00012 -0.00055 0.00053
Po7 0.00021 -0.00012 0.00029
Po8 -0.00034 0.00073 0.00025

F19 moved by -0.00667 0.01343 0.00003; energy -196633.438650
F1 -0.00084 0.00025 -0.00316
F2 0.00123 0.00052 0.00000
F3 0.00012 0.00132 0.00100
F4 -0.00061 0.00247 0.00208
F5 -0.00145 0.01557 -0.00915
F6 0.01178 0.00005 -0.00111
F7 -0.00109 -0.00432 0.00050
F8 0.00070 -0.00130 -0.00178
F9 0.00235 0.00227 0.00009
F10 0.00051 0.01411 -0.00141
F11 -0.02178 0.00249 -0.01526
F12 -0.00027 0.00371 -0.00089
F13 0.00096 -0.00411 -0.02189
F14 0.01380 0.00415 0.00233
F15 -0.00071 0.00129 0.00268
F16 0.00520 0.02929 0.02163
F17 -0.00040 -0.00234 -0.00198
F18 -0.00880 0.00336 -0.00160
F19 0.03220 -0.13759 0.02649
F20 -0.00095 -0.00109 -0.00204
F21 -0.00177 0.00239 0.00054
F22 0.00379 0.02201 -0.00014
F23 0.00147 -0.01409 0.00744
F24 -0.02829 0.01275 0.00810
Zr1 -0.00078 0.00001 -0.00119
Zr2 -0.00567 0.00656 -0.00057
Zr3 0.00995 -0.00346 0.00182
Zr4 -0.00152 -0.00959 0.00233
Zr5 0.00058 0.00490 0.00336
Zr6 0.00077 -0.00098 -0.00125
Zr7 0.00524 -0.00730 0.00090
Zr8 -0.01297 0.06678 -0.01957
Zr9 -0.00094 -0.01345 -0.01148
Zr10 -0.00016 0.00765 0.00478
Po1 0.00190 -0.00303 0.00221
Po2 -0.00011 -0.00020 -0.00014
Po3 -0.00023 -0.00045 -0.00019
Po4 0.00081 0.00200 0.00155
Po5 -0.00342 -0.00215 0.00293
Po6 0.00008 -0.00123 0.00112
Po7 0.00016 -0.00028 0.00015
Po8 -0.00084 0.00105 0.00086

F19 moved by 0.00667 -0.01343 -0.00003; energy -196633.438686
F1 0.00087 -0.00061 0.00165
F2 -0.00120 -0.00101 -0.00102
F3 0.00030 0.00086 0.00091
F4 0.00027 -0.00144 -0.00199
F5 0.00083 -0.01429 0.00878
F6 -0.01276 0.00070 0.00112
F7 0.00136 0.00302 -0.00035
F8 -0.00033 0.00047 -0.00008
F9 -0.00220 -0.00099 -0.00050
F10 -0.00168 -0.01402 0.00153
F11 0.02217 -0.00137 0.01497
F12 0.00088 -0.00152 0.00094
F13 -0.00085 0.00411 0.01983
F14 -0.01399 -0.00480 -0.00154
F15 -0.00029 0.00056 0.00000
F16 -0.00466 -0.02785 -0.02141
F17 0.00155 0.00248 0.00056
F18 0.00949 -0.00544 -0.00255
F19 -0.03334 0.13281 -0.02145
F20 0.00070 0.00111 0.00111
F21 0.00186 -0.00053 -0.00100
F22 -0.00207 -0.02268 -0.00056
F23 -0.00286 0.01408 -0.00734
F24 0.02821 -0.01363 -0.00825
Zr1 0.00052 -0.00108 -0.00017
Zr2 0.00701 -0.00858 0.00038
Zr3 -0.00896 0.00512 0.00200
Zr4 0.00158 0.00401 -0.00527
Zr5 -0.00110 -0.00319 -0.00160
Zr6 -0.00029 -0.00049 0.00022
Zr7 -0.00587 0.00730 0.00213
Zr8 0.01163 -0.05851 0.01980
Zr9 0.00074 0.00814 0.00798
Zr10 0.00119 -0.00552 -0.00359
Po1 -0.00106 0.00050 -0.00204
Po2 -0.00007 -0.00031 0.00055
Po3 -0.00017 -0.00033 -0.00037
Po4 -0.00042 0.00066 0.00031
Po5 0.00262 0.00148 -0.00362
Po6 -0.00005 0.00024 0.00002
Po7 0.00022 0.00026 0.00031
Po8 0.00027 0.00030 -0.00034

F19 moved by -0.00202 -0.00357 0.01443; energy -196633.438438
F1 0.00031 -0.00015 0.00036
F2 0.00006 -0.00013 -0.00053
F3 0.00037 0.00102 0.00189
F4 -0.00012 -0.00036 -0.00232
F5 0.00060 -0.00827 0.00058
F6 -0.00931 -0.00170 -0.00012
F7 -0.00023 0.00077 -0.00179
F8 -0.00086 -0.00030 0.00033
F9 -0.00026 0.00043 -0.00047
F10 -0.00023 0.00146 -0.00049
F11 0.01642 -0.00342 0.00604
F12 0.00026 0.00120 -0.00145
F13 -0.00027 0.00045 0.00683
F14 -0.00507 -0.00395 -0.00491
F15 -0.00055 0.00075 0.00198
F16 0.00057 0.00678 -0.00625
F17 0.00070 0.00097 -0.00032
F18 0.00495 -0.00261 -0.00424
F19 0.01070 0.05938 -0.15576
F20 0.00041 0.00030 0.00041
F21 0.00009 0.00108 -0.00022
F22 -0.00176 -0.01487 -0.00099
F23 -0.01044 0.00574 0.06234
F24 -0.00248 0.00245 -0.00197
Zr1 0.00010 -0.00038 -0.00230
Zr2 -0.00603 0.01934 0.03921
Zr3 -0.00043 -0.00017 0.00714
Zr4 0.00049 0.00019 -0.00389
Zr5 -0.00013 -0.00016 -0.00166
Zr6 0.00021 -0.00048 -0.00205
Zr7 0.00062 0.00439 0.00472
Zr8 0.00138 -0.06491 0.06672
Zr9 0.00016 -0.00386 -0.00120
Zr10 -0.00061 -0.00065 -0.01015
Po1 0.00071 -0.00075 0.00013
Po2 -0.00009 -0.00023 0.00129
Po3 -0.00025 -0.00033 0.00016
Po4 0.00010 0.00133 0.00131
Po5 0.00001 -0.00017 -0.00095
Po6 -0.00006 -0.00061 0.00086
Po7 0.00022 -0.00028 0.00104
Po8 -0.00026 0.00073 0.00073

F19 moved by 0.00202 0.00357 -0.01443; energy -196633.438407
F1 -0.00027 -0.00020 -0.00187
F2 -0.00002 -0.00035 -0.00050
F3 0.00005 0.00117 0.00003
F4 -0.00022 0.00140 0.00239
F5 -0.00123 0.00989 -0.00124
F6 0.00845 0.00260 0.00006
F7 0.00048 -0.00209 0.00190
F8 0.00125 -0.00053 -0.00220
F9 0.00040 0.00085 0.00004
F10 -0.00090 -0.00111 0.00054
F11 -0.01604 0.00470 -0.00611
F12 0.00035 0.00100 0.00146
F13 0.00039 -0.00030 -0.00857
F14 0.00507 0.00326 0.00560
F15 -0.00045 0.00110 0.00070
F16 -0.00024 -0.00608 0.00593
F17 0.00045 -0.00085 -0.00111
F18 -0.00425 0.00051 0.00010
F19 -0.01079 -0.06542 0.16042
F20 -0.00067 -0.00028 -0.00134
F21 0.00000 0.00079 -0.00025
F22 0.00353 0.01430 0.00025
F23 0.00968 -0.00608 -0.06572
F24 0.00130 -0.00292 0.00218
Zr1 -0.00037 -0.00067 0.00090
Zr2 0.00717 -0.01941 -0.03740
Zr3 0.00135 0.00173 -0.00324
Zr4 -0.00045 -0.00580 0.00103
Zr5 -0.00042 0.00191 0.00339
Zr6 0.00028 -0.00099 0.00098
Zr7 -0.00111 -0.00439 -0.00166
Zr8 -0.00338 0.07221 -0.06484
Zr9 -0.00035 -0.00144 -0.00219
Zr10 0.00169 0.00275 0.01149
Po1 0.00016 -0.00183 0.00010
Po2 -0.00008 -0.00030 -0.00088
Po3 -0.00015 -0.00045 -0.00071
Po4 0.00029 0.00132 0.00055
Po5 -0.00089 -0.00052 0.00035
Po6 0.00008 -0.00039 0.00029
Po7 0.00016 0.00027 -0.00058
Po8 -0.00031 0.00063 -0.00020

F20 moved by 0.01500 0.00000 0.00000; energy -196633.437900
F1 0.01368 -0.00901 -0.01581
F2 0.00011 -0.00027 -0.00064
F3 0.00038 0.00075 0.00105
F4 -0.00006 0.00006 -0.00094
F5 -0.00021 0.00065 -0.00001
F6 0.00192 0.00044 -0.00003
F7 0.00011 0.00030 -0.00024
F8 0.01837 -0.00047 -0.00055
F9 0.00015 0.00027 -0.00048
F10 -0.00055 -0.00104 -0.00127
F11 -0.00304 0.00053 -0.00053
F12 0.00014 0.00132 -0.00002
F13 0.01436 0.00984 0.01549
F14 -0.00075 -0.00039 0.00027
F15 -0.00092 0.00074 0.00146
F16 0.00028 0.00088 0.00091
F17 0.00111 0.00167 -0.00162
F18 -0.00115 -0.00111 -0.00207
F19 -0.00002 -0.00187 0.00020
F20 -0.23794 0.00421 0.00215
F21 -0.00006 0.00121 -0.00017
F22 0.00091 0.00076 0.00100
F23 -0.00011 -0.00161 0.00098
F24 0.00036 -0.00026 0.00008
Zr1 -0.00676 -0.00043 -0.00097
Zr2 0.00108 0.00378 0.00010
Zr3 0.00086 -0.00048 0.01046
Zr4 -0.00086 -0.00223 -0.00098
Zr5 0.08154 0.03095 0.00537
Zr6 0.00347 -0.00052 -0.00050
Zr7 0.00009 -0.00332 0.00215
Zr8 0.00012 0.00260 -0.00653
Zr9 0.00066 -0.00287 -0.00204
Zr10 0.09349 -0.03458 -0.00796
Po1 -0.00598 -0.00094 0.00020
Po2 -0.00068 -0.00350 -0.00826
Po3 0.00987 -0.00531 0.01200
Po4 0.00038 0.00148 0.00078
Po5 0.00634 -0.00046 0.00008
Po6 -0.00031 0.00260 0.00870
Po7 0.00992 0.00514 -0.01231
Po8 -0.00027 0.00049 0.00059

F20 moved by -0.01500 0.00000 0.00000; energy -196633.437904
F1 -0.01389 0.00901 0.01471
F2 -0.00007 -0.00020 -0.00040
F3 0.00004 0.00144 0.00086
F4 -0.00026 0.00098 0.00100
F5 -0.00045 0.00112 -0.00063
F6 -0.00289 0.00045 -0.00004
F7 0.00016 -0.00156 0.00035
F8 -0.01802 -0.00017 -0.00120
F9 -0.00001 0.00100 0.00005
F10 -0.00061 0.00130 0.00134
F11 0.00369 0.00067 0.00018
F12 0.00046 0.00087 0.00006
F13 -0.01399 -0.00937 -0.01677
F14 0.00058 -0.00043 0.00041
F15 -0.00007 0.00112 0.00119
F16 0.00004 -0.00012 -0.00121
F17 0.00007 -0.00155 0.00027
F18 0.00193 -0.00104 -0.00210
F19 0.00004 0.00001 -0.00045
F20 0.23776 0.00288 -0.00128
F21 0.00015 0.00064 -0.00030
F22 0.00081 -0.00166 -0.00172
F23 -0.00120 0.00155 -0.00154
F24 -0.00134 -0.00029 0.00006
Zr1 0.00648 -0.00061 -0.00036
Zr2 0.00014 -0.00286 0.00176
Zr3 -0.00018 0.00208 -0.00643
Zr4 0.00089 -0.00339 -0.00185
Zr5 -0.09178 -0.03318 -0.00461
Zr6 -0.00298 -0.00097 -0.00060
Zr7 -0.00074 0.00336 0.00091
Zr8 -0.00156 -0.00031 0.01068
Zr9 -0.00085 -0.00241 -0.00135
Zr10 -0.08278 0.03254 0.00792
Po1 0.00685 -0.00151 0.00006
Po2 0.00045 0.00291 0.00856
Po3 -0.01045 0.00472 -0.01280
Po4 0.00001 0.00118 0.00108
Po5 -0.00718 -0.00039 -0.00052
Po6 0.00040 -0.00367 -0.00766
Po7 -0.00937 -0.00498 0.01254
Po8 -0.00029 0.00086 -0.00007

F20 moved by -0.00667 0.01343 0.00003; energy -196633.438722
F1 -0.01662 0.00761 0.01426
F2 0.00001 -0.00020 -0.00040
F3 0.00021 0.00101 0.00095
F4 -0.00032 0.00113 0.00107
F5 -0.00034 0.00122 -0.00087
F6 -0.00152 0.00033 0.00026
F7 -0.00007 -0.00201 0.00023
F8 -0.00763 -0.00536 -0.00237
F9 0.00005 0.00086 -0.00018
F10 -0.00124 0.00254 0.00005
F11 0.00179 -0.00015 0.00146
F12 0.00034 0.00122 -0.00044
F13 0.00438 -0.00020 0.00060
F14 0.00023 -0.00043 -0.00076
F15 -0.00032 0.00084 0.00170
F16 0.00022 0.00055 -0.00004
F17 0.00052 -0.00186 -0.00077
F18 0.00106 -0.00056 -0.00180
F19 0.00025 -0.00153 -0.00021
F20 0.10338 -0.09134 -0.01198
F21 0.00005 0.00085 -0.00019
F22 0.00149 0.00093 -0.00153
F23 -0.00109 -0.00053 -0.00133
F24 -0.00089 -0.00049 -0.00004
Zr1 0.00263 0.00232 -0.00048
Zr2 0.00228 -0.00065 0.00367
Zr3 0.00198 0.00130 -0.00634
Zr4 0.00039 -0.00346 -0.00181
Zr5 0.01756 0.01879 0.00196
Zr6 -0.00124 0.00024 -0.00081
Zr7 -0.00237 0.00180 0.00363
Zr8 -0.00296 0.00050 0.00116
Zr9 -0.00047 -0.00280 -0.00186
Zr10 -0.09293 0.04812 0.00848
Po1 0.00336 0.01998 -0.00329
Po2 0.00055 0.00133 0.00531
Po3 -0.00942 0.00122 -0.00935
Po4 -0.00004 0.00127 0.00111
Po5 -0.00350 -0.00060 0.00009
Po6 -0.00001 -0.00168 -0.00165
Po7 0.00023 -0.00287 0.00241
Po8 0.00005 0.00076 0.00019

F20 moved by 0.00667 -0.01343 -0.00003; energy -196633.438702
F1 0.01615 -0.00775 -0.01528
F2 0.00003 -0.00027 -0.00063
F3 0.00021 0.00117 0.00095
F4 -0.00001 -0.00008 -0.00098
F5 -0.00033 0.00055 0.00023
F6 0.00054 0.00055 -0.00032
F7 0.00033 0.00070 -0.00012
F8 0.00843 0.00463 0.00055
F9 0.00009 0.00041 -0.00024
F10 0.00011 -0.00224 0.00002
F11 -0.00113 0.00137 -0.00162
F12 0.00026 0.00097 0.00045
F13 -0.00437 0.00022 -0.00237
F14 -0.00042 -0.00040 0.00148
F15 -0.00068 0.00101 0.00098
F16 0.00010 0.00022 -0.00024
F17 0.00065 0.00198 -0.00063
F18 -0.00027 -0.00155 -0.00235
F19 -0.00021 -0.00036 -0.00004
F20 -0.10934 0.09273 0.01139
F21 0.00004 0.00102 -0.00028
F22 0.00020 -0.00181 0.00083
F23 -0.00021 0.00046 0.00072
F24 -0.00008 -0.00008 0.00018
Zr1 -0.00293 -0.00337 -0.00091
Zr2 -0.00118 0.00165 -0.00180
Zr3 -0.00115 0.00029 0.01017
Zr4 -0.00036 -0.00217 -0.00102
Zr5 -0.01808 -0.01649 -0.00020
Zr6 0.00174 -0.00170 -0.00027
Zr7 0.00186 -0.00171 -0.00053
Zr8 0.00136 0.00174 0.00288
Zr9 0.00028 -0.00249 -0.00156
Zr10 0.10008 -0.04762 -0.00797
Po1 -0.00261 -0.02310 0.00361
Po2 -0.00071 -0.00189 -0.00498
Po3 0.00892 -0.00201 0.00869
Po4 0.00044 0.00139 0.00076
Po5 0.00270 -0.00009 -0.00075
Po6 0.00006 0.00068 0.00288
Po7 0.00013 0.00286 -0.00192
Po8 -0.00062 0.00059 0.00033

F20 moved by -0.00202 -0.00357 0.01443; energy -196633.439315
F1 -0.00902 0.00517 0.00503
F2 -0.00001 -0.00014 -0.00031
F3 0.00020 0.00131 0.00168
F4 -0.00035 0.00143 0.00184
F5 -0.00042 0.00075 0.00046
F6 -0.00080 0.00029 0.00039
F7 -0.00034 -0.00197 0.00068
F8 -0.00257 -0.00062 -0.00206
F9 0.00004 0.00088 0.00042
F10 -0.00039 0.00172 0.00035
F11 0.00070 0.00235 0.01505
F12 0.00038 0.00090 0.00089
F13 0.00550 0.00324 0.00090
F14 -0.00004 -0.00104 0.00141
F15 -0.00047 0.00134 0.00194
F16 0.00032 0.00119 0.00144
F17 0.00035 -0.00151 -0.00044
F18 0.00060 0.00024 -0.00165
F19 0.00049 -0.00200 0.00041
F20 0.03330 0.01212 -0.04326
F21 0.00009 0.00118 0.00011
F22 0.00066 0.00087 -0.00039
F23 -0.00038 -0.00130 -0.00031
F24 -0.00056 -0.00088 0.00014
Zr1 0.00091 -0.00406 -0.00191
Zr2 -0.00139 0.00235 0.00025
Zr3 0.00388 -0.00082 -0.00438
Zr4 0.00019 -0.00364 -0.00359
Zr5 -0.01212 -0.00501 0.00910
Zr6 -0.00031 -0.00228 -0.00102
Zr7 0.00154 0.00277 0.00073
Zr8 -0.00440 -0.00086 -0.00205
Zr9 -0.00020 -0.00352 -0.00369
Zr10 -0.01310 0.00458 0.01157
Po1 0.00137 -0.01237 -0.00272
Po2 -0.00004 0.00077 0.00004
Po3 0.00639 -0.00245 0.00556
Po4 0.00035 0.00140 0.00104
Po5 -0.00138 0.00022 -0.00252
Po6 0.00046 -0.00009 -0.00154
Po7 -0.00882 -0.00330 0.00955
Po8 -0.00063 0.00077 0.00048

F20 moved by 0.00202 0.00357 -0.01443; energy -196633.439330
F1 0.00893 -0.00540 -0.00654
F2 0.00004 -0.00034 -0.00072
F3 0.00022 0.00087 0.00021
F4 0.00002 -0.00038 -0.00177
F5 -0.00025 0.00103 -0.00112
F6 -0.00018 0.00059 -0.00047
F7 0.00058 0.00065 -0.00057
F8 0.00295 -0.00026 0.00018
F9 0.00010 0.00040 -0.00085
F10 -0.00074 -0.00141 -0.00030
F11 -0.00003 -0.00104 -0.01446
F12 0.00022 0.00129 -0.00087
F13 -0.00541 -0.00313 -0.00271
F14 -0.00014 0.00021 -0.00072
F15 -0.00053 0.00050 0.00075
F16 0.00000 -0.00042 -0.00173
F17 0.00078 0.00159 -0.00099
F18 0.00018 -0.00231 -0.00251
F19 -0.00044 0.00009 -0.00066
F20 -0.03356 -0.01314 0.04171
F21 0.00000 0.00068 -0.00058
F22 0.00104 -0.00172 -0.00035
F23 -0.00089 0.00122 -0.00035
F24 -0.00041 0.00030 -0.00001
Zr1 -0.00121 0.00303 0.00055
Zr2 0.00249 -0.00133 0.00169
Zr3 -0.00292 0.00229 0.00827
Zr4 -0.00016 -0.00199 0.00078
Zr5 0.01241 0.00712 -0.00747
Zr6 0.00079 0.00081 -0.00003
Zr7 -0.00207 -0.00262 0.00240
Zr8 0.00267 0.00303 0.00611
Zr9 0.00001 -0.00177 0.00028
Zr10 0.01333 -0.00220 -0.00999
Po1 -0.00049 0.00986 0.00283
Po2 -0.00005 -0.00131 0.00036
Po3 -0.00696 0.00175 -0.00620
Po4 0.00004 0.00125 0.00081
Po5 0.00054 -0.00087 0.00183
Po6 -0.00049 -0.00091 0.00268
Po7 0.00951 0.00344 -0.00931
Po8 0.00007 0.00059 0.00005

F21 moved by 0.01500 0.00000 0.00000; energy -196633.438806
F1 0.00010 -0.00023 0.00044
F2 0.01254 -0.00048 -0.00040
F3 0.00666 -0.00403 -0.01426
F4 0.01482 0.01081 0.01767
F5 0.00345 -0.00845 0.00859
F6 0.00219 0.00044 -0.00004
F7 0.00012 0.00140 0.00051
F8 0.00026 -0.00036 -0.00095
F9 0.01522 0.00072 -0.00040
F10 -0.00038 -0.00062 0.00102
F11 -0.00101 0.00065 0.00001
F12 0.00393 0.01061 -0.00913
F13 0.00018 0.00014 -0.00201
F14 0.00066 -0.00041 0.00032
F15 0.00574 0.00608 0.01693
F16 0.01523 -0.01022 -0.01822
F17 0.00060 0.00060 -0.00049
F18 -0.00250 -0.00101 -0.00196
F19 0.00001 -0.00297 -0.00057
F20 -0.00023 -0.00003 -0.00044
F21 -0.11743 -0.00112 -0.00045
F22 0.00103 0.00033 -0.00134
F23 -0.00061 -0.00054 -0.00052
F24 -0.00141 -0.00028 0.00008
Zr1 -0.00006 0.00597 0.00154
Zr2 0.00012 0.00375 -0.00334
Zr3 0.00156 -0.00226 -0.00768
Zr4 0.01455 0.00005 -0.00202
Zr5 -0.00030 0.00063 0.00059
Zr6 0.00049 -0.00723 -0.00280
Zr7 -0.00074 -0.00323 0.00582
Zr8 0.00049 0.00399 0.01141
Zr9 0.02291 -0.00329 -0.00061
Zr10 0.00061 0.00121 0.00088
Po1 0.00068 -0.00127 0.00005
Po2 -0.00045 -0.00024 0.00016
Po3 -0.00029 -0.00037 -0.00028
Po4 0.01147 0.00142 0.00104
Po5 -0.00064 -0.00034 -0.00029
Po6 0.00033 -0.00053 0.00068
Po7 0.00027 -0.00002 0.00022
Po8 -0.01019 0.00072 0.00033

F21 moved by -0.01500 0.00000 0.00000; energy -196633.438805
F1 -0.00006 -0.00012 -0.00193
F2 -0.01250 -0.00016 -0.00056
F3 -0.00620 0.00621 0.01655
F4 -0.01549 -0.01020 -0.01818
F5 -0.00400 0.01032 -0.00939
F6 -0.00315 0.00044 -0.00004
F7 0.00013 -0.00269 -0.00039
F8 0.00011 -0.00046 -0.00092
F9 -0.01507 0.00057 -0.00027
F10 -0.00073 0.00089 -0.00095
F11 0.00166 0.00063 -0.00001
F12 -0.00344 -0.00831 0.00900
F13 -0.00006 -0.00003 0.00034
F14 -0.00083 -0.00041 0.00037
F15 -0.00679 -0.00424 -0.01389
F16 -0.01458 0.01056 0.01736
F17 0.00056 -0.00047 -0.00092
F18 0.00328 -0.00102 -0.00201
F19 0.00002 0.00108 0.00033
F20 -0.00002 0.00006 -0.00049
F21 0.11738 0.00004 -0.00037
F22 0.00066 -0.00121 0.00062
F23 -0.00069 0.00049 -0.00011
F24 0.00044 -0.00028 0.00006
Zr1 -0.00027 -0.00702 -0.00296
Zr2 0.00093 -0.00274 0.00518
Zr3 -0.00086 0.00373 0.01152
Zr4 -0.02098 -0.00394 -0.00035
Zr5 -0.00024 0.00108 0.00112
Zr6 0.00006 0.00577 0.00172
Zr7 0.00026 0.00334 -0.00277
Zr8 -0.00195 -0.00183 -0.00747
Zr9 -0.01651 -0.00025 -0.00234
Zr10 0.00045 0.00086 0.00033
Po1 0.00018 -0.00130 0.00017
Po2 0.00028 -0.00028 0.00027
Po3 -0.00012 -0.00039 -0.00028
Po4 -0.01108 0.00142 0.00106
Po5 -0.00020 -0.00033 -0.00035
Po6 -0.00031 -0.00047 0.00050
Po7 0.00011 -0.00001 0.00025
Po8 0.00962 0.00064 0.00023

F21 moved by -0.00667 0.01343 0.00003; energy -196633.439121
F1 0.00007 -0.00018 -0.00005
F2 -0.00557 -0.00321 -0.00032
F3 -0.00105 0.00036 0.00610
F4 0.00182 -0.00389 -0.00220
F5 -0.00549 0.00859 -0.00870
F6 -0.00168 0.00057 0.00061
F7 0.00037 -0.00022 0.00030
F8 -0.00006 -0.00043 -0.00068
F9 -0.00676 -0.00017 -0.00229
F10 -0.00059 -0.00084 -0.00019
F11 0.00093 0.00110 0.00043
F12 0.00209 0.00028 -0.00017
F13 -0.00009 0.00002 0.00074
F14 -0.00042 -0.00012 0.00030
F15 -0.00489 -0.00435 -0.00732
F16 -0.01485 0.00519 0.01323
F17 0.00061 0.00040 -0.00031
F18 0.00168 -0.00136 -0.00005
F19 -0.00021 0.00129 0.00051
F20 0.00018 0.00008 -0.00019
F21 0.05287 -0.05894 -0.01484
F22 0.00071 -0.00211 0.00026
F23 -0.00072 0.00074 0.00023
F24 -0.00008 0.00014 -0.00010
Zr1 0.00204 -0.00187 -0.00175
Zr2 0.00118 -0.00196 0.00430
Zr3 -0.00128 0.00103 0.00042
Zr4 -0.03385 0.02028 0.00387
Zr5 -0.00032 0.00130 0.00008
Zr6 -0.00210 0.00377 0.00038
Zr7 -0.00048 0.00059 0.00105
Zr8 -0.00020 -0.00122 -0.00780
Zr9 0.01632 0.02173 0.00267
Zr10 0.00047 0.00082 -0.00031
Po1 0.00042 -0.00139 0.00027
Po2 0.00007 -0.00046 0.00023
Po3 -0.00016 -0.00157 0.00046
Po4 -0.00481 0.00035 -0.00008
Po5 -0.00038 -0.00045 -0.00020
Po6 -0.00012 -0.00047 0.00055
Po7 0.00015 0.00038 0.00025
Po8 0.00415 0.01616 0.01038

F21 moved by 0.00667 -0.01343 -0.00003; energy -196633.439105
F1 -0.00004 -0.00017 -0.00144
F2 0.00550 0.00270 -0.00070
F3 0.00153 0.00179 -0.00418
F4 -0.00204 0.00497 0.00236
F5 0.00465 -0.00662 0.00784
F6 0.00074 0.00031 -0.00069
F7 -0.00012 -0.00108 -0.00018
F8 0.00043 -0.00040 -0.00118
F9 0.00680 0.00145 0.00184
F10 -0.00054 0.00112 0.00026
F11 -0.00029 0.00016 -0.00044
F12 -0.00152 0.00183 0.00025
F13 0.00021 0.00008 -0.00244
F14 0.00023 -0.00071 0.00040
F15 0.00384 0.00623 0.01000
F16 0.01557 -0.00450 -0.01391
F17 0.00055 -0.00028 -0.00111
F18 -0.00092 -0.00070 -0.00406
F19 0.00025 -0.00320 -0.00076
F20 -0.00042 -0.00005 -0.00073
F21 -0.05045 0.06008 0.01437
F22 0.00098 0.00126 -0.00099
F23 -0.00057 -0.00080 -0.00087
F24 -0.00088 -0.00071 0.00024
Zr1 -0.00232 0.00079 0.00038
Zr2 -0.00009 0.00298 -0.00238
Zr3 0.00215 0.00045 0.00339
Zr4 0.03106 -0.02540 -0.00646
Zr5 -0.00023 0.00043 0.00166
Zr6 0.00255 -0.00520 -0.00144
Zr7 -0.00002 -0.00046 0.00197
Zr8 -0.00141 0.00341 0.01185
Zr9 -0.01627 -0.02725 -0.00613
Zr10 0.00059 0.00126 0.00157
Po1 0.00044 -0.00118 -0.00006
Po2 -0.00023 -0.00006 0.00019
Po3 -0.00025 0.00078 -0.00101
Po4 0.00515 0.00232 0.00197
Po5 -0.00046 -0.00022 -0.00045
Po6 0.00015 -0.00053 0.00059
Po7 0.00024 -0.00039 0.00021
Po8 -0.00453 -0.01446 -0.00962

F21 moved by -0.00202 -0.00357 0.01443; energy -196633.439286
F1 0.00014 0.00012 0.00050
F2 -0.00172 0.00098 -0.00155
F3 -0.00954 0.00634 0.01081
F4 0.00555 0.00275 -0.00085
F5 0.00532 -0.00392 0.00203
F6 -0.00084 0.00050 0.00037
F7 0.00008 -0.00046 0.00009
F8 0.00018 -0.00043 -0.00065
F9 -0.00193 0.00041 -0.00300
F10 -0.00024 -0.00044 0.00051
F11 0.00051 0.00154 0.00051
F12 -0.00636 -0.00624 0.00482
F13 -0.00009 0.00026 0.00069
F14 -0.00019 -0.00040 0.00072
F15 0.00744 0.00477 0.00704
F16 -0.00947 0.00534 0.00374
F17 0.00056 0.00033 0.00007
F18 0.00078 0.00122 0.00351
F19 0.00007 -0.00022 0.00004
F20 -0.00011 0.00009 -0.00017
F21 0.01585 0.00137 -0.05233
F22 0.00048 -0.00123 0.00038
F23 -0.00065 0.00039 0.00048
F24 -0.00035 -0.00032 0.00060
Zr1 0.00003 -0.00375 -0.00321
Zr2 -0.00021 0.00137 -0.00272
Zr3 -0.00219 -0.00135 -0.00069
Zr4 -0.00422 -0.00632 0.01805
Zr5 -0.00018 0.00090 -0.00094
Zr6 0.00003 -0.00225 -0.00249
Zr7 0.00062 0.00184 -0.00330
Zr8 0.00146 -0.00175 -0.00316
Zr9 -0.00090 -0.00580 0.01755
Zr10 0.00044 0.00110 -0.00130
Po1 0.00041 -0.00154 0.00076
Po2 -0.00003 -0.00003 0.00073
Po3 -0.00019 -0.00045 -0.00013
Po4 -0.00130 0.00083 0.00094
Po5 -0.00039 -0.00056 0.00046
Po6 -0.00004 -0.00045 0.00041
Po7 0.00019 0.00010 0.00056
Po8 0.00103 0.00532 0.00019

F21 moved by 0.00202 0.00357 -0.01443; energy -196633.439299
F1 -0.00011 -0.00048 -0.00202
F2 0.00177 -0.00144 0.00052
F3 0.00959 -0.00403 -0.00857
F4 -0.00588 -0.00170 0.00102
F5 -0.00611 0.00579 -0.00271
F6 -0.00012 0.00038 -0.00044
F7 0.00017 -0.00083 0.00002
F8 0.00019 -0.00039 -0.00121
F9 0.00204 0.00087 0.00262
F10 -0.00089 0.00074 -0.00045
F11 0.00014 -0.00031 -0.00054
F12 0.00717 0.00865 -0.00491
F13 0.00022 -0.00016 -0.00240
F14 0.00002 -0.00043 -0.00002
F15 -0.00822 -0.00286 -0.00423
F16 0.00997 -0.00468 -0.00401
F17 0.00059 -0.00020 -0.00150
F18 -0.00001 -0.00340 -0.00788
F19 -0.00003 -0.00169 -0.00028
F20 -0.00013 -0.00006 -0.00076
F21 -0.01586 0.00066 0.05196
F22 0.00123 0.00037 -0.00110
F23 -0.00064 -0.00045 -0.00113
F24 -0.00062 -0.00025 -0.00047
Zr1 -0.00032 0.00262 0.00182
Zr2 0.00132 -0.00037 0.00463
Zr3 0.00314 0.00288 0.00457
Zr4 0.00474 0.00055 -0.02098
Zr5 -0.00036 0.00082 0.00270
Zr6 0.00047 0.00074 0.00145
Zr7 -0.00115 -0.00176 0.00644
Zr8 -0.00316 0.00399 0.00717
Zr9 0.00022 0.00036 -0.02109
Zr10 0.00062 0.00097 0.00257
Po1 0.00046 -0.00102 -0.00055
Po2 -0.00014 -0.00049 -0.00032
Po3 -0.00021 -0.00031 -0.00043
Po4 0.00169 0.00180 0.00089
Po5 -0.00045 -0.00011 -0.00112
Po6 0.00007 -0.00055 0.00072
Po7 0.00020 -0.00011 -0.00010
Po8 -0.00159 -0.00409 0.00022

F22 moved by 0.01500 0.00000 0.00000; energy -196633.439247
F1 0.00054 -0.00036 -0.00053
F2 -0.00013 -0.00048 -0.00011
F3 0.00024 0.00109 0.00106
F4 0.00090 0.00015 -0.00043
F5 0.00017 0.00100 -0.00015
F6 0.00584 -0.00988 0.00082
F7 0.00031 -0.00201 -0.00066
F8 0.00034 -0.00118 -0.00083
F9 0.00212 0.00122 0.00526
F10 0.00295 0.00038 -0.00013
F11 -0.00013 0.00144 0.00012
F12 -0.00180 -0.00320 -0.00941
F13 -0.00290 0.00252 0.00304
F14 0.00347 0.00549 0.00058
F15 -0.00050 0.00095 0.00145
F16 -0.00251 0.00052 -0.00164
F17 0.00141 -0.00090 0.00006
F18 0.02318 0.01216 -0.00582
F19 0.00042 0.00255 -0.00197
F20 -0.00007 0.00076 -0.00047
F21 0.00023 0.00088 -0.00061
F22 -0.05943 -0.00327 0.00718
F23 -0.00079 0.00095 0.00039
F24 -0.00007 -0.00051 0.00028
Zr1 -0.00019 -0.00051 -0.00079
Zr2 -0.00516 -0.00245 0.00150
Zr3 -0.01063 0.00118 0.00029
Zr4 -0.00239 -0.00242 -0.00251
Zr5 0.00153 0.00099 0.00060
Zr6 0.00036 -0.00073 -0.00056
Zr7 0.01452 -0.02904 0.00180
Zr8 0.02176 0.02647 0.00132
Zr9 0.00312 -0.00364 -0.00161
Zr10 -0.00256 0.00137 -0.00009
Po1 0.00291 0.00257 -0.00313
Po2 0.00013 -0.00033 0.00034
Po3 -0.00015 -0.00037 -0.00028
Po4 0.00004 0.00140 0.00105
Po5 0.00298 -0.00491 0.00354
Po6 -0.00005 -0.00056 0.00064
Po7 0.00013 -0.00004 0.00018
Po8 -0.00013 0.00076 0.00026

F22 moved by -0.01500 0.00000 0.00000; energy -196633.439224
F1 -0.00051 0.00000 -0.00100
F2 0.00016 0.00000 -0.00091
F3 0.00017 0.00109 0.00085
F4 -0.00124 0.00090 0.00053
F5 -0.00083 0.00077 -0.00049
F6 -0.00676 0.01054 -0.00087
F7 -0.00007 0.00065 0.00076
F8 0.00003 0.00035 -0.00104
F9 -0.00196 0.00007 -0.00558
F10 -0.00395 -0.00006 0.00019
F11 0.00083 -0.00019 -0.00014
F12 0.00252 0.00537 0.00940
F13 0.00309 -0.00235 -0.00464
F14 -0.00361 -0.00616 0.00015
F15 -0.00050 0.00090 0.00121
F16 0.00285 0.00030 0.00126
F17 -0.00025 0.00096 -0.00145
F18 -0.02325 -0.01479 0.00192
F19 -0.00039 -0.00440 0.00170
F20 -0.00017 -0.00073 -0.00045
F21 -0.00013 0.00099 0.00014
F22 0.06054 0.00332 -0.00820
F23 -0.00051 -0.00099 -0.00103
F24 -0.00089 -0.00006 -0.00015
Zr1 -0.00008 -0.00055 -0.00060
Zr2 0.00620 0.00336 0.00039
Zr3 0.01152 0.00046 0.00362
Zr4 0.00241 -0.00322 -0.00036
Zr5 -0.00208 0.00075 0.00114
Zr6 0.00013 -0.00075 -0.00050
Zr7 -0.01441 0.02876 0.00122
Zr8 -0.02300 -0.02430 0.00265
Zr9 -0.00328 -0.00164 -0.00176
Zr10 0.00363 0.00071 0.00132
Po1 -0.00207 -0.00515 0.00335
Po2 -0.00030 -0.00020 0.00008
Po3 -0.00026 -0.00041 -0.00028
Po4 0.00035 0.00124 0.00081
Po5 -0.00385 0.00428 -0.00425
Po6 0.00008 -0.00044 0.00051
Po7 0.00025 0.00002 0.00028
Po8 -0.00043 0.00059 0.00027

F22 moved by -0.00667 0.01343 0.00003; energy -196633.438250
F1 0.00010 0.00108 0.00215
F2 -0.00041 -0.00100 -0.00130
F3 0.00018 0.00086 -0.00020
F4 -0.00046 -0.00003 -0.00242
F5 -0.00067 0.00040 -0.00026
F6 -0.02481 0.01693 -0.00153
F7 0.00166 0.01336 0.00464
F8 -0.00069 0.00134 0.00043
F9 -0.00094 -0.00150 -0.00342
F10 -0.00234 -0.00430 0.00103
F11 0.01313 0.00467 0.00258
F12 -0.00329 0.00482 0.02741
F13 0.00518 0.01588 0.02668
F14 0.01111 0.00422 0.00264
F15 -0.00050 0.00063 0.00043
F16 0.00229 -0.00051 -0.02329
F17 -0.00080 0.01382 -0.00710
F18 0.01040 -0.00590 -0.00341
F19 -0.00166 0.01900 -0.00771
F20 0.00095 0.00157 0.00136
F21 0.00065 -0.00038 -0.00105
F22 0.02587 -0.20126 -0.01441
F23 -0.00178 0.00923 0.00571
F24 -0.00883 0.00101 0.00249
Zr1 -0.00019 -0.00092 0.00041
Zr2 0.00087 -0.00528 -0.00286
Zr3 0.00514 -0.00830 0.00149
Zr4 0.00128 -0.00006 0.00266
Zr5 -0.00108 -0.00354 0.00130
Zr6 0.00032 -0.00114 0.00045
Zr7 -0.02147 0.09929 -0.00131
Zr8 -0.00577 0.01364 0.00500
Zr9 -0.00278 0.01192 0.00345
Zr10 0.00079 -0.01037 -0.00925
Po1 0.00594 0.00398 -0.00548
Po2 -0.00006 0.00101 -0.00036
Po3 -0.00021 -0.00014 -0.00054
Po4 0.00015 0.00073 0.00005
Po5 -0.00702 0.00530 -0.00662
Po6 0.00014 -0.00046 0.00047
Po7 0.00016 0.00016 0.00007
Po8 -0.00057 0.00023 -0.00031

F22 moved by 0.00667 -0.01343 -0.00003; energy -196633.438305
F1 -0.00006 -0.00140 -0.00369
F2 0.00044 0.00053 0.00026
F3 0.00024 0.00132 0.00210
F4 0.00013 0.00113 0.00253
F5 0.00000 0.00133 -0.00036
F6 0.02449 -0.01661 0.00153
F7 -0.00137 -0.01434 -0.00435
F8 0.00104 -0.00217 -0.00231
F9 0.00099 0.00277 0.00284
F10 0.00117 0.00461 -0.00096
F11 -0.01269 -0.00342 -0.00266
F12 0.00388 -0.00276 -0.02688
F13 -0.00519 -0.01575 -0.02878
F14 -0.01109 -0.00514 -0.00187
F15 -0.00049 0.00122 0.00223
F16 -0.00203 0.00144 0.02317
F17 0.00192 -0.01338 0.00539
F18 -0.00922 0.00417 -0.00077
F19 0.00176 -0.02111 0.00757
F20 -0.00119 -0.00158 -0.00230
F21 -0.00056 0.00225 0.00057
F22 -0.02155 0.19447 0.01291
F23 0.00049 -0.00933 -0.00642
F24 0.00761 -0.00163 -0.00231
Zr1 -0.00008 -0.00014 -0.00178
Zr2 0.00034 0.00652 0.00478
Zr3 -0.00444 0.00937 0.00236
Zr4 -0.00118 -0.00558 -0.00546
Zr5 0.00051 0.00526 0.00060
Zr6 0.00015 -0.00033 -0.00149
Zr7 0.01935 -0.08800 0.00447
Zr8 0.00274 -0.01663 -0.00063
Zr9 0.00253 -0.01718 -0.00665
Zr10 0.00029 0.01247 0.01054
Po1 -0.00504 -0.00658 0.00561
Po2 -0.00012 -0.00153 0.00078
Po3 -0.00019 -0.00064 -0.00001
Po4 0.00025 0.00191 0.00179
Po5 0.00607 -0.00595 0.00583
Po6 -0.00012 -0.00054 0.00068
Po7 0.00022 -0.00017 0.00040
Po8 0.00000 0.00112 0.00082

F22 moved by -0.00202 -0.00357 0.01443; energy -196633.439093
F1 -0.00014 -0.00037 -0.00265
F2 0.00083 0.00006 0.00025
F3 0.00021 0.00125 0.00233
F4 -0.00024 0.00060 0.00074
F5 -0.00040 0.00156 -0.00096
F6 0.00573 -0.00240 -0.00183
F7 -0.00061 -0.00537 -0.00175
F8 -0.00086 -0.00088 -0.00149
F9 0.00389 0.00183 0.00485
F10 -0.00082 0.00225 -0.00082
F11 -0.00383 -0.00111 -0.00149
F12 -0.00477 0.01603 0.01635
F13 0.00328 0.01197 0.00115
F14 -0.00187 -0.00083 -0.00135
F15 -0.00066 0.00112 0.00338
F16 -0.00185 -0.00875 0.02070
F17 0.00064 -0.00272 -0.00139
F18 -0.01482 -0.00636 -0.00281
F19 0.00041 -0.00687 0.00180
F20 0.00088 -0.00120 -0.00093
F21 -0.00112 0.00150 0.00073
F22 0.01725 0.04244 -0.06891
F23 -0.00014 -0.00399 -0.00421
F24 0.00072 -0.00076 -0.00162
Zr1 0.00050 0.00016 -0.00237
Zr2 0.00111 0.00255 0.00547
Zr3 0.00282 0.00406 0.00476
Zr4 -0.00122 -0.00437 -0.00471
Zr5 -0.00130 0.00257 0.00138
Zr6 -0.00040 -0.00047 -0.00233
Zr7 0.00339 -0.01786 0.01788
Zr8 -0.00556 -0.00975 0.01809
Zr9 -0.00060 -0.00750 -0.01564
Zr10 0.00233 0.00502 0.00167
Po1 -0.00613 -0.00943 0.00651
Po2 -0.00013 -0.00096 0.00148
Po3 -0.00023 -0.00059 -0.00003
Po4 0.00063 0.00189 0.00230
Po5 0.00359 -0.00448 0.00234
Po6 -0.00002 -0.00059 0.00059
Po7 0.00023 -0.00022 0.00109
Po8 -0.00073 0.00098 0.00155

F22 moved by 0.00202 0.00357 -0.01443; energy -196633.439109
F1 0.00017 0.00002 0.00115
F2 -0.00078 -0.00053 -0.00128
F3 0.00021 0.00093 -0.00041
F4 -0.00009 0.00044 -0.00067
F5 -0.00026 0.00022 0.00031
F6 -0.00670 0.00333 0.00172
F7 0.00086 0.00407 0.00186
F8 0.00126 0.00005 -0.00036
F9 -0.00366 -0.00053 -0.00519
F10 -0.00032 -0.00196 0.00089
F11 0.00446 0.00236 0.00148
F12 0.00521 -0.01339 -0.01598
F13 -0.00322 -0.01206 -0.00292
F14 0.00163 -0.00005 0.00205
F15 -0.00033 0.00073 -0.00070
F16 0.00209 0.00904 -0.02027
F17 0.00052 0.00279 0.00006
F18 0.01546 0.00424 -0.00142
F19 -0.00038 0.00503 -0.00208
F20 -0.00114 0.00124 0.00001
F21 0.00119 0.00037 -0.00120
F22 -0.01524 -0.04247 0.06748
F23 -0.00114 0.00390 0.00356
F24 -0.00167 0.00020 0.00176
Zr1 -0.00077 -0.00122 0.00098
Zr2 0.00001 -0.00155 -0.00362
Zr3 -0.00191 -0.00254 -0.00086
Zr4 0.00125 -0.00127 0.00189
Zr5 0.00077 -0.00085 0.00035
Zr6 0.00089 -0.00101 0.00127
Zr7 -0.00394 0.01761 -0.01473
Zr8 0.00390 0.01165 -0.01424
Zr9 0.00041 0.00209 0.01219
Zr10 -0.00130 -0.00298 -0.00044
Po1 0.00717 0.00705 -0.00646
Po2 -0.00004 0.00044 -0.00107
Po3 -0.00017 -0.00019 -0.00052
Po4 -0.00023 0.00076 -0.00044
Po5 -0.00449 0.00385 -0.00300
Po6 0.00004 -0.00040 0.00057
Po7 0.00016 0.00021 -0.00063
Po8 0.00016 0.00037 -0.00102

F23 moved by 0.01500 0.00000 0.00000; energy -196633.439203
F1 0.00070 -0.00014 -0.00023
F2 -0.00004 -0.00025 -0.00050
F3 0.00023 0.00108 0.00093
F4 0.00011 0.00059 0.00000
F5 -0.00064 0.00092 -0.00078
F6 0.00668 0.00896 0.00600
F7 0.00109 -0.00006 -0.00006
F8 0.00660 0.00245 -0.01080
F9 0.00008 0.00067 -0.00018
F10 0.00024 0.00122 0.00011
F11 0.02579 -0.01187 -0.00922
F12 0.00074 0.00068 0.00051
F13 -0.00545 -0.00826 0.00198
F14 -0.00010 -0.00021 0.00009
F15 -0.00047 0.00093 0.00135
F16 -0.00008 0.00012 -0.00126
F17 0.00307 -0.00015 -0.00078
F18 -0.00023 -0.00151 -0.00223
F19 -0.00556 -0.00132 -0.01160
F20 0.00040 -0.00021 -0.00020
F21 0.00008 0.00087 -0.00025
F22 0.00071 -0.00178 -0.00019
F23 -0.06378 0.00961 0.00950
F24 0.00652 -0.00885 0.00735
Zr1 -0.00022 -0.00052 -0.00063
Zr2 0.01254 0.01661 -0.00785
Zr3 -0.00890 0.00147 0.00245
Zr4 -0.00004 -0.00294 -0.00136
Zr5 -0.00612 0.00210 0.00164
Zr6 0.00007 -0.00060 -0.00052
Zr7 -0.00680 0.00179 0.00247
Zr8 0.01635 -0.00760 -0.00453
Zr9 -0.00011 -0.00212 -0.00179
Zr10 0.00978 -0.00117 0.01851
Po1 0.00473 0.00642 0.00512
Po2 0.00035 0.00054 0.00045
Po3 -0.00015 -0.00038 -0.00046
Po4 0.00027 0.00133 0.00093
Po5 0.00162 -0.00838 -0.00484
Po6 0.00012 -0.00070 0.00057
Po7 0.00018 -0.00002 0.00014
Po8 -0.00037 0.00066 0.00020

F23 moved by -0.01500 0.00000 0.00000; energy -196633.439225
F1 -0.00067 -0.00021 -0.00129
F2 0.00007 -0.00023 -0.00053
F3 0.00018 0.00110 0.00099
F4 -0.00044 0.00047 0.00010
F5 -0.00004 0.00085 0.00014
F6 -0.00757 -0.00787 -0.00592
F7 -0.00084 -0.00126 0.00018
F8 -0.00608 -0.00317 0.00864
F9 0.00006 0.00061 -0.00024
F10 -0.00138 -0.00083 -0.00004
F11 -0.02620 0.01367 0.00962
F12 -0.00013 0.00150 -0.00047
F13 0.00570 0.00813 -0.00360
F14 -0.00009 -0.00063 0.00060
F15 -0.00052 0.00092 0.00132
F16 0.00040 0.00065 0.00097
F17 -0.00183 0.00024 -0.00066
F18 0.00105 -0.00059 -0.00192
F19 0.00577 -0.00058 0.01108
F20 -0.00068 0.00024 -0.00077
F21 0.00000 0.00099 -0.00022
F22 0.00099 0.00089 -0.00054
F23 0.06188 -0.01039 -0.01058
F24 -0.00733 0.00806 -0.00696
Zr1 -0.00004 -0.00053 -0.00076
Zr2 -0.01097 -0.01524 0.00939
Zr3 0.00981 -0.00003 0.00141
Zr4 0.00007 -0.00270 -0.00150
Zr5 0.00554 -0.00033 0.00017
Zr6 0.00041 -0.00087 -0.00054
Zr7 0.00622 -0.00160 0.00065
Zr8 -0.01778 0.00984 0.00854
Zr9 -0.00008 -0.00317 -0.00164
Zr10 -0.00833 0.00316 -0.01677
Po1 -0.00387 -0.00908 -0.00499
Po2 -0.00054 -0.00105 -0.00002
Po3 -0.00025 -0.00040 -0.00010
Po4 0.00012 0.00131 0.00092
Po5 -0.00251 0.00771 0.00417
Po6 -0.00009 -0.00030 0.00058
Po7 0.00020 0.00001 0.00032
Po8 -0.00020 0.00069 0.00032

F23 moved by -0.00667 0.01343 0.00003; energy -196633.438452
F1 -0.00036 0.00034 -0.00258
F2 0.00039 0.00021 -0.00031
F3 0.00035 0.00135 0.00129
F4 -0.00025 0.00174 0.00170
F5 -0.00087 0.00184 -0.00537
F6 0.00999 0.00278 0.00309
F7 -0.00068 -0.00313 0.00047
F8 0.00233 -0.00210 -0.00358
F9 0.00070 0.00126 0.00013
F10 -0.00012 0.01257 0.00042
F11 -0.02662 0.00714 0.00770
F12 -0.00012 0.00242 -0.00056
F13 -0.00813 0.05423 -0.02407
F14 0.00146 -0.00077 -0.00112
F15 -0.00063 0.00115 0.00198
F16 0.00147 0.00353 0.00943
F17 -0.00031 -0.00242 -0.00232
F18 -0.00641 0.00162 -0.00161
F19 0.00189 -0.01524 0.00667
F20 -0.00179 -0.00108 -0.00227
F21 -0.00044 0.00150 0.00024
F22 0.00179 0.00996 -0.00162
F23 0.03722 -0.16597 0.02339
F24 -0.01198 0.00549 -0.00816
Zr1 -0.00039 -0.00060 -0.00125
Zr2 0.00600 0.04668 -0.01771
Zr3 0.00541 -0.00386 0.00214
Zr4 -0.00065 -0.00558 -0.00157
Zr5 0.00110 0.00487 0.00261
Zr6 0.00081 -0.00110 -0.00105
Zr7 0.00578 -0.00299 0.00362
Zr8 -0.00816 0.01765 -0.00265
Zr9 -0.00016 -0.00702 -0.00552
Zr10 -0.00256 0.02207 0.00444
Po1 0.00417 -0.00047 0.00349
Po2 0.00009 -0.00295 -0.00224
Po3 -0.00023 -0.00061 -0.00014
Po4 0.00032 0.00158 0.00140
Po5 -0.01014 0.01460 0.00986
Po6 0.00017 -0.00089 0.00057
Po7 0.00015 -0.00059 0.00056
Po8 -0.00055 0.00079 0.00059

F23 moved by 0.00667 -0.01343 -0.00003; energy -196633.438456
F1 0.00038 -0.00070 0.00103
F2 -0.00035 -0.00068 -0.00071
F3 0.00006 0.00084 0.00064
F4 -0.00008 -0.00069 -0.00159
F5 0.00025 -0.00009 0.00488
F6 -0.01089 -0.00198 -0.00320
F7 0.00092 0.00181 -0.00035
F8 -0.00208 0.00125 0.00186
F9 -0.00056 0.00002 -0.00053
F10 -0.00102 -0.01239 -0.00035
F11 0.02662 -0.00583 -0.00752
F12 0.00074 -0.00024 0.00061
F13 0.00806 -0.05194 0.02140
F14 -0.00166 -0.00005 0.00184
F15 -0.00037 0.00070 0.00070
F16 -0.00111 -0.00271 -0.00949
F17 0.00146 0.00253 0.00088
F18 0.00708 -0.00371 -0.00255
F19 -0.00171 0.01329 -0.00734
F20 0.00152 0.00111 0.00132
F21 0.00052 0.00037 -0.00070
F22 -0.00008 -0.01068 0.00084
F23 -0.03656 0.16421 -0.02683
F24 0.01137 -0.00618 0.00863
Zr1 0.00014 -0.00047 -0.00016
Zr2 -0.00597 -0.04865 0.02157
Zr3 -0.00441 0.00545 0.00177
Zr4 0.00069 -0.00005 -0.00135
Zr5 -0.00158 -0.00314 -0.00086
Zr6 -0.00032 -0.00037 -0.00002
Zr7 -0.00636 0.00305 -0.00046
Zr8 0.00575 -0.01244 0.00859
Zr9 -0.00004 0.00166 0.00200
Zr10 0.00363 -0.01999 -0.00357
Po1 -0.00327 -0.00198 -0.00329
Po2 -0.00028 0.00244 0.00269
Po3 -0.00017 -0.00017 -0.00040
Po4 0.00007 0.00107 0.00046
Po5 0.00955 -0.01566 -0.01085
Po6 -0.00015 -0.00012 0.00059
Po7 0.00022 0.00054 -0.00005
Po8 -0.00002 0.00057 -0.00006

F23 moved by -0.00202 -0.00357 0.01443; energy -196633.438075
F1 -0.00024 -0.00079 -0.00389
F2 0.00011 -0.00007 0.00009
F3 0.00008 0.00100 0.00241
F4 -0.00025 0.00133 0.00202
F5 0.00027 -0.00070 0.00583
F6 0.00392 0.00348 -0.00064
F7 0.00009 -0.00149 0.00003
F8 -0.01158 -0.00342 0.00964
F9 -0.00008 0.00084 0.00111
F10 -0.00165 -0.00984 -0.00226
F11 -0.01047 0.00570 -0.00116
F12 0.00090 0.00069 0.00129
F13 0.00737 -0.03205 -0.00312
F14 -0.00302 -0.00166 -0.00012
F15 -0.00042 0.00088 0.00261
F16 0.00057 0.00287 0.00347
F17 0.00028 -0.00095 -0.00278
F18 -0.00152 -0.00004 -0.00229
F19 -0.01335 0.00399 0.06460
F20 0.00137 -0.00012 0.00001
F21 -0.00003 0.00129 0.00054
F22 0.00132 0.00396 -0.00216
F23 0.01602 0.07424 -0.20238
F24 0.01314 -0.00988 0.00594
Zr1 0.00157 0.00005 -0.00285
Zr2 -0.00857 -0.02552 0.04091
Zr3 0.00104 0.00221 0.00402
Zr4 0.00061 -0.00277 -0.00743
Zr5 0.00333 -0.00124 0.00399
Zr6 -0.00079 -0.00016 -0.00241
Zr7 -0.00257 0.00281 0.00686
Zr8 -0.00409 -0.00942 0.03142
Zr9 -0.00026 -0.00507 -0.00685
Zr10 0.00873 -0.01153 0.05046
Po1 0.00204 0.00227 -0.00373
Po2 -0.00058 0.00275 0.00535
Po3 -0.00043 -0.00011 -0.00014
Po4 0.00015 0.00161 0.00179
Po5 -0.00248 0.00681 -0.00317
Po6 -0.00015 -0.00048 -0.00037
Po7 -0.00023 -0.00233 0.00213
Po8 -0.00016 0.00088 0.00132

F23 moved by 0.00202 0.00357 -0.01443; energy -196633.438082
F1 0.00028 0.00043 0.00244
F2 -0.00008 -0.00041 -0.00113
F3 0.00034 0.00119 -0.00052
F4 -0.00008 -0.00032 -0.00200
F5 -0.00094 0.00247 -0.00648
F6 -0.00512 -0.00273 0.00044
F7 0.00016 0.00024 0.00006
F8 0.01250 0.00282 -0.01190
F9 0.00021 0.00042 -0.00155
F10 0.00048 0.00979 0.00228
F11 0.01143 -0.00450 0.00099
F12 -0.00030 0.00149 -0.00128
F13 -0.00740 0.03264 0.00171
F14 0.00275 0.00085 0.00082
F15 -0.00058 0.00098 0.00003
F16 -0.00027 -0.00215 -0.00395
F17 0.00086 0.00112 0.00140
F18 0.00241 -0.00212 -0.00187
F19 0.01280 -0.00546 -0.06203
F20 -0.00166 0.00019 -0.00093
F21 0.00013 0.00057 -0.00102
F22 0.00038 -0.00497 0.00147
F23 -0.01541 -0.07282 0.20232
F24 -0.01382 0.00922 -0.00568
Zr1 -0.00187 -0.00114 0.00150
Zr2 0.00918 0.02269 -0.03710
Zr3 -0.00014 -0.00054 -0.00010
Zr4 -0.00058 -0.00281 0.00465
Zr5 -0.00394 0.00300 -0.00240
Zr6 0.00130 -0.00134 0.00137
Zr7 0.00206 -0.00275 -0.00375
Zr8 0.00206 0.01294 -0.02650
Zr9 0.00008 -0.00016 0.00354
Zr10 -0.00882 0.01413 -0.05491
Po1 -0.00116 -0.00479 0.00403
Po2 0.00042 -0.00337 -0.00511
Po3 0.00004 -0.00068 -0.00040
Po4 0.00024 0.00104 0.00005
Po5 0.00169 -0.00750 0.00260
Po6 0.00018 -0.00051 0.00155
Po7 0.00063 0.00240 -0.00172
Po8 -0.00041 0.00047 -0.00082

F24 moved by 0.01500 0.00000 0.00000; energy -196633.437674
F1 0.00016 0.00090 -0.00140
F2 0.00066 -0.00024 -0.00052
F3 0.00016 0.00100 0.00014
F4 -0.00035 0.00250 0.00101
F5 0.01284 0.01679 -0.02092
F6 -0.00301 0.00036 -0.00002
F7 0.02067 0.02050 0.00446
F8 -0.00028 -0.00041 -0.00093
F9 0.00242 0.00065 -0.00017
F10 -0.00012 0.00869 0.00092
F11 0.00389 0.00065 0.00000
F12 0.01345 -0.01526 0.02114
F13 0.00019 -0.00103 -0.00023
F14 0.02089 -0.00030 0.00056
F15 -0.00087 0.00103 0.00224
F16 -0.00002 -0.00159 -0.00105
F17 0.00808 0.01038 -0.01407
F18 0.00099 -0.00103 -0.00207
F19 0.02059 -0.02176 -0.00426
F20 0.00073 -0.00001 -0.00043
F21 -0.00088 0.00093 -0.00023
F22 0.00124 -0.00956 -0.00126
F23 0.00630 -0.00954 0.01221
F24 -0.26780 0.00301 0.00367
Zr1 -0.00103 -0.00017 -0.00058
Zr2 0.07645 0.02755 0.02271
Zr3 -0.00007 -0.01294 0.00445
Zr4 -0.00153 -0.00749 0.00458
Zr5 -0.00178 0.00151 0.00678
Zr6 0.00107 -0.00104 -0.00067
Zr7 0.08648 -0.03070 -0.02401
Zr8 -0.00151 0.01502 -0.00062
Zr9 -0.00160 0.00206 -0.00778
Zr10 -0.00085 0.00020 -0.00511
Po1 0.01176 -0.00112 0.00004
Po2 0.00016 0.00120 -0.00065
Po3 -0.00008 -0.00017 -0.00042
Po4 0.00067 0.00142 0.00090
Po5 -0.00777 -0.00026 -0.00038
Po6 0.00038 -0.00208 0.00144
Po7 0.00028 -0.00019 0.00034
Po8 -0.00097 0.00057 0.00028

F24 moved by -0.01500 0.00000 0.00000; energy -196633.437689
F1 -0.00013 -0.00126 -0.00010
F2 -0.00063 -0.00025 -0.00051
F3 0.00026 0.00119 0.00176
F4 0.00001 -0.00146 -0.00092
F5 -0.01357 -0.01540 0.02076
F6 0.00205 0.00039 -0.00002
F7 -0.01988 -0.02109 -0.00406
F8 0.00065 -0.00042 -0.00091
F9 -0.00228 0.00062 -0.00024
F10 -0.00097 -0.00869 -0.00084
F11 -0.00324 0.00063 -0.00002
F12 -0.01279 0.01707 -0.02062
F13 -0.00006 0.00113 -0.00146
F14 -0.02106 -0.00042 0.00040
F15 -0.00013 0.00082 0.00043
F16 0.00035 0.00236 0.00078
F17 -0.00696 -0.01002 0.01248
F18 -0.00021 -0.00103 -0.00206
F19 -0.02111 0.02059 0.00430
F20 -0.00097 0.00005 -0.00050
F21 0.00097 0.00095 -0.00025
F22 0.00042 0.00839 0.00056
F23 -0.00755 0.00971 -0.01300
F24 0.26675 0.00207 0.00172
Zr1 0.00075 -0.00089 -0.00078
Zr2 -0.08493 -0.02976 -0.02404
Zr3 0.00115 0.01459 -0.00061
Zr4 0.00151 0.00186 -0.00738
Zr5 0.00131 0.00017 -0.00507
Zr6 -0.00058 -0.00045 -0.00036
Zr7 -0.07733 0.02754 0.02387
Zr8 -0.00033 -0.01268 0.00456
Zr9 0.00145 -0.00736 0.00439
Zr10 0.00183 0.00183 0.00633
Po1 -0.01090 -0.00133 -0.00016
Po2 -0.00033 -0.00172 0.00105
Po3 -0.00032 -0.00060 -0.00014
Po4 -0.00028 0.00123 0.00094
Po5 0.00693 -0.00041 -0.00028
Po6 -0.00036 0.00109 -0.00030
Po7 0.00010 0.00018 0.00012
Po8 0.00040 0.00079 0.00024

F24 moved by -0.00667 0.01343 0.00003; energy -196633.438842
F1 0.00011 -0.00021 -0.00238
F2 -0.00027 0.00011 -0.00033
F3 0.00019 0.00115 0.00138
F4 -0.00004 0.00132 0.00132
F5 0.00346 -0.00113 -0.00096
F6 0.00068 0.00470 -0.00087
F7 0.00431 -0.00372 0.00029
F8 0.00038 -0.00091 -0.00183
F9 -0.00096 0.00125 -0.00007
F10 -0.00054 -0.00248 -0.00054
F11 -0.00128 0.00110 -0.00093
F12 -0.01487 0.01323 -0.01877
F13 -0.00014 0.00100 -0.00304
F14 -0.00936 -0.00167 -0.00189
F15 -0.00031 0.00090 0.00110
F16 0.00020 0.00295 0.00199
F17 0.00533 -0.00203 -0.00470
F18 0.00012 0.00013 -0.00167
F19 -0.02337 0.01508 0.00407
F20 -0.00049 -0.00017 -0.00108
F21 0.00045 0.00137 -0.00016
F22 0.00047 0.00477 -0.00014
F23 -0.01144 0.00640 -0.01553
F24 0.11652 -0.06719 -0.01836
Zr1 0.00037 -0.00039 -0.00114
Zr2 0.01110 0.01155 0.00709
Zr3 -0.00340 -0.00164 0.00310
Zr4 0.00031 -0.00346 -0.00367
Zr5 0.00043 0.00275 0.00276
Zr6 -0.00023 -0.00049 -0.00072
Zr7 -0.08116 0.03663 0.02779
Zr8 0.00354 -0.01360 0.00558
Zr9 0.00097 -0.00742 0.00127
Zr10 0.00103 0.00366 0.00757
Po1 -0.00457 -0.00207 0.00152
Po2 -0.00008 -0.00136 0.00071
Po3 -0.00028 -0.00047 -0.00024
Po4 -0.00003 0.00139 0.00100
Po5 0.00293 -0.00159 0.00974
Po6 -0.00027 -0.00026 0.00032
Po7 0.00017 0.00010 0.00016
Po8 0.00002 0.00070 0.00035

F24 moved by 0.00667 -0.01343 -0.00003; energy -196633.438836
F1 -0.00007 -0.00015 0.00087
F2 0.00032 -0.00058 -0.00069
F3 0.00023 0.00103 0.00052
F4 -0.00029 -0.00027 -0.00123
F5 -0.00398 0.00307 0.00013
F6 -0.00161 -0.00367 0.00078
F7 -0.00420 0.00230 -0.00019
F8 0.00000 0.00008 -0.00003
F9 0.00114 0.00002 -0.00035
F10 -0.00055 0.00275 0.00062
F11 0.00189 0.00015 0.00090
F12 0.01602 -0.01137 0.01950
F13 0.00026 -0.00089 0.00132
F14 0.00947 0.00080 0.00268
F15 -0.00070 0.00096 0.00158
F16 0.00013 -0.00217 -0.00225
F17 -0.00423 0.00208 0.00335
F18 0.00063 -0.00224 -0.00248
F19 0.02257 -0.01657 -0.00407
F20 0.00024 0.00020 0.00014
F21 -0.00038 0.00050 -0.00031
F22 0.00124 -0.00566 -0.00059
F23 0.00984 -0.00633 0.01453
F24 -0.12203 0.06615 0.01939
Zr1 -0.00066 -0.00067 -0.00023
Zr2 -0.00983 -0.01012 -0.00500
Zr3 0.00429 0.00321 0.00077
Zr4 -0.00031 -0.00222 0.00090
Zr5 -0.00098 -0.00102 -0.00103
Zr6 0.00073 -0.00099 -0.00034
Zr7 0.08530 -0.03681 -0.02634
Zr8 -0.00517 0.01575 -0.00155
Zr9 -0.00116 0.00215 -0.00478
Zr10 0.00002 -0.00158 -0.00629
Po1 0.00554 -0.00050 -0.00133
Po2 -0.00010 0.00084 -0.00031
Po3 -0.00013 -0.00031 -0.00031
Po4 0.00043 0.00126 0.00085
Po5 -0.00384 0.00101 -0.01039
Po6 0.00030 -0.00075 0.00084
Po7 0.00022 -0.00011 0.00030
Po8 -0.00060 0.00066 0.00017

F24 moved by -0.00202 -0.00357 0.01443; energy -196633.439023
F1 -0.00002 -0.00062 -0.00095
F2 -0.00007 -0.00028 -0.00043
F3 0.00042 0.00121 0.00232
F4 -0.00014 -0.00020 -0.00082
F5 -0.02011 -0.01405 0.01492
F6 -0.00016 -0.00017 -0.00062
F7 0.00231 -0.00052 -0.00314
F8 0.00026 -0.00111 -0.00035
F9 -0.00025 0.00025 0.00002
F10 -0.00089 0.00138 -0.00104
F11 -0.00016 0.00019 -0.00088
F12 0.01639 -0.00949 0.00961
F13 0.00006 -0.00009 -0.00126
F14 -0.00287 -0.00267 -0.00262
F15 -0.00066 0.00100 0.00259
F16 0.00019 0.00018 -0.00075
F17 -0.00977 -0.00782 0.00927
F18 0.00031 -0.00185 -0.00269
F19 -0.00765 0.00476 -0.00230
F20 -0.00023 -0.00004 -0.00027
F21 0.00018 0.00064 0.00024
F22 0.00106 0.00312 -0.00119
F23 0.00718 -0.00484 0.00579
F24 0.03573 -0.00201 -0.08763
Zr1 0.00024 -0.00002 -0.00189
Zr2 0.02736 0.00698 0.02328
Zr3 0.00144 0.00285 0.00617
Zr4 0.00129 0.00035 -0.00740
Zr5 0.00126 0.00090 -0.00315
Zr6 -0.00011 -0.00063 -0.00159
Zr7 -0.04865 0.01409 0.03011
Zr8 -0.00166 -0.00044 0.00687
Zr9 -0.00095 -0.00071 -0.00612
Zr10 -0.00065 0.00125 -0.00178
Po1 -0.00103 -0.00011 -0.00187
Po2 0.00005 -0.00055 0.00047
Po3 -0.00018 -0.00057 0.00006
Po4 0.00012 0.00149 0.00169
Po5 0.00059 0.00787 0.01536
Po6 -0.00016 -0.00030 0.00057
Po7 0.00011 -0.00005 0.00053
Po8 -0.00019 0.00059 0.00093

F24 moved by 0.00202 0.00357 -0.01443; energy -196633.439022
F1 0.00006 0.00028 -0.00058
F2 0.00010 -0.00020 -0.00059
F3 0.00000 0.00097 -0.00038
F4 -0.00018 0.00124 0.00090
F5 0.01873 0.01526 -0.01511
F6 -0.00081 0.00107 0.00054
F7 -0.00216 -0.00084 0.00322
F8 0.00011 0.00029 -0.00152
F9 0.00038 0.00102 -0.00043
F10 -0.00025 -0.00107 0.00110
F11 0.00081 0.00106 0.00086
F12 -0.01537 0.01140 -0.00940
F13 0.00007 0.00020 -0.00044
F14 0.00279 0.00184 0.00331
F15 -0.00034 0.00085 0.00010
F16 0.00013 0.00059 0.00047
F17 0.01140 0.00824 -0.01106
F18 0.00047 -0.00026 -0.00146
F19 0.00773 -0.00665 0.00198
F20 -0.00001 0.00007 -0.00067
F21 -0.00009 0.00123 -0.00070
F22 0.00065 -0.00400 0.00047
F23 -0.00874 0.00491 -0.00660
F24 -0.03772 0.00204 0.08680
Zr1 -0.00051 -0.00104 0.00049
Zr2 -0.02541 -0.00571 -0.02072
Zr3 -0.00055 -0.00134 -0.00229
Zr4 -0.00125 -0.00594 0.00447
Zr5 -0.00182 0.00087 0.00495
Zr6 0.00059 -0.00083 0.00051
Zr7 0.04837 -0.01424 -0.02652
Zr8 0.00000 0.00266 -0.00286
Zr9 0.00076 -0.00457 0.00265
Zr10 0.00172 0.00088 0.00305
Po1 0.00190 -0.00252 0.00214
Po2 -0.00023 0.00002 -0.00005
Po3 -0.00022 -0.00021 -0.00061
Po4 0.00027 0.00116 0.00018
Po5 -0.00146 -0.00881 -0.01627
Po6 0.00019 -0.00071 0.00059
Po7 0.00027 0.00003 -0.00005
Po8 -0.00038 0.00076 -0.00039

Zr1 moved by 0.01500 0.00000 0.00000; energy -196633.438691
F1 -0.00002 -0.00068 -0.00352
F2 0.00051 -0.00171 -0.00139
F3 0.01505 -0.00019 0.00302
F4 -0.00027 0.00042 -0.00005
F5 0.00045 0.00069 0.00060
F6 0.00030 0.00038 -0.00002
F7 -0.00023 0.00000 -0.00021
F8 0.00322 -0.00038 -0.00072
F9 0.00082 -0.00175 -0.00175
F10 -0.00044 0.00035 -0.00050
F11 -0.00035 0.00068 0.00000
F12 -0.00162 0.00075 0.00101
F13 0.00006 0.00051 0.00192
F14 0.00081 -0.00045 -0.00004
F15 -0.00292 0.00085 0.00045
F16 0.00123 0.00027 -0.00048
F17 0.00045 0.00033 -0.00238
F18 -0.00023 -0.00099 -0.00198
F19 0.00028 -0.00155 0.00001
F20 -0.00673 -0.00019 -0.00031
F21 0.00016 0.00340 0.00056
F22 0.00079 -0.00054 0.00027
F23 -0.00073 -0.00036 0.00135
F24 -0.00138 -0.00015 0.00037
Zr1 -0.13250 -0.00073 -0.00264
Zr2 0.00000 0.00254 0.00068
Zr3 0.00078 0.00007 0.00368
Zr4 -0.00833 -0.00027 -0.00155
Zr5 0.00000 0.00128 0.00996
Zr6 0.06235 -0.00052 0.00178
Zr7 0.00095 -0.00167 0.00127
Zr8 -0.00068 0.00161 0.00006
Zr9 0.01026 -0.00131 -0.00080
Zr10 0.00107 0.00122 -0.00961
Po1 -0.00219 -0.00131 0.00022
Po2 0.00633 0.01843 -0.00307
Po3 0.02116 0.01923 0.01839
Po4 -0.00041 -0.00501 0.00982
Po5 0.00171 -0.00037 -0.00036
Po6 0.00999 -0.02223 0.00575
Po7 0.01932 -0.01837 -0.01636
Po8 0.00098 0.00771 -0.01335

Zr1 moved by -0.01500 0.00000 0.00000; energy -196633.438698
F1 0.00006 0.00033 0.00205
F2 -0.00050 0.00127 0.00030
F3 -0.01463 0.00221 -0.00162
F4 -0.00006 0.00065 0.00018
F5 -0.00112 0.00107 -0.00115
F6 -0.00127 0.00051 -0.00004
F7 0.00048 -0.00128 0.00032
F8 -0.00284 -0.00044 -0.00110
F9 -0.00067 0.00301 0.00135
F10 -0.00069 -0.00007 0.00058
F11 0.00100 0.00058 -0.00002
F12 0.00223 0.00139 -0.00098
F13 0.00007 -0.00042 -0.00360
F14 -0.00098 -0.00038 0.00076
F15 0.00194 0.00098 0.00213
F16 -0.00092 0.00053 0.00024
F17 0.00070 -0.00017 0.00092
F18 0.00101 -0.00111 -0.00216
F19 -0.00023 -0.00034 -0.00025
F20 0.00650 0.00018 -0.00058
F21 -0.00005 -0.00157 -0.00107
F22 0.00091 -0.00035 -0.00099
F23 -0.00055 0.00033 -0.00203
F24 0.00040 -0.00041 -0.00023
Zr1 0.13165 -0.00080 0.00029
Zr2 0.00108 -0.00152 0.00114
Zr3 0.00012 0.00143 0.00018
Zr4 0.00849 -0.00562 -0.00090
Zr5 -0.00056 0.00045 -0.00831
Zr6 -0.06179 -0.00097 -0.00293
Zr7 -0.00147 0.00179 0.00181
Zr8 -0.00098 0.00060 0.00389
Zr9 -0.01048 -0.00401 -0.00268
Zr10 0.00002 0.00088 0.01081
Po1 0.00307 -0.00123 0.00003
Po2 -0.00698 -0.01981 0.00380
Po3 -0.02085 -0.01905 -0.01808
Po4 0.00043 0.00806 -0.00831
Po5 -0.00256 -0.00030 -0.00031
Po6 -0.00933 0.02028 -0.00423
Po7 -0.01968 0.01930 0.01763
Po8 -0.00095 -0.00597 0.01323

Zr1 moved by -0.00667 0.01343 0.00003; energy -196633.438645
F1 0.00014 0.00070 -0.00026
F2 -0.00665 0.00172 -0.00312
F3 -0.01034 0.03605 -0.00219
F4 -0.00006 0.00009 -0.00061
F5 0.00008 0.00289 -0.00194
F6 -0.00114 0.00053 0.00003
F7 0.00029 -0.00114 0.00036
F8 -0.00129 0.00065 -0.00205
F9 -0.00446 0.00311 0.00142
F10 -0.00077 -0.00038 0.00043
F11 0.00079 0.00067 -0.00007
F12 0.00121 0.00086 0.00419
F13 -0.00004 0.00035 -0.00247
F14 -0.00070 -0.00044 0.00088
F15 0.00061 0.00362 -0.00182
F16 -0.00020 0.00192 0.00254
F17 0.00066 -0.00032 0.00060
F18 0.00102 -0.00123 -0.00201
F19 -0.00013 -0.00016 0.00007
F20 0.00291 0.00297 -0.00310
F21 0.00582 0.00138 -0.00236
F22 0.00090 -0.00077 -0.00010
F23 -0.00060 0.00006 -0.00054
F24 0.00023 -0.00005 0.00052
Zr1 0.05870 -0.12501 -0.02228
Zr2 0.00175 -0.00087 0.00055
Zr3 0.00012 0.00135 0.00182
Zr4 0.01001 -0.01558 0.02880
Zr5 -0.00156 -0.00938 -0.00471
Zr6 -0.02779 -0.01612 0.00180
Zr7 -0.00144 0.00177 -0.00133
Zr8 -0.00104 0.00033 0.00153
Zr9 -0.00274 -0.01342 -0.00290
Zr10 0.00117 -0.00899 0.00407
Po1 0.00150 -0.00083 -0.00034
Po2 0.01563 0.02114 -0.00404
Po3 0.00579 0.01577 0.00534
Po4 -0.00186 0.01487 -0.00798
Po5 -0.00136 0.00049 0.00092
Po6 -0.02260 0.04077 -0.00926
Po7 -0.02439 0.03211 0.02039
Po8 0.00180 0.00851 -0.00069

Zr1 moved by 0.00667 -0.01343 -0.00003; energy -196633.438653
F1 -0.00010 -0.00108 -0.00125
F2 0.00674 -0.00221 0.00212
F3 0.01096 -0.03549 0.00268
F4 -0.00027 0.00097 0.00070
F5 -0.00077 -0.00115 0.00132
F6 0.00017 0.00036 -0.00010
F7 -0.00005 -0.00014 -0.00027
F8 0.00168 -0.00146 0.00018
F9 0.00463 -0.00181 -0.00180
F10 -0.00036 0.00067 -0.00037
F11 -0.00014 0.00059 0.00005
F12 -0.00062 0.00131 -0.00420
F13 0.00017 -0.00025 0.00077
F14 0.00053 -0.00039 -0.00018
F15 -0.00161 -0.00186 0.00455
F16 0.00052 -0.00114 -0.00282
F17 0.00050 0.00047 -0.00207
F18 -0.00024 -0.00086 -0.00214
F19 0.00017 -0.00175 -0.00033
F20 -0.00314 -0.00297 0.00217
F21 -0.00574 0.00046 0.00190
F22 0.00081 -0.00009 -0.00063
F23 -0.00069 -0.00012 -0.00011
F24 -0.00121 -0.00053 -0.00040
Zr1 -0.05884 0.12496 0.02102
Zr2 -0.00066 0.00190 0.00134
Zr3 0.00079 0.00014 0.00210
Zr4 -0.01000 0.01011 -0.03193
Zr5 0.00093 0.01129 0.00648
Zr6 0.02827 0.01487 -0.00306
Zr7 0.00091 -0.00165 0.00449
Zr8 -0.00062 0.00187 0.00248
Zr9 0.00252 0.00825 -0.00054
Zr10 -0.00001 0.01105 -0.00286
Po1 -0.00061 -0.00173 0.00056
Po2 -0.01614 -0.02162 0.00453
Po3 -0.00581 -0.01631 -0.00577
Po4 0.00163 -0.01188 0.00923
Po5 0.00053 -0.00117 -0.00160
Po6 0.02398 -0.04357 0.01130
Po7 0.02360 -0.03098 -0.01868
Po8 -0.00242 -0.00704 0.00119

Zr1 moved by -0.00202 -0.00357 0.01443; energy -196633.438645
F1 -0.00014 -0.00085 -0.00309
F2 -0.00183 -0.00106 -0.00070
F3 -0.00265 0.01519 0.01341
F4 0.00003 -0.00165 -0.00511
F5 0.00005 0.00382 -0.00781
F6 -0.00054 0.00027 -0.00119
F7 0.00010 -0.00135 -0.00166
F8 -0.00022 -0.00057 -0.00038
F9 -0.00010 0.00162 -0.00239
F10 -0.00049 0.00128 -0.00151
F11 0.00038 0.00009 -0.00104
F12 -0.00005 0.00385 -0.00702
F13 0.00022 -0.00060 -0.00374
F14 -0.00020 -0.00019 -0.00081
F15 -0.00010 -0.00177 0.01095
F16 -0.00035 -0.00242 -0.00614
F17 0.00055 -0.00048 -0.00308
F18 0.00043 -0.00113 -0.00351
F19 0.00004 -0.00153 -0.00192
F20 0.00047 -0.00065 -0.00104
F21 0.00065 0.00016 -0.00208
F22 0.00077 0.00080 -0.00199
F23 -0.00057 -0.00051 -0.00299
F24 -0.00037 -0.00082 -0.00141
Zr1 0.01623 0.00920 -0.13896
Zr2 -0.00029 -0.00084 0.00976
Zr3 0.00031 0.00194 0.01077
Zr4 0.00392 -0.00107 0.03026
Zr5 0.00264 0.00100 0.00814
Zr6 -0.01018 0.00705 -0.02773
Zr7 0.00054 -0.00094 0.01032
Zr8 -0.00074 0.00211 0.01132
Zr9 -0.00105 0.00344 0.00475
Zr10 -0.00267 0.00105 0.01005
Po1 0.00081 -0.00028 -0.00083
Po2 -0.00853 -0.02026 0.01011
Po3 0.00697 0.01003 0.01534
Po4 0.01228 -0.00748 0.02045
Po5 -0.00064 0.00017 -0.00143
Po6 0.00872 -0.01855 0.01105
Po7 -0.01212 0.01396 0.02089
Po8 -0.01228 -0.01205 0.03204

Zr1 moved by 0.00202 0.00357 -0.01443; energy -196633.438655
F1 0.00017 0.00049 0.00162
F2 0.00187 0.00059 -0.00033
F3 0.00310 -0.01359 -0.01199
F4 -0.00035 0.00269 0.00523
F5 -0.00070 -0.00206 0.00734
F6 -0.00043 0.00061 0.00113
F7 0.00015 0.00006 0.00180
F8 0.00058 -0.00027 -0.00149
F9 0.00025 -0.00033 0.00201
F10 -0.00065 -0.00101 0.00160
F11 0.00027 0.00116 0.00103
F12 0.00064 -0.00170 0.00713
F13 -0.00009 0.00069 0.00207
F14 0.00003 -0.00064 0.00154
F15 -0.00092 0.00367 -0.00833
F16 0.00068 0.00323 0.00593
F17 0.00060 0.00062 0.00167
F18 0.00035 -0.00097 -0.00062
F19 0.00001 -0.00036 0.00171
F20 -0.00068 0.00066 0.00012
F21 -0.00056 0.00179 0.00166
F22 0.00094 -0.00169 0.00129
F23 -0.00072 0.00047 0.00236
F24 -0.00062 0.00026 0.00156
Zr1 -0.01643 -0.00986 0.13879
Zr2 0.00138 0.00185 -0.00804
Zr3 0.00060 -0.00043 -0.00698
Zr4 -0.00401 -0.00497 -0.03360
Zr5 -0.00310 0.00073 -0.00640
Zr6 0.01065 -0.00862 0.02687
Zr7 -0.00106 0.00106 -0.00734
Zr8 -0.00093 0.00011 -0.00743
Zr9 0.00094 -0.00880 -0.00835
Zr10 0.00362 0.00099 -0.00869
Po1 0.00007 -0.00228 0.00107
Po2 0.00772 0.01903 -0.00936
Po3 -0.00713 -0.01057 -0.01571
Po4 -0.01253 0.01045 -0.01909
Po5 -0.00021 -0.00084 0.00082
Po6 -0.00832 0.01715 -0.00970
Po7 0.01206 -0.01339 -0.02016
Po8 0.01278 0.01402 -0.03263

Zr2 moved by 0.01500 0.00000 0.00000; energy -196633.437209
F1 -0.00002 -0.00204 -0.00346
F2 0.00040 -0.00101 0.00090
F3 -0.00004 0.00091 -0.00025
F4 0.00061 0.00094 0.00230
F5 0.01806 0.00175 0.00432
F6 -0.00208 -0.00363 -0.00015
F7 -0.01107 -0.00125 0.00065
F8 -0.00101 -0.00304 -0.00002
F9 -0.00016 -0.00189 0.00739
F10 0.01418 0.01543 -0.00191
F11 -0.00004 0.00869 0.00029
F12 -0.00944 0.00350 -0.00372
F13 0.00032 -0.00119 -0.00192
F14 0.07138 -0.01278 -0.05988
F15 -0.00055 0.00092 0.00204
F16 -0.00052 0.00081 0.00039
F17 -0.00608 -0.00362 0.00188
F18 0.00171 0.00427 -0.00046
F19 0.01724 0.00055 -0.00431
F20 0.00034 0.00216 -0.00187
F21 -0.00034 0.00144 -0.00096
F22 -0.00479 -0.00289 -0.00118
F23 0.01100 0.01225 -0.00465
F24 0.08497 0.05313 0.05333
Zr1 -0.00065 0.00054 -0.00136
Zr2 -0.33077 -0.06316 0.00337
Zr3 0.00419 0.01045 0.00008
Zr4 -0.00876 -0.00665 0.00036
Zr5 0.01170 0.00095 0.00025
Zr6 0.00038 -0.00208 -0.00051
Zr7 0.14354 -0.00908 0.00647
Zr8 -0.00947 0.00030 0.00540
Zr9 0.00706 -0.00349 -0.00367
Zr10 -0.01075 0.00215 -0.00245
Po1 0.00397 0.00310 0.00271
Po2 0.00052 -0.00021 0.00073
Po3 -0.00022 -0.00032 -0.00045
Po4 0.00034 0.00100 0.00090
Po5 0.00579 -0.00794 -0.00170
Po6 -0.00046 -0.00003 0.00000
Po7 -0.00013 -0.00006 0.00069
Po8 -0.00034 0.00113 0.00053

Zr2 moved by -0.01500 0.00000 0.00000; energy -196633.437193
F1 0.00006 0.00164 0.00195
F2 -0.00040 0.00054 -0.00195
F3 0.00046 0.00127 0.00218
F4 -0.00095 0.00003 -0.00220
F5 -0.01882 -0.00010 -0.00488
F6 0.00116 0.00447 0.00009
F7 0.01134 -0.00024 -0.00048
F8 0.00139 0.00217 -0.00182
F9 0.00024 0.00326 -0.00797
F10 -0.01488 -0.01497 0.00201
F11 0.00066 -0.00762 -0.00030
F12 0.00997 -0.00121 0.00359
F13 -0.00021 0.00133 0.00022
F14 -0.08127 0.01290 0.06498
F15 -0.00043 0.00093 0.00060
F16 0.00085 0.00003 -0.00063
F17 0.00717 0.00367 -0.00319
F18 -0.00092 -0.00634 -0.00369
F19 -0.01720 -0.00241 0.00388
F20 -0.00061 -0.00218 0.00096
F21 0.00047 0.00042 0.00049
F22 0.00657 0.00215 0.00050
F23 -0.01251 -0.01275 0.00432
F24 -0.07643 -0.05016 -0.04965
Zr1 0.00044 -0.00162 -0.00001
Zr2 0.33177 0.06026 -0.00793
Zr3 -0.00340 -0.00827 0.00371
Zr4 0.00898 0.00121 -0.00342
Zr5 -0.01225 0.00069 0.00130
Zr6 0.00004 0.00062 -0.00052
Zr7 -0.14409 0.00909 -0.00402
Zr8 0.00790 0.00151 -0.00137
Zr9 -0.00729 -0.00194 0.00047
Zr10 0.01187 -0.00011 0.00390
Po1 -0.00374 -0.00563 -0.00296
Po2 -0.00069 -0.00039 -0.00027
Po3 -0.00018 -0.00047 -0.00011
Po4 0.00003 0.00165 0.00095
Po5 -0.00588 0.00718 0.00045
Po6 0.00048 -0.00091 0.00111
Po7 0.00051 0.00007 -0.00022
Po8 -0.00021 0.00024 -0.00002

Zr2 moved by -0.00667 0.01343 0.00003; energy -196633.437612
F1 0.00174 -0.00752 -0.00633
F2 -0.00206 -0.00087 -0.00044
F3 0.00047 0.00127 0.00417
F4 -0.00036 -0.00443 0.00582
F5 -0.01417 0.01786 -0.01622
F6 -0.01883 -0.00731 0.00050
F7 0.00493 -0.00757 0.00215
F8 -0.00433 0.00130 0.00246
F9 -0.00604 0.00166 0.00139
F10 0.01714 0.06695 0.00041
F11 0.01916 -0.01275 -0.00002
F12 0.00393 0.00209 -0.00136
F13 0.00041 -0.00499 0.00834
F14 -0.04127 0.01041 0.03729
F15 -0.00016 0.00096 0.00105
F16 -0.00059 -0.00966 -0.00929
F17 0.00199 -0.00051 0.00047
F18 0.01678 -0.01473 -0.00369
F19 -0.00645 0.00824 0.02303
F20 0.00263 -0.00061 0.00239
F21 0.00314 -0.00033 0.00104
F22 0.00077 -0.00660 -0.00020
F23 0.00888 0.05073 -0.00612
F24 -0.01069 0.00023 -0.00748
Zr1 0.00193 -0.00149 -0.00150
Zr2 0.09401 -0.26225 0.02423
Zr3 -0.01688 0.07449 -0.00053
Zr4 0.00722 0.00658 -0.02958
Zr5 -0.00555 -0.00203 -0.00044
Zr6 -0.00128 0.00071 -0.00121
Zr7 -0.05642 -0.00672 -0.00594
Zr8 -0.00314 0.08842 -0.00581
Zr9 -0.00060 0.00264 0.00186
Zr10 0.00391 -0.00214 -0.03366
Po1 0.00145 0.00355 0.00510
Po2 -0.00044 0.00052 0.00189
Po3 -0.00035 -0.00052 -0.00062
Po4 -0.00098 0.00178 0.00221
Po5 -0.00167 0.01312 0.00264
Po6 0.00050 -0.00029 -0.00073
Po7 0.00016 -0.00080 0.00145
Po8 0.00111 0.00063 0.00136

Zr2 moved by 0.00667 -0.01343 -0.00003; energy -196633.437606
F1 -0.00169 0.00722 0.00492
F2 0.00207 0.00038 -0.00059
F3 -0.00004 0.00092 -0.00222
F4 0.00004 0.00546 -0.00587
F5 0.01353 -0.01634 0.01704
F6 0.01781 0.00821 -0.00057
F7 -0.00460 0.00642 -0.00204
F8 0.00473 -0.00213 -0.00431
F9 0.00616 -0.00042 -0.00184
F10 -0.02041 -0.07408 -0.00054
F11 -0.01828 0.01375 0.00003
F12 -0.00331 0.00002 0.00143
F13 -0.00031 0.00510 -0.00996
F14 0.03890 -0.01205 -0.03533
F15 -0.00083 0.00089 0.00163
F16 0.00089 0.01037 0.00893
F17 -0.00079 0.00068 -0.00192
F18 -0.01609 0.01278 -0.00047
F19 0.00634 -0.00675 -0.02126
F20 -0.00289 0.00066 -0.00329
F21 -0.00302 0.00217 -0.00152
F22 0.00092 0.00555 -0.00051
F23 -0.00921 -0.04759 0.00357
F24 0.00969 -0.00100 0.00758
Zr1 -0.00218 0.00042 0.00009
Zr2 -0.08992 0.26476 -0.02471
Zr3 0.01748 -0.07349 0.00450
Zr4 -0.00713 -0.01189 0.02662
Zr5 0.00501 0.00370 0.00205
Zr6 0.00175 -0.00217 0.00015
Zr7 0.05563 0.00709 0.00920
Zr8 0.00184 -0.08535 0.00980
Zr9 0.00043 -0.00784 -0.00524
Zr10 -0.00282 0.00415 0.03476
Po1 -0.00049 -0.00599 -0.00474
Po2 0.00027 -0.00106 -0.00144
Po3 -0.00004 -0.00026 0.00008
Po4 0.00136 0.00087 -0.00035
Po5 0.00115 -0.01397 -0.00365
Po6 -0.00048 -0.00070 0.00189
Po7 0.00023 0.00079 -0.00098
Po8 -0.00167 0.00072 -0.00083

Zr2 moved by -0.00202 -0.00357 0.01443; energy -196633.437656
F1 -0.00026 0.00207 0.00607
F2 0.00312 0.00107 -0.00261
F3 -0.00152 0.00065 -0.01050
F4 0.00007 0.00679 0.00109
F5 0.01952 -0.01303 0.05475
F6 0.00349 0.00316 0.00395
F7 0.00216 0.00038 0.00224
F8 0.00286 0.00220 -0.00282
F9 0.01057 0.00387 -0.00932
F10 -0.00959 -0.02661 0.01610
F11 -0.00410 0.00338 0.00640
F12 0.00030 -0.00118 0.00352
F13 -0.00109 0.00492 0.00376
F14 -0.03228 0.00959 0.04024
F15 -0.00024 0.00087 -0.00392
F16 0.00080 0.00012 0.00245
F17 0.00089 0.00360 0.00433
F18 -0.00447 0.00299 0.00127
F19 -0.00529 -0.00480 0.03264
F20 -0.00179 0.00217 -0.00108
F21 -0.00479 0.00272 -0.00427
F22 0.00283 -0.00202 0.00347
F23 -0.01404 -0.03973 0.03279
F24 0.00427 0.00406 0.01844
Zr1 -0.00075 -0.00111 0.00844
Zr2 0.06505 0.11534 -0.24519
Zr3 0.00209 -0.02175 -0.01592
Zr4 -0.01031 -0.03672 0.06758
Zr5 -0.00099 -0.00729 0.00404
Zr6 0.00042 -0.00413 0.00759
Zr7 -0.02687 -0.00136 -0.03113
Zr8 0.00690 -0.00944 -0.04060
Zr9 -0.00445 -0.00155 0.00983
Zr10 0.00359 -0.01121 0.03208
Po1 0.00182 0.00214 0.00889
Po2 -0.00049 0.00012 -0.00323
Po3 0.00002 0.00027 -0.00302
Po4 0.00258 0.00033 -0.00490
Po5 -0.00700 0.00692 0.01686
Po6 0.00002 0.00057 -0.00085
Po7 -0.00010 0.00141 -0.00357
Po8 -0.00293 0.00020 -0.00581

Zr2 moved by 0.00202 0.00357 -0.01443; energy -196633.437658
F1 0.00031 -0.00248 -0.00771
F2 -0.00310 -0.00153 0.00158
F3 0.00193 0.00155 0.01236
F4 -0.00039 -0.00562 -0.00090
F5 -0.01836 0.01167 -0.04734
F6 -0.00453 -0.00231 -0.00404
F7 -0.00188 -0.00168 -0.00208
F8 -0.00248 -0.00309 0.00097
F9 -0.01025 -0.00250 0.00878
F10 0.00841 0.02602 -0.01622
F11 0.00480 -0.00214 -0.00648
F12 0.00032 0.00330 -0.00335
F13 0.00121 -0.00480 -0.00554
F14 0.03027 -0.01001 -0.03959
F15 -0.00075 0.00099 0.00659
F16 -0.00046 0.00076 -0.00262
F17 0.00025 -0.00353 -0.00588
F18 0.00529 -0.00508 -0.00537
F19 0.00526 0.00376 -0.03266
F20 0.00152 -0.00216 0.00013
F21 0.00485 -0.00081 0.00378
F22 -0.00115 0.00118 -0.00422
F23 0.01331 0.04330 -0.03527
F24 -0.00534 -0.00473 -0.01855
Zr1 0.00051 0.00004 -0.00980
Zr2 -0.06411 -0.11485 0.24214
Zr3 -0.00130 0.02363 0.01969
Zr4 0.01027 0.03049 -0.06961
Zr5 0.00060 0.00905 -0.00232
Zr6 0.00001 0.00258 -0.00859
Zr7 0.02618 0.00165 0.03456
Zr8 -0.00860 0.01145 0.04494
Zr9 0.00420 -0.00383 -0.01332
Zr10 -0.00260 0.01343 -0.03098
Po1 -0.00156 -0.00471 -0.00961
Po2 0.00033 -0.00068 0.00367
Po3 -0.00042 -0.00104 0.00246
Po4 -0.00214 0.00235 0.00670
Po5 0.00684 -0.00792 -0.01842
Po6 -0.00002 -0.00150 0.00195
Po7 0.00047 -0.00139 0.00401
Po8 0.00231 0.00118 0.00627

Zr3 moved by 0.01500 0.00000 0.00000; energy -196633.436948
F1 0.01503 -0.00399 0.00889
F2 -0.00081 0.00059 0.00036
F3 0.00045 0.00107 0.00145
F4 0.01497 -0.00097 -0.01093
F5 0.00157 0.00144 0.00103
F6 0.05103 0.00803 -0.00293
F7 0.01779 0.00467 -0.00383
F8 -0.00114 -0.00273 -0.00363
F9 -0.00178 0.00295 0.00390
F10 0.02214 -0.00628 0.00025
F11 0.04958 -0.03800 -0.02243
F12 -0.00120 0.00010 -0.00030
F13 -0.01205 -0.00030 0.00314
F14 -0.00060 0.00406 0.00048
F15 -0.00066 0.00082 0.00131
F16 -0.01109 0.00066 -0.00318
F17 0.01802 -0.00052 -0.00022
F18 0.04204 0.03798 0.01576
F19 -0.01227 0.00360 -0.00165
F20 0.00044 0.00201 0.00364
F21 0.00130 -0.00037 -0.00317
F22 -0.01016 -0.00073 0.00052
F23 -0.00995 0.00088 -0.00078
F24 -0.00113 -0.00485 -0.00011
Zr1 0.00021 -0.00075 -0.00085
Zr2 0.00430 -0.01710 -0.00106
Zr3 -0.36584 0.01497 0.01489
Zr4 -0.00801 -0.00861 -0.00832
Zr5 -0.01033 0.00019 0.00643
Zr6 -0.00010 -0.00041 -0.00078
Zr7 -0.00899 0.00774 -0.00355
Zr8 0.20046 -0.00381 0.00538
Zr9 0.00844 -0.00152 0.00016
Zr10 0.00822 -0.00060 -0.00260
Po1 0.00062 -0.00087 0.00034
Po2 0.00006 -0.00024 0.00050
Po3 -0.00006 -0.00004 -0.00032
Po4 -0.00018 0.00163 0.00143
Po5 -0.00025 -0.00082 -0.00040
Po6 -0.00011 -0.00058 0.00026
Po7 0.00004 -0.00003 0.00049
Po8 0.00000 0.00073 0.00044

Zr3 moved by -0.01500 0.00000 0.00000; energy -196633.436946
F1 -0.01467 0.00327 -0.00916
F2 0.00080 -0.00107 -0.00139
F3 -0.00003 0.00112 0.00048
F4 -0.01489 0.00194 0.01060
F5 -0.00222 0.00038 -0.00167
F6 -0.06377 -0.00787 0.00304
F7 -0.01727 -0.00541 0.00345
F8 0.00143 0.00191 0.00180
F9 0.00185 -0.00170 -0.00438
F10 -0.02292 0.00703 -0.00027
F11 -0.04257 0.03569 0.02036
F12 0.00179 0.00202 0.00034
F13 0.01219 0.00044 -0.00471
F14 0.00047 -0.00489 0.00022
F15 -0.00034 0.00103 0.00134
F16 0.01145 -0.00001 0.00274
F17 -0.01683 0.00022 -0.00146
F18 -0.03521 -0.03650 -0.01854
F19 0.01231 -0.00531 0.00143
F20 -0.00060 -0.00199 -0.00455
F21 -0.00113 0.00224 0.00268
F22 0.01199 -0.00042 -0.00123
F23 0.00877 -0.00079 0.00020
F24 0.00009 0.00435 0.00027
Zr1 -0.00046 -0.00033 -0.00053
Zr2 -0.00328 0.01752 0.00289
Zr3 0.36456 -0.01299 -0.01061
Zr4 0.00813 0.00270 0.00523
Zr5 0.00977 0.00170 -0.00431
Zr6 0.00058 -0.00106 -0.00027
Zr7 0.00846 -0.00694 0.00666
Zr8 -0.20215 0.00607 -0.00145
Zr9 -0.00863 -0.00362 -0.00340
Zr10 -0.00717 0.00258 0.00365
Po1 0.00026 -0.00167 -0.00013
Po2 -0.00023 -0.00028 -0.00007
Po3 -0.00035 -0.00073 -0.00023
Po4 0.00055 0.00103 0.00043
Po5 -0.00063 0.00010 -0.00025
Po6 0.00014 -0.00042 0.00086
Po7 0.00034 0.00002 -0.00002
Po8 -0.00056 0.00062 0.00008

Zr3 moved by -0.00667 0.01343 0.00003; energy -196633.436789
F1 -0.00825 0.03055 -0.02697
F2 0.00188 -0.00077 -0.00210
F3 -0.00003 0.00061 -0.00165
F4 -0.01080 0.02005 0.02743
F5 -0.00180 -0.00632 -0.00864
F6 -0.02498 0.00957 0.00168
F7 -0.00843 0.05688 -0.04464
F8 0.00018 0.00082 -0.00178
F9 0.00533 -0.00237 -0.00673
F10 -0.03442 0.03474 -0.00100
F11 -0.03559 0.05975 0.02353
F12 0.00015 -0.00528 0.00490
F13 0.00659 0.00213 -0.00333
F14 0.01245 -0.01246 -0.00146
F15 -0.00063 0.00064 0.00061
F16 0.00290 0.00165 0.00091
F17 0.00115 0.01123 -0.01006
F18 -0.00156 0.03047 0.00386
F19 0.00873 -0.00563 -0.00049
F20 -0.00145 -0.00098 -0.00393
F21 -0.00318 0.00049 -0.00152
F22 0.00617 -0.00896 0.00022
F23 0.00418 -0.00478 0.00019
F24 -0.01252 -0.00677 -0.00172
Zr1 -0.00088 -0.00013 0.00048
Zr2 0.00742 0.08690 0.00113
Zr3 0.17450 -0.34429 -0.00898
Zr4 0.00149 0.00949 0.02769
Zr5 0.00237 -0.00363 0.02628
Zr6 0.00097 -0.00139 0.00047
Zr7 0.00399 0.08293 0.01570
Zr8 -0.08606 -0.03058 -0.00912
Zr9 -0.00545 0.00135 -0.00121
Zr10 -0.00348 0.00203 0.00521
Po1 0.00411 -0.00402 -0.00174
Po2 -0.00008 0.00020 -0.00031
Po3 -0.00030 0.00034 -0.00092
Po4 0.00105 0.00038 -0.00080
Po5 -0.00477 -0.00324 -0.00061
Po6 0.00009 -0.00174 0.00070
Po7 0.00016 0.00001 -0.00023
Po8 -0.00118 0.00014 -0.00093

Zr3 moved by 0.00667 -0.01343 -0.00003; energy -196633.436752
F1 0.00848 -0.03182 0.02512
F2 -0.00188 0.00032 0.00108
F3 0.00045 0.00158 0.00359
F4 0.01061 -0.01903 -0.02625
F5 0.00109 0.00805 0.00779
F6 0.02211 -0.00919 -0.00170
F7 0.00825 -0.06453 0.04845
F8 0.00016 -0.00170 -0.00012
F9 -0.00514 0.00367 0.00617
F10 0.03124 -0.02628 0.00034
F11 0.04172 -0.06142 -0.02554
F12 0.00048 0.00749 -0.00487
F13 -0.00649 -0.00204 0.00155
F14 -0.01261 0.01167 0.00221
F15 -0.00037 0.00122 0.00207
F16 -0.00252 -0.00083 -0.00107
F17 -0.00040 -0.01315 0.00756
F18 0.00277 -0.03291 -0.00804
F19 -0.00880 0.00363 0.00027
F20 0.00127 0.00094 0.00299
F21 0.00331 0.00143 0.00110
F22 -0.00432 0.00825 -0.00096
F23 -0.00550 0.00461 -0.00087
F24 0.01158 0.00623 0.00186
Zr1 0.00063 -0.00093 -0.00188
Zr2 -0.00599 -0.08481 0.00071
Zr3 -0.17529 0.34996 0.01213
Zr4 -0.00133 -0.01556 -0.03055
Zr5 -0.00303 0.00583 -0.02430
Zr6 -0.00049 -0.00007 -0.00153
Zr7 -0.00491 -0.08345 -0.01272
Zr8 0.08461 0.03323 0.01328
Zr9 0.00515 -0.00677 -0.00225
Zr10 0.00461 0.00014 -0.00394
Po1 -0.00320 0.00140 0.00203
Po2 -0.00009 -0.00073 0.00073
Po3 -0.00010 -0.00113 0.00035
Po4 -0.00067 0.00230 0.00267
Po5 0.00388 0.00246 0.00000
Po6 -0.00006 0.00073 0.00045
Po7 0.00022 -0.00003 0.00071
Po8 0.00061 0.00122 0.00146

Zr3 moved by -0.00202 -0.00357 0.01443; energy -196633.436554
F1 0.00245 -0.04573 0.13835
F2 0.00565 -0.00424 -0.00373
F3 -0.00083 -0.00014 -0.00788
F4 -0.01024 -0.01129 0.06343
F5 -0.00004 -0.00606 0.00855
F6 -0.00624 -0.00346 0.01517
F7 -0.00175 -0.04310 0.07527
F8 -0.00716 -0.00414 -0.00620
F9 0.00671 -0.00550 -0.00295
F10 0.00316 -0.00346 0.01689
F11 -0.01361 0.01030 0.02795
F12 0.00072 0.00267 0.00196
F13 0.00262 -0.00068 0.00326
F14 -0.00758 0.00393 0.00526
F15 0.00016 0.00025 -0.00434
F16 0.00224 0.00019 0.00443
F17 0.00257 -0.01186 0.02661
F18 -0.00443 -0.00658 0.01620
F19 0.00197 -0.00042 0.00589
F20 0.00820 -0.00501 -0.00695
F21 -0.00866 -0.00481 -0.00460
F22 0.00067 0.00070 0.00153
F23 0.00095 0.00142 0.00184
F24 0.00531 0.00505 0.00578
Zr1 0.00166 0.00008 0.00832
Zr2 -0.00400 -0.02160 -0.01754
Zr3 0.05921 0.08532 -0.40556
Zr4 -0.00151 0.05717 0.05117
Zr5 0.00196 0.04471 0.05269
Zr6 -0.00174 -0.00217 0.00833
Zr7 -0.00269 -0.03032 -0.04455
Zr8 -0.03311 0.00051 -0.03043
Zr9 -0.00316 0.00394 0.00619
Zr10 -0.00090 0.00597 0.00668
Po1 0.00077 -0.00410 0.00174
Po2 -0.00007 -0.00003 -0.00099
Po3 -0.00019 -0.00084 -0.00261
Po4 0.00245 -0.00193 -0.00450
Po5 -0.00016 -0.00256 0.00174
Po6 0.00023 -0.00108 -0.00496
Po7 0.00021 0.00018 -0.00193
Po8 -0.00181 -0.00127 -0.00541

Zr3 moved by 0.00202 0.00357 -0.01443; energy -196633.436481
F1 -0.00328 0.04780 -0.15540
F2 -0.00560 0.00371 0.00270
F3 0.00126 0.00232 0.00982
F4 0.00895 0.01500 -0.05522
F5 -0.00064 0.00778 -0.00908
F6 0.00594 0.00444 -0.01543
F7 0.00208 0.03640 -0.07273
F8 0.00758 0.00336 0.00436
F9 -0.00654 0.00673 0.00255
F10 -0.00441 0.00472 -0.01681
F11 0.01458 -0.00918 -0.02775
F12 -0.00011 -0.00050 -0.00183
F13 -0.00250 0.00079 -0.00515
F14 0.00738 -0.00475 -0.00454
F15 -0.00116 0.00160 0.00702
F16 -0.00188 0.00065 -0.00450
F17 -0.00149 0.01151 -0.02861
F18 0.00498 0.00414 -0.02040
F19 -0.00191 -0.00158 -0.00604
F20 -0.00852 0.00512 0.00606
F21 0.00871 0.00663 0.00412
F22 0.00106 -0.00143 -0.00227
F23 -0.00222 -0.00154 -0.00261
F24 -0.00627 -0.00562 -0.00562
Zr1 -0.00194 -0.00115 -0.00970
Zr2 0.00498 0.02229 0.01944
Zr3 -0.05669 -0.08315 0.41497
Zr4 0.00155 -0.06233 -0.05378
Zr5 -0.00260 -0.04361 -0.05121
Zr6 0.00226 0.00069 -0.00937
Zr7 0.00218 0.03048 0.04746
Zr8 0.03115 0.00173 0.03445
Zr9 0.00294 -0.00928 -0.00980
Zr10 0.00198 -0.00393 -0.00526
Po1 0.00010 0.00155 -0.00159
Po2 -0.00010 -0.00049 0.00138
Po3 -0.00021 0.00009 0.00208
Po4 -0.00206 0.00460 0.00637
Po5 -0.00071 0.00184 -0.00244
Po6 -0.00021 0.00009 0.00612
Po7 0.00017 -0.00019 0.00239
Po8 0.00124 0.00264 0.00594

Zr4 moved by 0.01500 0.00000 0.00000; energy -196633.437791
F1 0.00040 -0.00019 -0.00070
F2 0.02037 0.03387 -0.01325
F3 0.01962 -0.00852 0.02233
F4 0.01572 -0.00024 0.00158
F5 0.02092 0.01636 -0.01307
F6 0.00038 -0.00052 -0.00103
F7 0.00000 0.00039 0.00000
F8 0.00083 -0.00049 -0.00096
F9 0.03236 0.00116 0.04004
F10 0.00258 0.00146 0.00030
F11 -0.00014 0.00167 0.00035
F12 -0.00933 0.00158 -0.00108
F13 -0.00020 0.00001 -0.00059
F14 0.00117 0.00206 -0.00341
F15 -0.01052 0.00088 0.00409
F16 -0.01142 -0.00221 -0.00266
F17 0.00060 0.00022 -0.00079
F18 -0.00107 0.00153 0.00136
F19 0.00023 -0.00253 0.00000
F20 -0.00100 0.00000 -0.00041
F21 0.02094 -0.02752 -0.00945
F22 -0.00154 -0.00026 -0.00191
F23 -0.00070 -0.00079 0.00010
F24 -0.00198 -0.00069 0.00107
Zr1 -0.00856 0.00627 0.00385
Zr2 -0.00827 0.00407 -0.00998
Zr3 -0.00766 -0.00165 -0.00123
Zr4 -0.25203 -0.00635 -0.01065
Zr5 -0.00023 0.00022 0.00093
Zr6 0.01072 -0.00283 -0.00147
Zr7 0.00689 -0.00336 0.00430
Zr8 0.00754 0.00275 0.00367
Zr9 0.14717 -0.00773 -0.00789
Zr10 0.00067 0.00217 -0.00006
Po1 0.00050 -0.00132 0.00024
Po2 -0.00026 0.00030 -0.00117
Po3 -0.00038 0.00129 -0.00122
Po4 0.01027 -0.01076 -0.00068
Po5 -0.00061 -0.00038 0.00002
Po6 0.00019 -0.00154 0.00194
Po7 0.00034 -0.00218 0.00171
Po8 -0.00454 0.00377 -0.00416

Zr4 moved by -0.01500 0.00000 0.00000; energy -196633.437772
F1 -0.00037 -0.00015 -0.00087
F2 -0.02439 -0.03708 0.01355
F3 -0.01972 0.01103 -0.02045
F4 -0.01588 0.00152 -0.00159
F5 -0.02202 -0.01428 0.01188
F6 -0.00142 0.00141 0.00097
F7 0.00025 -0.00178 0.00010
F8 -0.00046 -0.00034 -0.00091
F9 -0.03677 0.00057 -0.04370
F10 -0.00375 -0.00116 -0.00027
F11 0.00083 -0.00041 -0.00036
F12 0.00990 0.00051 0.00120
F13 0.00032 0.00010 -0.00106
F14 -0.00138 -0.00293 0.00417
F15 0.00951 0.00089 -0.00152
F16 0.01175 0.00303 0.00251
F17 0.00056 -0.00011 -0.00063
F18 0.00193 -0.00358 -0.00544
F19 -0.00020 0.00071 -0.00023
F20 0.00076 0.00003 -0.00052
F21 -0.01457 0.02737 0.00850
F22 0.00326 -0.00063 0.00124
F23 -0.00059 0.00076 -0.00073
F24 0.00106 0.00014 -0.00094
Zr1 0.00826 -0.00770 -0.00549
Zr2 0.00947 -0.00319 0.01209
Zr3 0.00848 0.00322 0.00544
Zr4 0.25569 0.00330 0.01010
Zr5 -0.00031 0.00149 0.00081
Zr6 -0.01028 0.00155 0.00045
Zr7 -0.00746 0.00361 -0.00139
Zr8 -0.00920 -0.00067 0.00006
Zr9 -0.14791 0.00281 0.00460
Zr10 0.00038 -0.00012 0.00129
Po1 0.00035 -0.00124 -0.00003
Po2 0.00011 -0.00083 0.00161
Po3 -0.00002 -0.00205 0.00064
Po4 -0.01040 0.01395 0.00284
Po5 -0.00022 -0.00029 -0.00068
Po6 -0.00017 0.00056 -0.00077
Po7 0.00004 0.00218 -0.00125
Po8 0.00460 -0.00220 0.00486

Zr4 moved by -0.00667 0.01343 0.00003; energy -196633.437923
F1 -0.00067 0.00078 -0.01005
F2 -0.01074 0.02413 -0.00746
F3 -0.01143 0.03408 -0.02811
F4 -0.00548 0.04972 0.01303
F5 0.00901 0.03484 -0.02835
F6 -0.00747 0.00008 -0.00337
F7 0.00032 -0.01210 -0.00371
F8 -0.00061 -0.00057 -0.00171
F9 -0.01743 0.01857 -0.02392
F10 -0.00105 0.01366 -0.00126
F11 0.00440 -0.00208 -0.00168
F12 0.00476 0.00396 -0.00050
F13 0.00033 0.00002 -0.00411
F14 0.00294 -0.00253 0.00325
F15 0.00266 0.00706 0.00559
F16 0.00492 0.00331 -0.00089
F17 0.00009 -0.00412 -0.00394
F18 0.00740 -0.00002 -0.00820
F19 0.00031 -0.00683 0.00105
F20 0.00079 -0.00036 -0.00128
F21 -0.00454 0.03655 0.00664
F22 0.00227 0.00243 -0.00033
F23 -0.00073 -0.00249 -0.00121
F24 -0.00398 -0.00279 0.00128
Zr1 0.00607 -0.01541 -0.00355
Zr2 0.00101 0.00634 -0.02393
Zr3 -0.00106 0.01179 0.06080
Zr4 0.10755 -0.20552 0.03630
Zr5 -0.00024 0.00296 0.00609
Zr6 -0.00593 -0.01005 0.00322
Zr7 -0.00267 0.00653 0.00245
Zr8 -0.00549 0.00475 0.00859
Zr9 -0.06068 -0.03707 0.00410
Zr10 0.00018 0.00117 0.00412
Po1 0.00116 -0.00132 0.00014
Po2 -0.00073 0.00093 -0.00106
Po3 0.00063 -0.00080 -0.00086
Po4 -0.01017 0.03099 0.00737
Po5 -0.00132 -0.00020 -0.00070
Po6 0.00061 0.00149 -0.00105
Po7 -0.00054 0.00154 -0.00209
Po8 -0.00445 0.00661 -0.00062

Zr4 moved by 0.00667 -0.01343 -0.00003; energy -196633.437983
F1 0.00071 -0.00113 0.00852
F2 0.01058 -0.02451 0.00627
F3 0.01191 -0.03165 0.03047
F4 0.00510 -0.05209 -0.01659
F5 -0.00893 -0.03299 0.02635
F6 0.00649 0.00081 0.00332
F7 -0.00006 0.01078 0.00387
F8 0.00097 -0.00026 -0.00016
F9 0.01645 -0.01731 0.02262
F10 -0.00009 -0.01338 0.00133
F11 -0.00374 0.00333 0.00167
F12 -0.00415 -0.00175 0.00051
F13 -0.00020 0.00008 0.00242
F14 -0.00311 0.00171 -0.00253
F15 -0.00367 -0.00516 -0.00284
F16 -0.00467 -0.00257 0.00057
F17 0.00107 0.00423 0.00252
F18 -0.00663 -0.00207 0.00411
F19 -0.00028 0.00492 -0.00126
F20 -0.00103 0.00039 0.00035
F21 0.00762 -0.03533 -0.00727
F22 -0.00058 -0.00330 -0.00039
F23 -0.00057 0.00245 0.00057
F24 0.00302 0.00224 -0.00115
Zr1 -0.00620 0.01398 0.00191
Zr2 0.00016 -0.00542 0.02581
Zr3 0.00190 -0.01026 -0.05711
Zr4 -0.10949 0.20251 -0.03394
Zr5 -0.00030 -0.00121 -0.00434
Zr6 0.00622 0.00864 -0.00428
Zr7 0.00211 -0.00645 0.00060
Zr8 0.00388 -0.00253 -0.00464
Zr9 0.06092 0.03143 -0.00754
Zr10 0.00088 0.00089 -0.00285
Po1 -0.00029 -0.00125 0.00007
Po2 0.00058 -0.00145 0.00144
Po3 -0.00102 0.00000 0.00032
Po4 0.00943 -0.02691 -0.00469
Po5 0.00048 -0.00047 0.00004
Po6 -0.00058 -0.00245 0.00218
Po7 0.00091 -0.00152 0.00250
Po8 0.00420 -0.00498 0.00130

Zr4 moved by -0.00202 -0.00357 0.01443; energy -196633.436471
F1 -0.00021 -0.00230 -0.01207
F2 -0.00512 -0.03070 0.03561
F3 0.02413 -0.07370 0.14956
F4 -0.00060 0.02642 0.02884
F5 -0.02514 -0.03857 0.04790
F6 -0.00552 -0.00095 -0.00272
F7 0.00019 -0.00841 -0.00099
F8 -0.00003 -0.00026 -0.00276
F9 -0.00238 -0.00717 0.05331
F10 -0.00143 0.00164 -0.01224
F11 0.00263 -0.00156 -0.00258
F12 0.00037 0.00040 0.00622
F13 0.00022 -0.00124 -0.00729
F14 -0.00588 0.00143 -0.00514
F15 0.00208 -0.00084 0.00302
F16 -0.00016 0.00201 0.00937
F17 0.00081 -0.00291 -0.00614
F18 0.00768 -0.00385 -0.00642
F19 -0.00065 0.00480 -0.00205
F20 0.00028 -0.00010 -0.00244
F21 -0.00349 0.00343 0.02092
F22 0.00004 0.00262 -0.00248
F23 -0.00054 0.00075 -0.00624
F24 0.00657 0.00090 -0.00552
Zr1 0.00007 0.03422 0.03898
Zr2 0.00450 -0.03119 0.07157
Zr3 -0.00365 0.02624 0.04573
Zr4 0.02432 0.08650 -0.42093
Zr5 -0.00118 0.00075 0.01410
Zr6 -0.00222 0.00167 0.00516
Zr7 0.00025 0.00175 0.01277
Zr8 -0.00342 0.00105 0.00854
Zr9 -0.01498 0.01114 -0.05412
Zr10 0.00159 -0.00062 0.01359
Po1 -0.00110 0.00081 -0.00605
Po2 0.00062 -0.00128 -0.00148
Po3 -0.00152 -0.00170 -0.00127
Po4 0.00019 0.00101 0.00425
Po5 0.00111 0.00126 -0.00638
Po6 0.00048 -0.00055 -0.00162
Po7 0.00157 -0.00038 -0.00164
Po8 -0.00046 -0.00255 0.00122

Zr4 moved by 0.00202 0.00357 -0.01443; energy -196633.436519
F1 0.00024 0.00196 0.01054
F2 0.00319 0.02912 -0.03611
F3 -0.02069 0.07212 -0.13379
F4 0.00030 -0.02750 -0.02990
F5 0.02678 0.04633 -0.05524
F6 0.00455 0.00184 0.00263
F7 0.00006 0.00704 0.00106
F8 0.00040 -0.00058 0.00090
F9 0.00055 0.00872 -0.05486
F10 0.00030 -0.00128 0.01245
F11 -0.00198 0.00282 0.00256
F12 0.00016 0.00188 -0.00632
F13 -0.00009 0.00134 0.00559
F14 0.00575 -0.00229 0.00587
F15 -0.00309 0.00271 -0.00020
F16 0.00047 -0.00132 -0.00977
F17 0.00035 0.00302 0.00470
F18 -0.00694 0.00183 0.00228
F19 0.00070 -0.00677 0.00182
F20 -0.00052 0.00012 0.00151
F21 0.00381 -0.00156 -0.02126
F22 0.00166 -0.00348 0.00173
F23 -0.00075 -0.00081 0.00560
F24 -0.00757 -0.00148 0.00569
Zr1 -0.00031 -0.03484 -0.03993
Zr2 -0.00340 0.03264 -0.07043
Zr3 0.00452 -0.02500 -0.04165
Zr4 -0.02617 -0.09191 0.41243
Zr5 0.00064 0.00104 -0.01237
Zr6 0.00264 -0.00302 -0.00638
Zr7 -0.00074 -0.00165 -0.00960
Zr8 0.00181 0.00120 -0.00444
Zr9 0.01490 -0.01662 0.05052
Zr10 -0.00052 0.00275 -0.01236
Po1 0.00197 -0.00340 0.00624
Po2 -0.00077 0.00069 0.00189
Po3 0.00110 0.00090 0.00075
Po4 0.00022 0.00153 -0.00226
Po5 -0.00197 -0.00195 0.00573
Po6 -0.00044 -0.00050 0.00278
Po7 -0.00118 0.00037 0.00214
Po8 0.00007 0.00397 -0.00050

Zr5 moved by 0.01500 0.00000 0.00000; energy -196633.437366
F1 0.01022 -0.00020 -0.00223
F2 0.00016 -0.00021 -0.00046
F3 0.00063 0.00084 0.00230
F4 -0.00010 0.00075 0.00035
F5 -0.00027 0.00116 -0.00063
F6 -0.00109 0.00146 0.00145
F7 0.00104 -0.00026 0.00134
F8 0.08438 -0.05579 -0.02480
F9 0.00020 0.00077 -0.00016
F10 -0.00356 0.00146 -0.00106
F11 0.00033 -0.00178 -0.00548
F12 0.00013 0.00115 0.00028
F13 -0.00720 -0.00067 -0.00181
F14 0.00068 -0.00053 -0.00211
F15 -0.00017 0.00117 0.00042
F16 0.00005 0.00043 -0.00015
F17 0.00973 -0.00098 -0.01471
F18 0.00068 -0.00300 -0.00178
F19 -0.00067 -0.00033 0.00007
F20 0.09132 0.06520 0.01483
F21 0.00001 0.00087 -0.00016
F22 0.00267 -0.00044 -0.00122
F23 -0.00646 -0.00140 0.00226
F24 -0.00206 -0.00025 0.00145
Zr1 0.00017 -0.00182 0.00199
Zr2 0.01254 0.00042 0.00181
Zr3 -0.00965 -0.00123 0.00235
Zr4 0.00006 -0.00275 -0.00236
Zr5 -0.30908 0.00268 0.02327
Zr6 -0.00024 0.00069 -0.00456
Zr7 -0.01153 0.00243 0.00019
Zr8 0.00739 0.00197 0.00308
Zr9 -0.00041 -0.00271 -0.00175
Zr10 0.11710 0.00095 0.00156
Po1 0.00606 -0.01025 -0.00182
Po2 0.00181 0.00028 0.00083
Po3 0.00475 -0.00057 -0.00193
Po4 0.00095 0.00134 0.00104
Po5 -0.00154 -0.00205 0.00637
Po6 0.00279 0.00081 0.00108
Po7 -0.00174 -0.00028 0.00076
Po8 -0.00011 0.00065 0.00020

Zr5 moved by -0.01500 0.00000 0.00000; energy -196633.437374
F1 -0.01015 -0.00036 0.00067
F2 -0.00013 -0.00028 -0.00056
F3 -0.00021 0.00134 -0.00036
F4 -0.00024 0.00030 -0.00026
F5 -0.00040 0.00060 -0.00001
F6 0.00005 -0.00057 -0.00156
F7 -0.00078 -0.00103 -0.00120
F8 -0.09387 0.05915 0.02440
F9 -0.00006 0.00052 -0.00026
F10 0.00241 -0.00120 0.00119
F11 0.00038 0.00300 0.00533
F12 0.00047 0.00102 -0.00021
F13 0.00732 0.00077 0.00000
F14 -0.00081 -0.00031 0.00275
F15 -0.00082 0.00068 0.00226
F16 0.00026 0.00032 -0.00019
F17 -0.00833 0.00110 0.01281
F18 0.00015 0.00088 -0.00239
F19 0.00071 -0.00151 -0.00034
F20 -0.08201 -0.06064 -0.01495
F21 0.00007 0.00100 -0.00031
F22 -0.00095 -0.00046 0.00042
F23 0.00520 0.00141 -0.00297
F24 0.00104 -0.00029 -0.00133
Zr1 -0.00038 0.00069 -0.00344
Zr2 -0.01140 0.00032 0.00009
Zr3 0.01045 0.00272 0.00141
Zr4 -0.00002 -0.00286 -0.00050
Zr5 0.30848 -0.00810 -0.02317
Zr6 0.00062 -0.00223 0.00347
Zr7 0.01088 -0.00219 0.00281
Zr8 -0.00904 0.00026 0.00123
Zr9 0.00021 -0.00254 -0.00167
Zr10 -0.11605 0.00062 -0.00065
Po1 -0.00460 0.00713 0.00220
Po2 -0.00197 -0.00072 -0.00028
Po3 -0.00516 -0.00037 0.00142
Po4 -0.00056 0.00129 0.00080
Po5 0.00027 0.00124 -0.00686
Po6 -0.00270 -0.00167 0.00014
Po7 0.00212 0.00023 -0.00021
Po8 -0.00047 0.00072 0.00032

Zr5 moved by -0.00667 0.01343 0.00003; energy -196633.438259
F1 -0.00548 0.01395 -0.02020
F2 0.00010 -0.00039 -0.00071
F3 -0.00097 0.00165 -0.00088
F4 0.00028 -0.00235 -0.00430
F5 -0.00040 -0.00134 0.00341
F6 0.00344 0.00071 -0.00259
F7 0.00017 0.00567 -0.00051
F8 -0.06808 0.05352 0.01842
F9 0.00021 0.00011 0.00024
F10 0.00049 -0.01186 0.00144
F11 -0.00327 0.00398 -0.00039
F12 0.00038 -0.00047 0.00339
F13 0.00318 -0.00040 -0.00252
F14 -0.00054 0.00034 0.00298
F15 0.00050 0.00141 0.00045
F16 0.00023 -0.00010 -0.00077
F17 -0.00124 0.02121 -0.00218
F18 -0.00204 -0.00223 -0.00306
F19 -0.00003 0.00265 -0.00028
F20 -0.00983 0.00385 -0.00082
F21 -0.00014 0.00129 -0.00019
F22 0.00017 -0.00477 0.00051
F23 0.00303 0.00513 -0.00217
F24 0.00078 0.00189 0.00010
Zr1 0.00012 -0.01016 -0.00419
Zr2 -0.00457 -0.00234 -0.00767
Zr3 0.00430 -0.00358 0.04171
Zr4 -0.00056 -0.00104 -0.00073
Zr5 0.14458 -0.14223 -0.01920
Zr6 0.00097 -0.01136 -0.00164
Zr7 0.00377 -0.00305 -0.01013
Zr8 -0.00286 0.00102 0.00631
Zr9 0.00043 -0.00185 -0.00232
Zr10 -0.05186 -0.01904 -0.00352
Po1 -0.00800 0.02085 -0.00135
Po2 -0.00093 0.00195 0.00091
Po3 -0.00316 0.03663 -0.01600
Po4 -0.00016 0.00069 0.00037
Po5 -0.00324 0.00642 0.00089
Po6 0.00025 0.02901 0.02449
Po7 0.00035 0.00213 0.00123
Po8 -0.00039 0.00250 0.00152

Zr5 moved by 0.00667 -0.01343 -0.00003; energy -196633.438252
F1 0.00555 -0.01308 0.01942
F2 -0.00007 -0.00008 -0.00032
F3 0.00137 0.00057 0.00278
F4 -0.00061 0.00338 0.00437
F5 -0.00026 0.00314 -0.00411
F6 -0.00441 0.00020 0.00249
F7 0.00010 -0.00698 0.00071
F8 0.06276 -0.05306 -0.01947
F9 -0.00007 0.00117 -0.00067
F10 -0.00165 0.01216 -0.00135
F11 0.00396 -0.00269 0.00041
F12 0.00022 0.00266 -0.00336
F13 -0.00297 0.00053 0.00086
F14 0.00040 -0.00120 -0.00239
F15 -0.00149 0.00047 0.00224
F16 0.00010 0.00087 0.00049
F17 0.00234 -0.02105 0.00085
F18 0.00282 0.00013 -0.00108
F19 0.00007 -0.00457 0.00003
F20 0.00983 -0.00396 -0.00009
F21 0.00023 0.00057 -0.00029
F22 0.00157 0.00393 -0.00128
F23 -0.00435 -0.00523 0.00153
F24 -0.00182 -0.00249 0.00006
Zr1 -0.00041 0.00902 0.00285
Zr2 0.00585 0.00329 0.00964
Zr3 -0.00332 0.00484 -0.03760
Zr4 0.00060 -0.00462 -0.00208
Zr5 -0.13975 0.14210 0.02007
Zr6 -0.00055 0.00982 0.00069
Zr7 -0.00453 0.00345 0.01323
Zr8 0.00110 0.00118 -0.00233
Zr9 -0.00063 -0.00346 -0.00109
Zr10 0.05221 0.02133 0.00468
Po1 0.00997 -0.02475 0.00198
Po2 0.00078 -0.00247 -0.00050
Po3 0.00284 -0.03610 0.01447
Po4 0.00056 0.00196 0.00150
Po5 0.00221 -0.00733 -0.00142
Po6 -0.00044 -0.03042 -0.02409
Po7 0.00005 -0.00213 -0.00076
Po8 -0.00018 -0.00114 -0.00098

Zr5 moved by -0.00202 -0.00357 0.01443; energy -196633.438084
F1 -0.00299 -0.00892 -0.00212
F2 0.00015 -0.00080 -0.00160
F3 0.00003 0.00080 -0.00251
F4 0.00085 -0.00555 -0.01210
F5 0.00010 0.00266 -0.00729
F6 0.00715 -0.00203 -0.00344
F7 -0.00107 0.00262 -0.00969
F8 -0.01712 0.00525 0.01325
F9 0.00017 0.00023 -0.00387
F10 0.00057 -0.00832 -0.00167
F11 -0.00999 -0.00199 -0.00295
F12 0.00027 0.00431 -0.00931
F13 0.00069 0.00142 0.00459
F14 -0.00312 0.00134 -0.00004
F15 -0.00051 0.00042 -0.00182
F16 -0.00020 -0.00296 -0.00735
F17 -0.02207 0.00701 0.07271
F18 -0.00377 -0.00374 -0.00423
F19 -0.00038 0.00033 -0.00215
F20 -0.01481 -0.01360 0.00570
F21 -0.00016 -0.00012 -0.00237
F22 0.00032 0.00097 0.00015
F23 0.00056 0.00117 0.00335
F24 0.00530 0.00405 -0.00235
Zr1 0.00845 0.00063 0.00761
Zr2 -0.00162 -0.00044 0.00570
Zr3 0.00722 0.03239 0.05143
Zr4 0.00023 0.00229 0.01326
Zr5 0.06301 0.02827 -0.20782
Zr6 -0.00872 -0.00035 0.00910
Zr7 0.00432 -0.03913 0.02655
Zr8 0.00100 0.00454 0.00677
Zr9 -0.00011 0.00000 0.01216
Zr10 -0.01613 0.00366 -0.02332
Po1 0.00207 -0.00654 0.00892
Po2 -0.00032 0.00040 0.00640
Po3 -0.00209 -0.03172 0.01817
Po4 0.00031 0.00012 -0.00155
Po5 0.00254 -0.00122 0.00309
Po6 -0.00063 0.02465 0.03967
Po7 0.00068 -0.00327 0.00342
Po8 -0.00022 0.00118 -0.00243

Zr5 moved by 0.00202 0.00357 -0.01443; energy -196633.438092
F1 0.00300 0.00854 0.00139
F2 -0.00011 0.00032 0.00057
F3 0.00036 0.00142 0.00442
F4 -0.00119 0.00659 0.01217
F5 -0.00076 -0.00089 0.00668
F6 -0.00807 0.00285 0.00335
F7 0.00132 -0.00394 0.00974
F8 0.01787 -0.00641 -0.01560
F9 -0.00003 0.00105 0.00345
F10 -0.00170 0.00855 0.00181
F11 0.01051 0.00315 0.00289
F12 0.00033 -0.00212 0.00937
F13 -0.00056 -0.00131 -0.00621
F14 0.00291 -0.00215 0.00074
F15 -0.00047 0.00145 0.00450
F16 0.00052 0.00373 0.00707
F17 0.02174 -0.00737 -0.06684
F18 0.00454 0.00161 0.00009
F19 0.00042 -0.00221 0.00191
F20 0.01411 0.01319 -0.00663
F21 0.00025 0.00198 0.00189
F22 0.00138 -0.00183 -0.00087
F23 -0.00185 -0.00122 -0.00399
F24 -0.00620 -0.00454 0.00246
Zr1 -0.00886 -0.00177 -0.00907
Zr2 0.00267 0.00129 -0.00390
Zr3 -0.00620 -0.03009 -0.04732
Zr4 -0.00019 -0.00794 -0.01612
Zr5 -0.06205 -0.02541 0.20416
Zr6 0.00932 -0.00117 -0.01027
Zr7 -0.00482 0.03867 -0.02320
Zr8 -0.00267 -0.00227 -0.00285
Zr9 -0.00008 -0.00532 -0.01561
Zr10 0.01715 -0.00134 0.02470
Po1 -0.00097 0.00380 -0.00864
Po2 0.00017 -0.00100 -0.00603
Po3 0.00171 0.03276 -0.01980
Po4 0.00009 0.00255 0.00341
Po5 -0.00353 0.00045 -0.00360
Po6 0.00053 -0.02710 -0.04015
Po7 -0.00027 0.00328 -0.00299
Po8 -0.00034 0.00015 0.00300

Zr6 moved by 0.01500 0.00000 0.00000; energy -196633.438720
F1 0.00030 0.00031 0.00230
F2 0.00045 0.00128 0.00029
F3 -0.00221 0.00121 0.00177
F4 0.00083 0.00094 0.00114
F5 -0.00232 0.00098 -0.00084
F6 -0.00111 0.00051 -0.00004
F7 0.00045 -0.00112 0.00017
F8 -0.00546 -0.00029 -0.00091
F9 0.00059 0.00304 0.00136
F10 -0.00059 -0.00018 0.00058
F11 0.00091 0.00058 -0.00001
F12 0.00102 0.00144 -0.00123
F13 0.00034 -0.00037 -0.00376
F14 -0.00086 -0.00037 0.00078
F15 0.01434 0.00223 -0.00110
F16 -0.00003 0.00026 -0.00068
F17 0.00040 -0.00033 0.00015
F18 0.00091 -0.00111 -0.00216
F19 -0.00026 -0.00049 -0.00009
F20 0.00310 -0.00003 -0.00058
F21 0.00025 -0.00157 -0.00106
F22 0.00097 -0.00028 -0.00097
F23 -0.00082 0.00054 -0.00131
F24 0.00034 -0.00040 -0.00021
Zr1 0.06190 -0.00100 -0.00299
Zr2 0.00073 -0.00111 0.00079
Zr3 0.00011 0.00141 -0.00004
Zr4 0.01053 -0.00439 -0.00289
Zr5 -0.00069 0.00153 -0.00846
Zr6 -0.12890 -0.00060 0.00073
Zr7 -0.00176 0.00144 0.00207
Zr8 -0.00099 0.00062 0.00404
Zr9 -0.00843 -0.00532 -0.00087
Zr10 0.00047 -0.00015 0.01069
Po1 0.00404 -0.00121 0.00020
Po2 0.00625 -0.01956 0.00383
Po3 0.01988 -0.01847 -0.01776
Po4 -0.00037 0.00796 -0.00820
Po5 -0.00194 -0.00030 -0.00040
Po6 0.00834 0.01963 -0.00426
Po7 0.01927 0.01854 0.01706
Po8 0.00000 -0.00576 0.01295

Zr6 moved by -0.01500 0.00000 0.00000; energy -196633.438709
F1 -0.00026 -0.00066 -0.00378
F2 -0.00039 -0.00172 -0.00138
F3 0.00262 0.00095 0.00006
F4 -0.00115 0.00013 -0.00102
F5 0.00165 0.00075 0.00018
F6 0.00015 0.00038 -0.00003
F7 -0.00021 -0.00017 -0.00005
F8 0.00582 -0.00058 -0.00090
F9 -0.00046 -0.00178 -0.00176
F10 -0.00055 0.00045 -0.00051
F11 -0.00027 0.00068 -0.00001
F12 -0.00041 0.00075 0.00133
F13 -0.00022 0.00047 0.00207
F14 0.00068 -0.00047 -0.00007
F15 -0.01533 -0.00054 0.00327
F16 0.00035 0.00054 0.00045
F17 0.00077 0.00048 -0.00160
F18 -0.00013 -0.00100 -0.00199
F19 0.00030 -0.00139 -0.00016
F20 -0.00335 0.00009 -0.00030
F21 -0.00018 0.00341 0.00056
F22 0.00074 -0.00059 0.00026
F23 -0.00048 -0.00056 0.00064
F24 -0.00131 -0.00015 0.00036
Zr1 -0.06224 -0.00009 0.00153
Zr2 0.00039 0.00210 0.00111
Zr3 0.00079 0.00011 0.00389
Zr4 -0.01047 -0.00126 0.00000
Zr5 0.00017 0.00022 0.01008
Zr6 0.12996 -0.00132 -0.00277
Zr7 0.00120 -0.00133 0.00097
Zr8 -0.00068 0.00157 -0.00006
Zr9 0.00812 -0.00023 -0.00215
Zr10 0.00056 0.00225 -0.00952
Po1 -0.00316 -0.00135 -0.00004
Po2 -0.00592 0.01818 -0.00309
Po3 -0.02100 0.01863 0.01807
Po4 0.00111 -0.00492 0.00971
Po5 0.00109 -0.00035 -0.00021
Po6 -0.00898 -0.02157 0.00578
Po7 -0.01815 -0.01763 -0.01580
Po8 -0.00116 0.00749 -0.01305

Zr6 moved by -0.00667 0.01343 0.00003; energy -196633.438658
F1 -0.00023 0.00027 -0.00241
F2 0.00631 0.00039 -0.00389
F3 0.00126 0.00380 -0.00307
F4 -0.00073 0.00179 0.00199
F5 0.00049 0.00047 0.00449
F6 0.00008 0.00045 0.00002
F7 -0.00004 0.00001 0.00027
F8 0.00265 0.00226 -0.00294
F9 0.00403 0.00097 0.00002
F10 -0.00044 -0.00010 0.00036
F11 -0.00009 0.00080 0.00007
F12 -0.00078 0.00290 -0.00064
F13 0.00008 0.00076 -0.00015
F14 0.00043 -0.00041 0.00129
F15 -0.00304 0.03550 0.00074
F16 0.00018 -0.00009 -0.00065
F17 0.00053 0.00012 -0.00059
F18 -0.00018 -0.00109 -0.00195
F19 0.00018 -0.00138 0.00003
F20 -0.00136 0.00112 -0.00155
F21 -0.00587 0.00365 -0.00167
F22 0.00081 -0.00089 0.00006
F23 -0.00046 -0.00057 0.00058
F24 -0.00111 -0.00011 0.00027
Zr1 -0.02751 -0.01570 0.00367
Zr2 -0.00073 0.00207 -0.00203
Zr3 0.00089 -0.00004 0.00143
Zr4 -0.00666 -0.01237 -0.00143
Zr5 0.00127 -0.00939 0.00309
Zr6 0.05843 -0.12289 -0.02303
Zr7 0.00121 -0.00097 0.00060
Zr8 -0.00075 0.00161 0.00180
Zr9 -0.00268 -0.01316 0.02849
Zr10 -0.00063 -0.00790 -0.00513
Po1 -0.00098 -0.00031 0.00145
Po2 -0.01994 0.03634 -0.00708
Po3 -0.02429 0.03252 0.02168
Po4 0.00254 0.00882 0.00023
Po5 0.00026 0.00003 -0.00076
Po6 0.01372 0.02168 -0.00519
Po7 0.00636 0.01452 0.00435
Po8 -0.00322 0.01450 -0.01273

Zr6 moved by 0.00667 -0.01343 -0.00003; energy -196633.438679
F1 0.00027 -0.00063 0.00089
F2 -0.00632 -0.00090 0.00289
F3 -0.00083 -0.00164 0.00504
F4 0.00040 -0.00074 -0.00191
F5 -0.00115 0.00127 -0.00517
F6 -0.00105 0.00043 -0.00009
F7 0.00028 -0.00131 -0.00016
F8 -0.00226 -0.00310 0.00108
F9 -0.00391 0.00028 -0.00044
F10 -0.00070 0.00038 -0.00030
F11 0.00073 0.00045 -0.00009
F12 0.00137 -0.00072 0.00071
F13 0.00005 -0.00068 -0.00155
F14 -0.00062 -0.00043 -0.00061
F15 0.00187 -0.03507 0.00060
F16 0.00014 0.00088 0.00037
F17 0.00063 0.00000 -0.00085
F18 0.00096 -0.00101 -0.00220
F19 -0.00014 -0.00051 -0.00030
F20 0.00112 -0.00108 0.00062
F21 0.00598 -0.00176 0.00123
F22 0.00090 0.00004 -0.00079
F23 -0.00084 0.00054 -0.00125
F24 0.00015 -0.00046 -0.00014
Zr1 0.02732 0.01469 -0.00528
Zr2 0.00183 -0.00105 0.00396
Zr3 0.00001 0.00156 0.00248
Zr4 0.00661 0.00686 -0.00146
Zr5 -0.00171 0.01108 -0.00142
Zr6 -0.05734 0.12215 0.02225
Zr7 -0.00174 0.00109 0.00251
Zr8 -0.00091 0.00057 0.00221
Zr9 0.00260 0.00800 -0.03215
Zr10 0.00162 0.01015 0.00642
Po1 0.00186 -0.00227 -0.00126
Po2 0.02101 -0.03843 0.00825
Po3 0.02276 -0.03215 -0.02092
Po4 -0.00216 -0.00610 0.00160
Po5 -0.00109 -0.00070 0.00011
Po6 -0.01405 -0.02268 0.00645
Po7 -0.00560 -0.01429 -0.00379
Po8 0.00195 -0.01272 0.01252

Zr6 moved by -0.00202 -0.00357 0.01443; energy -196633.438647
F1 -0.00001 -0.00091 -0.00400
F2 0.00177 -0.00144 -0.00100
F3 0.00046 -0.00159 0.01034
F4 0.00009 -0.00240 -0.00620
F5 0.00048 0.00358 -0.00724
F6 -0.00041 0.00025 -0.00117
F7 0.00009 -0.00125 -0.00174
F8 0.00119 -0.00109 -0.00153
F9 0.00007 0.00095 -0.00287
F10 -0.00055 0.00139 -0.00164
F11 0.00025 0.00006 -0.00116
F12 -0.00022 0.00402 -0.00723
F13 0.00002 -0.00043 -0.00302
F14 0.00003 -0.00041 -0.00150
F15 -0.00151 0.01535 0.01457
F16 0.00000 -0.00179 -0.00524
F17 0.00069 -0.00032 -0.00298
F18 0.00033 -0.00121 -0.00349
F19 0.00006 -0.00172 -0.00188
F20 -0.00056 -0.00053 -0.00071
F21 -0.00061 0.00077 -0.00193
F22 0.00080 0.00068 -0.00185
F23 -0.00065 -0.00056 -0.00233
F24 -0.00067 -0.00057 -0.00104
Zr1 -0.00622 0.00736 -0.02729
Zr2 0.00085 -0.00026 0.00964
Zr3 0.00017 0.00174 0.01158
Zr4 -0.00180 0.00367 0.00538
Zr5 -0.00450 0.00019 0.01103
Zr6 0.01942 0.00878 -0.13842
Zr7 -0.00033 -0.00115 0.01032
Zr8 -0.00051 0.00230 0.01078
Zr9 -0.00183 -0.00043 0.03007
Zr10 0.00483 0.00068 0.00761
Po1 -0.00019 -0.00081 -0.00006
Po2 0.00606 -0.01415 0.00928
Po3 -0.01264 0.01497 0.01962
Po4 -0.01136 -0.00908 0.02263
Po5 -0.00026 0.00039 -0.00182
Po6 -0.01071 -0.02314 0.01262
Po7 0.00669 0.00832 0.01553
Po8 0.01116 -0.01024 0.02838

Zr6 moved by 0.00202 0.00357 -0.01443; energy -196633.438654
F1 0.00005 0.00054 0.00251
F2 -0.00174 0.00098 -0.00002
F3 -0.00002 0.00380 -0.00846
F4 -0.00043 0.00348 0.00635
F5 -0.00113 -0.00185 0.00665
F6 -0.00055 0.00063 0.00111
F7 0.00015 -0.00004 0.00188
F8 -0.00078 0.00025 -0.00033
F9 0.00004 0.00036 0.00252
F10 -0.00059 -0.00113 0.00172
F11 0.00039 0.00119 0.00114
F12 0.00082 -0.00183 0.00741
F13 0.00010 0.00052 0.00136
F14 -0.00021 -0.00042 0.00223
F15 0.00051 -0.01404 -0.01238
F16 0.00032 0.00256 0.00499
F17 0.00047 0.00046 0.00158
F18 0.00044 -0.00089 -0.00064
F19 -0.00002 -0.00016 0.00165
F20 0.00031 0.00055 -0.00025
F21 0.00070 0.00114 0.00149
F22 0.00090 -0.00156 0.00116
F23 -0.00065 0.00052 0.00171
F24 -0.00030 0.00002 0.00120
Zr1 0.00605 -0.00852 0.02606
Zr2 0.00025 0.00126 -0.00785
Zr3 0.00073 -0.00022 -0.00779
Zr4 0.00182 -0.00934 -0.00839
Zr5 0.00381 0.00147 -0.00918
Zr6 -0.01856 -0.00975 0.13852
Zr7 -0.00020 0.00125 -0.00738
Zr8 -0.00115 -0.00011 -0.00687
Zr9 0.00164 -0.00530 -0.03401
Zr10 -0.00367 0.00138 -0.00637
Po1 0.00105 -0.00175 0.00030
Po2 -0.00593 0.01334 -0.00869
Po3 0.01181 -0.01512 -0.01988
Po4 0.01268 0.01224 -0.02171
Po5 -0.00057 -0.00105 0.00120
Po6 0.00998 0.02131 -0.01108
Po7 -0.00606 -0.00815 -0.01495
Po8 -0.01247 0.01195 -0.02845

Zr7 moved by 0.01500 0.00000 0.00000; energy -196633.437190
F1 0.00033 0.00117 0.00038
F2 0.00058 0.00054 -0.00193
F3 0.00004 0.00115 0.00110
F4 -0.00087 0.00015 -0.00044
F5 -0.01012 -0.00142 0.00321
F6 -0.00215 0.00451 0.00009
F7 0.01736 -0.00236 0.00400
F8 -0.00129 0.00217 -0.00186
F9 -0.00004 0.00328 -0.00804
F10 -0.00628 0.00280 0.00089
F11 0.00005 -0.00764 -0.00026
F12 0.01890 0.00036 -0.00508
F13 0.00004 0.00187 0.00182
F14 0.08272 0.01323 0.06537
F15 -0.00057 0.00110 0.00154
F16 0.00096 -0.00012 -0.00246
F17 0.01255 -0.01306 0.00424
F18 0.00167 -0.00632 -0.00371
F19 -0.01130 -0.00046 -0.00063
F20 0.00030 -0.00218 0.00095
F21 -0.00047 0.00042 0.00050
F22 0.01510 -0.01595 0.00164
F23 -0.00713 0.00348 -0.00271
F24 0.07660 -0.05069 -0.05010
Zr1 0.00105 -0.00124 0.00014
Zr2 0.14438 0.00934 -0.00465
Zr3 -0.00832 0.00118 -0.00162
Zr4 0.00721 -0.00199 0.00043
Zr5 -0.01151 -0.00010 0.00393
Zr6 -0.00121 0.00017 -0.00057
Zr7 -0.33255 0.06080 -0.00725
Zr8 0.00298 -0.00821 0.00376
Zr9 -0.00935 0.00129 -0.00323
Zr10 0.01273 0.00068 0.00123
Po1 0.00368 -0.00553 -0.00234
Po2 -0.00082 -0.00084 0.00070
Po3 -0.00042 -0.00055 -0.00049
Po4 0.00062 0.00162 0.00099
Po5 0.00435 0.00727 0.00032
Po6 0.00041 -0.00039 0.00010
Po7 0.00025 0.00014 0.00020
Po8 -0.00045 0.00027 -0.00010

Zr7 moved by -0.01500 0.00000 0.00000; energy -196633.437197
F1 -0.00028 -0.00148 -0.00190
F2 -0.00051 -0.00101 0.00088
F3 0.00038 0.00103 0.00079
F4 0.00053 0.00096 0.00056
F5 0.00953 0.00329 -0.00402
F6 0.00114 -0.00367 -0.00014
F7 -0.01711 0.00110 -0.00406
F8 0.00165 -0.00304 0.00001
F9 0.00024 -0.00192 0.00746
F10 0.00508 -0.00239 -0.00079
F11 0.00063 0.00871 0.00025
F12 -0.01819 0.00171 0.00521
F13 0.00007 -0.00181 -0.00352
F14 -0.07304 -0.01308 -0.06025
F15 -0.00045 0.00075 0.00116
F16 -0.00063 0.00082 0.00219
F17 -0.01116 0.01275 -0.00536
F18 -0.00091 0.00425 -0.00043
F19 0.01133 -0.00163 0.00044
F20 -0.00053 0.00215 -0.00185
F21 0.00052 0.00144 -0.00096
F22 -0.01384 0.01525 -0.00232
F23 0.00590 -0.00362 0.00217
F24 -0.08720 0.05372 0.05378
Zr1 -0.00137 0.00019 -0.00150
Zr2 -0.14326 -0.00844 0.00590
Zr3 0.00913 -0.00006 0.00555
Zr4 -0.00714 -0.00376 -0.00305
Zr5 0.01090 0.00178 -0.00199
Zr6 0.00175 -0.00165 -0.00047
Zr7 0.33211 -0.06473 0.00382
Zr8 -0.00452 0.01108 0.00014
Zr9 0.00897 -0.00639 -0.00043
Zr10 -0.01166 0.00129 -0.00016
Po1 -0.00220 0.00301 0.00211
Po2 0.00065 0.00037 -0.00033
Po3 0.00002 -0.00021 -0.00006
Po4 -0.00021 0.00104 0.00085
Po5 -0.00593 -0.00802 -0.00157
Po6 -0.00038 -0.00070 0.00110
Po7 0.00012 -0.00016 0.00025
Po8 -0.00014 0.00108 0.00062

Zr7 moved by -0.00667 0.01343 0.00003; energy -196633.436846
F1 -0.00073 -0.00621 0.00745
F2 0.00174 -0.00153 0.00071
F3 0.00033 0.00101 0.00128
F4 0.00121 -0.00918 -0.00865
F5 0.00480 0.00400 -0.00492
F6 0.01921 -0.01096 0.00048
F7 -0.00884 0.00774 0.01824
F8 0.00599 -0.00099 0.00337
F9 0.00638 -0.00074 0.00816
F10 0.00457 -0.00833 -0.00050
F11 -0.01809 -0.00539 0.00034
F12 -0.00219 0.01902 -0.01234
F13 -0.00155 -0.00891 -0.00887
F14 -0.02767 -0.00029 -0.01890
F15 -0.00098 0.00087 0.00381
F16 -0.00034 -0.00421 0.00778
F17 -0.02024 0.06392 -0.01123
F18 -0.01724 -0.01008 -0.00213
F19 0.00533 -0.00832 0.00246
F20 -0.00327 0.00125 0.00109
F21 -0.00268 0.00020 0.00046
F22 -0.03061 0.08177 -0.00153
F23 0.00380 -0.00382 0.00306
F24 -0.06540 0.04696 0.03954
Zr1 -0.00223 0.00072 -0.00195
Zr2 -0.07183 -0.01444 -0.00206
Zr3 0.01105 0.08737 -0.00253
Zr4 -0.00626 0.00177 0.00029
Zr5 0.00678 -0.00097 -0.03700
Zr6 0.00215 -0.00156 -0.00153
Zr7 0.20535 -0.32106 0.03253
Zr8 0.01286 0.08310 -0.00195
Zr9 0.00101 0.00340 -0.02853
Zr10 -0.00506 -0.00200 -0.00108
Po1 -0.00319 0.00737 0.00707
Po2 -0.00016 0.00027 -0.00154
Po3 0.00011 -0.00124 0.00115
Po4 0.00122 0.00145 0.00206
Po5 -0.00399 0.00662 0.00170
Po6 0.00001 0.00032 0.00268
Po7 0.00033 0.00000 -0.00033
Po8 -0.00170 0.00109 0.00190

Zr7 moved by 0.00667 -0.01343 -0.00003; energy -196633.436842
F1 0.00077 0.00588 -0.00887
F2 -0.00168 0.00103 -0.00177
F3 0.00009 0.00117 0.00060
F4 -0.00155 0.01019 0.00864
F5 -0.00544 -0.00226 0.00425
F6 -0.02018 0.01183 -0.00055
F7 0.00917 -0.00596 -0.01652
F8 -0.00564 0.00020 -0.00516
F9 -0.00627 0.00197 -0.00876
F10 -0.00576 0.00842 0.00060
F11 0.01864 0.00664 -0.00033
F12 0.00272 -0.01694 0.01320
F13 0.00171 0.00914 0.00735
F14 0.02832 0.00013 0.01983
F15 -0.00003 0.00098 -0.00113
F16 0.00069 0.00496 -0.00828
F17 0.02070 -0.05852 0.00698
F18 0.01817 0.00806 -0.00204
F19 -0.00521 0.00657 -0.00272
F20 0.00308 -0.00122 -0.00198
F21 0.00274 0.00163 -0.00094
F22 0.03403 -0.09367 0.00056
F23 -0.00503 0.00387 -0.00361
F24 0.05961 -0.04701 -0.03762
Zr1 0.00194 -0.00178 0.00059
Zr2 0.07239 0.01538 0.00386
Zr3 -0.00986 -0.08507 0.00648
Zr4 0.00636 -0.00731 -0.00295
Zr5 -0.00732 0.00252 0.03844
Zr6 -0.00165 0.00007 0.00049
Zr7 -0.20248 0.32266 -0.03016
Zr8 -0.01490 -0.08197 0.00598
Zr9 -0.00141 -0.00828 0.02512
Zr10 0.00613 0.00388 0.00213
Po1 0.00427 -0.00992 -0.00711
Po2 -0.00002 -0.00075 0.00193
Po3 -0.00051 0.00046 -0.00171
Po4 -0.00082 0.00119 -0.00022
Po5 0.00305 -0.00706 -0.00241
Po6 0.00003 -0.00132 -0.00152
Po7 0.00005 -0.00001 0.00080
Po8 0.00111 0.00025 -0.00139

Zr7 moved by -0.00202 -0.00357 0.01443; energy -196633.437744
F1 0.00112 0.00428 0.00337
F2 -0.00334 0.00084 -0.00219
F3 -0.00013 0.00105 -0.00454
F4 -0.00063 0.00033 0.00277
F5 0.00232 -0.00075 0.00215
F6 -0.00395 0.00211 0.00393
F7 0.00072 -0.00488 0.03126
F8 -0.00200 0.00144 -0.00256
F9 -0.01050 0.00320 -0.00724
F10 -0.00099 -0.00230 0.00366
F11 0.00478 0.00561 0.00645
F12 -0.02501 -0.01328 0.05846
F13 0.00031 0.00170 0.00531
F14 0.01080 0.00584 0.02312
F15 0.00138 0.00048 -0.01011
F16 -0.00031 0.00688 0.00156
F17 0.01157 -0.03738 0.03087
F18 0.00482 0.00443 0.00170
F19 0.00104 0.00000 0.00225
F20 0.00123 0.00274 -0.00136
F21 0.00504 0.00284 -0.00453
F22 0.00606 -0.02299 0.01496
F23 0.00070 0.00268 0.00543
F24 -0.02803 0.01819 0.03229
Zr1 -0.00016 -0.00398 0.00744
Zr2 -0.01168 -0.00325 -0.03030
Zr3 -0.00504 -0.00946 -0.03933
Zr4 0.00262 -0.00196 0.00983
Zr5 -0.00061 -0.01159 0.03154
Zr6 0.00067 -0.00154 0.00851
Zr7 0.02572 0.10123 -0.24307
Zr8 -0.00338 -0.01866 -0.01658
Zr9 0.01270 -0.03786 0.06776
Zr10 -0.00188 -0.00727 0.00377
Po1 -0.00113 0.00321 0.00833
Po2 0.00056 0.00120 -0.00183
Po3 -0.00002 0.00122 -0.00357
Po4 -0.00232 0.00028 -0.00499
Po5 0.00442 0.00473 0.01659
Po6 -0.00004 -0.00019 -0.00243
Po7 0.00009 0.00056 -0.00290
Po8 0.00249 0.00026 -0.00571

Zr7 moved by 0.00202 0.00357 -0.01443; energy -196633.437729
F1 -0.00108 -0.00462 -0.00497
F2 0.00339 -0.00131 0.00117
F3 0.00056 0.00114 0.00644
F4 0.00029 0.00082 -0.00257
F5 -0.00294 0.00245 -0.00268
F6 0.00305 -0.00126 -0.00401
F7 -0.00039 0.00426 -0.03101
F8 0.00236 -0.00230 0.00068
F9 0.01047 -0.00185 0.00677
F10 -0.00011 0.00261 -0.00363
F11 -0.00419 -0.00437 -0.00653
F12 0.02381 0.01203 -0.04944
F13 -0.00019 -0.00165 -0.00713
F14 -0.01094 -0.00668 -0.02287
F15 -0.00239 0.00138 0.01275
F16 0.00061 -0.00599 -0.00172
F17 -0.01116 0.04068 -0.03390
F18 -0.00408 -0.00649 -0.00579
F19 -0.00099 -0.00188 -0.00246
F20 -0.00144 -0.00277 0.00041
F21 -0.00492 -0.00093 0.00403
F22 -0.00434 0.02163 -0.01581
F23 -0.00200 -0.00280 -0.00618
F24 0.02609 -0.01836 -0.03236
Zr1 -0.00014 0.00287 -0.00880
Zr2 0.01259 0.00444 0.03253
Zr3 0.00593 0.01077 0.04350
Zr4 -0.00259 -0.00375 -0.01274
Zr5 0.00000 0.01347 -0.02989
Zr6 -0.00013 0.00005 -0.00952
Zr7 -0.02316 -0.10114 0.24029
Zr8 0.00187 0.02125 0.02045
Zr9 -0.01272 0.03192 -0.07034
Zr10 0.00289 0.00939 -0.00254
Po1 0.00277 -0.00580 -0.00925
Po2 -0.00071 -0.00166 0.00218
Po3 -0.00038 -0.00197 0.00299
Po4 0.00266 0.00241 0.00680
Po5 -0.00573 -0.00567 -0.01789
Po6 0.00007 -0.00085 0.00361
Po7 0.00030 -0.00057 0.00337
Po8 -0.00301 0.00111 0.00617

Zr8 moved by 0.01500 0.00000 0.00000; energy -196633.436955
F1 -0.01221 0.00023 -0.00472
F2 -0.00070 -0.00106 -0.00135
F3 0.00000 0.00121 0.00104
F4 -0.01125 0.00018 0.00299
F5 -0.00180 0.00181 0.00000
F6 0.06235 -0.00799 0.00338
F7 -0.01207 -0.00506 0.00167
F8 -0.00100 0.00196 0.00181
F9 -0.00167 -0.00165 -0.00431
F10 -0.01176 0.00016 -0.00089
F11 0.04202 0.03531 0.01999
F12 0.00217 0.00062 -0.00138
F13 0.01483 0.00378 -0.01058
F14 -0.00070 -0.00489 0.00021
F15 -0.00019 0.00098 0.00077
F16 0.01492 0.00188 0.01015
F17 -0.00906 -0.00056 -0.00005
F18 0.03487 -0.03604 -0.01835
F19 0.01713 -0.00586 0.00323
F20 0.00067 -0.00198 -0.00450
F21 0.00122 0.00222 0.00264
F22 0.02306 0.00614 -0.00062
F23 0.01639 0.00048 -0.00108
F24 -0.00105 0.00432 0.00026
Zr1 0.00000 -0.00069 -0.00061
Zr2 -0.00813 -0.00627 0.00604
Zr3 0.20177 0.00552 -0.00217
Zr4 0.00839 -0.00380 -0.00314
Zr5 0.00795 0.00268 0.00428
Zr6 0.00009 -0.00073 -0.00021
Zr7 0.00353 0.01710 0.00360
Zr8 -0.36291 -0.01280 -0.00873
Zr9 -0.00819 0.00263 0.00482
Zr10 -0.00888 0.00144 -0.00486
Po1 0.00067 -0.00163 -0.00011
Po2 -0.00020 -0.00016 0.00059
Po3 -0.00035 -0.00043 -0.00042
Po4 -0.00016 0.00102 0.00045
Po5 -0.00025 0.00006 -0.00025
Po6 0.00012 -0.00053 0.00020
Po7 0.00034 -0.00026 0.00024
Po8 0.00002 0.00065 0.00008

Zr8 moved by -0.01500 0.00000 0.00000; energy -196633.436970
F1 0.01223 -0.00054 0.00334
F2 0.00078 0.00058 0.00031
F3 0.00042 0.00098 0.00085
F4 0.01087 0.00074 -0.00306
F5 0.00115 -0.00010 -0.00064
F6 -0.05158 0.00815 -0.00316
F7 0.01232 0.00394 -0.00153
F8 0.00146 -0.00278 -0.00365
F9 0.00188 0.00290 0.00383
F10 0.01050 -0.00015 0.00096
F11 -0.04774 -0.03760 -0.02197
F12 -0.00159 0.00162 0.00142
F13 -0.01506 -0.00406 0.01018
F14 0.00048 0.00407 0.00049
F15 -0.00082 0.00087 0.00192
F16 -0.01500 -0.00118 -0.01084
F17 0.01010 0.00084 -0.00130
F18 -0.04004 0.03746 0.01562
F19 -0.01737 0.00453 -0.00397
F20 -0.00100 0.00199 0.00359
F21 -0.00122 -0.00035 -0.00313
F22 -0.02170 -0.00652 -0.00017
F23 -0.01773 -0.00095 0.00019
F24 0.00014 -0.00482 -0.00010
Zr1 -0.00029 -0.00037 -0.00077
Zr2 0.00924 0.00797 -0.00415
Zr3 -0.20085 -0.00394 0.00603
Zr4 -0.00836 -0.00166 0.00048
Zr5 -0.00848 -0.00105 -0.00275
Zr6 0.00041 -0.00075 -0.00084
Zr7 -0.00397 -0.01758 -0.00057
Zr8 0.36340 0.01546 0.01276
Zr9 0.00792 -0.00820 -0.00848
Zr10 0.00995 0.00080 0.00649
Po1 0.00019 -0.00091 0.00032
Po2 0.00003 -0.00037 -0.00020
Po3 -0.00006 -0.00035 -0.00012
Po4 0.00057 0.00163 0.00140
Po5 -0.00056 -0.00079 -0.00040
Po6 -0.00010 -0.00046 0.00097
Po7 0.00004 0.00025 0.00023
Po8 -0.00060 0.00071 0.00044

Zr8 moved by -0.00667 0.01343 0.00003; energy -196633.436976
F1 0.00423 0.00167 0.00025
F2 -0.00114 -0.00002 -0.00131
F3 0.00038 0.00072 0.00010
F4 0.00705 0.00205 -0.00154
F5 0.00115 -0.00627 0.00428
F6 -0.02643 0.01707 -0.00122
F7 0.00224 -0.00130 -0.00164
F8 0.00124 -0.00122 -0.00413
F9 -0.00349 -0.00026 -0.00293
F10 0.00412 -0.00841 0.00144
F11 -0.00194 0.02830 0.00529
F12 0.00007 -0.00553 -0.00698
F13 -0.00456 0.02811 -0.01995
F14 -0.01207 -0.00840 -0.00124
F15 -0.00038 0.00041 -0.00073
F16 -0.00239 0.01846 0.01642
F17 0.00412 -0.00400 -0.00068
F18 -0.03346 0.06481 0.01980
F19 -0.00755 0.06111 -0.04798
F20 0.00075 0.00088 -0.00034
F21 0.00211 -0.00065 -0.00410
F22 0.01441 0.02568 -0.00071
F23 -0.01566 0.00921 -0.00961
F24 0.01212 -0.01075 -0.00179
Zr1 0.00024 -0.00100 0.00015
Zr2 0.00380 0.08986 0.01012
Zr3 -0.09360 -0.03572 -0.00602
Zr4 -0.00221 0.00205 0.00066
Zr5 -0.00311 0.00040 0.00272
Zr6 -0.00010 -0.00044 0.00049
Zr7 -0.01043 0.07088 0.00009
Zr8 0.14839 -0.33084 0.00433
Zr9 0.00564 0.00437 0.02090
Zr10 0.00610 -0.00374 0.02980
Po1 -0.00346 -0.00371 -0.00153
Po2 0.00008 -0.00149 -0.00004
Po3 -0.00010 -0.00034 -0.00049
Po4 -0.00035 0.00065 -0.00020
Po5 0.00383 -0.00367 -0.00064
Po6 -0.00024 -0.00003 0.00034
Po7 0.00021 0.00089 -0.00042
Po8 0.00036 0.00021 -0.00086

Zr8 moved by 0.00667 -0.01343 -0.00003; energy -196633.436927
F1 -0.00422 -0.00198 -0.00185
F2 0.00121 -0.00043 0.00030
F3 0.00004 0.00147 0.00181
F4 -0.00734 -0.00096 0.00169
F5 -0.00179 0.00806 -0.00495
F6 0.02850 -0.01583 0.00117
F7 -0.00208 -0.00012 0.00181
F8 -0.00084 0.00032 0.00226
F9 0.00364 0.00158 0.00249
F10 -0.00523 0.00885 -0.00137
F11 0.00222 -0.02675 -0.00524
F12 0.00049 0.00769 0.00688
F13 0.00488 -0.02900 0.01834
F14 0.01192 0.00755 0.00196
F15 -0.00062 0.00145 0.00343
F16 0.00290 -0.01792 -0.01647
F17 -0.00308 0.00402 -0.00080
F18 0.02872 -0.06353 -0.02234
F19 0.00712 -0.06927 0.05147
F20 -0.00107 -0.00093 -0.00068
F21 -0.00206 0.00254 0.00360
F22 -0.01120 -0.02156 -0.00044
F23 0.01517 -0.01250 0.00716
F24 -0.01321 0.01032 0.00197
Zr1 -0.00052 -0.00005 -0.00154
Zr2 -0.00290 -0.08964 -0.00837
Zr3 0.09438 0.03670 0.00970
Zr4 0.00217 -0.00774 -0.00345
Zr5 0.00266 0.00145 -0.00088
Zr6 0.00060 -0.00103 -0.00155
Zr7 0.01014 -0.07015 0.00291
Zr8 -0.14908 0.33543 -0.00343
Zr9 -0.00575 -0.01007 -0.02443
Zr10 -0.00516 0.00628 -0.02843
Po1 0.00434 0.00109 0.00179
Po2 -0.00026 0.00097 0.00044
Po3 -0.00030 -0.00044 -0.00007
Po4 0.00075 0.00201 0.00206
Po5 -0.00465 0.00285 0.00006
Po6 0.00026 -0.00098 0.00081
Po7 0.00017 -0.00092 0.00087
Po8 -0.00094 0.00115 0.00139

Zr8 moved by -0.00202 -0.00357 0.01443; energy -196633.436562
F1 0.00070 -0.00103 0.00451
F2 -0.00535 -0.00391 -0.00369
F3 0.00004 0.00026 -0.00447
F4 0.00079 0.00037 0.00362
F5 -0.00026 0.00223 0.00150
F6 -0.00883 -0.00151 0.01464
F7 0.00152 0.00120 0.00554
F8 0.00786 -0.00489 -0.00693
F9 -0.00608 -0.00501 -0.00207
F10 0.00263 0.00098 0.00220
F11 0.00178 0.00017 0.02182
F12 -0.00061 -0.00574 0.00921
F13 -0.00776 -0.04732 0.15138
F14 0.00755 0.00512 0.00522
F15 0.00007 -0.00042 -0.00724
F16 0.00573 -0.01307 0.05504
F17 0.00155 0.00182 0.00141
F18 -0.00551 0.00376 0.02099
F19 -0.00256 -0.04101 0.07386
F20 -0.00883 -0.00472 -0.00596
F21 0.00828 -0.00503 -0.00533
F22 -0.00875 -0.00505 0.01648
F23 -0.00709 -0.01262 0.02754
F24 -0.00620 0.00394 0.00569
Zr1 -0.00211 -0.00182 0.00783
Zr2 0.00511 -0.02816 -0.04685
Zr3 -0.02202 -0.00114 -0.02952
Zr4 0.00022 0.00409 0.00710
Zr5 -0.00068 0.00559 0.00579
Zr6 0.00234 -0.00008 0.00841
Zr7 0.00330 -0.02651 -0.01770
Zr8 0.04006 0.09302 -0.40499
Zr9 0.00418 0.05536 0.04927
Zr10 0.00069 0.04249 0.05236
Po1 0.00001 -0.00403 0.00186
Po2 -0.00026 -0.00065 -0.00531
Po3 -0.00011 -0.00028 -0.00204
Po4 -0.00194 -0.00200 -0.00467
Po5 -0.00069 -0.00276 0.00169
Po6 -0.00002 -0.00047 -0.00038
Po7 0.00005 -0.00007 -0.00278
Po8 0.00118 -0.00108 -0.00491

Zr8 moved by 0.00202 0.00357 -0.01443; energy -196633.436472
F1 -0.00069 0.00068 -0.00622
F2 0.00538 0.00339 0.00267
F3 0.00038 0.00193 0.00639
F4 -0.00113 0.00075 -0.00333
F5 -0.00042 -0.00049 -0.00204
F6 0.00704 0.00242 -0.01460
F7 -0.00127 -0.00260 -0.00532
F8 -0.00755 0.00414 0.00512
F9 0.00619 0.00626 0.00168
F10 -0.00379 -0.00056 -0.00216
F11 -0.00083 0.00137 -0.02156
F12 0.00122 0.00789 -0.00909
F13 0.00828 0.05017 -0.16974
F14 -0.00771 -0.00595 -0.00449
F15 -0.00107 0.00227 0.00995
F16 -0.00437 0.01626 -0.04798
F17 -0.00042 -0.00178 -0.00296
F18 0.00633 -0.00599 -0.02528
F19 0.00273 0.03377 -0.07171
F20 0.00865 0.00482 0.00506
F21 -0.00816 0.00684 0.00485
F22 0.01062 0.00532 -0.01719
F23 0.00594 0.01198 -0.02888
F24 0.00521 -0.00452 -0.00553
Zr1 0.00186 0.00074 -0.00921
Zr2 -0.00401 0.02924 0.04860
Zr3 0.02318 0.00268 0.03334
Zr4 -0.00019 -0.00976 -0.01012
Zr5 0.00015 -0.00389 -0.00386
Zr6 -0.00188 -0.00140 -0.00946
Zr7 -0.00374 0.02640 0.02082
Zr8 -0.04352 -0.09089 0.41640
Zr9 -0.00433 -0.06030 -0.05254
Zr10 0.00039 -0.04104 -0.05139
Po1 0.00086 0.00149 -0.00170
Po2 0.00009 0.00013 0.00574
Po3 -0.00030 -0.00049 0.00149
Po4 0.00233 0.00467 0.00654
Po5 -0.00013 0.00205 -0.00240
Po6 0.00005 -0.00053 0.00152
Po7 0.00034 0.00009 0.00328
Po8 -0.00175 0.00245 0.00542

Zr9 moved by 0.01500 0.00000 0.00000; energy -196633.437746
F1 -0.00023 -0.00003 -0.00005
F2 0.02702 -0.03844 0.01429
F3 -0.00986 0.00109 -0.00189
F4 -0.01184 0.00321 0.00281
F5 -0.00995 0.00039 0.00079
F6 0.00025 0.00141 0.00098
F7 0.00035 0.00094 -0.00001
F8 -0.00055 -0.00026 -0.00094
F9 0.03635 0.00059 -0.04330
F10 -0.00300 0.00007 0.00175
F11 0.00001 -0.00042 -0.00036
F12 0.02194 -0.01374 0.01167
F13 0.00050 0.00000 -0.00188
F14 0.00120 -0.00296 0.00412
F15 0.01944 0.01090 -0.01947
F16 0.01602 0.00135 -0.00192
F17 0.00048 0.00078 -0.00084
F18 -0.00099 -0.00361 -0.00545
F19 -0.00009 -0.00198 -0.00012
F20 0.00063 -0.00003 -0.00047
F21 0.01655 0.02787 0.00860
F22 0.00407 -0.00181 -0.00079
F23 -0.00066 -0.00011 -0.00052
F24 -0.00204 0.00015 -0.00093
Zr1 0.01026 0.00179 0.00029
Zr2 0.00775 0.00357 -0.00190
Zr3 0.00899 -0.00098 -0.00058
Zr4 0.14783 0.00278 0.00507
Zr5 -0.00059 0.00128 0.00091
Zr6 -0.00802 -0.00797 -0.00536
Zr7 -0.00948 -0.00324 0.01280
Zr8 -0.00885 0.00348 0.00602
Zr9 -0.25919 0.00380 0.00839
Zr10 0.00066 -0.00003 0.00121
Po1 0.00126 -0.00120 -0.00020
Po2 -0.00038 -0.00076 0.00151
Po3 -0.00038 -0.00203 0.00058
Po4 0.01069 0.01382 0.00272
Po5 -0.00108 -0.00027 -0.00058
Po6 0.00018 0.00044 -0.00059
Po7 0.00030 0.00217 -0.00120
Po8 -0.00553 -0.00203 0.00496

Zr9 moved by -0.01500 0.00000 0.00000; energy -196633.437766
F1 0.00027 -0.00032 -0.00142
F2 -0.02279 0.03513 -0.01392
F3 0.01029 0.00102 0.00369
F4 0.01150 -0.00212 -0.00259
F5 0.00932 0.00129 -0.00135
F6 -0.00114 -0.00052 -0.00103
F7 -0.00009 -0.00216 0.00014
F8 0.00093 -0.00056 -0.00093
F9 -0.03166 0.00117 0.03967
F10 0.00186 0.00019 -0.00164
F11 0.00059 0.00168 0.00035
F12 -0.02091 0.01625 -0.01219
F13 -0.00037 0.00012 0.00013
F14 -0.00135 0.00209 -0.00336
F15 -0.01994 -0.00873 0.02213
F16 -0.01587 -0.00033 0.00156
F17 0.00068 -0.00062 -0.00057
F18 0.00168 0.00156 0.00138
F19 0.00012 -0.00001 -0.00013
F20 -0.00088 0.00006 -0.00045
F21 -0.02289 -0.02804 -0.00955
F22 -0.00233 0.00095 0.00004
F23 -0.00063 0.00004 -0.00012
F24 0.00101 -0.00071 0.00107
Zr1 -0.01049 -0.00265 -0.00164
Zr2 -0.00660 -0.00242 0.00361
Zr3 -0.00809 0.00236 0.00420
Zr4 -0.14726 -0.00801 -0.00777
Zr5 0.00003 0.00041 0.00082
Zr6 0.00854 0.00613 0.00405
Zr7 0.00885 0.00322 -0.00948
Zr8 0.00727 -0.00122 -0.00171
Zr9 0.25543 -0.00644 -0.00962
Zr10 0.00040 0.00209 0.00004
Po1 -0.00037 -0.00136 0.00040
Po2 0.00018 0.00023 -0.00108
Po3 -0.00003 0.00128 -0.00116
Po4 -0.00978 -0.01063 -0.00056
Po5 0.00023 -0.00040 -0.00007
Po6 -0.00015 -0.00143 0.00176
Po7 0.00009 -0.00217 0.00166
Po8 0.00435 0.00359 -0.00427

Zr9 moved by -0.00667 0.01343 0.00003; energy -196633.437858
F1 0.00001 -0.00037 -0.00407
F2 -0.00962 0.05580 -0.01918
F3 0.00597 0.00713 0.00762
F4 0.00537 0.00110 -0.00309
F5 0.00382 0.00417 -0.00181
F6 0.00576 -0.00079 -0.00425
F7 -0.00039 -0.00801 0.00130
F8 0.00074 -0.00078 -0.00160
F9 -0.01323 0.01895 0.01343
F10 0.00011 0.00315 -0.00140
F11 -0.00332 -0.00113 -0.00134
F12 -0.02823 0.04985 -0.04001
F13 0.00046 0.00124 -0.00981
F14 -0.00423 -0.00033 -0.00012
F15 -0.00645 0.02518 -0.00780
F16 -0.00886 0.04889 0.01488
F17 0.00076 -0.00306 -0.00141
F18 -0.00536 0.00225 -0.00518
F19 -0.00006 -0.01138 -0.00393
F20 -0.00067 -0.00022 -0.00137
F21 -0.01019 0.01235 -0.00132
F22 -0.00147 0.01431 -0.00128
F23 -0.00017 -0.00410 -0.00347
F24 0.00441 -0.00316 0.00224
Zr1 -0.00356 -0.01174 0.00221
Zr2 -0.00336 0.00404 0.00435
Zr3 -0.00238 0.00603 0.01038
Zr4 -0.07012 -0.04167 -0.00124
Zr5 -0.00021 0.00142 0.00352
Zr6 0.00168 -0.00944 0.00062
Zr7 0.00727 0.00907 -0.03356
Zr8 0.00757 0.00961 0.05713
Zr9 0.11781 -0.21058 0.02730
Zr10 0.00072 0.00324 0.00594
Po1 -0.00061 -0.00147 0.00012
Po2 0.00074 0.00118 -0.00221
Po3 -0.00085 0.00070 -0.00145
Po4 0.00093 0.01938 0.00556
Po5 0.00081 -0.00025 -0.00019
Po6 -0.00071 0.00080 0.00025
Po7 0.00077 -0.00042 -0.00095
Po8 0.00831 0.00905 -0.00474

Zr9 moved by 0.00667 -0.01343 -0.00003; energy -196633.437917
F1 0.00003 0.00002 0.00258
F2 0.01379 -0.05887 0.01983
F3 -0.00561 -0.00493 -0.00565
F4 -0.00578 -0.00012 0.00316
F5 -0.00444 -0.00235 0.00111
F6 -0.00673 0.00167 0.00422
F7 0.00062 0.00668 -0.00114
F8 -0.00035 -0.00004 -0.00026
F9 0.01346 -0.01746 -0.01375
F10 -0.00124 -0.00288 0.00146
F11 0.00395 0.00238 0.00134
F12 0.02785 -0.04555 0.03615
F13 -0.00033 -0.00112 0.00811
F14 0.00404 -0.00050 0.00083
F15 0.00522 -0.02278 0.01041
F16 0.00862 -0.05079 -0.01834
F17 0.00039 0.00319 0.00001
F18 0.00615 -0.00435 0.00105
F19 0.00012 0.00949 0.00373
F20 0.00041 0.00025 0.00044
F21 0.01005 -0.01041 0.00102
F22 0.00316 -0.01516 0.00061
F23 -0.00112 0.00405 0.00285
F24 -0.00536 0.00261 -0.00207
Zr1 0.00326 0.01072 -0.00363
Zr2 0.00442 -0.00308 -0.00249
Zr3 0.00333 -0.00447 -0.00657
Zr4 0.07064 0.03633 -0.00174
Zr5 -0.00034 0.00030 -0.00180
Zr6 -0.00112 0.00757 -0.00183
Zr7 -0.00776 -0.00891 0.03633
Zr8 -0.00933 -0.00742 -0.05338
Zr9 -0.12021 0.20658 -0.02533
Zr10 0.00034 -0.00115 -0.00472
Po1 0.00148 -0.00110 0.00009
Po2 -0.00091 -0.00169 0.00263
Po3 0.00044 -0.00146 0.00086
Po4 -0.00026 -0.01647 -0.00350
Po5 -0.00165 -0.00043 -0.00045
Po6 0.00074 -0.00178 0.00090
Po7 -0.00038 0.00039 0.00144
Po8 -0.00958 -0.00693 0.00557

Zr9 moved by -0.00202 -0.00357 0.01443; energy -196633.436449
F1 -0.00002 -0.00168 -0.00732
F2 -0.00045 -0.02144 0.03210
F3 0.00037 -0.00073 0.00341
F4 0.00323 0.00150 0.00887
F5 0.00213 0.00027 0.00570
F6 0.00441 -0.00120 -0.00300
F7 0.00078 0.00470 -0.00177
F8 0.00035 -0.00030 -0.00291
F9 -0.00590 -0.00689 0.06393
F10 0.00099 0.00320 -0.00253
F11 -0.00192 -0.00127 -0.00247
F12 0.01939 -0.03470 0.04501
F13 0.00024 -0.00179 -0.01208
F14 0.00535 0.00215 -0.00595
F15 -0.02917 -0.07532 0.15266
F16 -0.00371 0.02612 0.03004
F17 0.00059 0.00059 -0.00661
F18 -0.00661 -0.00311 -0.00555
F19 -0.00005 -0.00848 -0.00125
F20 -0.00050 -0.00024 -0.00233
F21 -0.00151 -0.00400 0.01851
F22 0.00074 0.00152 -0.01249
F23 -0.00084 -0.00299 -0.00565
F24 -0.00726 0.00072 -0.00536
Zr1 -0.00093 0.00112 0.00468
Zr2 -0.00220 0.00161 0.01275
Zr3 0.00077 0.00118 0.00893
Zr4 -0.02460 0.00940 -0.05541
Zr5 -0.00024 -0.00008 0.01386
Zr6 0.00260 0.03637 0.04084
Zr7 -0.00134 -0.03096 0.06930
Zr8 0.00535 0.02553 0.04505
Zr9 0.04242 0.08512 -0.42170
Zr10 0.00029 0.00039 0.01383
Po1 0.00182 0.00089 -0.00522
Po2 -0.00082 -0.00073 -0.00242
Po3 0.00123 -0.00117 -0.00158
Po4 -0.00276 -0.00245 0.00361
Po5 -0.00189 0.00123 -0.00693
Po6 -0.00029 -0.00124 -0.00109
Po7 -0.00135 -0.00102 -0.00131
Po8 0.00135 -0.00184 -0.00008

Zr9 moved by 0.00202 0.00357 -0.01443; energy -196633.436510
F1 0.00006 0.00133 0.00580
F2 0.00149 0.02067 -0.03306
F3 0.00009 0.00296 -0.00134
F4 -0.00358 -0.00050 -0.00892
F5 -0.00277 0.00158 -0.00647
F6 -0.00537 0.00211 0.00292
F7 -0.00053 -0.00605 0.00189
F8 0.00003 -0.00053 0.00105
F9 0.00949 0.00869 -0.06675
F10 -0.00214 -0.00290 0.00258
F11 0.00256 0.00252 0.00245
F12 -0.02095 0.04210 -0.05083
F13 -0.00010 0.00191 0.01036
F14 -0.00556 -0.00303 0.00671
F15 0.02550 0.07315 -0.13508
F16 0.00390 -0.02750 -0.03147
F17 0.00057 -0.00046 0.00518
F18 0.00742 0.00107 0.00139
F19 0.00009 0.00651 0.00096
F20 0.00026 0.00026 0.00140
F21 0.00137 0.00596 -0.01894
F22 0.00099 -0.00234 0.01191
F23 -0.00046 0.00293 0.00500
F24 0.00628 -0.00129 0.00551
Zr1 0.00068 -0.00206 -0.00623
Zr2 0.00334 -0.00058 -0.01080
Zr3 0.00014 0.00035 -0.00494
Zr4 0.02458 -0.01535 0.05267
Zr5 -0.00030 0.00186 -0.01213
Zr6 -0.00209 -0.03732 -0.04139
Zr7 0.00071 0.03147 -0.06677
Zr8 -0.00705 -0.02359 -0.04085
Zr9 -0.04163 -0.09013 0.41209
Zr10 0.00076 0.00174 -0.01259
Po1 -0.00095 -0.00347 0.00542
Po2 0.00062 0.00014 0.00282
Po3 -0.00161 0.00038 0.00107
Po4 0.00314 0.00495 -0.00162
Po5 0.00106 -0.00192 0.00626
Po6 0.00032 0.00019 0.00224
Po7 0.00172 0.00100 0.00181
Po8 -0.00205 0.00323 0.00079

Zr10 moved by 0.01500 0.00000 0.00000; energy -196633.437329
F1 -0.00717 0.00050 -0.00002
F2 -0.00013 -0.00024 -0.00057
F3 0.00053 0.00146 -0.00039
F4 -0.00023 0.00041 -0.00009
F5 -0.00051 0.00087 -0.00058
F6 -0.00091 -0.00051 -0.00149
F7 -0.00053 -0.00121 -0.00021
F8 0.09677 0.06114 0.02709
F9 0.00003 0.00063 -0.00018
F10 0.00129 -0.00002 0.00078
F11 0.00022 0.00288 0.00511
F12 0.00046 0.00071 0.00035
F13 0.01010 0.00022 0.00060
F14 0.00052 -0.00027 0.00288
F15 -0.00025 0.00065 0.00239
F16 0.00022 0.00019 -0.00039
F17 -0.00513 0.00153 -0.00351
F18 0.00059 0.00087 -0.00244
F19 0.00084 -0.00129 -0.00128
F20 0.08326 -0.06164 -0.01716
F21 0.00012 0.00091 -0.00032
F22 -0.00224 -0.00171 0.00081
F23 0.00832 0.00099 0.01005
F24 -0.00181 -0.00037 -0.00138
Zr1 0.00035 0.00037 -0.00369
Zr2 -0.01070 -0.00130 0.00207
Zr3 0.00814 0.00008 0.00150
Zr4 0.00016 -0.00311 -0.00038
Zr5 0.11630 0.00045 -0.00033
Zr6 0.00025 -0.00205 0.00355
Zr7 0.01191 -0.00026 0.00073
Zr8 -0.01020 0.00270 0.00118
Zr9 0.00004 -0.00236 -0.00188
Zr10 -0.31475 -0.00860 -0.02038
Po1 0.00553 0.00709 0.00220
Po2 0.00329 -0.00119 -0.00014
Po3 -0.00195 -0.00015 -0.00073
Po4 0.00018 0.00136 0.00094
Po5 -0.00065 0.00083 -0.00700
Po6 0.00167 -0.00093 0.00023
Po7 0.00549 -0.00031 0.00201
Po8 0.00057 0.00066 0.00013

Zr10 moved by -0.01500 0.00000 0.00000; energy -196633.437314
F1 0.00721 -0.00086 -0.00159
F2 0.00016 -0.00025 -0.00045
F3 -0.00011 0.00072 0.00232
F4 -0.00009 0.00061 0.00012
F5 -0.00016 0.00088 -0.00003
F6 0.00001 0.00140 0.00139
F7 0.00079 -0.00003 0.00030
F8 -0.08653 -0.05758 -0.02715
F9 0.00011 0.00064 -0.00025
F10 -0.00244 0.00028 -0.00079
F11 0.00037 -0.00165 -0.00524
F12 0.00014 0.00148 -0.00032
F13 -0.01000 -0.00029 -0.00233
F14 -0.00073 -0.00056 -0.00225
F15 -0.00076 0.00119 0.00029
F16 0.00010 0.00058 0.00012
F17 0.00625 -0.00134 0.00203
F18 0.00014 -0.00299 -0.00173
F19 -0.00081 -0.00060 0.00105
F20 -0.09300 0.06636 0.01735
F21 -0.00004 0.00096 -0.00015
F22 0.00395 0.00081 -0.00147
F23 -0.00979 -0.00103 -0.01117
F24 0.00087 -0.00017 0.00150
Zr1 -0.00069 -0.00149 0.00225
Zr2 0.01192 0.00243 -0.00027
Zr3 -0.00726 0.00146 0.00268
Zr4 -0.00013 -0.00247 -0.00246
Zr5 -0.11684 0.00081 0.00177
Zr6 0.00034 0.00053 -0.00464
Zr7 -0.01247 0.00011 0.00237
Zr8 0.00863 -0.00051 0.00273
Zr9 -0.00022 -0.00292 -0.00155
Zr10 0.31577 0.00306 0.01931
Po1 -0.00527 -0.01020 -0.00180
Po2 -0.00351 0.00076 0.00054
Po3 0.00154 -0.00065 0.00025
Po4 0.00022 0.00130 0.00090
Po5 0.00023 -0.00166 0.00652
Po6 -0.00166 0.00002 0.00107
Po7 -0.00509 0.00017 -0.00152
Po8 -0.00114 0.00067 0.00039

Zr10 moved by -0.00667 0.01343 0.00003; energy -196633.438359
F1 0.00341 -0.00127 -0.00321
F2 -0.00001 -0.00037 -0.00062
F3 0.00077 0.00149 0.00060
F4 -0.00008 0.00024 -0.00023
F5 -0.00060 -0.00075 0.00319
F6 -0.00381 0.00151 -0.00117
F7 0.00077 0.00347 0.00017
F8 -0.01302 0.00221 -0.00416
F9 -0.00007 0.00092 0.00104
F10 -0.00153 -0.00407 0.00022
F11 0.00374 0.00174 -0.00501
F12 0.00060 -0.00099 0.00341
F13 -0.00302 0.00859 -0.02469
F14 -0.00005 0.00026 0.00082
F15 -0.00143 0.00172 -0.00021
F16 -0.00040 -0.00205 -0.00371
F17 0.00192 0.00399 -0.00027
F18 0.00246 -0.00392 -0.00269
F19 -0.00077 0.00560 0.00035
F20 -0.07235 0.06235 0.01473
F21 0.00017 0.00080 -0.00016
F22 0.00252 -0.01119 0.00012
F23 -0.00658 0.01961 -0.01204
F24 -0.00061 0.00200 0.00132
Zr1 -0.00024 -0.01091 -0.00173
Zr2 0.00657 -0.00124 -0.01152
Zr3 -0.00444 0.00130 0.00669
Zr4 0.00097 -0.00202 -0.00311
Zr5 -0.05239 -0.01911 -0.00135
Zr6 -0.00078 -0.00976 -0.00513
Zr7 -0.00593 -0.00293 -0.00661
Zr8 0.00371 -0.00462 0.04030
Zr9 -0.00110 -0.00104 -0.00193
Zr10 0.13864 -0.13033 0.00202
Po1 0.00424 0.01344 -0.00320
Po2 -0.00281 0.02863 0.02173
Po3 0.00130 0.00159 0.00130
Po4 0.00016 0.00301 0.00144
Po5 0.00278 0.00572 0.00682
Po6 -0.00066 0.00228 0.00191
Po7 -0.00154 0.03410 -0.01524
Po8 -0.00053 -0.00002 -0.00008

Zr10 moved by 0.00667 -0.01343 -0.00003; energy -196633.438363
F1 -0.00329 0.00095 0.00172
F2 0.00005 -0.00009 -0.00042
F3 -0.00035 0.00072 0.00133
F4 -0.00025 0.00081 0.00031
F5 -0.00006 0.00252 -0.00381
F6 0.00283 -0.00060 0.00111
F7 -0.00051 -0.00478 -0.00005
F8 0.01351 -0.00308 0.00238
F9 0.00020 0.00036 -0.00146
F10 0.00041 0.00434 -0.00018
F11 -0.00310 -0.00046 0.00493
F12 0.00001 0.00319 -0.00340
F13 0.00299 -0.00743 0.02351
F14 -0.00016 -0.00109 -0.00011
F15 0.00043 0.00016 0.00288
F16 0.00071 0.00281 0.00341
F17 -0.00073 -0.00392 -0.00111
F18 -0.00168 0.00182 -0.00147
F19 0.00078 -0.00749 -0.00052
F20 0.06610 -0.06045 -0.01488
F21 -0.00008 0.00106 -0.00032
F22 -0.00082 0.01029 -0.00081
F23 0.00527 -0.01971 0.01166
F24 -0.00031 -0.00262 -0.00121
Zr1 -0.00003 0.00980 0.00041
Zr2 -0.00552 0.00250 0.01339
Zr3 0.00526 0.00022 -0.00279
Zr4 -0.00095 -0.00362 0.00028
Zr5 0.05105 0.02095 0.00305
Zr6 0.00130 0.00821 0.00415
Zr7 0.00547 0.00302 0.00974
Zr8 -0.00522 0.00661 -0.03601
Zr9 0.00091 -0.00427 -0.00147
Zr10 -0.13120 0.12990 -0.00156
Po1 -0.00365 -0.01625 0.00355
Po2 0.00248 -0.02966 -0.02207
Po3 -0.00169 -0.00236 -0.00186
Po4 0.00023 -0.00035 0.00044
Po5 -0.00307 -0.00708 -0.00728
Po6 0.00068 -0.00328 -0.00077
Po7 0.00205 -0.03300 0.01479
Po8 -0.00004 0.00137 0.00062

Zr10 moved by -0.00202 -0.00357 0.01443; energy -196633.438263
F1 0.00132 0.00119 0.00441
F2 -0.00015 -0.00090 -0.00164
F3 -0.00003 0.00020 -0.00204
F4 0.00024 -0.00278 -0.00706
F5 0.00000 0.00415 -0.00962
F6 -0.00787 -0.00167 -0.00302
F7 0.00063 0.00064 -0.00193
F8 -0.00467 -0.00923 0.00737
F9 -0.00010 -0.00031 -0.00423
F10 -0.00052 0.00158 0.00028
F11 0.01029 -0.00236 -0.00404
F12 -0.00039 0.00305 -0.00697
F13 0.00042 -0.01007 -0.00527
F14 0.00268 0.00122 -0.00080
F15 -0.00021 0.00001 -0.00205
F16 -0.00088 -0.00551 -0.01202
F17 0.00076 0.00077 0.00369
F18 0.00445 -0.00410 -0.00414
F19 0.00102 0.00240 -0.00942
F20 -0.01138 0.00470 0.01065
F21 0.00026 0.00010 -0.00235
F22 0.00051 -0.00826 -0.00249
F23 0.01636 0.00691 0.06140
F24 -0.00564 0.00388 -0.00193
Zr1 -0.01000 0.00078 0.00800
Zr2 -0.00122 -0.03713 0.02573
Zr3 -0.00323 0.00423 0.00720
Zr4 -0.00093 0.00042 0.01249
Zr5 -0.01493 0.00253 -0.02304
Zr6 0.01021 0.00055 0.00765
Zr7 -0.00117 -0.00058 0.00679
Zr8 -0.00511 0.03100 0.05033
Zr9 0.00070 0.00281 0.01315
Zr10 0.02457 0.03053 -0.18716
Po1 -0.00303 -0.00922 0.00848
Po2 -0.00005 0.02225 0.03704
Po3 -0.00014 -0.00361 0.00307
Po4 0.00015 0.00123 -0.00173
Po5 -0.00287 -0.00197 0.00486
Po6 -0.00018 -0.00017 0.00637
Po7 0.00072 -0.02914 0.01628
Po8 -0.00058 -0.00012 -0.00218

Zr10 moved by 0.00202 0.00357 -0.01443; energy -196633.438274
F1 -0.00128 -0.00154 -0.00585
F2 0.00018 0.00043 0.00060
F3 0.00047 0.00202 0.00395
F4 -0.00057 0.00382 0.00715
F5 -0.00068 -0.00238 0.00899
F6 0.00686 0.00251 0.00294
F7 -0.00037 -0.00191 0.00205
F8 0.00450 0.00790 -0.00939
F9 0.00025 0.00160 0.00381
F10 -0.00062 -0.00128 -0.00022
F11 -0.00951 0.00351 0.00397
F12 0.00100 -0.00087 0.00703
F13 -0.00033 0.01014 0.00428
F14 -0.00283 -0.00203 0.00149
F15 -0.00080 0.00187 0.00473
F16 0.00121 0.00628 0.01174
F17 0.00042 -0.00065 -0.00511
F18 -0.00367 0.00196 0.00001
F19 -0.00098 -0.00432 0.00912
F20 0.01160 -0.00503 -0.01212
F21 -0.00017 0.00177 0.00188
F22 0.00120 0.00734 0.00184
F23 -0.01624 -0.00735 -0.05596
F24 0.00461 -0.00438 0.00205
Zr1 0.00987 -0.00190 -0.00949
Zr2 0.00239 0.03762 -0.02359
Zr3 0.00409 -0.00265 -0.00338
Zr4 0.00096 -0.00610 -0.01534
Zr5 0.01437 -0.00055 0.02490
Zr6 -0.00982 -0.00209 -0.00877
Zr7 0.00063 0.00053 -0.00378
Zr8 0.00341 -0.02808 -0.04614
Zr9 -0.00090 -0.00814 -0.01660
Zr10 -0.02467 -0.02724 0.18445
Po1 0.00356 0.00636 -0.00819
Po2 -0.00013 -0.02410 -0.03825
Po3 -0.00028 0.00286 -0.00367
Po4 0.00024 0.00143 0.00366
Po5 0.00216 0.00118 -0.00537
Po6 0.00022 -0.00089 -0.00524
Po7 -0.00037 0.03085 -0.01685
Po8 0.00002 0.00148 0.00270

Po1 moved by 0.01500 0.00000 0.00000; energy -196633.439205
F1 0.00015 -0.00071 -0.00115
F2 -0.00022 -0.00025 -0.00060
F3 0.00078 0.00110 0.00135
F4 -0.00012 0.00009 0.00009
F5 -0.00095 -0.00160 0.00414
F6 0.00002 0.00044 -0.00003
F7 -0.00025 -0.00204 -0.00052
F8 0.00928 -0.00036 -0.00074
F9 -0.00043 0.00053 -0.00032
F10 0.00178 -0.00722 0.00475
F11 -0.00072 0.00061 -0.00003
F12 -0.00042 0.00343 -0.00416
F13 0.00018 0.00058 -0.00047
F14 -0.00707 -0.00053 -0.00006
F15 -0.00066 0.00085 0.00114
F16 0.00021 0.00084 -0.00017
F17 0.00470 -0.00573 -0.00429
F18 0.00058 -0.00104 -0.00208
F19 -0.00036 0.00053 0.00047
F20 -0.00654 0.00000 -0.00034
F21 0.00029 0.00104 -0.00019
F22 0.00336 0.00691 -0.00508
F23 0.00367 0.00628 0.00351
F24 0.01083 -0.00030 0.00013
Zr1 -0.00276 -0.00065 -0.00070
Zr2 0.00466 0.00357 0.00427
Zr3 0.00062 0.00491 0.00337
Zr4 0.00009 -0.00196 -0.00281
Zr5 0.00481 -0.00622 0.00131
Zr6 0.00384 -0.00053 -0.00062
Zr7 0.00244 -0.00257 -0.00046
Zr8 -0.00058 -0.00314 0.00056
Zr9 0.00071 -0.00340 -0.00036
Zr10 0.00620 0.00843 -0.00037
Po1 -0.06445 -0.00215 -0.00147
Po2 0.00207 0.00186 -0.00615
Po3 -0.00023 -0.00130 0.00170
Po4 -0.00003 0.00126 0.00063
Po5 0.02211 -0.00029 -0.00029
Po6 0.00255 -0.00305 0.00748
Po7 0.00017 0.00099 -0.00203
Po8 -0.00033 0.00076 0.00068

Po1 moved by -0.01500 0.00000 0.00000; energy -196633.439192
F1 -0.00010 0.00036 -0.00036
F2 0.00026 -0.00023 -0.00042
F3 -0.00036 0.00108 0.00057
F4 -0.00021 0.00095 -0.00002
F5 0.00028 0.00331 -0.00472
F6 -0.00099 0.00045 -0.00004
F7 0.00051 0.00078 0.00063
F8 -0.00890 -0.00043 -0.00114
F9 0.00057 0.00074 -0.00011
F10 -0.00295 0.00744 -0.00466
F11 0.00137 0.00062 -0.00001
F12 0.00104 -0.00131 0.00427
F13 -0.00007 -0.00048 -0.00122
F14 0.00690 -0.00035 0.00045
F15 -0.00034 0.00100 0.00154
F16 0.00010 -0.00007 -0.00011
F17 -0.00358 0.00592 0.00289
F18 0.00020 -0.00105 -0.00208
F19 0.00039 -0.00240 -0.00072
F20 0.00630 -0.00028 -0.00054
F21 -0.00021 0.00082 -0.00027
F22 -0.00162 -0.00785 0.00439
F23 -0.00492 -0.00627 -0.00412
F24 -0.01182 -0.00027 0.00001
Zr1 0.00249 -0.00040 -0.00067
Zr2 -0.00306 -0.00241 -0.00180
Zr3 0.00026 -0.00342 0.00056
Zr4 -0.00005 -0.00365 -0.00005
Zr5 -0.00586 0.00855 0.00029
Zr6 -0.00336 -0.00093 -0.00044
Zr7 -0.00345 0.00283 0.00411
Zr8 -0.00106 0.00533 0.00347
Zr9 -0.00092 -0.00188 -0.00309
Zr10 -0.00462 -0.00575 0.00147
Po1 0.06529 -0.00154 0.00104
Po2 -0.00223 -0.00238 0.00649
Po3 -0.00017 0.00052 -0.00229
Po4 0.00042 0.00139 0.00123
Po5 -0.02296 -0.00038 -0.00035
Po6 -0.00254 0.00206 -0.00641
Po7 0.00020 -0.00101 0.00246
Po8 -0.00023 0.00058 -0.00015

Po1 moved by -0.00667 0.01343 0.00003; energy -196633.438993
F1 -0.00009 0.00063 0.00093
F2 0.00012 -0.00024 -0.00059
F3 -0.00010 0.00104 0.00053
F4 -0.00017 0.00077 -0.00049
F5 0.00003 0.00300 -0.00371
F6 -0.00069 0.00074 0.00053
F7 0.00001 -0.00162 0.00046
F8 -0.00400 -0.00128 0.00006
F9 0.00028 0.00064 -0.00084
F10 -0.00505 0.01037 -0.00754
F11 0.00081 0.00353 0.00255
F12 0.00051 0.00114 0.00037
F13 0.00007 0.00037 0.00048
F14 0.00293 -0.00394 0.00425
F15 -0.00040 0.00095 0.00107
F16 0.00013 0.00026 -0.00062
F17 -0.00792 0.00637 0.00600
F18 0.00029 -0.00027 -0.00186
F19 0.00048 -0.00322 -0.00025
F20 0.00304 0.02186 -0.00554
F21 -0.00005 0.00079 -0.00052
F22 0.00318 0.00328 -0.00369
F23 0.00439 0.00135 0.00328
F24 -0.00545 -0.00102 0.00100
Zr1 0.00100 -0.00004 0.00035
Zr2 0.00279 0.00586 0.00503
Zr3 0.00073 -0.00363 -0.00188
Zr4 -0.00005 -0.00326 0.00115
Zr5 -0.01098 0.02376 -0.00081
Zr6 -0.00130 0.00018 0.00021
Zr7 -0.00546 0.00793 0.00797
Zr8 -0.00126 0.00046 -0.00060
Zr9 -0.00039 -0.00246 -0.00031
Zr10 0.00605 0.01662 -0.00059
Po1 0.02946 -0.08733 -0.00211
Po2 -0.00057 -0.00201 0.00171
Po3 0.00011 0.00090 -0.00238
Po4 0.00033 0.00115 0.00083
Po5 -0.01048 -0.00427 0.00012
Po6 -0.00190 -0.00023 -0.00417
Po7 -0.00011 0.00044 -0.00005
Po8 -0.00031 0.00042 -0.00027

Po1 moved by 0.00667 -0.01343 -0.00003; energy -196633.439043
F1 0.00015 -0.00099 -0.00241
F2 -0.00008 -0.00024 -0.00044
F3 0.00051 0.00114 0.00137
F4 -0.00015 0.00027 0.00057
F5 -0.00068 -0.00119 0.00297
F6 -0.00028 0.00015 -0.00060
F7 0.00024 0.00031 -0.00035
F8 0.00427 0.00044 -0.00188
F9 -0.00013 0.00064 0.00041
F10 0.00399 -0.01019 0.00778
F11 -0.00015 -0.00223 -0.00253
F12 0.00009 0.00106 -0.00034
F13 0.00004 -0.00028 -0.00216
F14 -0.00305 0.00304 -0.00370
F15 -0.00059 0.00090 0.00159
F16 0.00019 0.00050 0.00033
F17 0.00888 -0.00610 -0.00727
F18 0.00048 -0.00183 -0.00230
F19 -0.00044 0.00131 -0.00001
F20 -0.00320 -0.02137 0.00447
F21 0.00014 0.00107 0.00004
F22 -0.00150 -0.00415 0.00299
F23 -0.00569 -0.00147 -0.00391
F24 0.00444 0.00044 -0.00085
Zr1 -0.00127 -0.00101 -0.00173
Zr2 -0.00160 -0.00489 -0.00310
Zr3 0.00016 0.00514 0.00579
Zr4 0.00008 -0.00238 -0.00393
Zr5 0.00934 -0.02068 0.00206
Zr6 0.00178 -0.00167 -0.00126
Zr7 0.00481 -0.00797 -0.00475
Zr8 -0.00039 0.00181 0.00460
Zr9 0.00019 -0.00283 -0.00308
Zr10 -0.00464 -0.01444 0.00167
Po1 -0.02770 0.08299 0.00264
Po2 0.00038 0.00149 -0.00128
Po3 -0.00049 -0.00167 0.00177
Po4 0.00006 0.00150 0.00102
Po5 0.00967 0.00364 -0.00075
Po6 0.00192 -0.00078 0.00528
Po7 0.00049 -0.00045 0.00054
Po8 -0.00026 0.00093 0.00079

Po1 moved by -0.00202 -0.00357 0.01443; energy -196633.439106
F1 0.00007 -0.00044 -0.00349
F2 0.00012 -0.00017 -0.00009
F3 0.00033 0.00152 0.00297
F4 -0.00028 0.00124 0.00191
F5 -0.00124 -0.00252 0.00605
F6 -0.00054 0.00078 -0.00022
F7 0.00048 0.00210 0.00063
F8 -0.00130 0.00059 -0.00317
F9 0.00020 0.00042 0.00152
F10 0.00312 -0.00831 0.00510
F11 0.00046 0.00266 0.00002
F12 0.00138 -0.00292 0.00760
F13 -0.00004 -0.00032 -0.00363
F14 0.00091 0.00323 0.02081
F15 -0.00065 0.00103 0.00209
F16 0.00026 0.00096 0.00172
F17 -0.00289 0.00578 -0.00333
F18 0.00035 -0.00096 -0.00203
F19 -0.00025 0.00146 0.00027
F20 0.00074 -0.00942 -0.00281
F21 -0.00005 0.00109 0.00052
F22 -0.00357 -0.01093 0.00601
F23 0.00176 0.00405 -0.00397
F24 -0.00196 0.00150 -0.00183
Zr1 0.00032 -0.00105 -0.00204
Zr2 0.00197 0.00502 0.01068
Zr3 0.00056 -0.00106 0.00386
Zr4 0.00015 -0.00279 -0.00785
Zr5 -0.00086 -0.00588 0.00893
Zr6 -0.00015 0.00048 -0.00052
Zr7 -0.00214 0.00528 0.01103
Zr8 -0.00099 0.00046 0.00436
Zr9 -0.00052 -0.00261 -0.00783
Zr10 -0.00024 -0.00737 0.00905
Po1 0.00805 0.01810 -0.07528
Po2 -0.00389 -0.00280 0.00757
Po3 -0.00050 0.00002 0.00079
Po4 0.00043 0.00166 0.00195
Po5 -0.00354 0.00194 -0.00777
Po6 0.00379 -0.00273 0.00714
Po7 0.00062 -0.00001 0.00204
Po8 -0.00049 0.00087 0.00131

Po1 moved by 0.00202 0.00357 -0.01443; energy -196633.439104
F1 -0.00003 0.00008 0.00198
F2 -0.00009 -0.00031 -0.00094
F3 0.00009 0.00065 -0.00106
F4 -0.00005 -0.00020 -0.00182
F5 0.00056 0.00425 -0.00665
F6 -0.00043 0.00011 0.00014
F7 -0.00022 -0.00335 -0.00052
F8 0.00170 -0.00145 0.00131
F9 -0.00006 0.00086 -0.00195
F10 -0.00417 0.00844 -0.00491
F11 0.00019 -0.00141 -0.00006
F12 -0.00076 0.00505 -0.00750
F13 0.00016 0.00041 0.00193
F14 -0.00107 -0.00397 -0.01963
F15 -0.00035 0.00082 0.00060
F16 0.00006 -0.00019 -0.00199
F17 0.00409 -0.00567 0.00184
F18 0.00043 -0.00114 -0.00212
F19 0.00028 -0.00333 -0.00052
F20 -0.00098 0.00945 0.00193
F21 0.00014 0.00078 -0.00098
F22 0.00517 0.00982 -0.00655
F23 -0.00312 -0.00416 0.00327
F24 0.00095 -0.00205 0.00191
Zr1 -0.00059 0.00001 0.00060
Zr2 -0.00038 -0.00385 -0.00817
Zr3 0.00035 0.00255 0.00007
Zr4 -0.00011 -0.00283 0.00500
Zr5 0.00031 0.00772 -0.00724
Zr6 0.00063 -0.00196 -0.00060
Zr7 0.00092 -0.00493 -0.00698
Zr8 -0.00068 0.00174 -0.00033
Zr9 0.00032 -0.00267 0.00437
Zr10 0.00148 0.00984 -0.00791
Po1 -0.00712 -0.02127 0.07373
Po2 0.00384 0.00235 -0.00737
Po3 0.00010 -0.00083 -0.00132
Po4 -0.00004 0.00099 -0.00008
Po5 0.00270 -0.00263 0.00704
Po6 -0.00387 0.00179 -0.00615
Po7 -0.00023 -0.00003 -0.00156
Po8 -0.00008 0.00048 -0.00077

Po2 moved by 0.01500 0.00000 0.00000; energy -196633.439223
F1 -0.00014 -0.00019 -0.00086
F2 0.00034 -0.00025 -0.00047
F3 0.00319 -0.00033 -0.00533
F4 -0.00034 0.00050 -0.00009
F5 -0.00009 0.00092 0.00021
F6 -0.00048 0.00042 -0.00005
F7 0.00004 -0.00058 0.00006
F8 0.00014 -0.00036 -0.00127
F9 0.00009 0.00065 -0.00020
F10 -0.00065 0.00011 0.00009
F11 0.00030 0.00064 0.00002
F12 0.00047 0.00122 -0.00073
F13 0.00030 0.00009 -0.00066
F14 -0.00001 -0.00059 0.00007
F15 0.00251 0.00247 0.00743
F16 0.00000 0.00042 0.00005
F17 0.00077 -0.00015 -0.00062
F18 0.00038 -0.00111 -0.00204
F19 0.00003 -0.00097 -0.00013
F20 -0.00067 0.00045 -0.00039
F21 -0.00032 0.00091 -0.00023
F22 0.00107 -0.00030 -0.00035
F23 -0.00021 0.00042 -0.00070
F24 -0.00024 -0.00015 0.00028
Zr1 0.00675 0.02094 -0.00325
Zr2 0.00115 0.00040 0.00058
Zr3 0.00060 0.00084 0.00199
Zr4 -0.00017 -0.00363 -0.00095
Zr5 0.00161 0.00087 0.00082
Zr6 0.00607 -0.02017 0.00141
Zr7 -0.00100 -0.00038 0.00200
Zr8 -0.00095 0.00124 0.00184
Zr9 -0.00038 -0.00185 -0.00232
Zr10 0.00395 -0.00031 0.00066
Po1 0.00259 -0.00075 -0.00346
Po2 -0.06150 -0.00153 0.00265
Po3 -0.00131 -0.00059 -0.00043
Po4 0.00271 0.00123 0.00107
Po5 0.00067 -0.00071 0.00230
Po6 0.02836 -0.00050 0.00076
Po7 -0.00404 0.00009 0.00003
Po8 0.00842 0.00057 0.00026

Po2 moved by -0.01500 0.00000 0.00000; energy -196633.439226
F1 0.00017 -0.00016 -0.00062
F2 -0.00030 -0.00023 -0.00056
F3 -0.00273 0.00251 0.00719
F4 0.00001 0.00055 0.00017
F5 -0.00058 0.00085 -0.00086
F6 -0.00049 0.00047 -0.00003
F7 0.00021 -0.00072 0.00005
F8 0.00020 -0.00043 -0.00051
F9 0.00005 0.00063 -0.00022
F10 -0.00049 0.00018 -0.00003
F11 0.00035 0.00061 -0.00004
F12 0.00013 0.00096 0.00076
F13 -0.00018 -0.00004 -0.00107
F14 -0.00017 -0.00025 0.00063
F15 -0.00356 -0.00062 -0.00482
F16 0.00032 0.00035 -0.00033
F17 0.00040 0.00027 -0.00081
F18 0.00041 -0.00099 -0.00211
F19 0.00001 -0.00093 -0.00012
F20 0.00045 -0.00039 -0.00045
F21 0.00041 0.00094 -0.00024
F22 0.00064 -0.00057 -0.00038
F23 -0.00110 -0.00044 0.00001
F24 -0.00074 -0.00042 -0.00015
Zr1 -0.00654 -0.02116 0.00137
Zr2 -0.00006 0.00059 0.00131
Zr3 0.00030 0.00068 0.00188
Zr4 0.00020 -0.00198 -0.00193
Zr5 -0.00217 0.00090 0.00081
Zr6 -0.00609 0.01952 -0.00295
Zr7 0.00047 0.00051 0.00110
Zr8 -0.00072 0.00097 0.00217
Zr9 0.00019 -0.00342 -0.00114
Zr10 -0.00285 0.00225 0.00027
Po1 -0.00171 -0.00184 0.00371
Po2 0.06133 -0.00042 -0.00113
Po3 0.00091 -0.00017 -0.00005
Po4 -0.00231 0.00145 0.00081
Po5 -0.00152 0.00003 -0.00293
Po6 -0.02830 -0.00060 0.00053
Po7 0.00442 -0.00018 0.00047
Po8 -0.00899 0.00074 0.00028

Po2 moved by -0.00667 0.01343 0.00003; energy -196633.438901
F1 0.00004 -0.00029 -0.00062
F2 -0.00015 -0.00005 0.00022
F3 -0.00287 -0.00067 0.00589
F4 -0.00001 0.00032 -0.00030
F5 -0.00055 0.00081 -0.00118
F6 -0.00034 0.00048 -0.00004
F7 0.00016 -0.00130 -0.00023
F8 0.00276 -0.00037 -0.00049
F9 0.00000 0.00058 -0.00045
F10 -0.00051 0.00013 -0.00011
F11 0.00009 0.00061 0.00007
F12 0.00035 0.00153 -0.00119
F13 -0.00002 0.00052 -0.00100
F14 -0.00135 -0.00040 -0.00029
F15 -0.00006 -0.00215 0.00068
F16 0.00017 0.00030 -0.00056
F17 0.00070 -0.00030 -0.00102
F18 0.00040 -0.00085 -0.00219
F19 -0.00006 -0.00092 -0.00009
F20 -0.00274 0.00004 0.00017
F21 0.00023 0.00075 -0.00006
F22 0.00071 0.00073 -0.00072
F23 -0.00013 -0.00258 0.00222
F24 0.00070 -0.00079 -0.00021
Zr1 0.01416 0.02002 -0.00823
Zr2 0.00037 0.00138 0.00168
Zr3 0.00040 0.00119 0.00225
Zr4 0.00060 -0.00102 -0.00214
Zr5 -0.00065 0.00326 0.00219
Zr6 -0.02017 0.03789 -0.00996
Zr7 -0.00049 0.00049 0.00265
Zr8 -0.00068 -0.00014 0.00143
Zr9 -0.00040 -0.00180 -0.00163
Zr10 -0.00179 0.03040 0.02950
Po1 0.00137 -0.00233 -0.00065
Po2 0.02730 -0.10339 -0.01191
Po3 0.00028 0.00506 -0.00056
Po4 -0.00092 0.00189 -0.00057
Po5 -0.00214 -0.00072 -0.00304
Po6 -0.01269 -0.00422 -0.00036
Po7 0.00206 0.01548 0.00427
Po8 -0.00411 0.00040 -0.00335

Po2 moved by 0.00667 -0.01343 -0.00003; energy -196633.438919
F1 0.00000 -0.00007 -0.00090
F2 0.00019 -0.00041 -0.00127
F3 0.00327 0.00289 -0.00399
F4 -0.00032 0.00074 0.00039
F5 -0.00012 0.00095 0.00055
F6 -0.00063 0.00040 -0.00003
F7 0.00008 0.00001 0.00034
F8 -0.00242 -0.00044 -0.00139
F9 0.00013 0.00070 0.00003
F10 -0.00063 0.00015 0.00018
F11 0.00056 0.00064 -0.00010
F12 0.00026 0.00065 0.00125
F13 0.00016 -0.00046 -0.00076
F14 0.00119 -0.00044 0.00099
F15 -0.00091 0.00399 0.00201
F16 0.00015 0.00047 0.00030
F17 0.00045 0.00043 -0.00040
F18 0.00038 -0.00125 -0.00196
F19 0.00010 -0.00097 -0.00015
F20 0.00254 0.00003 -0.00103
F21 -0.00013 0.00112 -0.00040
F22 0.00101 -0.00162 0.00000
F23 -0.00116 0.00252 -0.00284
F24 -0.00169 0.00023 0.00036
Zr1 -0.01416 -0.02103 0.00669
Zr2 0.00075 -0.00038 0.00019
Zr3 0.00050 0.00032 0.00163
Zr4 -0.00057 -0.00463 -0.00072
Zr5 0.00014 -0.00161 -0.00046
Zr6 0.01903 -0.03776 0.00795
Zr7 -0.00006 -0.00037 0.00043
Zr8 -0.00098 0.00234 0.00258
Zr9 0.00023 -0.00353 -0.00182
Zr10 0.00297 -0.02814 -0.02756
Po1 -0.00048 -0.00023 0.00080
Po2 -0.02635 0.10074 0.01254
Po3 -0.00070 -0.00594 0.00000
Po4 0.00133 0.00078 0.00242
Po5 0.00132 0.00006 0.00243
Po6 0.01270 0.00321 0.00156
Po7 -0.00161 -0.01508 -0.00366
Po8 0.00348 0.00098 0.00388

Po2 moved by -0.00202 -0.00357 0.01443; energy -196633.439070
F1 0.00000 -0.00010 -0.00116
F2 0.00001 0.00071 -0.00084
F3 -0.00486 0.00293 0.00880
F4 -0.00024 0.00128 0.00146
F5 -0.00047 0.00036 0.00165
F6 0.00015 0.00049 0.00035
F7 0.00013 0.00011 0.00063
F8 0.00680 0.00094 -0.00183
F9 0.00018 0.00078 0.00027
F10 -0.00060 0.00008 0.00009
F11 -0.00028 0.00067 0.00026
F12 0.00045 0.00005 0.00299
F13 -0.00023 0.00309 0.00288
F14 0.00108 -0.00044 0.00125
F15 0.00381 0.00241 0.00776
F16 0.00033 0.00124 0.00178
F17 0.00050 0.00028 -0.00157
F18 -0.00012 -0.00109 -0.00160
F19 -0.00008 -0.00139 0.00083
F20 -0.00743 0.00144 -0.00153
F21 0.00003 0.00098 0.00024
F22 0.00097 -0.00135 0.00089
F23 -0.00068 -0.00202 0.00374
F24 -0.00171 -0.00004 0.00027
Zr1 -0.00862 -0.01725 0.00953
Zr2 0.00093 0.00234 -0.00206
Zr3 0.00071 0.00019 0.00057
Zr4 -0.00142 -0.00507 -0.00379
Zr5 -0.00011 0.00126 0.00707
Zr6 0.00711 -0.01225 0.00909
Zr7 0.00048 -0.00156 -0.00120
Zr8 -0.00046 0.00135 -0.00335
Zr9 0.00128 -0.00504 -0.00458
Zr10 0.00002 0.01737 0.03704
Po1 -0.00653 -0.00260 0.00758
Po2 0.00995 0.01396 -0.08091
Po3 -0.00006 -0.00359 -0.00380
Po4 -0.00019 -0.00137 0.00424
Po5 0.00373 -0.00122 0.00430
Po6 -0.00380 -0.00045 -0.00289
Po7 0.00075 0.00033 -0.00722
Po8 -0.00150 0.00218 0.00285

Po2 moved by 0.00202 0.00357 -0.01443; energy -196633.439064
F1 0.00004 -0.00026 -0.00034
F2 0.00003 -0.00120 -0.00019
F3 0.00544 -0.00078 -0.00707
F4 -0.00009 -0.00021 -0.00134
F5 -0.00020 0.00139 -0.00225
F6 -0.00111 0.00040 -0.00041
F7 0.00012 -0.00138 -0.00051
F8 -0.00633 -0.00174 -0.00002
F9 -0.00003 0.00049 -0.00067
F10 -0.00053 0.00021 -0.00002
F11 0.00092 0.00058 -0.00028
F12 0.00016 0.00210 -0.00289
F13 0.00035 -0.00292 -0.00450
F14 -0.00122 -0.00040 -0.00053
F15 -0.00492 -0.00058 -0.00517
F16 -0.00001 -0.00045 -0.00201
F17 0.00066 -0.00016 0.00012
F18 0.00089 -0.00101 -0.00254
F19 0.00013 -0.00052 -0.00107
F20 0.00708 -0.00137 0.00064
F21 0.00005 0.00088 -0.00070
F22 0.00075 0.00046 -0.00159
F23 -0.00063 0.00196 -0.00435
F24 0.00070 -0.00052 -0.00013
Zr1 0.00888 0.01682 -0.01106
Zr2 0.00018 -0.00131 0.00390
Zr3 0.00020 0.00131 0.00328
Zr4 0.00147 -0.00052 0.00082
Zr5 -0.00044 0.00051 -0.00531
Zr6 -0.00688 0.01100 -0.01020
Zr7 -0.00100 0.00165 0.00427
Zr8 -0.00119 0.00087 0.00725
Zr9 -0.00151 -0.00022 0.00104
Zr10 0.00112 -0.01431 -0.03445
Po1 0.00722 -0.00001 -0.00715
Po2 -0.01045 -0.01637 0.08012
Po3 -0.00033 0.00278 0.00330
Po4 0.00059 0.00407 -0.00244
Po5 -0.00448 0.00053 -0.00484
Po6 0.00383 -0.00057 0.00403
Po7 -0.00037 -0.00038 0.00764
Po8 0.00096 -0.00082 -0.00227

Po3 moved by 0.01500 0.00000 0.00000; energy -196633.439101
F1 -0.00068 -0.00011 -0.00058
F2 0.00014 -0.00024 -0.00052
F3 -0.00145 0.00227 0.00359
F4 -0.00014 0.00052 0.00002
F5 -0.00036 0.00086 -0.00058
F6 -0.00051 0.00043 -0.00006
F7 0.00010 -0.00063 0.00011
F8 0.00762 0.00366 -0.00656
F9 0.00006 0.00065 -0.00022
F10 -0.00062 0.00018 0.00000
F11 0.00033 0.00061 0.00006
F12 0.00022 0.00117 0.00007
F13 0.00013 0.00009 -0.00086
F14 -0.00012 -0.00041 0.00025
F15 -0.00219 -0.00032 -0.00134
F16 0.00020 0.00035 -0.00020
F17 0.00061 0.00011 -0.00015
F18 0.00041 -0.00106 -0.00207
F19 0.00004 -0.00098 -0.00018
F20 0.01007 -0.00522 0.00670
F21 -0.00004 0.00094 -0.00024
F22 0.00091 -0.00042 -0.00038
F23 -0.00060 -0.00004 -0.00056
F24 -0.00037 -0.00031 0.00010
Zr1 0.02059 0.01597 0.01335
Zr2 0.00053 0.00032 0.00114
Zr3 0.00060 0.00072 0.00200
Zr4 -0.00016 -0.00197 -0.00256
Zr5 0.00468 0.00003 -0.00076
Zr6 0.02096 -0.01720 -0.01473
Zr7 -0.00048 0.00028 0.00178
Zr8 -0.00097 0.00114 0.00210
Zr9 -0.00028 -0.00346 -0.00043
Zr10 -0.00121 0.00180 0.00063
Po1 0.00038 -0.00094 -0.00013
Po2 -0.00120 -0.00027 0.00022
Po3 -0.07773 0.00028 -0.00135
Po4 0.00170 0.00133 0.00080
Po5 -0.00010 -0.00039 0.00028
Po6 -0.00441 -0.00029 0.00068
Po7 0.02691 -0.00012 0.00043
Po8 -0.00359 0.00065 0.00023

Po3 moved by -0.01500 0.00000 0.00000; energy -196633.439107
F1 0.00071 -0.00025 -0.00103
F2 -0.00010 -0.00024 -0.00051
F3 0.00190 -0.00014 -0.00174
F4 -0.00019 0.00051 0.00003
F5 -0.00031 0.00092 -0.00009
F6 -0.00045 0.00045 -0.00002
F7 0.00014 -0.00066 -0.00001
F8 -0.00730 -0.00453 0.00486
F9 0.00009 0.00063 -0.00021
F10 -0.00051 0.00011 0.00005
F11 0.00031 0.00064 -0.00009
F12 0.00038 0.00103 -0.00008
F13 0.00000 0.00002 -0.00084
F14 -0.00006 -0.00042 0.00044
F15 0.00117 0.00212 0.00394
F16 0.00012 0.00041 -0.00010
F17 0.00055 0.00001 -0.00132
F18 0.00036 -0.00104 -0.00208
F19 0.00000 -0.00093 -0.00007
F20 -0.01025 0.00519 -0.00744
F21 0.00013 0.00093 -0.00023
F22 0.00080 -0.00045 -0.00035
F23 -0.00070 -0.00002 -0.00008
F24 -0.00061 -0.00026 0.00003
Zr1 -0.02142 -0.01779 -0.01552
Zr2 0.00057 0.00070 0.00079
Zr3 0.00031 0.00080 0.00196
Zr4 0.00020 -0.00365 -0.00021
Zr5 -0.00523 0.00181 0.00224
Zr6 -0.01992 0.01498 0.01292
Zr7 -0.00004 -0.00020 0.00135
Zr8 -0.00068 0.00107 0.00192
Zr9 0.00008 -0.00184 -0.00293
Zr10 0.00228 0.00020 0.00058
Po1 0.00044 -0.00158 0.00034
Po2 0.00102 -0.00025 0.00024
Po3 0.07733 0.00038 0.00220
Po4 -0.00131 0.00133 0.00107
Po5 -0.00072 -0.00024 -0.00093
Po6 0.00443 -0.00060 0.00053
Po7 -0.02655 0.00015 0.00012
Po8 0.00302 0.00071 0.00031

Po3 moved by -0.00667 0.01343 0.00003; energy -196633.438920
F1 0.00026 -0.00192 0.00116
F2 -0.00004 -0.00007 -0.00013
F3 0.00086 0.00098 0.00068
F4 -0.00005 0.00048 -0.00005
F5 -0.00060 0.00106 -0.00098
F6 -0.00048 0.00037 -0.00004
F7 0.00008 -0.00089 -0.00025
F8 0.00089 -0.00286 -0.00049
F9 0.00006 0.00084 -0.00027
F10 -0.00056 0.00026 -0.00011
F11 0.00030 0.00049 -0.00004
F12 0.00060 0.00131 -0.00095
F13 0.00004 -0.00007 -0.00087
F14 -0.00016 -0.00040 0.00024
F15 0.00034 0.00193 0.00339
F16 -0.00002 0.00028 -0.00036
F17 0.00067 -0.00058 -0.00370
F18 0.00041 -0.00103 -0.00214
F19 -0.00001 -0.00101 -0.00007
F20 -0.00911 0.00172 -0.00626
F21 0.00008 -0.00025 -0.00059
F22 0.00085 -0.00018 -0.00048
F23 -0.00066 -0.00024 0.00000
F24 -0.00036 -0.00026 -0.00009
Zr1 0.00770 0.01656 0.01096
Zr2 0.00063 0.00050 0.00147
Zr3 0.00069 0.00165 0.00176
Zr4 0.00159 -0.00284 -0.00182
Zr5 -0.00263 0.03702 -0.01890
Zr6 -0.02486 0.03000 0.02262
Zr7 -0.00032 -0.00096 0.00268
Zr8 -0.00080 0.00112 0.00206
Zr9 -0.00151 -0.00194 -0.00310
Zr10 0.00155 0.00277 -0.00186
Po1 -0.00038 -0.00053 0.00071
Po2 0.00023 0.00522 -0.00148
Po3 0.03365 -0.09643 -0.01003
Po4 -0.00049 0.00051 0.00224
Po5 0.00020 0.00006 -0.00002
Po6 0.00179 0.01383 0.00455
Po7 -0.01157 -0.00425 0.00006
Po8 0.00115 -0.00226 0.00060

Po3 moved by 0.00667 -0.01343 -0.00003; energy -196633.438916
F1 -0.00021 0.00158 -0.00270
F2 0.00008 -0.00041 -0.00089
F3 -0.00046 0.00121 0.00126
F4 -0.00028 0.00056 0.00013
F5 -0.00006 0.00072 0.00033
F6 -0.00049 0.00052 -0.00003
F7 0.00017 -0.00042 0.00037
F8 -0.00045 0.00206 -0.00143
F9 0.00008 0.00044 -0.00015
F10 -0.00058 0.00005 0.00017
F11 0.00035 0.00076 0.00002
F12 0.00000 0.00089 0.00097
F13 0.00009 0.00017 -0.00083
F14 -0.00001 -0.00044 0.00046
F15 -0.00132 -0.00011 -0.00071
F16 0.00034 0.00049 0.00007
F17 0.00048 0.00074 0.00236
F18 0.00038 -0.00107 -0.00201
F19 0.00006 -0.00089 -0.00018
F20 0.00886 -0.00168 0.00547
F21 -0.00001 0.00210 0.00011
F22 0.00086 -0.00068 -0.00025
F23 -0.00064 0.00018 -0.00064
F24 -0.00063 -0.00031 0.00022
Zr1 -0.00796 -0.01750 -0.01237
Zr2 0.00047 0.00053 0.00044
Zr3 0.00020 -0.00016 0.00212
Zr4 -0.00156 -0.00278 -0.00102
Zr5 0.00196 -0.03644 0.02177
Zr6 0.02661 -0.03246 -0.02502
Zr7 -0.00021 0.00110 0.00042
Zr8 -0.00086 0.00109 0.00195
Zr9 0.00130 -0.00335 -0.00030
Zr10 -0.00044 -0.00069 0.00308
Po1 0.00121 -0.00200 -0.00051
Po2 -0.00039 -0.00561 0.00184
Po3 -0.03521 0.09777 0.00954
Po4 0.00089 0.00218 -0.00037
Po5 -0.00102 -0.00074 -0.00065
Po6 -0.00183 -0.01520 -0.00346
Po7 0.01193 0.00420 0.00048
Po8 -0.00172 0.00362 -0.00001

Po3 moved by -0.00202 -0.00357 0.01443; energy -196633.439038
F1 0.00035 0.00069 0.00724
F2 0.00001 -0.00009 -0.00068
F3 -0.00039 0.00105 0.00104
F4 -0.00039 0.00141 0.00179
F5 -0.00004 0.00041 0.00233
F6 -0.00080 0.00053 0.00026
F7 0.00017 -0.00072 0.00081
F8 -0.01171 -0.00424 0.00616
F9 0.00007 0.00050 0.00032
F10 -0.00046 -0.00002 0.00076
F11 0.00062 0.00087 0.00031
F12 -0.00002 0.00036 0.00293
F13 0.00009 0.00008 -0.00075
F14 0.00015 -0.00045 0.00053
F15 0.00061 0.00124 0.00219
F16 0.00033 0.00104 0.00126
F17 0.00059 0.00043 0.00188
F18 0.00064 -0.00094 -0.00170
F19 0.00005 -0.00082 0.00035
F20 0.01174 -0.00293 0.00598
F21 0.00005 0.00204 0.00021
F22 0.00084 -0.00080 -0.00016
F23 -0.00083 0.00009 -0.00023
F24 -0.00069 -0.00031 0.00041
Zr1 0.01000 0.00524 0.01419
Zr2 0.00037 0.00010 -0.00213
Zr3 0.00031 -0.00019 -0.00052
Zr4 -0.00126 -0.00411 -0.00245
Zr5 -0.00250 -0.02677 0.02176
Zr6 -0.01517 0.00906 0.01745
Zr7 -0.00040 0.00172 -0.00178
Zr8 -0.00096 0.00079 0.00008
Zr9 0.00116 -0.00347 -0.00309
Zr10 0.00023 0.00182 0.00493
Po1 0.00259 -0.00285 0.00102
Po2 -0.00007 -0.00207 -0.00298
Po3 0.00837 0.01550 -0.08494
Po4 0.00001 0.00176 0.00207
Po5 -0.00116 -0.00091 0.00079
Po6 0.00085 -0.00065 -0.00657
Po7 -0.00355 0.00125 -0.00394
Po8 0.00020 0.00436 0.01293

Po3 moved by 0.00202 0.00357 -0.01443; energy -196633.439052
F1 -0.00031 -0.00102 -0.00853
F2 0.00002 -0.00038 -0.00034
F3 0.00080 0.00118 0.00090
F4 0.00006 -0.00036 -0.00169
F5 -0.00062 0.00134 -0.00296
F6 -0.00017 0.00036 -0.00033
F7 0.00008 -0.00058 -0.00069
F8 0.01185 0.00333 -0.00783
F9 0.00007 0.00077 -0.00073
F10 -0.00068 0.00029 -0.00069
F11 0.00003 0.00039 -0.00033
F12 0.00062 0.00181 -0.00287
F13 0.00004 0.00003 -0.00094
F14 -0.00032 -0.00038 0.00017
F15 -0.00160 0.00065 0.00048
F16 -0.00001 -0.00026 -0.00152
F17 0.00057 -0.00028 -0.00327
F18 0.00014 -0.00116 -0.00245
F19 -0.00001 -0.00107 -0.00059
F20 -0.01177 0.00291 -0.00680
F21 0.00004 -0.00016 -0.00067
F22 0.00087 -0.00008 -0.00056
F23 -0.00046 -0.00014 -0.00041
F24 -0.00028 -0.00025 -0.00027
Zr1 -0.01033 -0.00647 -0.01554
Zr2 0.00073 0.00090 0.00397
Zr3 0.00059 0.00168 0.00445
Zr4 0.00127 -0.00153 -0.00045
Zr5 0.00201 0.02669 -0.01883
Zr6 0.01596 -0.01103 -0.01865
Zr7 -0.00012 -0.00160 0.00483
Zr8 -0.00071 0.00142 0.00389
Zr9 -0.00134 -0.00185 -0.00038
Zr10 0.00082 0.00023 -0.00368
Po1 -0.00169 0.00027 -0.00078
Po2 -0.00010 0.00157 0.00347
Po3 -0.00908 -0.01376 0.08289
Po4 0.00039 0.00087 -0.00021
Po5 0.00031 0.00023 -0.00143
Po6 -0.00082 -0.00027 0.00770
Po7 0.00395 -0.00124 0.00442
Po8 -0.00079 -0.00305 -0.01269

Po4 moved by 0.01500 0.00000 0.00000; energy -196633.439206
F1 -0.00009 -0.00014 -0.00117
F2 -0.00607 -0.00021 -0.00052
F3 0.00406 -0.00467 0.00352
F4 -0.00170 -0.00288 -0.00582
F5 0.00215 0.00135 -0.00605
F6 -0.00126 0.00045 -0.00004
F7 0.00016 -0.00137 -0.00002
F8 0.00032 -0.00026 -0.00108
F9 -0.01007 0.00071 -0.00010
F10 -0.00066 0.00025 -0.00035
F11 0.00073 0.00063 0.00000
F12 0.00278 0.00060 0.00573
F13 0.00000 0.00002 -0.00044
F14 -0.00040 -0.00040 0.00039
F15 0.00335 0.00659 -0.00116
F16 -0.00136 0.00371 0.00568
F17 0.00054 -0.00009 -0.00075
F18 0.00119 -0.00103 -0.00208
F19 0.00006 -0.00025 -0.00004
F20 0.00007 -0.00017 -0.00032
F21 0.01132 0.00094 -0.00022
F22 0.00070 -0.00057 0.00003
F23 -0.00057 0.00015 -0.00031
F24 -0.00001 -0.00030 0.00006
Zr1 -0.00035 -0.00291 0.01191
Zr2 0.00071 -0.00073 0.00310
Zr3 0.00009 0.00153 0.00443
Zr4 0.01065 -0.00895 -0.00155
Zr5 0.00048 0.00083 0.00107
Zr6 -0.00070 0.00135 -0.01225
Zr7 0.00014 0.00141 -0.00067
Zr8 -0.00120 0.00031 -0.00047
Zr9 0.00985 0.00277 -0.00204
Zr10 0.00051 0.00098 0.00057
Po1 0.00022 -0.00124 0.00033
Po2 0.00242 -0.00026 0.00014
Po3 0.00131 -0.00039 -0.00026
Po4 -0.06403 0.00248 0.00054
Po5 -0.00035 -0.00036 -0.00054
Po6 0.00691 -0.00055 0.00053
Po7 -0.00162 0.00001 0.00013
Po8 0.02974 0.00067 0.00019

Po4 moved by -0.01500 0.00000 0.00000; energy -196633.439201
F1 0.00013 -0.00020 -0.00033
F2 0.00611 -0.00016 -0.00048
F3 -0.00362 0.00680 -0.00158
F4 0.00137 0.00387 0.00581
F5 -0.00279 0.00041 0.00534
F6 0.00029 0.00044 -0.00003
F7 0.00008 0.00006 0.00014
F8 0.00004 -0.00056 -0.00078
F9 0.01021 0.00088 0.00002
F10 -0.00048 0.00004 0.00042
F11 -0.00008 0.00062 -0.00002
F12 -0.00221 0.00158 -0.00576
F13 0.00013 0.00008 -0.00128
F14 0.00022 -0.00043 0.00033
F15 -0.00437 -0.00479 0.00386
F16 0.00169 -0.00299 -0.00605
F17 0.00062 0.00022 -0.00067
F18 -0.00040 -0.00107 -0.00207
F19 -0.00001 -0.00166 -0.00020
F20 -0.00030 0.00019 -0.00060
F21 -0.01123 0.00086 -0.00028
F22 0.00101 -0.00030 -0.00075
F23 -0.00073 -0.00020 -0.00032
F24 -0.00096 -0.00026 0.00008
Zr1 0.00050 0.00147 -0.01267
Zr2 0.00040 0.00173 -0.00124
Zr3 0.00082 -0.00001 -0.00054
Zr4 -0.01003 0.00267 -0.00153
Zr5 -0.00103 0.00089 0.00063
Zr6 0.00079 -0.00320 0.01181
Zr7 -0.00068 -0.00129 0.00373
Zr8 -0.00047 0.00189 0.00446
Zr9 -0.01062 -0.00872 -0.00161
Zr10 0.00055 0.00107 0.00068
Po1 0.00066 -0.00133 -0.00012
Po2 -0.00260 -0.00024 0.00025
Po3 -0.00171 -0.00035 -0.00028
Po4 0.06441 0.00198 0.00074
Po5 -0.00050 -0.00031 -0.00011
Po6 -0.00689 -0.00046 0.00064
Po7 0.00200 0.00001 0.00019
Po8 -0.03032 0.00074 0.00023

Po4 moved by -0.00667 0.01343 0.00003; energy -196633.439033
F1 0.00011 -0.00015 0.00022
F2 0.00268 0.01173 0.00255
F3 -0.00730 0.00859 -0.00335
F4 0.00165 0.00463 0.00657
F5 -0.00117 -0.00134 0.00331
F6 -0.00011 0.00057 0.00041
F7 0.00001 0.00036 0.00028
F8 -0.00001 -0.00051 -0.00079
F9 0.00451 0.00360 0.00972
F10 -0.00061 -0.00057 0.00060
F11 0.00011 0.00087 0.00022
F12 -0.00108 -0.00066 -0.00152
F13 0.00004 -0.00005 0.00019
F14 -0.00004 -0.00053 0.00017
F15 0.00371 0.00350 -0.00077
F16 -0.00029 0.00159 0.00137
F17 0.00060 0.00035 -0.00024
F18 0.00002 -0.00107 -0.00157
F19 0.00010 -0.00055 0.00003
F20 -0.00006 0.00010 -0.00044
F21 -0.00492 -0.00007 -0.00093
F22 0.00100 -0.00093 -0.00013
F23 -0.00067 0.00015 0.00000
F24 -0.00061 -0.00017 0.00027
Zr1 -0.00556 0.01087 -0.01245
Zr2 0.00019 0.00137 -0.00093
Zr3 0.00088 -0.00041 -0.00236
Zr4 -0.01499 0.02250 0.00216
Zr5 -0.00059 0.00025 -0.00052
Zr6 0.00638 0.00861 -0.00173
Zr7 -0.00019 -0.00027 0.00163
Zr8 -0.00095 0.00063 -0.00027
Zr9 0.00610 0.01810 0.00212
Zr10 0.00057 0.00276 0.00099
Po1 0.00048 -0.00151 0.00026
Po2 -0.00132 0.00024 -0.00220
Po3 -0.00086 -0.00120 -0.00007
Po4 0.02825 -0.08388 -0.00619
Po5 -0.00042 -0.00050 0.00004
Po6 -0.00299 -0.00117 0.00183
Po7 0.00105 -0.00257 0.00357
Po8 -0.01368 -0.00328 -0.00194

Po4 moved by 0.00667 -0.01343 -0.00003; energy -196633.438987
F1 -0.00007 -0.00020 -0.00173
F2 -0.00272 -0.01251 -0.00362
F3 0.00789 -0.00667 0.00538
F4 -0.00200 -0.00365 -0.00656
F5 0.00049 0.00313 -0.00398
F6 -0.00086 0.00032 -0.00048
F7 0.00023 -0.00166 -0.00018
F8 0.00036 -0.00032 -0.00107
F9 -0.00442 -0.00220 -0.01010
F10 -0.00053 0.00086 -0.00053
F11 0.00054 0.00038 -0.00025
F12 0.00168 0.00282 0.00155
F13 0.00009 0.00016 -0.00189
F14 -0.00013 -0.00031 0.00053
F15 -0.00469 -0.00163 0.00346
F16 0.00061 -0.00077 -0.00158
F17 0.00056 -0.00023 -0.00119
F18 0.00076 -0.00103 -0.00259
F19 -0.00005 -0.00135 -0.00029
F20 -0.00016 -0.00007 -0.00049
F21 0.00511 0.00194 0.00048
F22 0.00071 0.00006 -0.00059
F23 -0.00062 -0.00021 -0.00065
F24 -0.00036 -0.00040 -0.00013
Zr1 0.00572 -0.01202 0.01155
Zr2 0.00090 -0.00036 0.00283
Zr3 0.00002 0.00192 0.00629
Zr4 0.01634 -0.02958 -0.00590
Zr5 0.00003 0.00147 0.00225
Zr6 -0.00579 -0.01001 0.00061
Zr7 -0.00034 0.00040 0.00147
Zr8 -0.00072 0.00155 0.00425
Zr9 -0.00670 -0.02352 -0.00581
Zr10 0.00050 -0.00067 0.00030
Po1 0.00040 -0.00106 -0.00005
Po2 0.00111 -0.00078 0.00257
Po3 0.00048 0.00045 -0.00048
Po4 -0.02931 0.08866 0.00887
Po5 -0.00042 -0.00018 -0.00070
Po6 0.00299 0.00022 -0.00066
Po7 -0.00066 0.00249 -0.00318
Po8 0.01303 0.00455 0.00236

Po4 moved by -0.00202 -0.00357 0.01443; energy -196633.439150
F1 0.00009 -0.00004 0.00084
F2 0.00083 -0.00007 -0.00242
F3 0.00201 -0.00292 -0.00540
F4 0.00047 0.00337 0.00568
F5 -0.00367 -0.00002 0.00660
F6 -0.00033 0.00068 0.00062
F7 0.00012 0.00001 0.00058
F8 0.00033 -0.00046 -0.00082
F9 0.00143 0.01166 0.01173
F10 -0.00066 -0.00059 0.00109
F11 0.00023 0.00100 0.00044
F12 0.00301 0.00030 0.00549
F13 -0.00002 0.00018 0.00129
F14 0.00000 -0.00065 0.00143
F15 -0.00334 -0.00469 -0.00432
F16 -0.00004 0.00231 0.00398
F17 0.00059 0.00049 0.00036
F18 0.00024 -0.00092 -0.00131
F19 0.00003 -0.00055 0.00037
F20 -0.00032 0.00015 -0.00039
F21 -0.00149 0.00007 -0.00031
F22 0.00097 -0.00115 0.00065
F23 -0.00065 0.00039 0.00059
F24 -0.00059 -0.00023 0.00078
Zr1 0.01054 -0.00811 0.01949
Zr2 0.00059 0.00195 -0.00458
Zr3 0.00091 -0.00073 -0.00331
Zr4 -0.00012 -0.00265 0.00189
Zr5 -0.00027 0.00047 -0.00142
Zr6 -0.01031 -0.00909 0.02309
Zr7 -0.00033 0.00106 -0.00350
Zr8 -0.00116 0.00001 -0.00280
Zr9 -0.00278 -0.00392 0.00150
Zr10 0.00055 0.00113 -0.00200
Po1 0.00019 -0.00148 0.00092
Po2 -0.00027 -0.00197 0.00386
Po3 -0.00054 0.00117 0.00114
Po4 0.00881 0.01660 -0.06972
Po5 -0.00027 -0.00056 0.00077
Po6 -0.00098 -0.00393 0.00177
Po7 0.00049 0.00223 0.01157
Po8 -0.00428 -0.00054 -0.00614

Po4 moved by 0.00202 0.00357 -0.01443; energy -196633.439142
F1 -0.00005 -0.00031 -0.00235
F2 -0.00079 -0.00033 0.00140
F3 -0.00165 0.00516 0.00730
F4 -0.00079 -0.00229 -0.00559
F5 0.00308 0.00175 -0.00737
F6 -0.00063 0.00020 -0.00069
F7 0.00013 -0.00131 -0.00047
F8 0.00004 -0.00036 -0.00105
F9 -0.00129 -0.01062 -0.01230
F10 -0.00047 0.00087 -0.00102
F11 0.00042 0.00025 -0.00046
F12 -0.00246 0.00186 -0.00555
F13 0.00014 -0.00007 -0.00298
F14 -0.00017 -0.00018 -0.00073
F15 0.00239 0.00656 0.00699
F16 0.00036 -0.00152 -0.00425
F17 0.00057 -0.00036 -0.00178
F18 0.00054 -0.00118 -0.00284
F19 0.00001 -0.00135 -0.00061
F20 0.00009 -0.00012 -0.00055
F21 0.00157 0.00179 -0.00018
F22 0.00073 0.00028 -0.00138
F23 -0.00064 -0.00044 -0.00123
F24 -0.00038 -0.00033 -0.00065
Zr1 -0.01012 0.00678 -0.02023
Zr2 0.00053 -0.00097 0.00647
Zr3 -0.00001 0.00226 0.00718
Zr4 0.00017 -0.00301 -0.00480
Zr5 -0.00028 0.00124 0.00315
Zr6 0.00979 0.00713 -0.02307
Zr7 -0.00022 -0.00097 0.00658
Zr8 -0.00050 0.00221 0.00678
Zr9 0.00263 -0.00126 -0.00497
Zr10 0.00051 0.00091 0.00326
Po1 0.00068 -0.00109 -0.00071
Po2 0.00010 0.00139 -0.00339
Po3 0.00012 -0.00194 -0.00166
Po4 -0.00815 -0.01313 0.07009
Po5 -0.00057 -0.00011 -0.00142
Po6 0.00098 0.00289 -0.00058
Po7 -0.00009 -0.00214 -0.01085
Po8 0.00369 0.00185 0.00662

Po5 moved by 0.01500 0.00000 0.00000; energy -196633.439273
F1 0.00073 0.00145 -0.00103
F2 0.00014 -0.00024 -0.00045
F3 -0.00002 0.00112 0.00082
F4 -0.00025 0.00110 0.00032
F5 -0.00122 0.00235 -0.00334
F6 -0.00123 0.00044 -0.00004
F7 0.00001 0.00275 0.00047
F8 -0.00472 -0.00042 -0.00102
F9 0.00057 0.00069 -0.00015
F10 0.00269 0.00568 -0.00322
F11 0.00150 0.00063 -0.00002
F12 -0.00054 -0.00037 0.00299
F13 0.00080 -0.00161 -0.00059
F14 0.01347 -0.00046 0.00041
F15 -0.00023 0.00092 0.00137
F16 0.00007 -0.00018 -0.00040
F17 0.00253 0.00987 0.00366
F18 0.00047 -0.00109 -0.00207
F19 -0.00012 -0.00436 -0.00053
F20 0.00664 -0.00008 -0.00055
F21 -0.00018 0.00087 -0.00025
F22 0.00428 -0.00609 0.00295
F23 0.00144 -0.00997 -0.00465
F24 -0.00784 -0.00020 0.00004
Zr1 0.00200 -0.00052 -0.00061
Zr2 0.00613 0.00193 -0.00479
Zr3 0.00063 -0.00400 0.00112
Zr4 -0.00018 -0.00391 -0.00012
Zr5 -0.00107 -0.00253 0.00300
Zr6 -0.00127 -0.00073 -0.00057
Zr7 0.00513 -0.00125 0.00751
Zr8 -0.00067 0.00589 0.00294
Zr9 -0.00075 -0.00158 -0.00308
Zr10 -0.00002 0.00421 -0.00134
Po1 0.02297 -0.00131 -0.00001
Po2 0.00100 -0.00166 0.00426
Po3 0.00010 0.00044 -0.00081
Po4 0.00027 0.00136 0.00110
Po5 -0.05455 -0.00003 -0.00033
Po6 0.00133 0.00119 -0.00387
Po7 0.00049 -0.00091 0.00093
Po8 -0.00055 0.00062 0.00003

Po5 moved by -0.01500 0.00000 0.00000; energy -196633.439285
F1 -0.00070 -0.00181 -0.00047
F2 -0.00010 -0.00024 -0.00058
F3 0.00044 0.00107 0.00110
F4 -0.00008 -0.00005 -0.00025
F5 0.00057 -0.00062 0.00273
F6 0.00027 0.00044 -0.00004
F7 0.00023 -0.00399 -0.00036
F8 0.00510 -0.00058 -0.00081
F9 -0.00043 0.00058 -0.00027
F10 -0.00384 -0.00545 0.00332
F11 -0.00085 0.00062 -0.00001
F12 0.00113 0.00252 -0.00292
F13 -0.00068 0.00171 -0.00109
F14 -0.01364 -0.00037 0.00030
F15 -0.00077 0.00093 0.00130
F16 0.00025 0.00095 0.00011
F17 -0.00143 -0.00971 -0.00508
F18 0.00031 -0.00097 -0.00211
F19 0.00017 0.00252 0.00027
F20 -0.00688 0.00012 -0.00039
F21 0.00027 0.00100 -0.00022
F22 -0.00255 0.00515 -0.00363
F23 -0.00269 0.00995 0.00402
F24 0.00686 -0.00045 -0.00009
Zr1 -0.00227 -0.00053 -0.00077
Zr2 -0.00555 -0.00076 0.00731
Zr3 0.00025 0.00547 0.00283
Zr4 0.00021 -0.00170 -0.00273
Zr5 0.00074 0.00447 -0.00132
Zr6 0.00176 -0.00074 -0.00047
Zr7 -0.00515 0.00152 -0.00379
Zr8 -0.00098 -0.00372 0.00110
Zr9 0.00056 -0.00369 -0.00035
Zr10 0.00086 -0.00190 0.00251
Po1 -0.02210 -0.00120 0.00021
Po2 -0.00118 0.00114 -0.00389
Po3 -0.00051 -0.00123 0.00022
Po4 0.00012 0.00129 0.00075
Po5 0.05372 -0.00116 -0.00137
Po6 -0.00129 -0.00218 0.00496
Po7 -0.00010 0.00088 -0.00050
Po8 -0.00003 0.00073 0.00049

Po5 moved by -0.00667 0.01343 0.00003; energy -196633.439125
F1 0.00085 0.00108 0.00040
F2 -0.00005 -0.00026 -0.00065
F3 0.00030 0.00103 0.00075
F4 -0.00008 0.00020 -0.00042
F5 0.00071 0.00015 0.00023
F6 -0.00015 0.00074 0.00019
F7 0.00028 -0.00408 -0.00044
F8 0.00230 0.01318 -0.00223
F9 -0.00016 0.00056 -0.00085
F10 0.00205 0.00117 -0.00205
F11 -0.00021 0.00078 0.00060
F12 0.00006 0.00172 -0.00220
F13 -0.00143 0.00273 0.00011
F14 -0.00636 0.00054 -0.00008
F15 -0.00060 0.00088 0.00111
F16 0.00015 0.00058 -0.00036
F17 0.00680 0.00717 0.00600
F18 0.00037 0.00183 -0.00366
F19 -0.00003 -0.00130 -0.00027
F20 -0.00320 -0.00022 0.00001
F21 0.00014 0.00085 -0.00047
F22 -0.00473 0.00563 -0.00534
F23 -0.00887 0.01615 0.01026
F24 0.00287 -0.00165 0.00752
Zr1 -0.00111 0.00027 -0.00006
Zr2 -0.00896 0.01005 0.01232
Zr3 -0.00004 -0.00016 -0.00053
Zr4 0.00006 -0.00221 -0.00048
Zr5 -0.00123 0.00866 0.00040
Zr6 0.00094 -0.00036 0.00026
Zr7 0.00435 0.01087 0.00735
Zr8 -0.00053 -0.00411 -0.00132
Zr9 0.00026 -0.00301 0.00041
Zr10 0.00161 0.00696 0.00178
Po1 -0.00956 -0.00521 0.00131
Po2 -0.00090 -0.00020 -0.00260
Po3 -0.00040 -0.00039 -0.00049
Po4 0.00014 0.00114 0.00059
Po5 0.02438 -0.07131 -0.02774
Po6 -0.00005 -0.00182 0.00136
Po7 0.00019 0.00080 -0.00071
Po8 -0.00016 0.00054 0.00007

Po5 moved by 0.00667 -0.01343 -0.00003; energy -196633.439134
F1 -0.00084 -0.00147 -0.00189
F2 0.00008 -0.00022 -0.00038
F3 0.00012 0.00115 0.00116
F4 -0.00025 0.00084 0.00049
F5 -0.00136 0.00162 -0.00088
F6 -0.00082 0.00014 -0.00026
F7 -0.00004 0.00275 0.00055
F8 -0.00187 -0.01375 0.00034
F9 0.00030 0.00072 0.00042
F10 -0.00318 -0.00086 0.00211
F11 0.00086 0.00046 -0.00062
F12 0.00055 0.00049 0.00218
F13 0.00163 -0.00272 -0.00178
F14 0.00611 -0.00136 0.00081
F15 -0.00039 0.00096 0.00156
F16 0.00017 0.00019 0.00007
F17 -0.00558 -0.00700 -0.00735
F18 0.00041 -0.00395 -0.00046
F19 0.00008 -0.00063 0.00001
F20 0.00287 0.00024 -0.00092
F21 -0.00005 0.00102 -0.00001
F22 0.00652 -0.00652 0.00471
F23 0.00739 -0.01581 -0.01061
F24 -0.00381 0.00099 -0.00740
Zr1 0.00084 -0.00135 -0.00132
Zr2 0.00978 -0.00909 -0.01008
Zr3 0.00095 0.00172 0.00441
Zr4 -0.00003 -0.00341 -0.00232
Zr5 0.00089 -0.00676 0.00123
Zr6 -0.00045 -0.00110 -0.00130
Zr7 -0.00478 -0.01083 -0.00434
Zr8 -0.00114 0.00631 0.00537
Zr9 -0.00044 -0.00229 -0.00378
Zr10 -0.00099 -0.00426 -0.00077
Po1 0.01041 0.00262 -0.00108
Po2 0.00072 -0.00034 0.00299
Po3 0.00000 -0.00038 -0.00005
Po4 0.00025 0.00151 0.00125
Po5 -0.02478 0.06954 0.02662
Po6 0.00007 0.00082 -0.00017
Po7 0.00020 -0.00081 0.00111
Po8 -0.00041 0.00081 0.00045

Po5 moved by -0.00202 -0.00357 0.01443; energy -196633.439221
F1 -0.00099 -0.00182 -0.00367
F2 -0.00004 -0.00017 -0.00004
F3 0.00040 0.00123 0.00182
F4 -0.00031 0.00137 0.00211
F5 0.00011 -0.00148 0.00520
F6 -0.00037 0.00037 -0.00032
F7 -0.00017 0.00309 0.00038
F8 0.00085 -0.00828 -0.00290
F9 -0.00001 0.00060 0.00169
F10 -0.00581 -0.00635 0.00338
F11 0.00015 0.00060 -0.00104
F12 0.00007 -0.00096 0.00470
F13 0.00091 -0.00113 -0.00381
F14 -0.00192 -0.00137 -0.00097
F15 -0.00071 0.00125 0.00333
F16 0.00033 0.00139 0.00204
F17 0.00268 0.00456 -0.00490
F18 0.00036 -0.00383 -0.00036
F19 0.00036 0.00370 0.00031
F20 -0.00073 0.00069 -0.00255
F21 0.00010 0.00112 0.00066
F22 0.00527 -0.00549 0.00216
F23 -0.00332 0.00718 -0.00332
F24 0.00045 0.01092 0.01670
Zr1 -0.00043 0.00059 -0.00171
Zr2 0.00019 0.00064 0.01821
Zr3 0.00046 0.00185 0.00483
Zr4 0.00039 -0.00290 -0.00807
Zr5 0.00666 0.00418 0.00570
Zr6 0.00035 -0.00133 -0.00239
Zr7 -0.00165 0.00027 0.01692
Zr8 -0.00088 0.00093 0.00464
Zr9 -0.00027 -0.00279 -0.00856
Zr10 -0.00625 0.00317 0.00601
Po1 -0.00258 0.00023 -0.00745
Po2 0.00234 -0.00161 0.00438
Po3 0.00036 0.00002 0.00126
Po4 -0.00001 0.00165 0.00211
Po5 0.00734 -0.01091 -0.06607
Po6 -0.00313 -0.00252 0.00635
Po7 -0.00049 0.00052 0.00177
Po8 -0.00007 0.00085 0.00155

Po5 moved by 0.00202 0.00357 -0.01443; energy -196633.439234
F1 0.00100 0.00144 0.00216
F2 0.00007 -0.00031 -0.00099
F3 0.00002 0.00096 0.00011
F4 -0.00002 -0.00032 -0.00203
F5 -0.00078 0.00323 -0.00582
F6 -0.00059 0.00051 0.00025
F7 0.00040 -0.00436 -0.00027
F8 -0.00049 0.00740 0.00107
F9 0.00015 0.00068 -0.00210
F10 0.00456 0.00651 -0.00325
F11 0.00050 0.00064 0.00101
F12 0.00054 0.00316 -0.00467
F13 -0.00077 0.00122 0.00211
F14 0.00170 0.00049 0.00167
F15 -0.00029 0.00059 -0.00065
F16 -0.00001 -0.00061 -0.00231
F17 -0.00159 -0.00458 0.00337
F18 0.00041 0.00166 -0.00373
F19 -0.00031 -0.00554 -0.00055
F20 0.00050 -0.00068 0.00163
F21 -0.00001 0.00075 -0.00113
F22 -0.00349 0.00456 -0.00285
F23 0.00208 -0.00732 0.00258
F24 -0.00140 -0.01123 -0.01625
Zr1 0.00017 -0.00166 0.00027
Zr2 0.00024 0.00074 -0.01531
Zr3 0.00043 -0.00031 -0.00090
Zr4 -0.00036 -0.00271 0.00520
Zr5 -0.00709 -0.00227 -0.00407
Zr6 0.00014 -0.00011 0.00131
Zr7 0.00154 0.00008 -0.01317
Zr8 -0.00078 0.00128 -0.00061
Zr9 0.00008 -0.00251 0.00512
Zr10 0.00722 -0.00098 -0.00485
Po1 0.00345 -0.00288 0.00769
Po2 -0.00257 0.00112 -0.00406
Po3 -0.00076 -0.00081 -0.00181
Po4 0.00040 0.00100 -0.00025
Po5 -0.00794 0.00963 0.06383
Po6 0.00324 0.00159 -0.00535
Po7 0.00087 -0.00055 -0.00130
Po8 -0.00050 0.00051 -0.00102

Po6 moved by 0.01500 0.00000 0.00000; energy -196633.439202
F1 0.00033 -0.00025 -0.00098
F2 -0.00037 -0.00024 -0.00054
F3 0.00277 0.00173 0.00746
F4 -0.00030 0.00041 -0.00027
F5 -0.00029 0.00058 -0.00036
F6 -0.00049 0.00047 -0.00003
F7 0.00014 -0.00071 0.00013
F8 0.00044 -0.00071 -0.00115
F9 -0.00040 0.00063 -0.00022
F10 -0.00040 -0.00006 -0.00005
F11 0.00029 0.00059 -0.00006
F12 0.00043 0.00125 0.00021
F13 -0.00006 0.00006 -0.00073
F14 -0.00008 -0.00024 0.00054
F15 0.00223 0.00014 -0.00514
F16 0.00001 0.00047 0.00010
F17 0.00102 -0.00050 -0.00030
F18 0.00041 -0.00100 -0.00211
F19 -0.00009 -0.00093 -0.00020
F20 -0.00049 -0.00019 -0.00003
F21 0.00036 0.00093 -0.00024
F22 0.00079 -0.00032 -0.00038
F23 -0.00055 0.00021 -0.00042
F24 -0.00011 -0.00041 -0.00010
Zr1 0.00929 -0.02133 0.00401
Zr2 0.00008 0.00082 0.00099
Zr3 0.00033 0.00078 0.00218
Zr4 0.00020 -0.00205 -0.00075
Zr5 0.00245 0.00251 0.00088
Zr6 0.00915 0.01949 -0.00543
Zr7 0.00013 0.00023 0.00160
Zr8 -0.00072 0.00088 0.00191
Zr9 0.00006 -0.00336 -0.00220
Zr10 0.00221 0.00114 0.00062
Po1 0.00298 -0.00217 0.00425
Po2 0.02822 -0.00042 0.00022
Po3 -0.00462 -0.00061 -0.00006
Po4 0.00710 0.00140 0.00092
Po5 0.00089 0.00025 -0.00329
Po6 -0.06441 -0.00044 -0.00150
Po7 -0.00062 0.00017 0.00047
Po8 0.00170 0.00080 0.00014

Po6 moved by -0.01500 0.00000 0.00000; energy -196633.439202
F1 -0.00030 -0.00015 -0.00056
F2 0.00041 -0.00024 -0.00048
F3 -0.00236 0.00045 -0.00561
F4 -0.00002 0.00063 0.00035
F5 -0.00038 0.00118 -0.00028
F6 -0.00047 0.00042 -0.00004
F7 0.00011 -0.00059 -0.00002
F8 -0.00005 -0.00007 -0.00063
F9 0.00054 0.00064 -0.00021
F10 -0.00074 0.00034 0.00011
F11 0.00035 0.00066 0.00004
F12 0.00017 0.00094 -0.00019
F13 0.00018 0.00004 -0.00094
F14 -0.00010 -0.00059 0.00016
F15 -0.00320 0.00171 0.00773
F16 0.00031 0.00030 -0.00037
F17 0.00016 0.00066 -0.00116
F18 0.00037 -0.00110 -0.00204
F19 0.00013 -0.00097 -0.00004
F20 0.00022 0.00025 -0.00081
F21 -0.00028 0.00092 -0.00023
F22 0.00092 -0.00054 -0.00035
F23 -0.00075 -0.00026 -0.00023
F24 -0.00085 -0.00015 0.00023
Zr1 -0.01002 0.02111 -0.00592
Zr2 0.00102 0.00020 0.00092
Zr3 0.00058 0.00074 0.00174
Zr4 -0.00016 -0.00355 -0.00213
Zr5 -0.00304 -0.00095 0.00049
Zr6 -0.00816 -0.02014 0.00386
Zr7 -0.00066 -0.00014 0.00151
Zr8 -0.00094 0.00133 0.00207
Zr9 -0.00026 -0.00191 -0.00126
Zr10 -0.00113 0.00098 0.00053
Po1 -0.00211 -0.00042 -0.00399
Po2 -0.02843 -0.00021 0.00028
Po3 0.00422 -0.00024 -0.00047
Po4 -0.00671 0.00123 0.00098
Po5 -0.00173 -0.00093 0.00267
Po6 0.06445 -0.00197 0.00390
Po7 0.00100 -0.00017 0.00007
Po8 -0.00228 0.00056 0.00038

Po6 moved by -0.00667 0.01343 0.00003; energy -196633.438850
F1 -0.00013 0.00061 -0.00053
F2 0.00022 -0.00037 -0.00041
F3 0.00128 -0.00192 0.00076
F4 -0.00013 0.00054 -0.00019
F5 -0.00023 0.00141 -0.00165
F6 -0.00062 0.00046 -0.00002
F7 0.00014 -0.00061 0.00005
F8 -0.00239 -0.00013 -0.00023
F9 0.00036 0.00018 -0.00071
F10 -0.00055 0.00161 -0.00031
F11 0.00058 0.00065 0.00015
F12 0.00011 0.00086 -0.00049
F13 0.00016 -0.00007 -0.00070
F14 0.00120 -0.00056 -0.00054
F15 -0.00390 -0.00142 0.00682
F16 0.00025 0.00015 -0.00068
F17 -0.00040 -0.00219 0.00146
F18 0.00037 -0.00086 -0.00214
F19 0.00011 -0.00166 -0.00036
F20 0.00284 0.00033 0.00018
F21 -0.00013 0.00094 -0.00019
F22 0.00083 -0.00047 -0.00045
F23 -0.00086 -0.00059 -0.00041
F24 -0.00206 -0.00068 0.00002
Zr1 -0.02430 0.04253 -0.01466
Zr2 0.00115 0.00077 0.00202
Zr3 0.00043 -0.00052 0.00098
Zr4 -0.00100 -0.00166 -0.00153
Zr5 -0.00029 0.03043 0.03296
Zr6 0.01497 0.02183 -0.00889
Zr7 -0.00030 0.00086 0.00206
Zr8 -0.00091 0.00166 0.00217
Zr9 0.00066 -0.00062 -0.00164
Zr10 -0.00063 0.00353 0.00153
Po1 -0.00295 -0.00174 -0.00433
Po2 -0.01265 -0.00391 -0.00061
Po3 0.00195 0.01448 0.00312
Po4 -0.00294 0.00059 -0.00240
Po5 0.00050 -0.00116 -0.00086
Po6 0.02992 -0.10952 -0.00861
Po7 0.00056 0.00528 0.00018
Po8 -0.00120 0.00092 -0.00088

Po6 moved by 0.00667 -0.01343 -0.00003; energy -196633.438876
F1 0.00016 -0.00102 -0.00105
F2 -0.00018 -0.00010 -0.00062
F3 -0.00082 0.00411 0.00119
F4 -0.00020 0.00051 0.00027
F5 -0.00044 0.00033 0.00104
F6 -0.00034 0.00043 -0.00005
F7 0.00010 -0.00069 0.00006
F8 0.00283 -0.00065 -0.00158
F9 -0.00021 0.00109 0.00029
F10 -0.00058 -0.00135 0.00037
F11 0.00006 0.00060 -0.00017
F12 0.00050 0.00132 0.00053
F13 -0.00004 0.00017 -0.00099
F14 -0.00140 -0.00027 0.00126
F15 0.00287 0.00330 -0.00414
F16 0.00007 0.00063 0.00041
F17 0.00155 0.00230 -0.00289
F18 0.00041 -0.00124 -0.00201
F19 -0.00007 -0.00022 0.00011
F20 -0.00312 -0.00029 -0.00113
F21 0.00021 0.00093 -0.00028
F22 0.00088 -0.00040 -0.00028
F23 -0.00042 0.00056 -0.00023
F24 0.00111 0.00012 0.00012
Zr1 0.02233 -0.04180 0.01211
Zr2 -0.00006 0.00026 -0.00016
Zr3 0.00047 0.00204 0.00293
Zr4 0.00104 -0.00399 -0.00134
Zr5 -0.00010 -0.02852 -0.03045
Zr6 -0.01421 -0.02323 0.00765
Zr7 -0.00022 -0.00075 0.00102
Zr8 -0.00075 0.00053 0.00181
Zr9 -0.00086 -0.00469 -0.00180
Zr10 0.00171 -0.00154 -0.00028
Po1 0.00386 -0.00081 0.00458
Po2 0.01247 0.00339 0.00109
Po3 -0.00228 -0.01485 -0.00356
Po4 0.00328 0.00208 0.00427
Po5 -0.00133 0.00050 0.00015
Po6 -0.02874 0.10618 0.01011
Po7 -0.00018 -0.00540 0.00027
Po8 0.00065 0.00044 0.00140

Po6 moved by -0.00202 -0.00357 0.01443; energy -196633.438985
F1 0.00023 0.00354 0.00343
F2 -0.00003 0.00004 -0.00048
F3 0.00556 0.00248 0.00999
F4 -0.00027 0.00144 0.00213
F5 -0.00067 -0.00014 0.00222
F6 -0.00114 0.00048 0.00034
F7 0.00020 -0.00113 0.00095
F8 -0.00620 0.00099 -0.00141
F9 0.00001 0.00085 0.00071
F10 -0.00077 -0.00075 0.00130
F11 0.00096 0.00063 0.00022
F12 0.00055 0.00050 0.00165
F13 0.00013 0.00014 -0.00131
F14 -0.00127 -0.00049 0.00111
F15 -0.00651 0.00253 0.01205
F16 0.00025 0.00115 0.00132
F17 0.00052 -0.00183 0.00312
F18 0.00092 -0.00112 -0.00164
F19 0.00007 -0.00014 0.00041
F20 0.00711 0.00148 -0.00138
F21 0.00009 0.00095 -0.00037
F22 0.00094 -0.00054 -0.00034
F23 -0.00062 0.00005 -0.00125
F24 0.00069 -0.00001 0.00026
Zr1 0.00824 -0.01486 0.01049
Zr2 -0.00004 -0.00133 -0.00124
Zr3 0.00020 0.00110 -0.00349
Zr4 0.00154 -0.00439 -0.00393
Zr5 -0.00045 0.01937 0.03957
Zr6 -0.01033 -0.02002 0.01178
Zr7 -0.00083 0.00184 -0.00121
Zr8 -0.00121 0.00057 0.00084
Zr9 -0.00146 -0.00390 -0.00373
Zr10 0.00002 0.00159 0.00642
Po1 0.00746 -0.00273 0.00748
Po2 -0.00378 -0.00024 -0.00325
Po3 0.00043 0.00009 -0.00729
Po4 -0.00077 0.00282 0.00335
Po5 -0.00532 -0.00159 0.00558
Po6 0.00566 0.01568 -0.09322
Po7 0.00031 -0.00306 -0.00336
Po8 -0.00040 -0.00205 0.00224

Po6 moved by 0.00202 0.00357 -0.01443; energy -196633.438966
F1 -0.00018 -0.00382 -0.00486
F2 0.00006 -0.00051 -0.00054
F3 -0.00529 -0.00033 -0.00823
F4 -0.00006 -0.00037 -0.00200
F5 0.00000 0.00188 -0.00281
F6 0.00016 0.00040 -0.00040
F7 0.00005 -0.00018 -0.00082
F8 0.00649 -0.00178 -0.00041
F9 0.00013 0.00042 -0.00111
F10 -0.00037 0.00100 -0.00121
F11 -0.00030 0.00062 -0.00024
F12 0.00006 0.00167 -0.00158
F13 0.00000 -0.00004 -0.00038
F14 0.00106 -0.00034 -0.00040
F15 0.00570 -0.00073 -0.00963
F16 0.00007 -0.00036 -0.00156
F17 0.00064 0.00195 -0.00452
F18 -0.00013 -0.00098 -0.00250
F19 -0.00003 -0.00173 -0.00064
F20 -0.00725 -0.00142 0.00046
F21 0.00000 0.00090 -0.00007
F22 0.00077 -0.00033 -0.00038
F23 -0.00068 -0.00011 0.00058
F24 -0.00163 -0.00055 -0.00013
Zr1 -0.00885 0.01416 -0.01192
Zr2 0.00113 0.00231 0.00312
Zr3 0.00070 0.00043 0.00728
Zr4 -0.00152 -0.00121 0.00095
Zr5 -0.00004 -0.01659 -0.03646
Zr6 0.01145 0.01932 -0.01303
Zr7 0.00030 -0.00170 0.00425
Zr8 -0.00045 0.00162 0.00311
Zr9 0.00129 -0.00137 0.00015
Zr10 0.00105 0.00053 -0.00517
Po1 -0.00643 0.00012 -0.00709
Po2 0.00364 -0.00029 0.00365
Po3 -0.00083 -0.00092 0.00669
Po4 0.00117 -0.00016 -0.00143
Po5 0.00434 0.00087 -0.00606
Po6 -0.00610 -0.01888 0.09332
Po7 0.00008 0.00302 0.00386
Po8 -0.00017 0.00344 -0.00178

Po7 moved by 0.01500 0.00000 0.00000; energy -196633.439111
F1 0.00010 -0.00021 -0.00076
F2 -0.00036 -0.00024 -0.00051
F3 -0.00135 -0.00046 -0.00206
F4 -0.00013 0.00054 0.00006
F5 -0.00035 0.00099 -0.00019
F6 -0.00053 0.00045 -0.00002
F7 0.00014 -0.00061 0.00005
F8 0.00720 -0.00420 0.00450
F9 0.00010 0.00066 -0.00018
F10 -0.00050 0.00015 0.00006
F11 0.00036 0.00065 -0.00009
F12 0.00035 0.00094 0.00006
F13 -0.00055 -0.00001 -0.00104
F14 -0.00008 -0.00042 0.00046
F15 -0.00204 0.00242 0.00426
F16 0.00017 0.00039 -0.00010
F17 0.00060 0.00007 -0.00049
F18 0.00042 -0.00104 -0.00208
F19 0.00000 -0.00099 -0.00011
F20 0.00950 0.00485 -0.00736
F21 0.00012 0.00092 -0.00024
F22 0.00079 -0.00050 -0.00036
F23 -0.00066 -0.00007 -0.00080
F24 -0.00040 -0.00027 0.00000
Zr1 0.01969 -0.01800 -0.01515
Zr2 0.00022 0.00029 0.00057
Zr3 0.00030 0.00065 0.00193
Zr4 0.00017 -0.00355 -0.00012
Zr5 -0.00221 0.00004 0.00089
Zr6 0.01864 0.01483 0.01228
Zr7 -0.00020 0.00025 0.00151
Zr8 -0.00068 0.00120 0.00193
Zr9 0.00001 -0.00195 -0.00308
Zr10 0.00582 0.00170 0.00197
Po1 0.00044 -0.00160 0.00046
Po2 -0.00432 -0.00027 0.00021
Po3 0.02654 -0.00021 -0.00034
Po4 -0.00161 0.00138 0.00100
Po5 -0.00014 -0.00017 -0.00095
Po6 -0.00080 -0.00049 0.00061
Po7 -0.07670 0.00118 0.00292
Po8 0.00189 0.00067 0.00037

Po7 moved by -0.01500 0.00000 0.00000; energy -196633.439106
F1 -0.00006 -0.00014 -0.00076
F2 0.00039 -0.00024 -0.00052
F3 0.00175 0.00258 0.00390
F4 -0.00019 0.00050 0.00000
F5 -0.00031 0.00079 -0.00048
F6 -0.00045 0.00043 -0.00006
F7 0.00010 -0.00070 0.00006
F8 -0.00678 0.00333 -0.00621
F9 0.00004 0.00062 -0.00025
F10 -0.00064 0.00014 0.00000
F11 0.00030 0.00060 0.00006
F12 0.00025 0.00126 -0.00006
F13 0.00068 0.00011 -0.00075
F14 -0.00010 -0.00042 0.00024
F15 0.00106 -0.00064 -0.00166
F16 0.00014 0.00037 -0.00021
F17 0.00056 0.00005 -0.00093
F18 0.00036 -0.00107 -0.00207
F19 0.00004 -0.00091 -0.00015
F20 -0.00979 -0.00488 0.00660
F21 -0.00004 0.00094 -0.00024
F22 0.00091 -0.00037 -0.00038
F23 -0.00064 0.00001 0.00012
F24 -0.00057 -0.00030 0.00013
Zr1 -0.01932 0.01616 0.01298
Zr2 0.00087 0.00069 0.00136
Zr3 0.00060 0.00087 0.00199
Zr4 -0.00014 -0.00208 -0.00266
Zr5 0.00165 0.00162 0.00082
Zr6 -0.01879 -0.01706 -0.01409
Zr7 -0.00033 -0.00013 0.00162
Zr8 -0.00098 0.00101 0.00214
Zr9 -0.00020 -0.00335 -0.00027
Zr10 -0.00476 0.00047 -0.00095
Po1 0.00047 -0.00092 -0.00025
Po2 0.00415 -0.00015 0.00025
Po3 -0.02692 -0.00053 -0.00010
Po4 0.00200 0.00127 0.00088
Po5 -0.00073 -0.00046 0.00030
Po6 0.00083 -0.00051 0.00059
Po7 0.07707 0.00029 -0.00108
Po8 -0.00247 0.00069 0.00017

Po7 moved by -0.00667 0.01343 0.00003; energy -196633.438952
F1 -0.00003 -0.00026 -0.00079
F2 0.00019 -0.00064 -0.00043
F3 0.00139 0.00204 0.00323
F4 -0.00029 0.00032 -0.00037
F5 -0.00011 0.00109 -0.00083
F6 -0.00048 0.00035 -0.00010
F7 0.00009 -0.00077 0.00007
F8 -0.00686 0.00062 -0.00514
F9 0.00008 -0.00050 -0.00147
F10 -0.00057 0.00045 -0.00009
F11 0.00036 0.00050 0.00001
F12 0.00007 0.00132 -0.00030
F13 0.00041 -0.00139 0.00064
F14 -0.00003 -0.00040 0.00010
F15 -0.00029 0.00058 0.00094
F16 0.00029 0.00024 -0.00048
F17 0.00055 -0.00022 -0.00053
F18 0.00037 -0.00103 -0.00211
F19 0.00013 -0.00115 -0.00042
F20 0.00015 -0.00275 -0.00003
F21 0.00001 0.00132 -0.00004
F22 0.00085 -0.00024 -0.00054
F23 -0.00065 -0.00056 -0.00243
F24 -0.00069 -0.00027 0.00004
Zr1 -0.02505 0.02974 0.02106
Zr2 0.00063 -0.00021 0.00221
Zr3 0.00050 0.00082 0.00213
Zr4 -0.00200 -0.00193 -0.00246
Zr5 0.00036 0.00324 -0.00174
Zr6 0.00815 0.01466 0.00910
Zr7 -0.00015 0.00005 0.00214
Zr8 -0.00112 0.00184 0.00212
Zr9 0.00180 -0.00241 -0.00162
Zr10 -0.00213 0.03369 -0.01912
Po1 0.00135 -0.00025 0.00029
Po2 0.00189 0.01492 0.00430
Po3 -0.01222 -0.00476 -0.00011
Po4 0.00100 -0.00121 0.00237
Po5 -0.00137 0.00001 0.00044
Po6 0.00054 0.00499 -0.00093
Po7 0.03419 -0.09160 -0.01058
Po8 -0.00130 -0.00023 0.00155

Po7 moved by 0.00667 -0.01343 -0.00003; energy -196633.438943
F1 0.00006 -0.00010 -0.00072
F2 -0.00016 0.00016 -0.00060
F3 -0.00096 0.00012 -0.00131
F4 -0.00004 0.00072 0.00044
F5 -0.00056 0.00069 0.00018
F6 -0.00048 0.00054 0.00003
F7 0.00016 -0.00054 0.00004
F8 0.00723 -0.00143 0.00340
F9 0.00006 0.00178 0.00105
F10 -0.00056 -0.00016 0.00015
F11 0.00028 0.00075 -0.00003
F12 0.00054 0.00087 0.00032
F13 -0.00028 0.00151 -0.00234
F14 -0.00016 -0.00043 0.00060
F15 -0.00071 0.00129 0.00177
F16 0.00003 0.00053 0.00020
F17 0.00060 0.00034 -0.00090
F18 0.00040 -0.00107 -0.00204
F19 -0.00009 -0.00075 0.00018
F20 -0.00028 0.00281 -0.00096
F21 0.00009 0.00054 -0.00043
F22 0.00085 -0.00060 -0.00019
F23 -0.00063 0.00054 0.00185
F24 -0.00027 -0.00030 0.00009
Zr1 0.02610 -0.03176 -0.02373
Zr2 0.00046 0.00124 -0.00032
Zr3 0.00041 0.00070 0.00177
Zr4 0.00204 -0.00370 -0.00035
Zr5 -0.00090 -0.00151 0.00344
Zr6 -0.00765 -0.01603 -0.01018
Zr7 -0.00037 0.00008 0.00097
Zr8 -0.00053 0.00035 0.00186
Zr9 -0.00199 -0.00290 -0.00181
Zr10 0.00299 -0.03268 0.02148
Po1 -0.00045 -0.00233 -0.00011
Po2 -0.00213 -0.01581 -0.00396
Po3 0.01180 0.00395 -0.00037
Po4 -0.00061 0.00389 -0.00044
Po5 0.00049 -0.00067 -0.00109
Po6 -0.00050 -0.00584 0.00203
Po7 -0.03500 0.09357 0.01112
Po8 0.00073 0.00161 -0.00103

Po7 moved by -0.00202 -0.00357 0.01443; energy -196633.439078
F1 -0.00002 -0.00017 -0.00063
F2 0.00007 0.00006 -0.00070
F3 0.00065 0.00234 0.00131
F4 -0.00024 0.00130 0.00173
F5 -0.00075 -0.00003 0.00233
F6 -0.00010 0.00056 0.00035
F7 0.00012 -0.00047 0.00060
F8 0.01005 -0.00293 0.00457
F9 0.00008 0.00247 0.00205
F10 -0.00062 -0.00032 0.00027
F11 -0.00004 0.00087 0.00040
F12 0.00077 0.00044 0.00240
F13 -0.00011 0.00088 0.00678
F14 -0.00027 -0.00045 0.00066
F15 -0.00058 0.00183 0.00096
F16 0.00029 0.00140 0.00195
F17 0.00079 0.00027 -0.00072
F18 0.00009 -0.00095 -0.00165
F19 -0.00005 -0.00100 0.00073
F20 -0.01471 -0.00415 0.00815
F21 0.00001 0.00086 0.00004
F22 0.00082 -0.00068 0.00048
F23 -0.00073 0.00041 0.00236
F24 -0.00035 -0.00031 0.00039
Zr1 -0.01447 0.00821 0.01825
Zr2 0.00104 0.00228 -0.00265
Zr3 0.00072 0.00039 -0.00033
Zr4 0.00194 -0.00462 -0.00361
Zr5 0.00051 0.00172 0.00515
Zr6 0.00921 0.00328 0.01406
Zr7 -0.00033 -0.00060 -0.00189
Zr8 -0.00079 0.00018 -0.00119
Zr9 -0.00200 -0.00486 -0.00364
Zr10 0.00162 -0.02412 0.01922
Po1 -0.00197 -0.00287 0.00112
Po2 0.00024 -0.00011 -0.00733
Po3 -0.00361 0.00061 -0.00447
Po4 0.00041 0.00555 0.01249
Po5 0.00044 -0.00110 0.00111
Po6 0.00028 -0.00187 -0.00256
Po7 0.01223 0.01511 -0.07930
Po8 -0.00060 0.00061 0.00086

Po7 moved by 0.00202 0.00357 -0.01443; energy -196633.439081
F1 0.00006 -0.00018 -0.00088
F2 -0.00003 -0.00053 -0.00032
F3 -0.00021 -0.00014 0.00063
F4 -0.00009 -0.00024 -0.00163
F5 0.00009 0.00179 -0.00296
F6 -0.00087 0.00032 -0.00042
F7 0.00013 -0.00083 -0.00048
F8 -0.00950 0.00207 -0.00632
F9 0.00007 -0.00120 -0.00248
F10 -0.00051 0.00060 -0.00021
F11 0.00069 0.00039 -0.00042
F12 -0.00016 0.00174 -0.00236
F13 0.00024 -0.00076 -0.00828
F14 0.00009 -0.00038 0.00004
F15 -0.00044 0.00004 0.00176
F16 0.00003 -0.00062 -0.00221
F17 0.00037 -0.00014 -0.00070
F18 0.00069 -0.00115 -0.00250
F19 0.00010 -0.00089 -0.00097
F20 0.01418 0.00409 -0.00887
F21 0.00007 0.00102 -0.00051
F22 0.00089 -0.00020 -0.00120
F23 -0.00056 -0.00045 -0.00297
F24 -0.00063 -0.00025 -0.00025
Zr1 0.01449 -0.00972 -0.01981
Zr2 0.00006 -0.00126 0.00451
Zr3 0.00018 0.00113 0.00421
Zr4 -0.00191 -0.00101 0.00073
Zr5 -0.00107 -0.00002 -0.00340
Zr6 -0.00876 -0.00488 -0.01511
Zr7 -0.00020 0.00070 0.00495
Zr8 -0.00087 0.00200 0.00523
Zr9 0.00181 -0.00044 0.00017
Zr10 -0.00046 0.02448 -0.01685
Po1 0.00282 0.00030 -0.00089
Po2 -0.00040 -0.00032 0.00772
Po3 0.00322 -0.00133 0.00392
Po4 -0.00003 -0.00296 -0.01093
Po5 -0.00128 0.00043 -0.00174
Po6 -0.00024 0.00090 0.00379
Po7 -0.01208 -0.01280 0.07838
Po8 0.00004 0.00073 -0.00032

Po8 moved by 0.01500 0.00000 0.00000; energy -196633.439330
F1 0.00001 -0.00016 -0.00054
F2 0.01006 -0.00029 -0.00048
F3 0.00420 0.01049 -0.00371
F4 -0.00210 0.00241 0.00249
F5 0.00192 0.00025 0.00991
F6 -0.00003 0.00044 -0.00003
F7 0.00017 -0.00004 0.00017
F8 0.00025 -0.00070 -0.00069
F9 0.00586 0.00061 -0.00024
F10 -0.00046 0.00041 0.00053
F11 0.00010 0.00062 -0.00003
F12 0.00252 0.00178 -0.01030
F13 -0.00005 0.00002 -0.00110
F14 0.00036 -0.00042 0.00036
F15 0.00349 -0.00864 0.00599
F16 -0.00178 -0.00155 -0.00267
F17 0.00062 0.00035 -0.00075
F18 -0.00027 -0.00106 -0.00207
F19 0.00008 -0.00155 -0.00023
F20 -0.00013 0.00039 -0.00073
F21 -0.00986 0.00107 -0.00018
F22 0.00100 -0.00068 -0.00086
F23 -0.00073 -0.00036 -0.00028
F24 -0.00117 -0.00028 0.00008
Zr1 0.00056 0.00209 -0.01253
Zr2 0.00048 0.00203 -0.00144
Zr3 0.00072 -0.00010 0.00019
Zr4 -0.00483 -0.01009 -0.00415
Zr5 -0.00009 0.00081 0.00093
Zr6 0.00107 -0.00360 0.01152
Zr7 -0.00041 -0.00160 0.00395
Zr8 -0.00051 0.00199 0.00377
Zr9 -0.00477 0.00471 0.00117
Zr10 0.00139 0.00120 0.00044
Po1 0.00038 -0.00133 -0.00013
Po2 0.00862 -0.00018 0.00018
Po3 -0.00350 -0.00038 -0.00032
Po4 0.03023 0.00136 0.00097
Po5 -0.00068 -0.00033 -0.00013
Po6 0.00201 -0.00054 0.00073
Po7 0.00237 -0.00003 0.00022
Po8 -0.04712 0.00087 0.00005

Po8 moved by -0.01500 0.00000 0.00000; energy -196633.439338
F1 0.00003 -0.00018 -0.00099
F2 -0.01003 -0.00022 -0.00056
F3 -0.00374 -0.00837 0.00563
F4 0.00180 -0.00140 -0.00247
F5 -0.00254 0.00151 -0.01058
F6 -0.00094 0.00044 -0.00004
F7 0.00007 -0.00126 -0.00005
F8 0.00014 -0.00013 -0.00116
F9 -0.00572 0.00066 -0.00021
F10 -0.00068 -0.00013 -0.00047
F11 0.00054 0.00063 0.00001
F12 -0.00197 0.00040 0.01030
F13 0.00017 0.00009 -0.00057
F14 -0.00054 -0.00041 0.00036
F15 -0.00452 0.01042 -0.00330
F16 0.00207 0.00229 0.00233
F17 0.00054 -0.00022 -0.00067
F18 0.00104 -0.00104 -0.00207
F19 -0.00004 -0.00036 -0.00001
F20 -0.00015 -0.00036 -0.00019
F21 0.00995 0.00123 -0.00009
F22 0.00070 -0.00019 0.00015
F23 -0.00057 0.00031 -0.00036
F24 0.00020 -0.00029 0.00007
Zr1 -0.00136 -0.00363 0.01184
Zr2 0.00061 -0.00102 0.00327
Zr3 0.00017 0.00162 0.00370
Zr4 0.00432 0.00411 0.00119
Zr5 -0.00045 0.00087 0.00078
Zr6 -0.00007 0.00167 -0.01190
Zr7 -0.00010 0.00170 -0.00091
Zr8 -0.00114 0.00023 0.00020
Zr9 0.00510 -0.01035 -0.00471
Zr10 -0.00033 0.00089 0.00074
Po1 0.00048 -0.00123 0.00035
Po2 -0.00878 -0.00034 0.00026
Po3 0.00310 -0.00030 -0.00041
Po4 -0.02983 0.00135 0.00085
Po5 -0.00016 -0.00034 -0.00051
Po6 -0.00198 -0.00046 0.00043
Po7 -0.00199 0.00007 0.00030
Po8 0.04658 0.00175 -0.00046

Po8 moved by -0.00667 0.01343 0.00003; energy -196633.439214
F1 0.00003 -0.00031 -0.00004
F2 -0.00441 -0.00034 -0.00194
F3 0.00598 0.00824 -0.00094
F4 -0.00044 0.00064 0.00063
F5 -0.00153 -0.00071 -0.00318
F6 -0.00072 0.00051 0.00019
F7 0.00015 -0.00053 0.00013
F8 0.00033 -0.00032 -0.00100
F9 -0.00245 -0.00063 0.00067
F10 -0.00068 -0.00025 0.00002
F11 0.00046 0.00074 0.00014
F12 -0.00051 -0.00112 0.00642
F13 0.00010 0.00010 -0.00038
F14 -0.00019 -0.00049 0.00052
F15 -0.00975 0.01633 -0.00461
F16 0.00212 0.00213 0.00256
F17 0.00055 0.00008 -0.00055
F18 0.00070 -0.00107 -0.00169
F19 -0.00005 -0.00034 0.00005
F20 -0.00029 -0.00015 -0.00027
F21 0.00445 0.01620 0.00789
F22 0.00086 -0.00072 0.00006
F23 -0.00063 0.00022 -0.00013
F24 -0.00028 -0.00032 -0.00003
Zr1 0.00558 0.00904 -0.00387
Zr2 0.00098 -0.00001 0.00161
Zr3 0.00037 0.00061 0.00076
Zr4 0.00454 0.00742 -0.00121
Zr5 -0.00038 0.00268 0.00176
Zr6 -0.00568 0.01104 -0.01387
Zr7 -0.00056 0.00104 0.00005
Zr8 -0.00099 0.00022 -0.00057
Zr9 -0.00009 0.00042 -0.00422
Zr10 0.00014 0.00028 -0.00025
Po1 0.00054 -0.00148 0.00035
Po2 -0.00403 -0.00060 0.00154
Po3 0.00124 -0.00334 0.00239
Po4 -0.01320 -0.00262 -0.00122
Po5 -0.00036 -0.00050 -0.00029
Po6 -0.00077 -0.00020 -0.00196
Po7 -0.00078 -0.00089 -0.00003
Po8 0.01966 -0.06100 0.01456

Po8 moved by 0.00667 -0.01343 -0.00003; energy -196633.439183
F1 0.00000 -0.00004 -0.00148
F2 0.00451 -0.00013 0.00092
F3 -0.00561 -0.00609 0.00285
F4 0.00011 0.00043 -0.00052
F5 0.00090 0.00244 0.00261
F6 -0.00024 0.00038 -0.00026
F7 0.00010 -0.00076 -0.00002
F8 0.00007 -0.00051 -0.00086
F9 0.00264 0.00192 -0.00110
F10 -0.00045 0.00054 0.00004
F11 0.00019 0.00051 -0.00016
F12 0.00107 0.00332 -0.00634
F13 0.00003 0.00000 -0.00131
F14 0.00001 -0.00034 0.00018
F15 0.00895 -0.01489 0.00741
F16 -0.00182 -0.00139 -0.00291
F17 0.00061 0.00004 -0.00088
F18 0.00007 -0.00102 -0.00245
F19 0.00009 -0.00157 -0.00031
F20 0.00004 0.00018 -0.00064
F21 -0.00444 -0.01454 -0.00850
F22 0.00084 -0.00013 -0.00078
F23 -0.00067 -0.00028 -0.00052
F24 -0.00069 -0.00026 0.00016
Zr1 -0.00577 -0.01007 0.00236
Zr2 0.00012 0.00104 0.00026
Zr3 0.00052 0.00089 0.00311
Zr4 -0.00487 -0.01313 -0.00178
Zr5 -0.00016 -0.00096 -0.00001
Zr6 0.00664 -0.01263 0.01347
Zr7 0.00003 -0.00092 0.00301
Zr8 -0.00066 0.00197 0.00458
Zr9 0.00054 -0.00635 0.00048
Zr10 0.00092 0.00181 0.00146
Po1 0.00033 -0.00109 -0.00014
Po2 0.00387 0.00015 -0.00111
Po3 -0.00164 0.00253 -0.00306
Po4 0.01358 0.00525 0.00303
Po5 -0.00049 -0.00017 -0.00036
Po6 0.00079 -0.00082 0.00309
Po7 0.00118 0.00091 0.00051
Po8 -0.02123 0.06378 -0.01398

Po8 moved by -0.00202 -0.00357 0.01443; energy -196633.439050
F1 0.00007 -0.00005 0.00162
F2 -0.00133 0.00012 -0.00323
F3 -0.00276 -0.00428 -0.00500
F4 -0.00093 0.00236 0.00341
F5 0.00289 0.00030 0.01085
F6 -0.00062 0.00058 0.00057
F7 0.00010 -0.00026 0.00063
F8 -0.00011 -0.00046 -0.00071
F9 -0.00070 -0.00080 0.00082
F10 -0.00054 -0.00039 0.00116
F11 0.00042 0.00098 0.00050
F12 -0.00352 0.00028 0.01383
F13 0.00004 0.00016 0.00068
F14 -0.00018 -0.00060 0.00124
F15 0.00134 -0.00181 -0.00590
F16 0.00142 0.00267 0.00378
F17 0.00059 0.00035 0.00031
F18 0.00054 -0.00093 -0.00117
F19 0.00003 -0.00032 0.00049
F20 0.00023 0.00004 -0.00017
F21 0.00142 0.00765 0.00028
F22 0.00081 -0.00090 0.00079
F23 -0.00069 0.00031 0.00076
F24 -0.00035 -0.00017 0.00078
Zr1 -0.01531 -0.01155 0.03258
Zr2 0.00071 0.00157 -0.00434
Zr3 0.00057 -0.00017 -0.00324
Zr4 -0.00443 -0.00692 -0.00140
Zr5 -0.00035 0.00169 -0.00177
Zr6 0.01468 -0.01083 0.02889
Zr7 -0.00048 0.00181 -0.00428
Zr8 -0.00104 -0.00017 -0.00328
Zr9 0.00572 -0.00881 -0.00255
Zr10 0.00029 0.00077 -0.00168
Po1 0.00082 -0.00159 0.00111
Po2 -0.00126 -0.00410 0.00148
Po3 0.00022 0.00072 0.01202
Po4 -0.00386 0.00005 -0.00547
Po5 -0.00060 -0.00061 0.00080
Po6 -0.00040 -0.00189 0.00290
Po7 -0.00001 0.00168 0.00129
Po8 0.00654 0.03347 -0.07925

Po8 moved by 0.00202 0.00357 -0.01443; energy -196633.439057
F1 -0.00004 -0.00030 -0.00312
F2 0.00136 -0.00060 0.00222
F3 0.00326 0.00653 0.00689
F4 0.00061 -0.00132 -0.00333
F5 -0.00363 0.00142 -0.01167
F6 -0.00035 0.00030 -0.00064
F7 0.00015 -0.00105 -0.00051
F8 0.00049 -0.00036 -0.00116
F9 0.00084 0.00207 -0.00124
F10 -0.00059 0.00067 -0.00109
F11 0.00023 0.00027 -0.00052
F12 0.00422 0.00184 -0.01406
F13 0.00009 -0.00006 -0.00238
F14 0.00000 -0.00023 -0.00054
F15 -0.00245 0.00382 0.00853
F16 -0.00110 -0.00190 -0.00407
F17 0.00057 -0.00022 -0.00174
F18 0.00024 -0.00117 -0.00298
F19 0.00001 -0.00159 -0.00073
F20 -0.00048 -0.00001 -0.00076
F21 -0.00132 -0.00575 -0.00069
F22 0.00090 0.00004 -0.00151
F23 -0.00060 -0.00036 -0.00140
F24 -0.00063 -0.00040 -0.00064
Zr1 0.01379 0.00983 -0.03268
Zr2 0.00037 -0.00059 0.00620
Zr3 0.00033 0.00170 0.00713
Zr4 0.00444 0.00132 -0.00153
Zr5 -0.00020 0.00002 0.00353
Zr6 -0.01332 0.00896 -0.02915
Zr7 -0.00002 -0.00172 0.00735
Zr8 -0.00062 0.00238 0.00727
Zr9 -0.00582 0.00345 -0.00103
Zr10 0.00077 0.00131 0.00292
Po1 0.00005 -0.00098 -0.00090
Po2 0.00106 0.00354 -0.00103
Po3 -0.00061 -0.00141 -0.01227
Po4 0.00423 0.00258 0.00734
Po5 -0.00025 -0.00006 -0.00145
Po6 0.00043 0.00084 -0.00171
Po7 0.00038 -0.00169 -0.00080
Po8 -0.00676 -0.03114 0.07804
```

The force constants are Φ(iα, jβ) = −ΔF(jβ)/Δu(iα), with the forces at rest taken off. In the first cell the force on F1 changes by -0.04676 eV/Å along its shift, so its spring that way is 0.04676/0.015 = 3.117 eV/Å² from this one sense. The two senses are averaged, and symmetry supplies the other atoms.

An exact Φ is symmetric, and each row sums to zero over the atoms, since moving the whole crystal costs nothing. The raw one is asymmetric by 0.00051 eV/Å² in root mean square and 0.01 at most, and its sums miss zero by up to 0.019. Both faults were taken out. That repair, weighted by the masses and applied to a mode's eigenvector, measures the mode's noise, which is taken as no less than the root-mean-square asymmetry divided by the mode's mean mass, weighted by the squared displacements. For the lowest mode its size is 1.1e-05 eV/Å²/amu, which is worth 521.47 × √1.1e-05 = 1.7 cm⁻¹. A mode whose frequency is under its own noise can't be told from zero.

Each site's own block of Φ gives the springs that hold it when all other atoms stand still, and the frequencies at which it would rattle alone:

| Site | Atoms | Principal springs (eV/Å²) | Lone frequencies (cm⁻¹) |
| --- | --- | --- | --- |
| F1 | 1 | 3.10 6.38 14.55 | 211 302 456 |
| F2 | 1 | 3.63 6.91 11.24 | 228 314 401 |
| F3 | 1 | 3.44 5.02 14.43 | 222 268 455 |
| F4 | 1 | 3.83 4.79 14.37 | 234 262 453 |
| F5 | 1 | 2.55 6.04 13.77 | 191 294 444 |
| F6 | 1 | 2.61 3.80 16.68 | 193 233 489 |
| F7 | 1 | 4.31 8.16 12.18 | 248 342 417 |
| F8 | 1 | 3.18 5.61 16.46 | 213 283 485 |
| F9 | 1 | 4.48 9.50 12.79 | 253 369 428 |
| F10 | 1 | 3.74 5.06 14.71 | 231 269 459 |
| F11 | 1 | 4.44 12.22 13.76 | 252 418 444 |
| F12 | 1 | 2.56 6.06 13.82 | 191 295 445 |
| F13 | 1 | 3.07 6.01 15.03 | 210 293 464 |
| F14 | 1 | 3.54 6.29 15.57 | 225 300 472 |
| F15 | 1 | 3.46 5.10 14.15 | 223 270 450 |
| F16 | 1 | 3.86 4.76 14.10 | 235 261 449 |
| F17 | 1 | 4.17 10.63 15.52 | 244 390 471 |
| F18 | 1 | 2.60 11.52 11.86 | 193 406 412 |
| F19 | 1 | 4.35 8.30 12.12 | 250 345 417 |
| F20 | 1 | 2.96 7.00 15.86 | 206 316 476 |
| F21 | 1 | 3.05 5.28 7.83 | 209 275 335 |
| F22 | 1 | 3.73 5.05 14.90 | 231 269 462 |
| F23 | 1 | 4.05 10.47 15.01 | 241 387 464 |
| F24 | 1 | 4.12 7.19 17.82 | 243 321 505 |
| Zr1 | 1 | 7.99 8.81 11.35 | 154 162 184 |
| Zr2 | 1 | 15.42 18.37 26.29 | 214 234 280 |
| Zr3 | 1 | 23.73 25.75 28.63 | 266 277 292 |
| Zr4 | 1 | 14.85 16.99 28.84 | 210 225 293 |
| Zr5 | 1 | 10.29 13.96 20.96 | 175 204 250 |
| Zr6 | 1 | 7.87 8.63 11.21 | 153 160 183 |
| Zr7 | 1 | 15.29 18.49 26.52 | 213 235 281 |
| Zr8 | 1 | 23.57 25.78 28.69 | 265 277 292 |
| Zr9 | 1 | 14.87 17.21 28.66 | 211 227 292 |
| Zr10 | 1 | 9.80 13.02 21.26 | 171 197 252 |
| Po1 | 1 | 4.32 5.20 6.39 | 75 82 91 |
| Po2 | 1 | 4.08 5.46 7.94 | 73 84 102 |
| Po3 | 1 | 5.15 5.67 7.61 | 82 86 99 |
| Po4 | 1 | 4.28 4.79 6.60 | 75 79 93 |
| Po5 | 1 | 3.11 3.61 7.10 | 64 69 96 |
| Po6 | 1 | 4.28 6.34 8.36 | 75 91 104 |
| Po7 | 1 | 5.07 5.34 7.21 | 81 83 97 |
| Po8 | 1 | 3.12 3.81 6.03 | 64 70 89 |

### The modes

Where an element has no stable isotope, one isotope's mass is used: Po-209. Dividing Φ by the square roots of the two masses gives the dynamical matrix, whose eigenvalues are the squared frequencies. Three are the crystal's rigid translations, which leaves 123 optical modes. The matrix was first split by the point group's representations, so that each mode has a label however close two frequencies lie. By symmetry the optical modes are 123A, allowed in both Raman and infrared spectra.

For the highest mode the eigenvalue is 1.3518 eV/Å²/amu, and 521.47 × √1.3518 = 606.3 cm⁻¹. These are transverse frequencies, without the field of a long polar wave. The number of atoms that take part is the inverse of the sum of the squares of their shares of the kinetic energy.

| Mode | cm⁻¹ | THz | Symmetry | Allowed in | Atoms taking part | Kinetic energy and motion |
| --- | --- | --- | --- | --- | --- | --- |
| 1 | 33.7 | 1.01 | A | Raman and infrared | 4.9 | Po 84% |
| 2 | 36.4 | 1.09 | A | Raman and infrared | 15.9 | Po 56%, Zr 30% |
| 3 | 38.9 | 1.17 | A | Raman and infrared | 7.3 | Po 69%, Zr 24% |
| 4 | 42.0 | 1.26 | A | Raman and infrared | 10.2 | Po 75%, Zr 16% |
| 5 | 45.5 | 1.36 | A | Raman and infrared | 2.5 | Po 78% |
| 6 | 56.0 | 1.68 | A | Raman and infrared | 11.9 | Po 66%, Zr 24% |
| 7 | 56.7 | 1.70 | A | Raman and infrared | 5.6 | Po 87% |
| 8 | 57.6 | 1.73 | A | Raman and infrared | 5.3 | Po 89% |
| 9 | 59.3 | 1.78 | A | Raman and infrared | 7.9 | Po 72%, Zr 23% |
| 10 | 64.5 | 1.93 | A | Raman and infrared | 7.2 | Po 83% |
| 11 | 66.9 | 2.01 | A | Raman and infrared | 8.4 | Po 79%, Zr 17% |
| 12 | 68.2 | 2.05 | A | Raman and infrared | 13.5 | Po 68%, Zr 24% |
| 13 | 70.2 | 2.10 | A | Raman and infrared | 9.6 | Po 73%, Zr 21% |
| 14 | 70.8 | 2.12 | A | Raman and infrared | 6.2 | Po 79% |
| 15 | 74.7 | 2.24 | A | Raman and infrared | 4.1 | Po 89% |
| 16 | 75.5 | 2.26 | A | Raman and infrared | 7.0 | Po 80%, Zr 15% |
| 17 | 79.3 | 2.38 | A | Raman and infrared | 6.3 | Po 86% |
| 18 | 80.6 | 2.42 | A | Raman and infrared | 14.5 | Po 45%, Zr 41% |
| 19 | 84.0 | 2.52 | A | Raman and infrared | 2.8 | Po 94% |
| 20 | 86.1 | 2.58 | A | Raman and infrared | 7.7 | Po 69%, Zr 25% |
| 21 | 87.3 | 2.62 | A | Raman and infrared | 6.0 | Po 75%, Zr 19% |
| 22 | 88.1 | 2.64 | A | Raman and infrared | 7.7 | Po 83% |
| 23 | 91.3 | 2.74 | A | Raman and infrared | 12.0 | Po 55%, Zr 33% |
| 24 | 92.1 | 2.76 | A | Raman and infrared | 9.5 | Po 75% |
| 25 | 95.2 | 2.85 | A | Raman and infrared | 13.7 | Zr 58%, Po 21%, F 20% |
| 26 | 99.8 | 2.99 | A | Raman and infrared | 11.6 | Po 74% |
| 27 | 103.2 | 3.09 | A | Raman and infrared | 25.3 | F 45%, Po 37%, Zr 18% |
| 28 | 109.9 | 3.30 | A | Raman and infrared | 12.8 | F 46%, Po 33%, Zr 20% |
| 29 | 114.1 | 3.42 | A | Raman and infrared | 12.2 | Zr 57%, F 31% |
| 30 | 114.6 | 3.43 | A | Raman and infrared | 17.7 | F 63%, Zr 22% |
| 31 | 117.4 | 3.52 | A | Raman and infrared | 13.9 | Zr 59%, F 26% |
| 32 | 121.4 | 3.64 | A | Raman and infrared | 20.3 | F 58%, Zr 25%, Po 17% |
| 33 | 125.2 | 3.75 | A | Raman and infrared | 15.7 | F 80% |
| 34 | 125.9 | 3.77 | A | Raman and infrared | 4.2 | Zr 76%, Po 20% |
| 35 | 134.1 | 4.02 | A | Raman and infrared | 21.3 | F 49%, Zr 39% |
| 36 | 141.4 | 4.24 | A | Raman and infrared | 10.9 | Zr 50%, F 38% |
| 37 | 142.1 | 4.26 | A | Raman and infrared | 18.7 | Zr 51%, F 41% |
| 38 | 143.4 | 4.30 | A | Raman and infrared | 11.5 | Zr 53%, F 34% |
| 39 | 144.8 | 4.34 | A | Raman and infrared | 10.8 | Zr 67%, F 26% |
| 40 | 145.8 | 4.37 | A | Raman and infrared | 14.5 | F 62%, Zr 32% |
| 41 | 152.4 | 4.57 | A | Raman and infrared | 13.0 | Zr 67%, F 26% |
| 42 | 155.8 | 4.67 | A | Raman and infrared | 10.2 | Zr 50%, F 35% |
| 43 | 156.6 | 4.69 | A | Raman and infrared | 22.3 | F 65%, Zr 28% |
| 44 | 160.0 | 4.80 | A | Raman and infrared | 12.2 | Zr 63%, F 29% |
| 45 | 161.2 | 4.83 | A | Raman and infrared | 15.6 | Zr 58%, F 33% |
| 46 | 163.6 | 4.90 | A | Raman and infrared | 19.3 | F 72%, Zr 24% |
| 47 | 168.7 | 5.06 | A | Raman and infrared | 22.3 | F 61%, Zr 34% |
| 48 | 175.7 | 5.27 | A | Raman and infrared | 15.4 | F 59%, Zr 38% |
| 49 | 176.8 | 5.30 | A | Raman and infrared | 12.0 | F 53%, Zr 46% |
| 50 | 180.2 | 5.40 | A | Raman and infrared | 17.7 | F 70%, Zr 26% |
| 51 | 181.0 | 5.42 | A | Raman and infrared | 16.8 | F 56%, Zr 42% |
| 52 | 184.8 | 5.54 | A | Raman and infrared | 12.2 | Zr 49%, F 36%, Po 15% |
| 53 | 190.7 | 5.72 | A | Raman and infrared | 18.9 | F 67%, Zr 31% |
| 54 | 191.3 | 5.73 | A | Raman and infrared | 17.7 | F 80%, Zr 18% |
| 55 | 192.9 | 5.78 | A | Raman and infrared | 8.3 | Zr 49%, F 44% |
| 56 | 195.7 | 5.87 | A | Raman and infrared | 20.3 | F 62%, Zr 34% |
| 57 | 197.1 | 5.91 | A | Raman and infrared | 6.1 | F 82%, Zr 17% |
| 58 | 198.2 | 5.94 | A | Raman and infrared | 7.6 | F 82%, Zr 18% |
| 59 | 199.4 | 5.98 | A | Raman and infrared | 10.9 | Zr 55%, F 39% |
| 60 | 203.0 | 6.09 | A | Raman and infrared | 13.4 | F 54%, Zr 42% |
| 61 | 211.1 | 6.33 | A | Raman and infrared | 13.5 | F 70%, Zr 28% |
| 62 | 211.2 | 6.33 | A | Raman and infrared | 14.3 | F 61%, Zr 38% |
| 63 | 214.2 | 6.42 | A | Raman and infrared | 12.3 | F 73%, Zr 25% |
| 64 | 221.5 | 6.64 | A | Raman and infrared | 12.9 | F 78%, Zr 21% |
| 65 | 227.7 | 6.83 | A | Raman and infrared | 11.3 | F 81%, Zr 18% |
| 66 | 233.3 | 6.99 | A | Raman and infrared | 8.9 | F 87% |
| 67 | 237.2 | 7.11 | A | Raman and infrared | 13.8 | F 76%, Zr 24% |
| 68 | 240.0 | 7.19 | A | Raman and infrared | 23.7 | F 67%, Zr 33% |
| 69 | 243.8 | 7.31 | A | Raman and infrared | 14.9 | F 73%, Zr 27% |
| 70 | 245.4 | 7.36 | A | Raman and infrared | 17.5 | F 74%, Zr 25% |
| 71 | 245.5 | 7.36 | A | Raman and infrared | 13.3 | F 80%, Zr 20%; stretches Zr–F |
| 72 | 249.2 | 7.47 | A | Raman and infrared | 18.8 | F 78%, Zr 21%; stretches Zr–F |
| 73 | 261.6 | 7.84 | A | Raman and infrared | 14.9 | F 71%, Zr 29% |
| 74 | 263.8 | 7.91 | A | Raman and infrared | 17.3 | F 77%, Zr 22% |
| 75 | 267.4 | 8.02 | A | Raman and infrared | 17.1 | F 87% |
| 76 | 272.0 | 8.15 | A | Raman and infrared | 16.5 | F 70%, Zr 30% |
| 77 | 276.6 | 8.29 | A | Raman and infrared | 18.6 | F 75%, Zr 25% |
| 78 | 278.4 | 8.35 | A | Raman and infrared | 12.1 | F 83%, Zr 17% |
| 79 | 286.5 | 8.59 | A | Raman and infrared | 9.5 | F 83%, Zr 16%; stretches Zr–F |
| 80 | 291.3 | 8.73 | A | Raman and infrared | 21.7 | F 86% |
| 81 | 295.9 | 8.87 | A | Raman and infrared | 8.1 | F 84%, Zr 15% |
| 82 | 299.1 | 8.97 | A | Raman and infrared | 20.3 | F 81%, Zr 19% |
| 83 | 310.8 | 9.32 | A | Raman and infrared | 20.6 | F 84%, Zr 16% |
| 84 | 313.7 | 9.40 | A | Raman and infrared | 12.1 | F 80%, Zr 19% |
| 85 | 317.1 | 9.51 | A | Raman and infrared | 14.2 | F 82%, Zr 18% |
| 86 | 317.9 | 9.53 | A | Raman and infrared | 16.7 | F 82%, Zr 18%; stretches Zr–F |
| 87 | 325.3 | 9.75 | A | Raman and infrared | 9.9 | F 83%, Zr 17% |
| 88 | 330.1 | 9.90 | A | Raman and infrared | 19.5 | F 72%, Zr 27% |
| 89 | 333.3 | 9.99 | A | Raman and infrared | 5.0 | F 92%; stretches Zr–F |
| 90 | 335.4 | 10.05 | A | Raman and infrared | 17.1 | F 82%, Zr 18% |
| 91 | 344.4 | 10.32 | A | Raman and infrared | 3.8 | F 93%; stretches Zr–F |
| 92 | 344.9 | 10.34 | A | Raman and infrared | 11.9 | F 88%; stretches Zr–F |
| 93 | 351.2 | 10.53 | A | Raman and infrared | 16.3 | F 61%, Zr 39% |
| 94 | 360.3 | 10.80 | A | Raman and infrared | 21.2 | F 78%, Zr 21%; stretches Zr–F |
| 95 | 374.6 | 11.23 | A | Raman and infrared | 13.9 | F 91%; stretches Zr–F |
| 96 | 378.5 | 11.35 | A | Raman and infrared | 8.2 | F 92%; stretches Zr–F |
| 97 | 378.9 | 11.36 | A | Raman and infrared | 11.9 | F 88%; stretches Zr–F |
| 98 | 387.9 | 11.63 | A | Raman and infrared | 5.0 | F 59%, Zr 41% |
| 99 | 406.1 | 12.17 | A | Raman and infrared | 5.8 | F 97%; stretches Zr–F |
| 100 | 409.8 | 12.29 | A | Raman and infrared | 9.1 | F 62%, Zr 38%; stretches Zr–F |
| 101 | 413.0 | 12.38 | A | Raman and infrared | 10.3 | F 90%; stretches Zr–F |
| 102 | 416.6 | 12.49 | A | Raman and infrared | 9.8 | F 94%; stretches Zr–F |
| 103 | 423.9 | 12.71 | A | Raman and infrared | 14.9 | F 71%, Zr 29%; stretches Zr–F |
| 104 | 435.2 | 13.05 | A | Raman and infrared | 11.5 | F 88%; stretches Zr–F |
| 105 | 442.5 | 13.27 | A | Raman and infrared | 13.1 | F 84%, Zr 16%; stretches Zr–F |
| 106 | 450.5 | 13.51 | A | Raman and infrared | 7.0 | F 93%; stretches Zr–F |
| 107 | 452.8 | 13.58 | A | Raman and infrared | 11.8 | F 87%; stretches Zr–F |
| 108 | 463.2 | 13.89 | A | Raman and infrared | 13.4 | F 87%; stretches Zr–F |
| 109 | 474.5 | 14.23 | A | Raman and infrared | 11.4 | F 92%; stretches Zr–F |
| 110 | 475.4 | 14.25 | A | Raman and infrared | 14.7 | F 79%, Zr 21%; stretches Zr–F |
| 111 | 492.7 | 14.77 | A | Raman and infrared | 4.3 | F 89%; stretches Zr–F |
| 112 | 495.2 | 14.85 | A | Raman and infrared | 12.7 | F 85%, Zr 15%; stretches Zr–F |
| 113 | 498.2 | 14.94 | A | Raman and infrared | 3.6 | F 91%; stretches Zr–F |
| 114 | 504.4 | 15.12 | A | Raman and infrared | 2.8 | F 92%; stretches Zr–F |
| 115 | 505.2 | 15.15 | A | Raman and infrared | 8.0 | F 92%; stretches Zr–F |
| 116 | 506.2 | 15.18 | A | Raman and infrared | 11.3 | F 91%; stretches Zr–F |
| 117 | 511.0 | 15.32 | A | Raman and infrared | 10.6 | F 91%; stretches Zr–F |
| 118 | 513.6 | 15.40 | A | Raman and infrared | 8.0 | F 93%; stretches Zr–F |
| 119 | 519.8 | 15.58 | A | Raman and infrared | 4.7 | F 94%; stretches Zr–F |
| 120 | 523.7 | 15.70 | A | Raman and infrared | 4.2 | F 95%; stretches Zr–F |
| 121 | 565.4 | 16.95 | A | Raman and infrared | 3.7 | F 97%; stretches Zr–F |
| 122 | 569.7 | 17.08 | A | Raman and infrared | 10.1 | F 96%; stretches Zr–F |
| 123 | 606.3 | 18.18 | A | Raman and infrared | 8.2 | F 97%; stretches Zr–F |

The eigenvectors of the lowest and highest modes follow, weighted by mass and of unit length, with one partner of any degenerate set:

| Atom | 34 cm⁻¹ (A) | 36 cm⁻¹ (A) | 39 cm⁻¹ (A) | 570 cm⁻¹ (A) | 606 cm⁻¹ (A) |
| --- | --- | --- | --- | --- | --- |
| F1 | -0.054 0.006 -0.007 | -0.015 -0.071 0.034 | -0.017 0.009 -0.002 | 0.008 0.091 -0.364 | -0.004 -0.049 0.234 |
| F2 | 0.023 -0.001 -0.001 | 0.001 -0.021 0.034 | 0.021 -0.012 -0.007 | 0.002 0.029 -0.029 | -0.007 0.000 0.000 |
| F3 | 0.036 0.015 -0.003 | -0.005 0.053 0.024 | -0.006 -0.006 -0.001 | 0.012 -0.013 0.056 | -0.002 0.004 -0.006 |
| F4 | -0.046 -0.016 -0.006 | 0.005 -0.068 0.036 | 0.039 0.000 -0.012 | -0.025 0.181 0.268 | 0.018 -0.111 -0.196 |
| F5 | -0.025 -0.006 0.013 | 0.012 -0.071 -0.006 | 0.059 0.001 0.003 | -0.003 0.016 -0.036 | 0.006 0.000 0.016 |
| F6 | -0.059 -0.002 0.001 | 0.006 -0.096 0.041 | 0.052 0.009 -0.002 | -0.014 -0.026 -0.008 | 0.515 -0.002 0.001 |
| F7 | -0.059 -0.003 -0.011 | 0.013 -0.089 0.013 | 0.077 0.006 -0.004 | -0.008 -0.229 0.039 | 0.002 0.149 -0.085 |
| F8 | -0.043 -0.002 -0.001 | -0.002 -0.052 0.005 | -0.041 0.009 -0.005 | -0.006 0.005 -0.012 | -0.014 0.000 0.000 |
| F9 | -0.030 0.000 0.001 | 0.004 -0.057 0.007 | 0.044 -0.004 -0.001 | 0.003 -0.025 0.080 | -0.009 0.000 0.001 |
| F10 | -0.063 -0.001 0.009 | -0.003 -0.088 0.014 | 0.071 0.014 -0.003 | -0.006 0.334 0.002 | 0.017 -0.259 0.001 |
| F11 | -0.058 0.001 -0.004 | 0.006 -0.071 0.004 | 0.054 0.010 -0.010 | 0.011 -0.131 -0.071 | -0.361 0.001 0.001 |
| F12 | -0.027 0.001 -0.013 | -0.003 -0.075 -0.009 | 0.057 -0.005 -0.001 | 0.001 0.024 -0.047 | 0.007 0.001 -0.019 |
| F13 | -0.050 -0.007 0.006 | 0.017 -0.077 0.028 | -0.013 0.003 -0.014 | -0.006 0.101 -0.387 | -0.003 0.057 -0.255 |
| F14 | -0.058 -0.002 -0.003 | 0.007 -0.086 -0.044 | 0.078 0.001 0.003 | -0.007 -0.002 -0.017 | -0.036 0.000 0.000 |
| F15 | 0.043 -0.018 0.006 | 0.004 0.050 0.025 | 0.014 -0.020 0.003 | -0.012 -0.011 0.055 | -0.002 -0.004 0.008 |
| F16 | -0.044 0.013 0.006 | 0.004 -0.068 0.035 | 0.037 0.001 0.000 | 0.023 0.171 0.249 | 0.018 0.112 0.197 |
| F17 | -0.058 0.001 -0.011 | 0.008 -0.079 0.006 | 0.048 0.004 0.004 | -0.014 -0.201 -0.031 | 0.029 0.131 0.093 |
| F18 | -0.061 -0.002 0.002 | 0.007 -0.092 0.044 | 0.057 0.007 -0.004 | 0.008 0.111 0.027 | -0.302 -0.002 0.000 |
| F19 | -0.064 0.002 0.010 | 0.001 -0.088 0.012 | 0.063 0.009 0.001 | 0.007 -0.214 0.030 | 0.003 -0.154 0.082 |
| F20 | -0.045 0.007 -0.003 | -0.005 0.009 0.005 | -0.068 0.019 -0.007 | 0.007 0.016 0.004 | 0.016 0.001 0.000 |
| F21 | -0.020 -0.005 0.002 | 0.003 -0.024 0.039 | 0.033 -0.012 0.002 | -0.003 0.007 0.009 | 0.013 0.000 0.000 |
| F22 | -0.061 -0.002 -0.010 | 0.019 -0.091 0.010 | 0.071 0.000 -0.006 | 0.004 0.334 0.006 | 0.017 0.271 0.001 |
| F23 | -0.057 -0.002 0.011 | 0.005 -0.078 0.005 | 0.057 0.016 0.001 | 0.011 -0.190 -0.030 | 0.030 -0.136 -0.088 |
| F24 | -0.057 0.003 0.002 | 0.007 -0.073 -0.007 | 0.074 0.014 0.012 | 0.015 -0.006 -0.007 | 0.002 0.000 0.000 |
| Zr1 | 0.002 0.018 -0.018 | -0.024 0.228 -0.006 | -0.210 -0.014 0.001 | 0.000 0.001 0.000 | 0.001 -0.001 -0.001 |
| Zr2 | -0.127 -0.004 0.022 | 0.035 -0.210 -0.043 | 0.179 0.021 0.009 | -0.013 -0.021 0.016 | 0.017 0.094 -0.006 |
| Zr3 | -0.134 -0.007 -0.021 | 0.012 -0.197 0.083 | 0.124 0.019 -0.026 | 0.006 -0.009 0.078 | -0.006 0.009 -0.032 |
| Zr4 | -0.022 -0.057 -0.009 | 0.002 -0.070 0.024 | 0.073 -0.016 -0.013 | -0.013 -0.057 -0.090 | 0.000 0.030 0.035 |
| Zr5 | -0.089 0.017 -0.018 | 0.016 -0.018 0.022 | -0.119 -0.045 -0.025 | -0.007 0.006 0.026 | 0.004 -0.006 -0.029 |
| Zr6 | 0.007 -0.015 0.015 | -0.020 0.210 -0.003 | -0.209 -0.040 -0.008 | 0.000 0.001 0.000 | -0.001 0.001 0.001 |
| Zr7 | -0.133 -0.002 -0.021 | -0.002 -0.212 -0.044 | 0.171 0.017 0.018 | 0.010 -0.019 0.016 | 0.018 -0.096 0.007 |
| Zr8 | -0.133 0.003 0.021 | 0.017 -0.198 0.080 | 0.124 0.016 0.002 | -0.007 -0.015 0.099 | -0.009 -0.009 0.042 |
| Zr9 | -0.023 0.049 0.012 | 0.011 -0.074 0.027 | 0.075 -0.016 0.012 | 0.013 -0.058 -0.087 | 0.000 -0.032 -0.037 |
| Zr10 | -0.094 -0.004 0.022 | -0.033 0.005 0.024 | -0.125 0.101 0.033 | 0.006 0.003 0.021 | 0.003 0.004 0.026 |
| Po1 | -0.216 0.011 -0.007 | 0.027 -0.115 -0.175 | 0.218 0.063 0.009 | 0.000 -0.002 0.005 | -0.002 0.000 0.000 |
| Po2 | 0.284 0.008 0.027 | 0.012 0.298 -0.075 | -0.025 0.033 0.117 | 0.000 -0.001 -0.001 | 0.000 -0.001 0.000 |
| Po3 | -0.141 0.020 -0.025 | -0.046 0.201 0.156 | -0.483 -0.052 -0.016 | 0.000 0.001 0.002 | 0.000 0.000 -0.001 |
| Po4 | 0.403 0.001 0.000 | 0.000 0.052 -0.164 | 0.118 -0.036 -0.006 | 0.000 0.000 0.000 | -0.001 0.000 0.000 |
| Po5 | -0.274 -0.013 0.019 | 0.034 -0.354 0.068 | 0.301 0.032 0.044 | 0.000 0.003 0.004 | 0.000 0.000 0.000 |
| Po6 | 0.202 0.006 -0.013 | -0.030 0.290 -0.097 | -0.076 -0.066 -0.034 | 0.000 -0.002 -0.002 | 0.000 0.001 0.000 |
| Po7 | -0.119 -0.005 0.010 | -0.045 0.233 0.117 | -0.489 0.046 -0.084 | 0.000 0.000 0.002 | 0.000 0.000 0.001 |
| Po8 | 0.632 -0.023 -0.014 | 0.010 0.173 -0.047 | 0.121 -0.071 -0.018 | 0.000 0.001 0.001 | 0.000 0.000 0.000 |

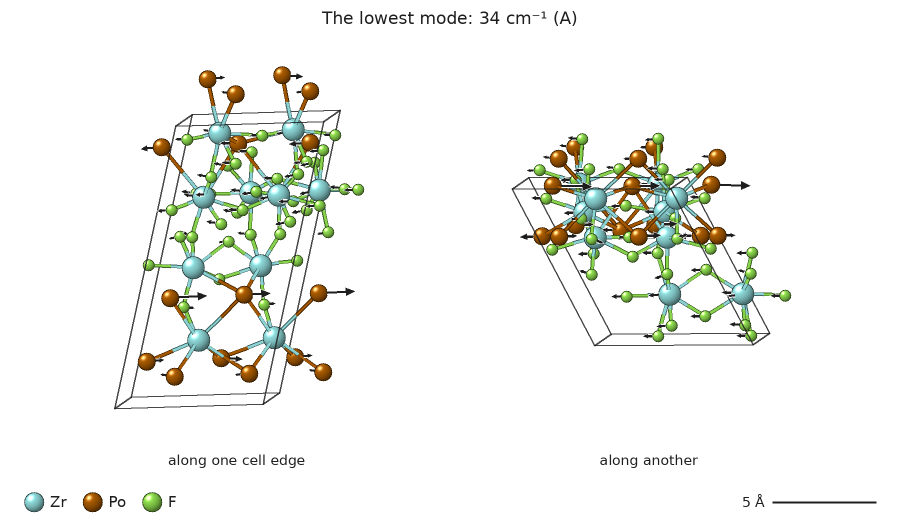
The lowest mode of polymorph S2 of Zr5Po4F12, at 34 cm⁻¹ (A). Its kinetic energy and motion: Po 84%. The arrows give the atoms' displacements, much enlarged and seen along two edges of the cell. Those under 15% of the largest are left out.

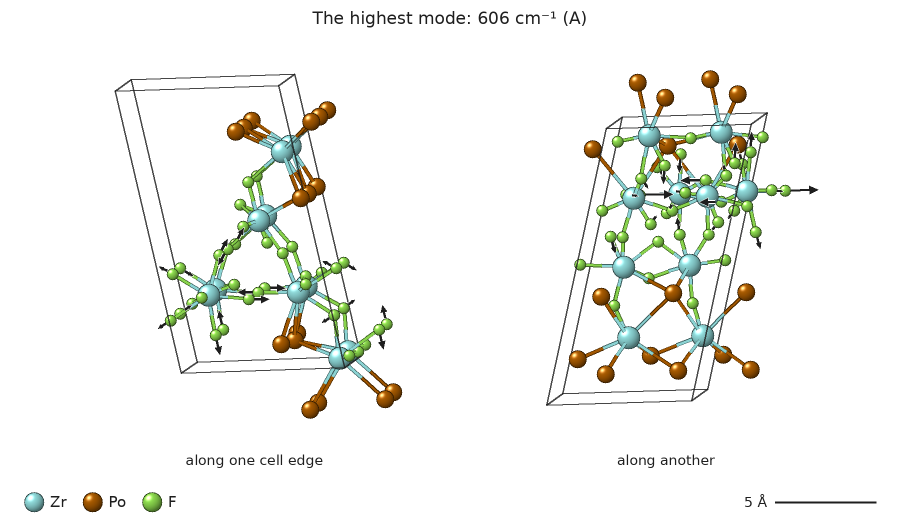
The highest mode of polymorph S2 of Zr5Po4F12, at 606 cm⁻¹ (A). Its kinetic energy and motion: F 97%; stretches Zr–F. The arrows give the atoms' displacements, much enlarged and seen along two edges of the cell. Those under 15% of the largest are left out.

### Convergence and error bars

To test the settings, a mode was frozen in, by 0.03 Å for the atom that moves most, in both senses. The table has its normal coordinate Q in Å √amu, and the returned forces projected on it, in eV/(Å √amu). The frequency is 521.47 times the root of (F₋ − F₊)/2Q.

| Mode | k-mesh | Cutoff (eV) | Q | F₊ | F₋ | cm⁻¹ |
| --- | --- | --- | --- | --- | --- | --- |
| 34 cm⁻¹ (A) | 5×5×3 | 500 | 0.68537 | -0.002904 | 0.002859 | 33.81 |
| 34 cm⁻¹ (A) | 8×7×4 | 500 | 0.68537 | -0.003018 | 0.002954 | 34.42 |
| 34 cm⁻¹ (A) | 5×5×3 | 650 | 0.68537 | -0.002904 | 0.002869 | 33.84 |
| 606 cm⁻¹ (A) | 5×5×3 | 500 | 0.25385 | -0.343362 | 0.343491 | 606.54 |
| 606 cm⁻¹ (A) | 8×7×4 | 500 | 0.25385 | -0.343393 | 0.343487 | 606.55 |
| 606 cm⁻¹ (A) | 5×5×3 | 650 | 0.25385 | -0.343699 | 0.343773 | 606.81 |

So the mode at 34 cm⁻¹ (A) moves by 0.61 for the finer mesh, 0.03 for the higher cutoff, 0.07 for freezing the mode in place of single atoms and 0.04 for the noise in the force constants, which add in quadrature to ±0.7 cm⁻¹.

So the mode at 606 cm⁻¹ (A) moves by 0.01 for the finer mesh, 0.27 for the higher cutoff, 0.24 for freezing the mode in place of single atoms and 0.04 for the noise in the force constants, which add in quadrature to ±0.4 cm⁻¹.

The error bars are numerical, and rounded up. They leave out the functional's own error, which is usually the larger, and all effects of temperature.

### Against the learned potential

The search for structures calculated the same modes in its learned interatomic potential, PET-MAD (pet-mad-s v1.6.0), an open potential that learned r²SCAN, and returned the frequencies in the last column.

| Place | DFT (cm⁻¹) | Potential (cm⁻¹) |
| --- | --- | --- |
| 1 | 34 | 32 |
| 2 | 36 | 35 |
| 3 | 39 | 39 |
| 4 | 42 | 47 |
| 5 | 46 | 50 |
| 6 | 56 | 55 |
| 7 | 57 | 56 |
| 8 | 58 | 59 |
| 9 | 59 | 61 |
| 10 | 65 | 63 |
| 11 | 67 | 65 |
| 12 | 68 | 68 |
| 13 | 70 | 71 |
| 14 | 71 | 72 |
| 15 | 75 | 77 |
| 16 | 75 | 80 |
| 17 | 79 | 82 |
| 18 | 81 | 83 |
| 19 | 84 | 86 |
| 20 | 86 | 87 |
| 21 | 87 | 90 |
| 22 | 88 | 92 |
| 23 | 91 | 93 |
| 24 | 92 | 94 |
| 25 | 95 | 99 |
| 26 | 100 | 103 |
| 27 | 103 | 105 |
| 28 | 110 | 108 |
| 29 | 114 | 108 |
| 30 | 115 | 111 |
| 31 | 117 | 113 |
| 32 | 121 | 119 |
| 33 | 125 | 127 |
| 34 | 126 | 128 |
| 35 | 134 | 131 |
| 36 | 141 | 135 |
| 37 | 142 | 138 |
| 38 | 143 | 142 |
| 39 | 145 | 145 |
| 40 | 146 | 150 |
| 41 | 152 | 152 |
| 42 | 156 | 155 |
| 43 | 157 | 156 |
| 44 | 160 | 157 |
| 45 | 161 | 161 |
| 46 | 164 | 167 |
| 47 | 169 | 171 |
| 48 | 176 | 173 |
| 49 | 177 | 175 |
| 50 | 180 | 180 |
| 51 | 181 | 183 |
| 52 | 185 | 185 |
| 53 | 191 | 188 |
| 54 | 191 | 190 |
| 55 | 193 | 192 |
| 56 | 196 | 193 |
| 57 | 197 | 195 |
| 58 | 198 | 196 |
| 59 | 199 | 200 |
| 60 | 203 | 202 |
| 61 | 211 | 208 |
| 62 | 211 | 209 |
| 63 | 214 | 215 |
| 64 | 221 | 217 |
| 65 | 228 | 223 |
| 66 | 233 | 226 |
| 67 | 237 | 231 |
| 68 | 240 | 234 |
| 69 | 244 | 237 |
| 70 | 245 | 242 |
| 71 | 246 | 247 |
| 72 | 249 | 248 |
| 73 | 262 | 256 |
| 74 | 264 | 262 |
| 75 | 267 | 266 |
| 76 | 272 | 269 |
| 77 | 277 | 273 |
| 78 | 278 | 275 |
| 79 | 287 | 285 |
| 80 | 291 | 290 |
| 81 | 296 | 292 |
| 82 | 299 | 293 |
| 83 | 311 | 307 |
| 84 | 314 | 312 |
| 85 | 317 | 318 |
| 86 | 318 | 318 |
| 87 | 325 | 321 |
| 88 | 330 | 331 |
| 89 | 333 | 336 |
| 90 | 335 | 337 |
| 91 | 344 | 340 |
| 92 | 345 | 342 |
| 93 | 351 | 350 |
| 94 | 360 | 363 |
| 95 | 375 | 366 |
| 96 | 379 | 376 |
| 97 | 379 | 381 |
| 98 | 388 | 390 |
| 99 | 406 | 400 |
| 100 | 410 | 404 |
| 101 | 413 | 409 |
| 102 | 417 | 414 |
| 103 | 424 | 416 |
| 104 | 435 | 429 |
| 105 | 443 | 433 |
| 106 | 451 | 447 |
| 107 | 453 | 451 |
| 108 | 463 | 464 |
| 109 | 475 | 470 |
| 110 | 475 | 474 |
| 111 | 493 | 479 |
| 112 | 495 | 495 |
| 113 | 498 | 495 |
| 114 | 504 | 497 |
| 115 | 505 | 502 |
| 116 | 506 | 503 |
| 117 | 511 | 507 |
| 118 | 514 | 508 |
| 119 | 520 | 520 |
| 120 | 524 | 525 |
| 121 | 565 | 552 |
| 122 | 570 | 566 |
| 123 | 606 | 589 |

Paired in order of frequency, the learned potential's 123 optical modes differ from DFT's by 4 cm⁻¹ in root mean square, and by 17 at most. Above 100 cm⁻¹ the potential is 0.8% lower at the median. Its lowest is 32 cm⁻¹ and its highest 589. Each method is on its own relaxed cell.

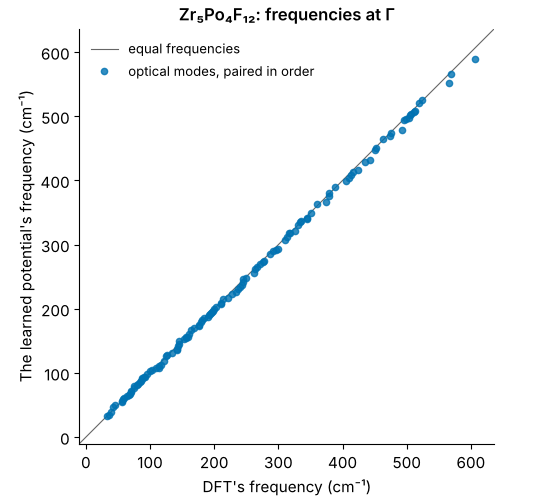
The optical frequencies at Γ of polymorph S2 of Zr5Po4F12, in the learned potential against DFT, paired in order of frequency and not by symmetry. An imaginary frequency is drawn as negative.


```
Our DFT code, r²SCAN+rVV10, a relaxation of the cell and the atoms: 42 atoms (P1 at rest), 5×5×3 k-points, 500 eV, 95 s on one NVIDIA GB200 GPU
Our DFT code, r²SCAN+rVV10, the forces and stress at rest: 42 atoms (P1 at rest), 5×5×3 k-points, 500 eV, 11 s on one NVIDIA GB200 GPU
Our DFT code, r²SCAN+rVV10, the forces of a displaced cell: 42 atoms (P1 at rest), 5×5×3 k-points, 500 eV, 11 s (median of 252 runs) on one NVIDIA GB200 GPU
Our DFT code, r²SCAN+rVV10, the forces of a frozen mode: 42 atoms (P1 at rest), 5×5×3 k-points, 500 eV, 11 s (median of 4 runs) on one NVIDIA GB200 GPU
Our DFT code, r²SCAN+rVV10, the forces of a frozen mode: 42 atoms (P1 at rest), 8×7×4 k-points, 500 eV, 25 s (median of 4 runs) on one NVIDIA GB200 GPU
Our DFT code, r²SCAN+rVV10, the forces of a frozen mode: 42 atoms (P1 at rest), 5×5×3 k-points, 650 eV, 15 s (median of 4 runs) on one NVIDIA GB200 GPU
```

### Limits

Only Γ was calculated, so these modes say nothing of distortions that enlarge the cell. They are harmonic, at 0 K.

## The linear electro-optic effect: polymorph S2 of Zr5Po4F12

The modes are from r²SCAN+rVV10, and the response to a field from r²SCAN, in our DFT code.

A field changes the inverse of ε∞ by r times the field, which is the linear electro-optic effect. In a field too fast for the crystal to change its shape, r has two parts. The electrons' is −4d/n⁴ along a principal axis, from the second-harmonic tensor d that was calculated for the second harmonics, in r²SCAN. In pm/V, with the light's pairs xx, yy, zz, yz, xz and xy as rows and the field along x, y and z as columns, it is:

```
-0.144   3.277   6.860
 0.064  -2.726  -0.673
-0.022  -0.716  -2.034
-0.024  -0.673  -0.928
17.592  -0.015   0.000
10.666   0.017  -0.006
```

The ions' part comes from modes that both carry a dipole p and have a Raman tensor R. A field E moves the mode by p·E/ω², which changes ε∞ by 4πR/V times that. The dipoles and tensors are those calculated for the infrared and Raman spectra. The tensors are from frozen modes in r²SCAN, in version 0.2.0. Each mode gives the following to r₅₁, the largest entry of the whole, and to its own largest entry, in pm/V:

| cm⁻¹ | Symmetry | Size of p (e/√amu) | Size of R (Å²/√amu) | To r₅₁ | Its largest |
| --- | --- | --- | --- | --- | --- |
| 33.7 | A | 0.3817 | 8.695 | 10.8683 | 10.8683 |
| 36.4 | A | 0.0496 | 2.554 | 0.0768 | 0.7029 |
| 38.9 | A | 0.3554 | 7.286 | 6.5101 | 6.5101 |
| 42.0 | A | 0.1173 | 10.635 | 0.2127 | 1.0196 |
| 45.5 | A | 0.0374 | 2.297 | 0.0029 | 0.0889 |
| 56.0 | A | 0.2355 | 2.111 | -0.3195 | 0.3810 |
| 56.7 | A | 0.1859 | 2.442 | 0.1090 | 0.4899 |
| 57.6 | A | 0.1078 | 2.247 | 0.0839 | 0.3155 |
| 59.3 | A | 0.2246 | 5.844 | 0.9808 | 0.9808 |
| 64.5 | A | 0.0543 | 1.511 | -0.0052 | 0.2729 |
| 66.9 | A | 0.0982 | 1.322 | 0.0846 | 0.3254 |
| 68.2 | A | 0.0583 | 4.247 | 0.0082 | 0.1286 |
| 70.2 | A | 0.0941 | 5.255 | 0.0697 | 0.1800 |
| 70.8 | A | 0.0501 | 3.142 | 0.1250 | 0.1250 |
| 74.7 | A | 0.1202 | 6.552 | 0.0957 | 0.2608 |
| 75.5 | A | 0.1462 | 3.911 | 0.1555 | 0.2057 |
| 79.3 | A | 0.1360 | 7.529 | 0.0734 | 0.8738 |
| 80.6 | A | 0.2190 | 7.744 | 0.9563 | 0.9563 |
| 84.0 | A | 0.0465 | 2.318 | 0.0192 | 0.1430 |
| 86.1 | A | 0.0510 | 8.522 | -0.0027 | 0.1034 |
| 87.3 | A | 0.0499 | 5.665 | 0.0083 | 0.0808 |
| 88.1 | A | 0.0379 | 2.942 | 0.0357 | 0.0673 |
| 91.3 | A | 0.0504 | 1.000 | 0.0008 | 0.0227 |
| 92.1 | A | 0.1263 | 11.783 | -0.0022 | 0.3970 |
| 95.2 | A | 0.1716 | 1.799 | -0.1181 | 0.1181 |
| 99.8 | A | 0.0135 | 36.331 | -0.0006 | 0.0989 |
| 103.2 | A | 0.1152 | 6.992 | 0.0009 | 0.7837 |
| 109.9 | A | 0.1099 | 1.969 | 0.0011 | 0.2688 |
| 114.1 | A | 0.0773 | 1.504 | 0.0113 | 0.0350 |
| 114.6 | A | 0.1015 | 5.906 | 0.0002 | 0.2036 |
| 117.4 | A | 0.2667 | 5.847 | 0.3694 | 0.3694 |
| 121.4 | A | 0.1993 | 15.864 | 0.0019 | 0.4812 |
| 125.2 | A | 0.4954 | 27.819 | 0.0364 | 1.9728 |
| 125.9 | A | 1.0382 | 16.373 | 3.6811 | 3.6811 |
| 134.1 | A | 0.5999 | 62.937 | 0.0000 | 4.7204 |
| 141.4 | A | 0.1520 | 3.531 | 0.0046 | 0.0562 |
| 142.1 | A | 0.1527 | 8.678 | -0.0022 | 0.1403 |
| 143.4 | A | 0.1398 | 3.838 | 0.0009 | 0.1123 |
| 144.8 | A | 0.0706 | 9.313 | -0.0014 | 0.0677 |
| 145.8 | A | 0.2881 | 20.251 | 0.0292 | 0.5767 |
| 152.4 | A | 0.1882 | 7.240 | 0.0219 | 0.1110 |
| 155.8 | A | 0.2881 | 28.144 | 0.0015 | 0.6744 |
| 156.6 | A | 0.1454 | 21.251 | -0.0002 | 0.2743 |
| 160.0 | A | 0.2227 | 2.675 | -0.0160 | 0.1048 |
| 161.2 | A | 0.2581 | 3.704 | 0.0108 | 0.2180 |
| 163.6 | A | 0.1720 | 9.188 | -0.0005 | 0.1623 |
| 168.7 | A | 0.4096 | 2.605 | 0.0000 | 0.5834 |
| 175.7 | A | 0.1705 | 1.864 | 0.0007 | 0.0430 |
| 176.8 | A | 0.1933 | 2.360 | -0.0079 | 0.0449 |
| 180.2 | A | 0.3490 | 14.762 | -0.0012 | 0.2566 |
| 181.0 | A | 0.3559 | 7.313 | -0.0475 | 0.1814 |
| 184.8 | A | 0.1574 | 8.031 | -0.0009 | 0.0737 |
| 190.7 | A | 0.4058 | 7.788 | 0.0664 | 0.1870 |
| 191.3 | A | 0.3572 | 6.369 | 0.0355 | 0.2104 |
| 192.9 | A | 0.3038 | 33.721 | 0.0001 | 0.6285 |
| 195.7 | A | 0.4559 | 19.377 | 0.0269 | 0.3154 |
| 197.1 | A | 0.7260 | 6.103 | 0.4085 | 0.4085 |
| 198.2 | A | 0.3755 | 1.895 | -0.0529 | 0.0529 |
| 199.4 | A | 0.1285 | 10.649 | 0.0027 | 0.1349 |
| 203.0 | A | 0.0428 | 15.423 | -0.0041 | 0.0293 |
| 211.1 | A | 0.4233 | 5.517 | 0.0034 | 0.1200 |
| 211.2 | A | 0.5623 | 2.323 | 0.0993 | 0.0993 |
| 214.2 | A | 0.2871 | 7.288 | 0.0016 | 0.1680 |
| 221.5 | A | 0.2457 | 8.085 | -0.0002 | 0.0935 |
| 227.7 | A | 0.3082 | 5.863 | 0.0003 | 0.1270 |
| 233.3 | A | 0.2869 | 0.754 | 0.0127 | 0.0127 |
| 237.2 | A | 0.3800 | 1.689 | 0.0230 | 0.0242 |
| 240.0 | A | 0.1457 | 8.803 | 0.0000 | 0.0476 |
| 243.8 | A | 0.4001 | 4.692 | 0.0000 | 0.4363 |
| 245.4 | A | 0.6309 | 11.558 | -0.0013 | 0.2359 |
| 245.5 | A | 0.3509 | 3.828 | 0.0064 | 0.0479 |
| 249.2 | A | 0.7262 | 2.143 | -0.0741 | 0.0891 |
| 261.6 | A | 0.2477 | 2.622 | 0.0018 | 0.0613 |
| 263.8 | A | 0.3741 | 2.220 | -0.0010 | 0.1351 |
| 267.4 | A | 0.3314 | 18.526 | -0.0003 | 0.1984 |
| 272.0 | A | 0.4079 | 0.800 | 0.0107 | 0.0191 |
| 276.6 | A | 0.2900 | 1.920 | -0.0023 | 0.0467 |
| 278.4 | A | 0.3813 | 1.603 | -0.0005 | 0.0599 |
| 286.5 | A | 0.4236 | 4.038 | 0.0000 | 0.2620 |
| 291.3 | A | 0.3070 | 14.921 | 0.0000 | 0.1250 |
| 295.9 | A | 0.3376 | 2.626 | 0.0410 | 0.0410 |
| 299.1 | A | 0.7148 | 5.453 | 0.0000 | 0.1117 |
| 310.8 | A | 0.3028 | 3.956 | 0.0000 | 0.1373 |
| 313.7 | A | 0.3241 | 9.098 | 0.0000 | 0.0614 |
| 317.1 | A | 0.8371 | 9.808 | -0.0011 | 0.2543 |
| 317.9 | A | 0.4013 | 3.685 | -0.0094 | 0.0558 |
| 325.3 | A | 0.1159 | 2.907 | 0.0000 | 0.0192 |
| 330.1 | A | 0.1795 | 6.181 | -0.0028 | 0.0531 |
| 333.3 | A | 0.3129 | 3.355 | -0.0375 | 0.0375 |
| 335.4 | A | 0.2201 | 4.506 | -0.0025 | 0.0173 |
| 344.4 | A | 0.3917 | 3.284 | -0.0307 | 0.0307 |
| 344.9 | A | 0.5738 | 3.137 | -0.0002 | 0.0571 |
| 351.2 | A | 0.2803 | 14.382 | -0.0006 | 0.0587 |
| 360.3 | A | 0.5773 | 6.297 | 0.0000 | 0.1825 |
| 374.6 | A | 0.3344 | 0.815 | -0.0014 | 0.0092 |
| 378.5 | A | 0.4068 | 5.634 | 0.0098 | 0.0251 |
| 378.9 | A | 0.5278 | 8.440 | 0.0020 | 0.0647 |
| 387.9 | A | 0.1086 | 3.134 | 0.0002 | 0.0129 |
| 406.1 | A | 0.2158 | 1.782 | -0.0075 | 0.0075 |
| 409.8 | A | 0.3479 | 2.147 | -0.0001 | 0.0102 |
| 413.0 | A | 0.3675 | 1.055 | 0.0039 | 0.0091 |
| 416.6 | A | 0.0891 | 0.805 | 0.0000 | 0.0008 |
| 423.9 | A | 0.8375 | 4.747 | -0.0001 | 0.0999 |
| 435.2 | A | 0.6770 | 3.831 | 0.0000 | 0.1491 |
| 442.5 | A | 0.3741 | 1.141 | -0.0009 | 0.0048 |
| 450.5 | A | 0.4064 | 1.788 | -0.0056 | 0.0056 |
| 452.8 | A | 0.7459 | 1.968 | -0.0003 | 0.0398 |
| 463.2 | A | 0.3297 | 3.316 | 0.0137 | 0.0137 |
| 474.5 | A | 0.4879 | 1.525 | -0.0009 | 0.0061 |
| 475.4 | A | 2.0336 | 10.694 | -0.0001 | 0.2235 |
| 492.7 | A | 0.8604 | 4.896 | -0.0403 | 0.0925 |
| 495.2 | A | 0.5664 | 20.263 | -0.0066 | 0.1896 |
| 498.2 | A | 1.3313 | 4.575 | 0.0213 | 0.1066 |
| 504.4 | A | 0.0656 | 7.542 | 0.0001 | 0.0037 |
| 505.2 | A | 0.7294 | 11.547 | -0.0001 | 0.0740 |
| 506.2 | A | 1.1694 | 20.271 | -0.0013 | 0.2108 |
| 511.0 | A | 1.0798 | 43.929 | 0.0000 | 0.4204 |
| 513.6 | A | 0.3391 | 14.990 | 0.0006 | 0.0428 |
| 519.8 | A | 0.3354 | 10.604 | 0.0013 | 0.0701 |
| 523.7 | A | 0.3283 | 10.186 | 0.0005 | 0.0637 |
| 565.4 | A | 0.1747 | 2.262 | -0.0043 | 0.0060 |
| 569.7 | A | 0.3764 | 13.788 | 0.0000 | 0.1493 |
| 606.3 | A | 0.1224 | 0.767 | -0.0005 | 0.0009 |

Together with the electrons' part, the tensor at zero strain is:

```
-0.037   3.956  19.140
 0.181  -2.765  -0.339
 0.065   0.269  -1.541
 0.025  -1.342  -0.998
42.217  -0.121  -0.055
26.956  -0.039  -0.036
```

So r₅₁ is 17.592 from the electrons plus 24.625 from the ions, or 42.217 pm/V. The estimate for d gives an error of 0.126, an error of 1.23 Å² in each atom's Raman slopes 0.251, the tests of the frequencies 0.893 and the error of ε∞ 8.883, which is 8.932 in quadrature. A slow field also strains the crystal, which adds a part that isn't included. The light's frequency is taken as zero.

The entries depend on the axes, which are the Cartesian ones of the relaxed cell. Over all directions the largest coefficient is 50.9, with the light polarised along (-0.72, -0.37, -0.59) and the field along (0.98, 0.02, 0.17).

### A check with other Raman tensors



The error bars are numerical, and rounded up. They leave out the functional's own error, which is usually the larger, and all effects of temperature.

Further known sources of error: the mesh of k-points or wave vectors.

## Optical properties of Zr5Po4F12 in polymorph S2

It is one ordered structure, in space group P1.

#### Set-up

The cell has 42 atoms, and these vectors in Å, which fix the axes x, y and z and all fractional coordinates: a₁ = (7.7243, 0.0000, 0.0000); a₂ = (-3.8558, 7.7511, 0.0000); a₃ = (-1.9405, -3.4570, 13.8636). The ground state is that of r²SCAN+rVV10 in VASP, at 600 eV on a 3×3×2 mesh, with 432 valence electrons.

```
       N       E                     dE             d eps       ncg     rms          rms(c)
DAV:   1    -0.909356633299E+03   -0.90936E+03   -0.19059E+01  7448   0.173E+01    0.456E+00
DAV:   2    -0.908650662760E+03    0.70597E+00   -0.22144E+00  8640   0.116E+01    0.187E+00
DAV:   3    -0.908639801763E+03    0.10861E-01   -0.64100E-01  9208   0.300E+00    0.101E+00
DAV:   4    -0.908636918991E+03    0.28828E-02   -0.84063E-02  8560   0.181E+00    0.445E-01
DAV:   5    -0.908636328747E+03    0.59024E-03   -0.21990E-02  8952   0.646E-01    0.127E-01
DAV:   6    -0.908636612281E+03   -0.28353E-03   -0.44010E-03  9184   0.305E-01    0.894E-02
DAV:   7    -0.908636646311E+03   -0.34030E-04   -0.95600E-04  8000   0.160E-01    0.278E-02
DAV:   8    -0.908636662715E+03   -0.16405E-04   -0.18274E-04  5576   0.594E-02    0.105E-02
DAV:   9    -0.908636673678E+03   -0.10963E-04   -0.47835E-05  4200   0.420E-02
   1 F= -.90863667E+03 E0= -.90863667E+03  d E =-.113643E-16
```

Its density was then held while many empty bands were found on other meshes. ε₂ is the sum of the squared dipoles of all the vertical transitions at each energy, broadened by Gaussians of 0.1 eV, since tetrahedra need too much memory in so large a cell. This treats electrons and holes as independent, so it has no excitons, no local fields and no transitions that need a phonon. These are the optical run's main settings.

```
ENCUT = 600
NBANDS = 452
ISMEAR = 0
SIGMA = 0.1
METAGGA = R2SCAN
LUSE_VDW = True
BPARAM = 11.95
CPARAM = 0.0093
ICHARG = 11
LOPTICS = True
OMEGAMAX = 120
NEDOS = 12001
CSHIFT = 1e-06
```

#### Convergence

Both meshes are moved off Γ by half a step, along each axis that has more than one point. A point that lies right on a light band's edge gives that edge too much weight. Here the edge isn't at Γ, so the mesh whose least direct gap is nearer the true one may overshoot, and the other fall short.

On the 3×2×1 mesh VASP's real part begins with the static tensor:

```
  frequency dependent      REAL DIELECTRIC FUNCTION (independent particle, no local field effects) density-density
     E(ev)        X           Y           Z
    0.000000    8.378650    6.064791    7.501233
```

On the 4×3×2 mesh VASP's real part begins with the static tensor:

```
  frequency dependent      REAL DIELECTRIC FUNCTION (independent particle, no local field effects) density-density
     E(ev)        X           Y           Z
    0.000000    9.225309    6.104544    7.521859
```

| Mesh | Distinct points | Bands | Complete to (eV) | Least direct gap (eV) | ε₁(0) along x | Along y | Along z | Mean |
| --- | --- | --- | --- | --- | --- | --- | --- | --- |
| 3×2×1 | 3 | 464 | 22.96 | 1.156 | 8.372 | 6.062 | 7.496 | 7.310 |
| 4×3×2 | 12 | 464 | 22.8 | 0.956 | 9.217 | 6.103 | 7.518 | 7.613 |

A run is complete up to its top band's lowest level, measured from the valence top. VASP rounds the number of bands up to suit its processors, so two meshes can have unlike numbers. The finer mesh is the one used from here on. As a check, the static limit was also summed directly from the dipoles at the mesh's points, as ε = 1 + (8π e²/V) Σ w r²/ΔE, where r² is the squared dipole as a mean over x, y and z, with e² = 14.400 eV Å, V = 830.04 Å³ and w each point's weight with its spins. That gives 7.611, against 7.617 from VASP. Up to 20 eV, where both runs are complete, this sum is 7.102 on the coarser mesh and 7.402 on the finer. The table shows how this sum and the oscillator strengths build up with the transitions' energy.

| Up to (eV) | ε₁(0) so far | Electrons' worth of strength |
| --- | --- | --- |
| 1 | 1.275 | 0.16 |
| 2 | 2.199 | 1.57 |
| 3 | 3.621 | 6.89 |
| 4 | 4.802 | 15.60 |
| 5 | 5.588 | 24.93 |
| 6 | 5.987 | 32.14 |
| 7 | 6.212 | 37.80 |
| 8 | 6.424 | 45.08 |
| 10 | 6.886 | 67.41 |
| 12 | 7.179 | 88.37 |
| 14 | 7.279 | 98.35 |
| 16 | 7.336 | 106.01 |
| 18 | 7.373 | 112.43 |
| 20 | 7.402 | 118.78 |
| 22 | 7.429 | 125.86 |
| 24 | 7.455 | 134.24 |
| 26 | 7.478 | 142.70 |
| 28 | 7.498 | 151.51 |
| 30 | 7.514 | 159.83 |
| all | 7.611 | 238.88 |

A complete set of bands would give about the cell's 432 electrons, so 193 are missing, all in transitions above 22.8 eV. One electron's strength at the energy ΔE adds (4π e² ħ²/mV)/ΔE² = 1.66 eV²/ΔE² to the static permittivity. So the permittivity here is too low, by at most 193 × 1.66/22.8² = 0.62, and by less as far as those transitions lie higher.

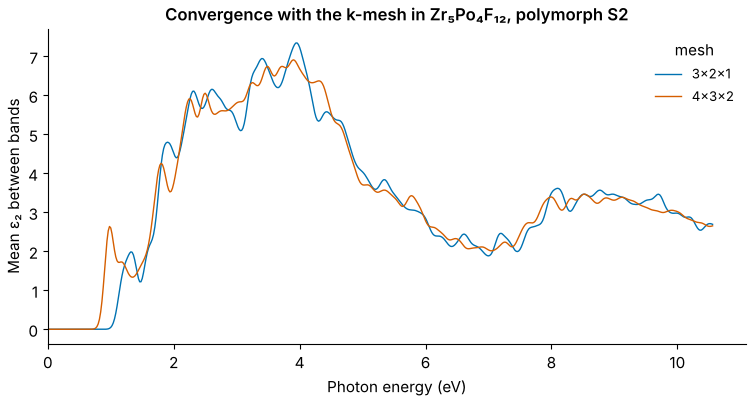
The mean ε₂ of transitions between bands on each k-mesh, as calculated, with no shift and no further smoothing.

#### The gap

The band edges were sought on the finer mesh and in a further run at the held density, at Γ and at the band edges' own points. These are VASP's levels in eV round the gap, where the edges and the least direct gap lie.

```
 k-point     2 :       0.0000    0.0000    0.5000
  band No.  band energies     occupation
    215       3.4810      2.00000
    216       3.7888      2.00000
    217       4.3636      0.00000
    218       4.5812      0.00000
```

So r²SCAN+rVV10 has the valence top at (0, 0, 0.5) and the conduction bottom at (0, 0, 0.5), and its gap is 4.3636 − 3.7888 = 0.575 eV. The least direct gap is 0.575 eV, at (0, 0, 0.5).

A semilocal functional tends to make gaps too narrow, so the levels were calculated again in the hybrid HSE06. A gap needs fewer k-points than a spectrum does. It was run at 500 eV on a 3×2×1 mesh, with the band edges' own points added at no weight where the mesh lacks them. r²SCAN was run first with the same settings and no rVV10, to give the starting orbitals and a gap to compare with.

```
 k-point     5 :       0.0000    0.0000    0.5000
  band No.  band energies     occupation
    215       3.5011      2.00000
    216       3.8098      2.00000
    217       4.3990      0.00000
    218       4.6174      0.00000
```

Its gap is 4.3990 − 3.8098 = 0.589 eV, and its least direct gap among these few points 0.589 eV. The hybrid then took these settings and cycles.

```
ENCUT = 500
NBANDS = 256
GGA = PE
LHFCALC = True
HFSCREEN = 0.20787
PRECFOCK = Fast
```

```
       N       E                     dE             d eps       ncg     rms          rms(c)
DAV:   1    -0.345757457613E+03   -0.34576E+03   -0.15689E+01  3808   0.127E+01    0.340E+00
DAV:   2    -0.345917370730E+03   -0.15991E+00   -0.86771E-01  4752   0.469E+00    0.285E+00
DAV:   3    -0.345925317635E+03   -0.79469E-02   -0.80554E-02  4736   0.155E+00    0.227E+00
DAV:   4    -0.345939959470E+03   -0.14642E-01   -0.34195E-02  4080   0.664E-01    0.179E+00
DAV:   5    -0.345950501084E+03   -0.10542E-01   -0.10323E-02  3296   0.352E-01    0.140E+00
DAV:   6    -0.345959066745E+03   -0.85657E-02   -0.55583E-03  2688   0.289E-01    0.110E+00
DAV:   7    -0.345964730062E+03   -0.56633E-02   -0.29291E-03  2080   0.235E-01    0.865E-01
DAV:   8    -0.345969292667E+03   -0.45626E-02   -0.28159E-03  2240   0.246E-01    0.690E-01
DAV:   9    -0.345971566539E+03   -0.22739E-02   -0.16260E-03  1920   0.211E-01    0.542E-01
DAV:  10    -0.345972946013E+03   -0.13795E-02   -0.13210E-03  1968   0.206E-01    0.427E-01
DAV:  11    -0.345973711125E+03   -0.76511E-03   -0.78444E-04  1600   0.178E-01    0.326E-01
DAV:  12    -0.345974204664E+03   -0.49354E-03   -0.65905E-04  1568   0.177E-01    0.248E-01
DAV:  13    -0.345974550825E+03   -0.34616E-03   -0.58689E-04  1568   0.161E-01
   1 F= -.34597455E+03 E0= -.34597455E+03  d E =-.606909E-74
```

These are its levels at every point that was run.

```
 k-point     1 :       0.0000    0.0000    0.0000
  band No.  band energies     occupation
    215       3.3357      2.00000
    216       3.6961      2.00000
    217       4.5565      0.00000
    218       4.8653      0.00000
 k-point     2 :       0.3333    0.0000    0.0000
  band No.  band energies     occupation
    215       2.8170      2.00000
    216       3.0665      2.00000
    217       5.0447      0.00000
    218       5.0737      0.00000
 k-point     3 :       0.0000    0.5000    0.0000
  band No.  band energies     occupation
    215       3.3987      2.00000
    216       3.7092      2.00000
    217       4.6095      0.00000
    218       4.8266      0.00000
 k-point     4 :       0.3333    0.5000    0.0000
  band No.  band energies     occupation
    215       2.8294      2.00000
    216       2.9647      2.00000
    217       5.0369      0.00000
    218       5.0738      0.00000
 k-point     5 :       0.0000    0.0000    0.5000
  band No.  band energies     occupation
    215       3.3368      2.00000
    216       3.7102      2.00000
    217       4.5504      0.00000
    218       4.8668      0.00000
```

The valence top lies at (0, 0, 0.5) and the conduction bottom at (0, 0, 0.5), so the gap is 4.5504 − 3.7102 = 0.840 eV. Among these points the least direct gap is 0.840 eV, at (0, 0, 0.5). At the same settings the hybrid thus changes the gap by +0.251 eV. Those settings, with no rVV10, a lower cutoff and fewer points, take the gap from r²SCAN+rVV10's 0.575 to 0.589 eV, which no error bar here covers. Against the gap of the spectrum's own bands, HSE06's lies 0.8402 − 0.5748 = 0.2654 eV higher. Moving all their empty levels up by that puts their least direct gap at 0.575 + 0.265 = 0.84 eV.

For an error bar both were run again on a 2×2×1 mesh. First r²SCAN, then HSE06:

```
 k-point     5 :       0.0000    0.0000    0.5000
  band No.  band energies     occupation
    215       3.4897      2.00000
    216       3.8061      2.00000
    217       4.3961      0.00000
    218       4.6079      0.00000
```

```
 k-point     5 :       0.0000    0.0000    0.5000
  band No.  band energies     occupation
    215       3.3254      2.00000
    216       3.6935      2.00000
    217       4.5634      0.00000
    218       4.8590      0.00000
```

Here the gaps are 4.3961 − 3.8061 = 0.590 eV and 4.5634 − 3.6935 = 0.870 eV, so the hybrid's change is +0.280 eV. HSE06's gaps on the two meshes differ by |0.8402 − 0.8699| = 0.0297 eV.

Heavy atoms' orbitals make up part of the band edges, so r²SCAN was also run with spinors and spin–orbit coupling, self-consistently on a 2×2×1 mesh with the band edges' own points added. Without the coupling it gave edges that are already printed above. These are the edges with it, where each level holds one electron.

```
 k-point     5 :       0.0000    0.0000    0.5000
  band No.  band energies     occupation
    429       3.6799      1.00000
    430       3.6799      1.00000
    431       4.0577      1.00000
    432       4.0577      1.00000
    433       4.4650      0.00000
    434       4.4651      0.00000
    435       4.6334      0.00000
    436       4.6334      0.00000
```

The gap goes from 4.3961 − 3.8061 = 0.590 eV to 4.4650 − 4.0577 = 0.407 eV, a change of -0.183 eV. Added to HSE06's gap, that gives 0.66 eV. The spectrum below leaves the coupling out.

#### Which transitions are allowed

A transition's oscillator strength along an axis is f = ΔE |r|² / (ħ²/2m), with r the dipole between its two states, read from VASP's file WAVEDER. It is added up over degenerate levels, for one spin. ħ²/2m is 3.810 eV Å². Here and below, physical constants are CODATA's. V1 is the highest filled band and C1 the lowest empty one. Here a transition counts as allowed if f reaches 0.05 along some axis, as forbidden if it stays under 0.001, and as weak in between. These are the lowest at the points of the further run, among those from at most the 11 highest filled bands to at most the 7 lowest empty ones, with r²SCAN+rVV10's own energies.

At (-0.125, 0.167, 0.25):

| ΔE (eV) | From | To | r² along x, y, z (Å²) | f along x | f along y | f along z | Kind |
| --- | --- | --- | --- | --- | --- | --- | --- |
| 0.956 | V1 (Po p 59% and Zr d 30%) | C1 (Zr d 71% and Po p 15%) | 1.4481, 0.0292, 0.1987 | 0.3634 | 0.0073 | 0.0499 | allowed |
| 1.060 | V1 (Po p 59% and Zr d 30%) | C2 (Zr d 80%) | 0.0004, 0.0034, 0.0252 | 0.0001 | 0.0009 | 0.0070 | weak |
| 1.070 | V2 (Po p 74% and Zr d 18%) | C1 (Zr d 71% and Po p 15%) | 0.6995, 0.3081, 0.0383 | 0.1964 | 0.0865 | 0.0108 | allowed |
| 1.173 | V2 (Po p 74% and Zr d 18%) | C2 (Zr d 80%) | 0.0444, 0.0010, 0.0053 | 0.0137 | 0.0003 | 0.0016 | weak |
| 1.264 | V1 (Po p 59% and Zr d 30%) | C3 (Zr d 88%) | 0.1481, 0.0067, 0.0446 | 0.0491 | 0.0022 | 0.0148 | weak |
| 1.319 | V3 (Po p 63% and Zr d 27%) | C1 (Zr d 71% and Po p 15%) | 0.3892, 0.0147, 0.0234 | 0.1347 | 0.0051 | 0.0081 | allowed |
| 1.367 | V4 (Po p 64% and Zr d 28%) | C1 (Zr d 71% and Po p 15%) | 0.7885, 0.0468, 0.0001 | 0.2830 | 0.0168 | 0.0001 | allowed |
| 1.377 | V2 (Po p 74% and Zr d 18%) | C3 (Zr d 88%) | 0.0812, 0.0037, 0.0360 | 0.0293 | 0.0014 | 0.0130 | weak |
| 1.413 | V1 (Po p 59% and Zr d 30%) | C4 (Zr d 85%) | 0.0531, 0.0310, 0.0046 | 0.0197 | 0.0115 | 0.0017 | weak |
| 1.422 | V3 (Po p 63% and Zr d 27%) | C2 (Zr d 80%) | 0.0611, 0.0037, 0.0478 | 0.0228 | 0.0014 | 0.0179 | weak |
| 1.471 | V4 (Po p 64% and Zr d 28%) | C2 (Zr d 80%) | 0.0577, 0.0017, 0.0027 | 0.0223 | 0.0007 | 0.0010 | weak |
| 1.509 | V1 (Po p 59% and Zr d 30%) | C5 (Zr d 86% and F p 10%) | 0.1260, 0.0073, 0.2205 | 0.0499 | 0.0029 | 0.0873 | allowed |

At (0, 0, 0.5):

| ΔE (eV) | From | To | r² along x, y, z (Å²) | f along x | f along y | f along z | Kind |
| --- | --- | --- | --- | --- | --- | --- | --- |
| 0.575 | V1 (Po p 60% and Zr d 32%) | C1 (Zr d 68% and Po p 14%) | 27.6405, 0.0014, 0.0008 | 4.1700 | 0.0002 | 0.0001 | allowed |
| 0.792 | V1 (Po p 60% and Zr d 32%) | C2 (Zr d 81%) | 0.0157, 0.0001, 0.0005 | 0.0033 | 0.0000 | 0.0001 | weak |
| 0.883 | V2 (Po p 75% and Zr d 18%) | C1 (Zr d 68% and Po p 14%) | 0.2193, 0.8565, 0.0344 | 0.0508 | 0.1984 | 0.0080 | allowed |
| 0.948 | V3 (Po p 66% and Zr d 27%) | C1 (Zr d 68% and Po p 14%) | 7.0548, 0.0121, 0.0006 | 1.7546 | 0.0030 | 0.0002 | allowed |
| 1.068 | V4 (Po p 57% and Zr d 36%) | C1 (Zr d 68% and Po p 14%) | 0.0105, 0.0000, 0.0000 | 0.0029 | 0.0000 | 0.0000 | weak |
| 1.083 | V1 (Po p 60% and Zr d 32%) | C3 (Zr d 88%) | 0.0033, 0.0373, 0.0608 | 0.0009 | 0.0106 | 0.0173 | weak |
| 1.100 | V2 (Po p 75% and Zr d 18%) | C2 (Zr d 81%) | 0.0065, 0.0163, 0.0002 | 0.0019 | 0.0047 | 0.0001 | weak |
| 1.124 | V1 (Po p 60% and Zr d 32%) | C4 (Zr d 83% and F p 12%) | 0.3576, 0.0033, 0.0072 | 0.1055 | 0.0010 | 0.0021 | allowed |
| 1.165 | V3 (Po p 66% and Zr d 27%) | C2 (Zr d 81%) | 0.4464, 0.0012, 0.0007 | 0.1365 | 0.0003 | 0.0002 | allowed |
| 1.239 | V1 (Po p 60% and Zr d 32%) | C5 (Zr d 86%) | 0.0159, 0.0297, 1.1683 | 0.0052 | 0.0097 | 0.3801 | allowed |
| 1.286 | V4 (Po p 57% and Zr d 36%) | C2 (Zr d 81%) | 0.0275, 0.0002, 0.0009 | 0.0093 | 0.0001 | 0.0003 | weak |
| 1.348 | V1 (Po p 60% and Zr d 32%) | C6 (Zr d 86%) | 0.0019, 0.0115, 0.2955 | 0.0007 | 0.0041 | 0.1045 | allowed |

At Γ:

| ΔE (eV) | From | To | r² along x, y, z (Å²) | f along x | f along y | f along z | Kind |
| --- | --- | --- | --- | --- | --- | --- | --- |
| 0.597 | V1 (Po p 59% and Zr d 32%) | C1 (Zr d 68% and Po p 15%) | 26.5460, 0.0009, 0.0005 | 4.1575 | 0.0001 | 0.0001 | allowed |
| 0.806 | V1 (Po p 59% and Zr d 32%) | C2 (Zr d 81%) | 0.0336, 0.0004, 0.0002 | 0.0071 | 0.0001 | 0.0000 | weak |
| 0.889 | V2 (Po p 75% and Zr d 18%) | C1 (Zr d 68% and Po p 15%) | 0.2793, 0.8811, 0.0059 | 0.0652 | 0.2056 | 0.0014 | allowed |
| 0.938 | V3 (Po p 66% and Zr d 26%) | C1 (Zr d 68% and Po p 15%) | 6.9030, 0.0207, 0.0011 | 1.6999 | 0.0051 | 0.0003 | allowed |
| 1.067 | V1 (Po p 59% and Zr d 32%) | C3 (Zr d 90%) | 0.0011, 0.0092, 0.2285 | 0.0003 | 0.0026 | 0.0640 | allowed |
| 1.077 | V4 (Po p 57% and Zr d 37%) | C1 (Zr d 68% and Po p 15%) | 0.0260, 0.0000, 0.0002 | 0.0074 | 0.0000 | 0.0001 | weak |
| 1.099 | V2 (Po p 75% and Zr d 18%) | C2 (Zr d 81%) | 0.0133, 0.0163, 0.0000 | 0.0038 | 0.0047 | 0.0000 | weak |
| 1.143 | V1 (Po p 59% and Zr d 32%) | C4 (Zr d 83% and F p 13%) | 0.0074, 0.0000, 0.0029 | 0.0022 | 0.0000 | 0.0009 | weak |
| 1.148 | V3 (Po p 66% and Zr d 26%) | C2 (Zr d 81%) | 0.4197, 0.0076, 0.0309 | 0.1264 | 0.0023 | 0.0093 | allowed |
| 1.270 | V1 (Po p 59% and Zr d 32%) | C5 (Zr d 87%) | 0.0000, 0.0453, 0.2564 | 0.0000 | 0.0151 | 0.0855 | allowed |
| 1.286 | V4 (Po p 57% and Zr d 37%) | C2 (Zr d 81%) | 0.0265, 0.0002, 0.0000 | 0.0089 | 0.0001 | 0.0000 | weak |
| 1.359 | V2 (Po p 75% and Zr d 18%) | C3 (Zr d 90%) | 0.0013, 0.0027, 0.0286 | 0.0005 | 0.0009 | 0.0102 | weak |

The lowest transition, at (0, 0, 0.5), goes from Po p 60% and Zr d 32% to Zr d 68% and Po p 14%. It is allowed, with f = 4.170 along x.

#### The spectrum

These are rows of VASP's imaginary part, every 0.1 eV and then every 0.5, on the 4×3×2 mesh, from just under the gap, before any shift.

```
  frequency dependent IMAGINARY DIELECTRIC FUNCTION (independent particle, no local field effects) density-density
     E(ev)      X         Y         Z
    0.300000    0.000000    0.000000    0.000000
    0.400000    0.000000    0.000000    0.000000
    0.500000    0.000000    0.000000    0.000000
    0.600000    0.000009    0.000000    0.000001
    0.700000    0.004598    0.000076    0.000586
    0.800000    0.345639    0.005535    0.041662
    0.900000    3.800717    0.073099    0.425879
    1.000000    6.782844    0.325287    0.671832
    1.100000    4.592882    0.574104    0.284578
    1.200000    4.351638    0.407112    0.322728
    1.300000    3.304787    0.268226    0.454019
    1.400000    3.005476    0.411593    0.818264
    1.500000    2.490538    0.557031    2.077849
    1.600000    2.645286    0.713296    3.149251
    1.700000    5.253779    1.028379    3.785382
    1.800000    6.295240    1.308659    5.221220
    1.900000    4.111785    1.733430    5.305649
    2.000000    4.486579    1.808333    4.872793
    2.100000    6.457409    1.550640    6.053607
    2.200000    8.406034    1.934046    6.947820
    2.300000    8.326899    2.291662    6.568078
    2.400000    7.884673    2.958804    5.614460
    2.500000    7.617357    4.014018    6.498086
    2.600000    6.267037    3.982202    6.622970
    2.700000    6.353855    4.157872    6.217346
    2.800000    7.069561    4.013941    5.743350
    2.900000    6.915984    4.421918    5.584564
    3.000000    6.900828    4.599144    5.841937
    3.100000    7.402360    4.145694    6.007003
    3.200000    8.512748    4.080465    6.148320
    3.300000    8.298013    4.719410    5.758438
    3.400000    7.307970    5.914075    5.943610
    3.500000    7.555165    6.463020    6.169476
    3.600000    7.804825    5.894779    5.911178
    3.700000    7.881143    6.237720    6.089092
    3.800000    7.114367    6.879944    6.196490
    3.900000    7.244369    6.938378    6.503269
    4.000000    7.235933    6.319344    6.539595
    4.100000    6.842659    5.770752    6.657157
    4.200000    6.811786    5.648310    6.418269
    4.300000    7.156942    5.705217    6.184407
    4.400000    6.722637    5.745688    5.979759
    4.500000    5.684243    5.653338    5.362948
    4.600000    5.155528    5.522946    5.181795
    4.700000    4.446618    5.219480    5.449261
    4.800000    3.813634    4.678386    5.035715
    4.900000    3.398077    4.256620    4.367806
    5.000000    2.842725    4.264713    3.995804
    5.100000    2.643343    4.757587    3.667622
    5.200000    2.572199    4.691533    3.344105
    5.300000    2.580092    4.623121    3.454426
    5.400000    2.503532    4.626941    3.483822
    5.500000    2.411024    4.410253    3.358708
    5.600000    2.338805    3.866589    3.378227
    5.700000    2.463184    3.886723    3.453213
    5.800000    2.608631    3.980097    3.598087
    5.900000    2.034078    3.615929    3.819667
    6.000000    1.568912    3.106174    3.720014
    6.100000    1.526720    3.195675    3.168766
    6.200000    1.528583    3.236895    2.856753
    6.300000    1.630050    2.980376    2.561280
    6.400000    1.561586    3.023786    2.313896
    6.500000    1.554622    3.200830    2.209652
    6.600000    1.518426    2.911874    2.007758
    6.700000    1.753075    2.381110    2.052289
    6.800000    1.853329    2.488126    1.924632
    6.900000    1.696334    2.790777    1.863793
    7.000000    1.496800    2.652769    1.924217
    7.100000    1.468056    2.442905    2.205741
    7.200000    1.607249    2.463116    2.462794
    7.300000    1.770292    2.328757    2.493256
    7.400000    1.782545    2.051081    2.563363
    7.500000    2.097422    2.226553    3.015429
    7.600000    2.622238    2.422457    3.066513
    7.700000    3.005125    2.454244    2.709148
    7.800000    3.457900    2.671103    2.732533
    7.900000    4.232672    2.714875    2.926569
    8.000000    4.392305    2.813619    2.936416
    8.100000    3.616859    2.935162    2.973305
    8.200000    3.417708    2.886959    2.981983
    8.300000    3.913308    3.055254    3.101051
    8.400000    3.611435    3.165801    3.211237
    8.500000    3.664490    3.320891    3.378588
    8.600000    3.404005    3.324252    3.430281
    8.700000    3.249192    3.116587    3.345085
    8.800000    3.419931    3.118326    3.394341
    8.900000    3.493509    3.226555    3.421088
    9.000000    3.508639    3.136877    3.313266
    9.100000    3.545995    3.129134    3.464729
    9.200000    3.320775    3.129397    3.559218
    9.300000    3.343477    3.055286    3.473421
    9.400000    3.399314    2.978656    3.202094
    9.500000    3.308077    2.997527    3.077373
    9.600000    3.033790    2.952742    3.211484
    9.700000    2.861704    2.915764    3.327915
    9.800000    2.740281    2.941216    3.300937
    9.900000    2.611427    3.129820    3.381039
   10.000000    2.564360    3.033927    3.473388
   10.100000    2.532914    2.884813    3.282232
   10.200000    2.549488    2.872843    3.011431
   10.300000    2.598266    2.884383    2.769721
   10.400000    2.549710    2.917728    2.705525
   10.500000    2.417711    2.929555    2.561683
   11.000000    2.574628    2.839838    2.793764
   11.500000    2.347474    2.364439    2.398780
   12.000000    1.548412    1.763029    1.515587
   12.500000    1.062769    1.248365    1.169206
   13.000000    0.911688    1.043023    0.939191
   13.500000    0.824566    0.847928    0.851275
   14.000000    0.703713    0.690792    0.684997
   14.500000    0.717080    0.658609    0.664330
   15.000000    0.740570    0.698628    0.681251
   15.500000    0.725441    0.642042    0.657003
   16.000000    0.600732    0.575640    0.582422
   16.500000    0.592522    0.553470    0.532606
   17.000000    0.472454    0.461165    0.487295
   17.500000    0.448150    0.437936    0.455686
   18.000000    0.450341    0.436579    0.453853
   18.500000    0.449114    0.428384    0.430058
   19.000000    0.462648    0.441992    0.437230
   19.500000    0.415912    0.431689    0.443273
   20.000000    0.417296    0.423162    0.448180
   20.500000    0.406463    0.463571    0.445272
   21.000000    0.416535    0.436441    0.437475
   21.500000    0.439503    0.448425    0.435473
   22.000000    0.465024    0.489445    0.453371
   22.500000    0.493152    0.452048    0.475130
```

Every transition under 30 eV was moved up by the 0.265 eV that brings the gap to HSE06's, with its dipole kept, and ε₁ was found again. That takes the mean static permittivity from 7.61 to 7.09, with principal values from 5.73 to 8.44.

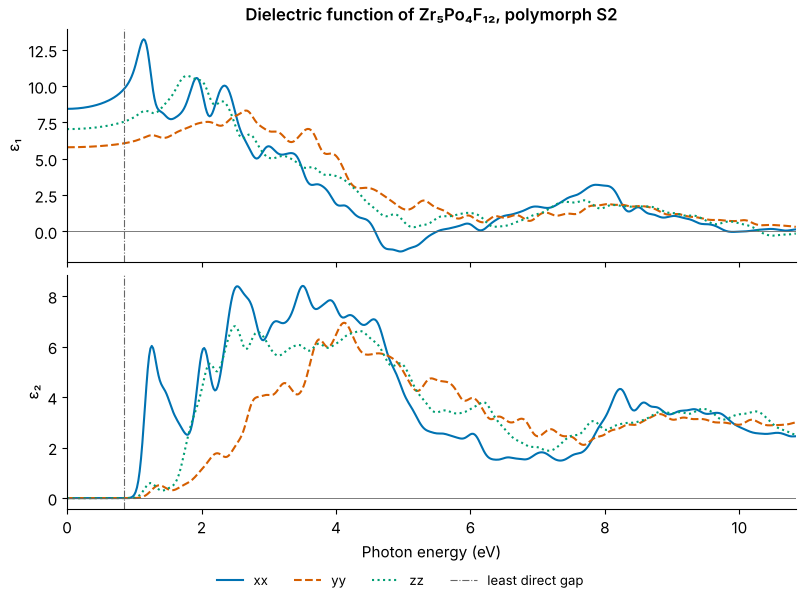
The real (top) and imaginary (bottom) diagonal parts of the dielectric tensor from independent transitions in r²SCAN+rVV10, moved up by 0.27 eV to HSE06's gap, smoothed by 0.05 eV.

The table gives the tensor that results, in the axes above, each value as a mean over 0.02 eV. The complex index is n + ik = √ε, the absorption coefficient is α = 4πk/λ, and the reflectance face on is |(√ε − 1)/(√ε + 1)|². In the table n, k and α are those of the mean of the tensor's diagonal, and R is the mean over its three principal polarisations.

| Energy (eV) | ε₁ xx | ε₁ yy | ε₁ zz | ε₁ xy | ε₁ xz | ε₁ yz | ε₂ xx | ε₂ yy | ε₂ zz | ε₂ xy | ε₂ xz | ε₂ yz | n | k | α (1/µm) | R (%) |
| --- | --- | --- | --- | --- | --- | --- | --- | --- | --- | --- | --- | --- | --- | --- | --- | --- |
| 0.0 | 8.44 | 5.80 | 7.04 | 0.01 | 0.03 | -0.30 | 0.00 | 0.00 | 0.00 | 0.00 | 0.00 | 0.00 | 2.663 | 0.000 | 0.00 | 20.4 |
| 0.1 | 8.45 | 5.80 | 7.05 | 0.01 | 0.03 | -0.30 | 0.00 | 0.00 | 0.00 | 0.00 | 0.00 | 0.00 | 2.664 | 0.000 | 0.00 | 20.5 |
| 0.2 | 8.49 | 5.81 | 7.07 | 0.01 | 0.03 | -0.30 | 0.00 | 0.00 | 0.00 | 0.00 | 0.00 | 0.00 | 2.669 | 0.000 | 0.00 | 20.5 |
| 0.3 | 8.55 | 5.82 | 7.10 | 0.01 | 0.03 | -0.30 | 0.00 | 0.00 | 0.00 | 0.00 | 0.00 | 0.00 | 2.676 | 0.000 | 0.00 | 20.6 |
| 0.4 | 8.65 | 5.85 | 7.14 | 0.01 | 0.03 | -0.30 | 0.00 | 0.00 | 0.00 | 0.00 | 0.00 | 0.00 | 2.686 | 0.000 | 0.00 | 20.7 |
| 0.5 | 8.79 | 5.88 | 7.20 | 0.01 | 0.03 | -0.30 | 0.00 | 0.00 | 0.00 | 0.00 | 0.00 | 0.00 | 2.699 | 0.000 | 0.00 | 20.9 |
| 0.6 | 8.97 | 5.92 | 7.27 | 0.01 | 0.03 | -0.31 | 0.00 | 0.00 | 0.00 | 0.00 | 0.00 | 0.00 | 2.718 | 0.000 | 0.00 | 21.1 |
| 0.7 | 9.21 | 5.97 | 7.36 | 0.01 | 0.03 | -0.31 | 0.00 | 0.00 | 0.00 | 0.00 | 0.00 | 0.00 | 2.741 | 0.000 | 0.00 | 21.4 |
| 0.8 | 9.56 | 6.03 | 7.48 | 0.01 | 0.04 | -0.31 | 0.00 | 0.00 | 0.00 | 0.00 | 0.00 | 0.00 | 2.773 | 0.000 | 0.00 | 21.8 |
| 0.9 | 10.08 | 6.11 | 7.63 | 0.02 | 0.04 | -0.31 | 0.00 | 0.00 | 0.00 | 0.00 | 0.00 | 0.00 | 2.818 | 0.000 | 0.00 | 22.3 |
| 1.0 | 11.02 | 6.21 | 7.85 | 0.03 | 0.06 | -0.29 | 0.03 | 0.00 | 0.00 | 0.00 | 0.00 | 0.00 | 2.892 | 0.002 | 0.02 | 23.2 |
| 1.1 | 13.13 | 6.37 | 8.22 | 0.05 | 0.08 | -0.23 | 1.04 | 0.02 | 0.12 | 0.02 | 0.01 | 0.04 | 3.040 | 0.065 | 0.72 | 24.8 |
| 1.2 | 13.06 | 6.59 | 8.34 | 0.03 | 0.10 | -0.25 | 5.74 | 0.14 | 0.62 | 0.08 | 0.07 | 0.21 | 3.075 | 0.353 | 4.29 | 25.9 |
| 1.3 | 8.48 | 6.64 | 8.04 | -0.05 | 0.03 | -0.45 | 5.88 | 0.46 | 0.53 | 0.08 | 0.14 | 0.26 | 2.808 | 0.408 | 5.37 | 24.1 |
| 1.4 | 8.38 | 6.43 | 8.47 | -0.09 | -0.06 | -0.57 | 4.38 | 0.53 | 0.24 | 0.00 | 0.06 | 0.20 | 2.802 | 0.306 | 4.35 | 23.4 |
| 1.5 | 7.67 | 6.46 | 8.99 | 0.03 | 0.02 | -0.66 | 4.05 | 0.33 | 0.39 | -0.05 | 0.03 | 0.10 | 2.791 | 0.285 | 4.33 | 23.2 |
| 1.6 | 7.79 | 6.76 | 9.59 | -0.02 | -0.02 | -0.65 | 3.23 | 0.30 | 0.49 | 0.09 | 0.08 | 0.03 | 2.846 | 0.235 | 3.81 | 23.5 |
| 1.7 | 8.11 | 6.98 | 10.57 | -0.12 | -0.04 | -0.66 | 2.81 | 0.47 | 1.21 | -0.06 | 0.03 | 0.06 | 2.935 | 0.255 | 4.40 | 24.4 |
| 1.8 | 9.02 | 7.14 | 10.76 | 0.05 | -0.08 | -0.77 | 2.33 | 0.60 | 2.51 | -0.09 | 0.02 | 0.07 | 3.011 | 0.301 | 5.50 | 25.3 |
| 1.9 | 10.77 | 7.38 | 10.46 | 0.01 | 0.06 | -0.90 | 3.34 | 0.81 | 3.40 | 0.00 | -0.15 | 0.06 | 3.114 | 0.404 | 7.78 | 26.8 |
| 2.0 | 10.06 | 7.49 | 10.49 | 0.08 | 0.19 | -1.19 | 6.22 | 1.13 | 4.15 | -0.07 | 0.21 | -0.04 | 3.118 | 0.614 | 12.45 | 27.9 |
| 2.1 | 7.48 | 7.58 | 9.53 | 0.12 | -0.25 | -1.24 | 5.44 | 1.45 | 5.59 | 0.07 | 0.17 | -0.49 | 2.949 | 0.706 | 15.02 | 26.8 |
| 2.2 | 8.65 | 7.42 | 8.49 | 0.04 | -0.05 | -1.09 | 3.90 | 1.81 | 4.90 | 0.17 | -0.19 | -0.51 | 2.924 | 0.605 | 13.48 | 25.7 |
| 2.3 | 10.09 | 7.19 | 9.11 | -0.16 | 0.16 | -1.30 | 5.12 | 1.70 | 5.27 | 0.16 | 0.09 | -0.69 | 3.039 | 0.663 | 15.45 | 27.1 |
| 2.4 | 9.98 | 7.65 | 8.60 | -0.20 | -0.12 | -1.35 | 7.18 | 1.59 | 6.40 | -0.07 | 0.21 | -1.17 | 3.069 | 0.824 | 20.04 | 28.6 |
| 2.5 | 8.18 | 7.96 | 7.34 | 0.00 | -0.27 | -0.91 | 8.56 | 2.09 | 7.00 | -0.14 | -0.02 | -1.63 | 2.968 | 0.991 | 25.11 | 29.3 |
| 2.6 | 6.60 | 8.18 | 6.16 | -0.01 | -0.05 | -0.50 | 8.17 | 2.40 | 6.11 | 0.01 | -0.26 | -1.52 | 2.820 | 0.986 | 25.99 | 28.2 |
| 2.7 | 5.89 | 8.43 | 6.86 | -0.04 | 0.13 | -0.50 | 7.94 | 3.44 | 5.85 | -0.15 | -0.02 | -1.68 | 2.843 | 1.010 | 27.65 | 28.6 |
| 2.8 | 4.82 | 7.51 | 6.29 | 0.19 | -0.03 | 0.07 | 7.15 | 4.04 | 6.65 | -0.04 | 0.02 | -1.88 | 2.721 | 1.093 | 31.01 | 28.3 |
| 2.9 | 5.40 | 7.20 | 5.46 | 0.03 | 0.04 | 0.41 | 6.03 | 4.04 | 6.51 | 0.13 | -0.05 | -1.69 | 2.664 | 1.037 | 30.48 | 27.1 |
| 3.0 | 6.02 | 6.85 | 5.02 | -0.04 | -0.04 | 1.02 | 6.65 | 4.10 | 6.03 | 0.03 | 0.02 | -1.52 | 2.659 | 1.052 | 31.98 | 27.4 |
| 3.1 | 5.47 | 6.92 | 5.04 | -0.04 | 0.04 | 1.19 | 7.09 | 4.09 | 5.63 | 0.03 | -0.14 | -0.52 | 2.635 | 1.064 | 33.42 | 27.1 |
| 3.2 | 5.24 | 6.68 | 5.24 | -0.07 | 0.21 | 0.39 | 6.87 | 4.59 | 5.67 | -0.02 | 0.02 | -0.16 | 2.627 | 1.087 | 35.25 | 27.0 |
| 3.3 | 5.39 | 6.10 | 5.10 | 0.00 | -0.01 | 0.13 | 7.06 | 4.49 | 5.94 | -0.11 | 0.22 | -0.55 | 2.605 | 1.119 | 37.43 | 27.0 |
| 3.4 | 5.41 | 6.24 | 4.83 | 0.08 | -0.16 | 0.19 | 7.72 | 4.03 | 6.04 | -0.04 | -0.02 | -0.52 | 2.606 | 1.138 | 39.22 | 27.3 |
| 3.5 | 4.31 | 6.85 | 4.40 | 0.09 | 0.08 | -0.15 | 8.64 | 4.23 | 6.07 | 0.02 | -0.19 | -0.69 | 2.584 | 1.222 | 43.34 | 28.4 |
| 3.6 | 3.10 | 7.17 | 4.40 | 0.01 | 0.22 | 0.01 | 7.88 | 5.14 | 5.72 | 0.04 | 0.14 | -1.15 | 2.532 | 1.234 | 45.03 | 28.4 |
| 3.7 | 3.31 | 6.53 | 4.40 | 0.11 | -0.10 | 0.36 | 7.38 | 6.28 | 6.12 | -0.05 | 0.20 | -1.34 | 2.537 | 1.300 | 48.74 | 29.0 |
| 3.8 | 3.12 | 5.32 | 3.87 | 0.22 | -0.13 | 0.79 | 7.64 | 6.23 | 6.07 | 0.20 | -0.03 | -1.25 | 2.441 | 1.361 | 52.42 | 29.1 |
| 3.9 | 2.70 | 5.38 | 3.93 | -0.13 | 0.01 | 1.00 | 7.90 | 5.87 | 5.89 | 0.43 | -0.04 | -1.07 | 2.417 | 1.356 | 53.59 | 29.1 |
| 4.0 | 1.74 | 5.30 | 3.81 | -0.45 | -0.01 | 1.20 | 7.60 | 6.47 | 6.14 | 0.02 | -0.01 | -0.89 | 2.373 | 1.420 | 57.56 | 30.1 |
| 4.1 | 1.85 | 4.47 | 3.67 | -0.09 | 0.07 | 1.40 | 7.02 | 7.04 | 6.29 | -0.24 | -0.04 | -0.55 | 2.334 | 1.453 | 60.39 | 30.2 |
| 4.2 | 1.61 | 3.37 | 3.23 | -0.02 | 0.13 | 1.22 | 7.33 | 6.76 | 6.52 | -0.03 | 0.15 | -0.23 | 2.251 | 1.526 | 64.97 | 30.7 |
| 4.3 | 1.06 | 2.96 | 2.89 | -0.04 | -0.17 | 1.27 | 7.10 | 6.09 | 6.58 | -0.09 | 0.21 | -0.16 | 2.154 | 1.529 | 66.64 | 30.5 |
| 4.4 | 0.89 | 3.01 | 2.30 | 0.00 | -0.15 | 1.13 | 6.79 | 5.68 | 6.64 | -0.03 | -0.07 | 0.15 | 2.093 | 1.522 | 67.85 | 30.1 |
| 4.5 | 0.74 | 3.00 | 1.84 | -0.07 | -0.06 | 1.03 | 7.00 | 5.67 | 6.33 | 0.00 | -0.03 | 0.20 | 2.057 | 1.540 | 70.22 | 30.3 |
| 4.6 | -0.17 | 2.83 | 1.51 | -0.10 | 0.01 | 0.82 | 7.15 | 5.74 | 6.17 | -0.13 | -0.07 | 0.42 | 1.986 | 1.599 | 74.57 | 31.4 |
| 4.7 | -1.14 | 2.50 | 1.03 | 0.08 | -0.02 | 0.61 | 6.35 | 5.71 | 5.77 | -0.15 | 0.11 | 0.25 | 1.843 | 1.613 | 76.81 | 32.0 |
| 4.8 | -1.21 | 2.18 | 1.09 | 0.13 | -0.19 | 0.67 | 5.39 | 5.61 | 5.19 | 0.01 | -0.07 | 0.28 | 1.750 | 1.542 | 75.01 | 31.0 |
| 4.9 | -1.33 | 1.84 | 1.26 | -0.02 | 0.05 | 0.46 | 4.96 | 5.43 | 5.30 | 0.11 | -0.13 | 0.30 | 1.711 | 1.529 | 75.92 | 30.8 |
| 5.0 | -1.39 | 1.51 | 0.70 | -0.13 | -0.02 | 0.48 | 4.15 | 5.04 | 5.35 | -0.03 | 0.00 | 0.14 | 1.602 | 1.513 | 76.67 | 31.0 |
| 5.1 | -1.12 | 1.49 | 0.29 | -0.06 | -0.02 | 0.50 | 3.69 | 4.52 | 4.81 | -0.13 | -0.12 | 0.12 | 1.511 | 1.437 | 74.26 | 29.5 |
| 5.2 | -1.03 | 1.83 | 0.32 | 0.06 | 0.10 | 0.67 | 3.21 | 4.17 | 4.19 | -0.20 | -0.06 | 0.03 | 1.457 | 1.323 | 69.74 | 27.7 |
| 5.3 | -0.63 | 2.23 | 0.45 | 0.23 | 0.09 | 0.80 | 2.73 | 4.43 | 3.93 | -0.05 | 0.00 | 0.36 | 1.492 | 1.240 | 66.63 | 26.0 |
| 5.4 | -0.24 | 1.90 | 0.55 | 0.13 | 0.06 | 0.57 | 2.63 | 4.81 | 3.52 | 0.13 | 0.06 | 0.52 | 1.493 | 1.223 | 66.95 | 24.3 |
| 5.5 | 0.00 | 1.61 | 0.95 | -0.03 | 0.01 | 0.36 | 2.54 | 4.65 | 3.35 | 0.13 | 0.06 | 0.48 | 1.495 | 1.176 | 65.53 | 22.2 |
| 5.6 | 0.15 | 1.47 | 1.08 | -0.07 | -0.02 | 0.38 | 2.57 | 4.63 | 3.50 | -0.02 | 0.06 | 0.29 | 1.513 | 1.179 | 66.93 | 22.0 |
| 5.7 | 0.22 | 1.17 | 1.02 | 0.04 | -0.06 | 0.48 | 2.46 | 4.57 | 3.41 | -0.02 | 0.03 | 0.41 | 1.479 | 1.177 | 68.00 | 21.8 |
| 5.8 | 0.33 | 0.83 | 1.17 | 0.00 | -0.05 | 0.38 | 2.41 | 4.23 | 3.34 | 0.05 | -0.04 | 0.44 | 1.448 | 1.148 | 67.50 | 20.9 |
| 5.9 | 0.50 | 1.02 | 1.25 | -0.04 | 0.00 | 0.44 | 2.32 | 3.76 | 3.38 | 0.01 | -0.02 | 0.47 | 1.451 | 1.086 | 64.97 | 19.5 |
| 6.0 | 0.56 | 1.14 | 1.30 | -0.03 | -0.03 | 0.36 | 2.57 | 4.01 | 3.53 | -0.03 | -0.03 | 0.69 | 1.503 | 1.121 | 68.18 | 20.1 |
| 6.1 | 0.09 | 0.73 | 1.19 | 0.02 | 0.05 | 0.09 | 2.48 | 3.89 | 3.66 | -0.03 | -0.06 | 0.64 | 1.428 | 1.170 | 72.32 | 21.7 |
| 6.2 | 0.09 | 0.57 | 0.85 | 0.03 | 0.06 | 0.07 | 1.81 | 3.44 | 3.89 | 0.00 | 0.04 | 0.53 | 1.339 | 1.137 | 71.43 | 21.1 |
| 6.3 | 0.55 | 0.93 | 0.32 | 0.02 | -0.01 | 0.07 | 1.53 | 3.03 | 3.49 | 0.01 | 0.05 | 0.51 | 1.294 | 1.037 | 66.23 | 17.9 |
| 6.4 | 0.85 | 1.10 | 0.33 | 0.02 | -0.02 | 0.01 | 1.51 | 3.28 | 3.05 | 0.01 | 0.00 | 0.61 | 1.319 | 0.990 | 64.23 | 16.5 |
| 6.5 | 1.11 | 0.90 | 0.37 | 0.00 | 0.01 | -0.16 | 1.59 | 3.15 | 2.77 | 0.04 | 0.02 | 0.55 | 1.307 | 0.957 | 63.02 | 15.8 |
| 6.6 | 1.13 | 1.05 | 0.46 | -0.03 | -0.02 | -0.25 | 1.61 | 2.95 | 2.45 | 0.02 | 0.02 | 0.44 | 1.300 | 0.899 | 60.16 | 14.6 |
| 6.7 | 1.29 | 1.17 | 0.70 | -0.05 | 0.00 | -0.27 | 1.56 | 3.10 | 2.27 | 0.00 | 0.01 | 0.32 | 1.340 | 0.862 | 58.52 | 13.7 |
| 6.8 | 1.44 | 0.87 | 0.81 | -0.04 | -0.02 | -0.28 | 1.52 | 3.19 | 2.14 | -0.05 | 0.04 | 0.23 | 1.332 | 0.857 | 59.05 | 13.7 |
| 6.9 | 1.70 | 0.65 | 1.07 | 0.02 | -0.09 | -0.22 | 1.60 | 2.69 | 2.00 | -0.08 | -0.01 | 0.12 | 1.328 | 0.789 | 55.16 | 12.6 |
| 7.0 | 1.73 | 1.09 | 1.19 | 0.07 | -0.02 | -0.12 | 1.80 | 2.38 | 2.05 | -0.02 | -0.10 | 0.10 | 1.380 | 0.753 | 53.44 | 11.7 |
| 7.1 | 1.62 | 1.36 | 1.35 | 0.04 | 0.09 | -0.08 | 1.83 | 2.59 | 1.88 | 0.03 | -0.06 | 0.17 | 1.412 | 0.743 | 53.47 | 11.4 |
| 7.2 | 1.63 | 1.19 | 1.65 | 0.00 | 0.09 | -0.18 | 1.62 | 2.79 | 1.87 | 0.03 | 0.06 | 0.21 | 1.425 | 0.736 | 53.68 | 11.4 |
| 7.3 | 1.87 | 1.05 | 1.95 | -0.01 | -0.03 | -0.26 | 1.48 | 2.54 | 2.02 | 0.01 | 0.10 | 0.09 | 1.451 | 0.694 | 51.36 | 11.2 |
| 7.4 | 2.19 | 1.22 | 2.06 | -0.02 | -0.08 | -0.16 | 1.50 | 2.43 | 2.30 | -0.01 | 0.01 | -0.02 | 1.514 | 0.685 | 51.40 | 11.4 |
| 7.5 | 2.42 | 1.23 | 2.00 | -0.01 | -0.02 | -0.11 | 1.69 | 2.48 | 2.50 | -0.02 | -0.02 | 0.04 | 1.549 | 0.717 | 54.53 | 12.3 |
| 7.6 | 2.52 | 1.18 | 2.00 | 0.02 | -0.02 | -0.15 | 1.76 | 2.22 | 2.47 | -0.03 | 0.00 | 0.00 | 1.543 | 0.696 | 53.62 | 11.9 |
| 7.7 | 2.87 | 1.57 | 2.21 | 0.04 | -0.04 | -0.13 | 1.86 | 2.06 | 2.72 | 0.01 | -0.03 | -0.08 | 1.635 | 0.677 | 52.82 | 12.0 |
| 7.8 | 3.18 | 1.81 | 1.94 | 0.03 | 0.01 | -0.02 | 2.24 | 2.32 | 3.10 | 0.03 | -0.05 | -0.13 | 1.696 | 0.753 | 59.55 | 13.9 |
| 7.9 | 3.22 | 1.77 | 1.54 | -0.03 | 0.04 | 0.05 | 2.80 | 2.44 | 2.96 | 0.07 | -0.01 | -0.09 | 1.684 | 0.811 | 64.98 | 14.8 |
| 8.0 | 3.15 | 1.89 | 1.65 | -0.09 | 0.01 | 0.11 | 3.15 | 2.50 | 2.64 | 0.00 | 0.03 | -0.06 | 1.700 | 0.812 | 65.84 | 14.7 |
| 8.1 | 3.10 | 1.86 | 1.86 | -0.04 | -0.01 | 0.11 | 3.75 | 2.72 | 2.81 | -0.09 | 0.03 | 0.02 | 1.749 | 0.884 | 72.58 | 16.1 |
| 8.2 | 2.41 | 1.83 | 1.78 | 0.07 | -0.06 | 0.12 | 4.40 | 2.71 | 2.92 | -0.06 | 0.01 | 0.02 | 1.719 | 0.973 | 80.84 | 17.3 |
| 8.3 | 1.40 | 1.83 | 1.74 | 0.05 | -0.02 | 0.15 | 4.17 | 2.91 | 2.98 | 0.03 | -0.07 | 0.10 | 1.643 | 1.021 | 85.86 | 18.1 |
| 8.4 | 1.39 | 1.68 | 1.69 | -0.02 | 0.05 | 0.04 | 3.39 | 2.90 | 2.97 | 0.02 | -0.01 | 0.16 | 1.590 | 0.970 | 82.61 | 16.9 |
| 8.5 | 1.80 | 1.77 | 1.74 | 0.03 | -0.01 | 0.00 | 3.61 | 2.93 | 3.03 | -0.06 | 0.03 | 0.07 | 1.646 | 0.969 | 83.45 | 17.0 |
| 8.6 | 1.28 | 1.72 | 1.72 | 0.10 | -0.05 | 0.04 | 3.85 | 3.09 | 3.11 | 0.05 | -0.02 | 0.04 | 1.624 | 1.031 | 89.90 | 18.3 |
| 8.7 | 1.22 | 1.65 | 1.72 | 0.00 | 0.01 | 0.09 | 3.57 | 3.23 | 3.27 | 0.10 | -0.07 | 0.05 | 1.615 | 1.039 | 91.62 | 18.5 |
| 8.8 | 1.01 | 1.43 | 1.54 | -0.06 | 0.07 | 0.08 | 3.62 | 3.35 | 3.43 | 0.05 | -0.02 | 0.10 | 1.586 | 1.092 | 97.37 | 19.6 |
| 8.9 | 0.94 | 1.16 | 1.32 | -0.06 | 0.04 | 0.06 | 3.34 | 3.27 | 3.43 | 0.00 | 0.05 | 0.05 | 1.529 | 1.094 | 98.67 | 19.5 |
| 9.0 | 1.09 | 1.17 | 1.27 | -0.05 | -0.01 | 0.15 | 3.30 | 3.07 | 3.33 | -0.03 | 0.04 | 0.06 | 1.519 | 1.064 | 97.07 | 18.8 |
| 9.1 | 1.03 | 1.22 | 1.21 | -0.02 | -0.04 | 0.16 | 3.47 | 3.16 | 3.43 | -0.04 | 0.03 | 0.14 | 1.533 | 1.093 | 100.84 | 19.5 |
| 9.2 | 0.90 | 1.06 | 1.05 | -0.01 | -0.05 | 0.14 | 3.45 | 3.20 | 3.35 | -0.06 | -0.02 | 0.23 | 1.498 | 1.114 | 103.84 | 19.9 |
| 9.3 | 0.80 | 1.00 | 1.12 | 0.03 | -0.01 | 0.07 | 3.53 | 3.11 | 3.34 | -0.04 | -0.03 | 0.23 | 1.490 | 1.117 | 105.26 | 20.0 |
| 9.4 | 0.53 | 0.96 | 1.01 | 0.03 | -0.02 | 0.07 | 3.48 | 3.14 | 3.53 | -0.05 | -0.02 | 0.28 | 1.469 | 1.151 | 109.69 | 20.9 |
| 9.5 | 0.51 | 0.84 | 0.75 | 0.10 | 0.00 | -0.04 | 3.31 | 3.12 | 3.53 | -0.03 | -0.04 | 0.28 | 1.431 | 1.160 | 111.72 | 21.1 |
| 9.6 | 0.47 | 0.78 | 0.52 | 0.08 | 0.02 | -0.05 | 3.36 | 3.01 | 3.42 | 0.07 | -0.04 | 0.22 | 1.397 | 1.167 | 113.58 | 21.3 |
| 9.7 | 0.27 | 0.81 | 0.50 | 0.00 | 0.04 | -0.03 | 3.40 | 2.99 | 3.11 | 0.08 | -0.01 | 0.25 | 1.367 | 1.159 | 113.92 | 21.2 |
| 9.8 | 0.01 | 0.73 | 0.68 | -0.03 | 0.03 | -0.11 | 3.22 | 2.99 | 3.11 | 0.03 | 0.01 | 0.31 | 1.345 | 1.154 | 114.65 | 21.3 |
| 9.9 | -0.04 | 0.71 | 0.69 | -0.01 | 0.01 | -0.22 | 2.96 | 2.94 | 3.25 | 0.04 | 0.03 | 0.25 | 1.330 | 1.146 | 115.01 | 21.4 |
| 10.0 | -0.01 | 0.73 | 0.55 | -0.05 | 0.00 | -0.24 | 2.81 | 2.88 | 3.33 | 0.00 | 0.02 | 0.16 | 1.315 | 1.143 | 115.81 | 21.3 |
| 10.1 | 0.00 | 0.81 | 0.46 | -0.02 | -0.02 | -0.26 | 2.70 | 3.03 | 3.34 | -0.04 | 0.01 | 0.07 | 1.318 | 1.146 | 117.29 | 21.5 |
| 10.2 | 0.06 | 0.56 | 0.31 | 0.02 | -0.01 | -0.14 | 2.58 | 3.13 | 3.43 | -0.02 | 0.00 | -0.06 | 1.300 | 1.173 | 121.26 | 22.1 |
| 10.3 | 0.13 | 0.42 | 0.00 | 0.03 | -0.02 | -0.01 | 2.56 | 2.98 | 3.43 | 0.00 | -0.01 | 0.05 | 1.261 | 1.186 | 123.77 | 22.6 |
| 10.4 | 0.16 | 0.44 | -0.24 | 0.03 | 0.01 | -0.08 | 2.53 | 2.87 | 3.18 | 0.04 | -0.04 | 0.16 | 1.222 | 1.171 | 123.41 | 22.5 |
| 10.5 | 0.18 | 0.45 | -0.31 | -0.02 | 0.03 | -0.18 | 2.58 | 2.89 | 2.92 | 0.05 | -0.02 | 0.13 | 1.206 | 1.159 | 123.39 | 22.5 |
| 10.6 | 0.11 | 0.43 | -0.22 | -0.04 | 0.02 | -0.17 | 2.59 | 2.89 | 2.73 | 0.01 | 0.01 | 0.05 | 1.193 | 1.148 | 123.39 | 22.3 |
| 10.7 | 0.03 | 0.38 | -0.22 | -0.03 | 0.01 | -0.12 | 2.49 | 2.91 | 2.67 | 0.00 | 0.00 | 0.06 | 1.174 | 1.145 | 124.18 | 22.4 |
| 10.8 | 0.13 | 0.35 | -0.17 | -0.03 | 0.02 | -0.15 | 2.43 | 2.98 | 2.52 | -0.02 | 0.02 | 0.08 | 1.173 | 1.126 | 123.30 | 21.9 |
| 11.0 | 0.13 | 0.07 | -0.02 | 0.02 | -0.01 | -0.18 | 2.58 | 2.91 | 2.50 | -0.03 | 0.03 | 0.04 | 1.167 | 1.141 | 127.16 | 22.2 |
| 11.5 | -0.38 | -0.54 | -0.50 | 0.03 | -0.03 | -0.07 | 2.24 | 2.74 | 2.63 | -0.04 | -0.01 | -0.12 | 1.026 | 1.236 | 144.06 | 27.1 |
| 12.0 | -0.79 | -0.88 | -1.02 | 0.02 | -0.01 | 0.06 | 1.89 | 2.03 | 1.98 | 0.01 | 0.01 | -0.01 | 0.795 | 1.237 | 150.42 | 33.1 |
| 12.5 | -0.67 | -0.72 | -0.73 | -0.02 | 0.02 | -0.02 | 1.38 | 1.55 | 1.42 | -0.01 | 0.00 | 0.01 | 0.674 | 1.076 | 136.38 | 32.0 |
| 13.0 | -0.32 | -0.45 | -0.47 | -0.01 | 0.01 | -0.03 | 0.92 | 1.08 | 0.99 | 0.00 | 0.00 | -0.03 | 0.576 | 0.864 | 113.87 | 28.7 |
| 13.5 | -0.12 | -0.31 | -0.20 | 0.01 | 0.00 | -0.07 | 0.86 | 0.93 | 0.82 | 0.01 | 0.01 | 0.01 | 0.584 | 0.742 | 101.51 | 23.6 |
| 14.0 | 0.00 | -0.13 | -0.15 | 0.00 | 0.00 | -0.04 | 0.76 | 0.73 | 0.74 | 0.00 | 0.01 | -0.01 | 0.572 | 0.648 | 92.00 | 21.0 |
| 14.5 | 0.18 | 0.05 | 0.09 | -0.01 | 0.00 | -0.04 | 0.73 | 0.65 | 0.63 | 0.00 | -0.01 | 0.00 | 0.628 | 0.534 | 78.50 | 14.7 |
| 15.0 | 0.28 | 0.22 | 0.21 | 0.00 | 0.00 | -0.06 | 0.74 | 0.63 | 0.67 | 0.00 | 0.00 | -0.02 | 0.692 | 0.494 | 75.06 | 11.0 |
| 15.5 | 0.27 | 0.23 | 0.24 | 0.02 | -0.01 | -0.02 | 0.75 | 0.68 | 0.62 | 0.00 | -0.01 | -0.05 | 0.697 | 0.489 | 76.86 | 10.7 |
| 16.0 | 0.24 | 0.28 | 0.27 | 0.00 | -0.01 | 0.02 | 0.62 | 0.58 | 0.60 | 0.01 | 0.00 | -0.03 | 0.677 | 0.444 | 71.95 | 10.0 |
| 16.5 | 0.34 | 0.33 | 0.31 | 0.00 | 0.00 | 0.01 | 0.62 | 0.55 | 0.56 | -0.01 | 0.01 | -0.02 | 0.703 | 0.408 | 68.17 | 8.3 |
| 17.0 | 0.35 | 0.36 | 0.39 | 0.00 | 0.01 | 0.00 | 0.51 | 0.52 | 0.50 | 0.00 | 0.00 | -0.03 | 0.706 | 0.362 | 62.30 | 7.1 |
| 17.5 | 0.45 | 0.45 | 0.44 | 0.00 | 0.00 | 0.03 | 0.43 | 0.45 | 0.49 | 0.00 | 0.00 | -0.01 | 0.736 | 0.310 | 54.91 | 5.3 |
| 18.0 | 0.52 | 0.53 | 0.49 | 0.00 | 0.00 | 0.00 | 0.46 | 0.44 | 0.43 | 0.00 | 0.01 | -0.02 | 0.770 | 0.289 | 52.66 | 4.2 |
| 18.5 | 0.56 | 0.56 | 0.54 | 0.00 | 0.00 | 0.01 | 0.46 | 0.42 | 0.44 | 0.00 | 0.00 | -0.02 | 0.795 | 0.277 | 52.00 | 3.6 |
| 19.0 | 0.59 | 0.61 | 0.59 | 0.00 | 0.00 | 0.02 | 0.47 | 0.42 | 0.43 | -0.01 | 0.00 | -0.01 | 0.818 | 0.270 | 52.00 | 3.2 |
| 19.5 | 0.59 | 0.63 | 0.62 | -0.01 | 0.00 | 0.01 | 0.41 | 0.43 | 0.43 | 0.00 | 0.01 | -0.01 | 0.825 | 0.257 | 50.78 | 2.8 |
| 20.0 | 0.65 | 0.66 | 0.65 | -0.01 | 0.00 | 0.01 | 0.42 | 0.43 | 0.45 | 0.00 | 0.00 | 0.00 | 0.848 | 0.257 | 52.06 | 2.6 |
| 20.5 | 0.66 | 0.71 | 0.66 | -0.01 | 0.00 | 0.01 | 0.43 | 0.43 | 0.45 | -0.01 | 0.00 | 0.00 | 0.862 | 0.252 | 52.39 | 2.3 |
| 21.0 | 0.72 | 0.69 | 0.68 | 0.00 | 0.00 | 0.01 | 0.42 | 0.45 | 0.45 | 0.00 | 0.00 | 0.00 | 0.872 | 0.253 | 53.88 | 2.3 |
| 21.5 | 0.73 | 0.72 | 0.69 | 0.00 | 0.00 | 0.00 | 0.42 | 0.44 | 0.44 | 0.01 | 0.00 | 0.00 | 0.882 | 0.246 | 53.70 | 2.1 |
| 22.0 | 0.76 | 0.74 | 0.72 | 0.00 | 0.00 | 0.00 | 0.46 | 0.47 | 0.43 | 0.00 | 0.00 | 0.00 | 0.898 | 0.253 | 56.40 | 2.0 |
| 22.5 | 0.77 | 0.71 | 0.73 | 0.00 | 0.00 | 0.00 | 0.48 | 0.46 | 0.44 | -0.01 | 0.00 | 0.00 | 0.896 | 0.258 | 58.81 | 2.1 |
| 23.0 | 0.74 | 0.72 | 0.71 | -0.01 | 0.00 | 0.01 | 0.51 | 0.46 | 0.45 | 0.00 | -0.01 | 0.00 | 0.892 | 0.266 | 62.12 | 2.3 |

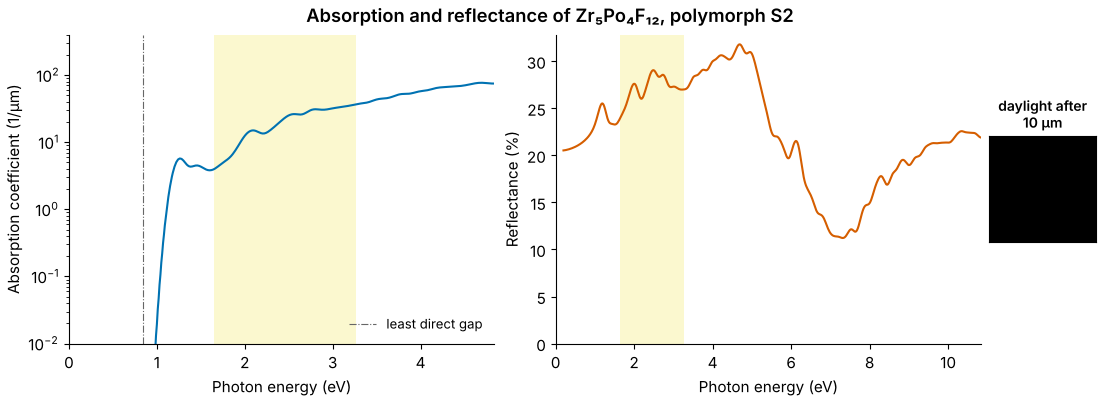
The absorption coefficient of the mean permittivity (left), and the reflectance face on as a mean over polarisations, smoothed by 0.05 eV (middle), moved up by 0.27 eV to HSE06's gap. Yellow marks the visible range. The square is the colour of daylight after 10 µm of the crystal, with no loss to reflection.

Daylight that has passed 10 µm of the crystal has the CIELAB coordinates L* 0, a* 0, b* 0, which is black. With no shift it has L* 0, a* 0, b* 0, which is black. Daylight and the eye are the CIE's standards, D65 and the observer of 1931.

These are the most prominent peaks of the mean ε₂ between bands below 11 eV, after smoothing by 0.1 eV. The shares are those of the transitions within 0.25 eV of each, by the shells on which they start and end.

| Energy (eV) | ε₂ | Largest shares |
| --- | --- | --- |
| 1.30 | 1.97 | Po p → Zr d 49%, Zr d → Zr d 18% and Po p → Po p 8% |
| 4.14 | 6.77 | Po p → Zr d 52% and Zr d → Zr d 15% |
| 8.78 | 3.39 | F p → Zr d 27%, Po p → Zr d 10% and Po p → Zr s 9% |

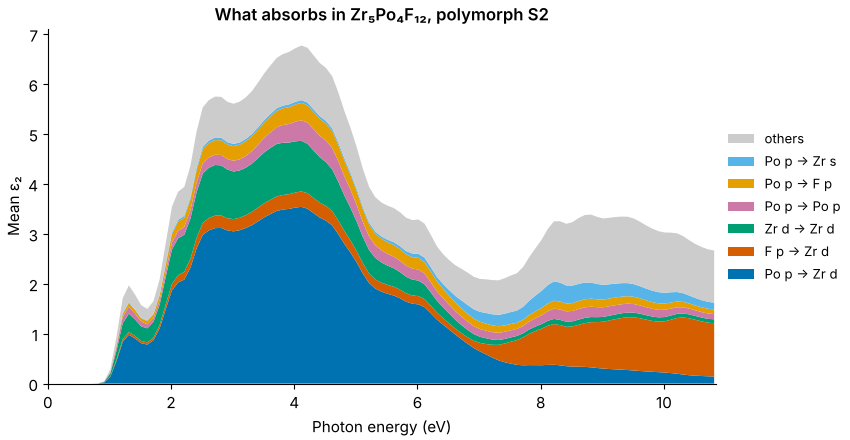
The mean ε₂, moved up by 0.27 eV to HSE06's gap, smoothed by 0.1 eV and split by the shells on which its transitions start and end. The shares are those at the coarser mesh's points, by the states' weights in the atoms' spheres.

#### Energy loss and films

A fast electron loses energy in proportion to −Im(1/ε), which peaks at a plasmon, where ε₁ passes through zero. A peak at which ε₁ stays far from zero comes from transitions between bands, and the main plasmon can lie above the range shown. Local fields, which are left out, move such peaks, and transitions above 30 eV count here only by their static part.

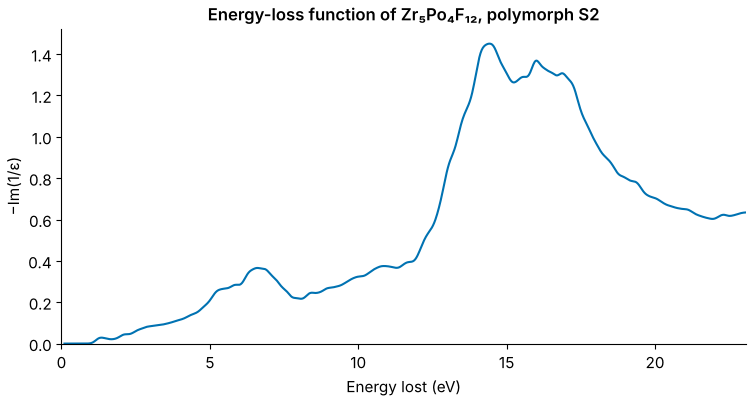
The loss function of the mean permittivity, as fast electrons would see it at small angles, moved up by 0.27 eV to HSE06's gap, smoothed by 0.1 eV.

| Peak (eV) | −Im(1/ε) | ε₁ there | ε₂ there |
| --- | --- | --- | --- |
| 6.60 | 0.37 | 0.88 | 2.34 |
| 14.42 | 1.45 | 0.08 | 0.68 |

A free-standing film of thickness d passes the share |(1 − r²) e^(iδ) / (1 − r² e^(2iδ))|² of the light, with r = (√ε − 1)/(√ε + 1) and δ = 2π √ε d/λ. The table gives it in %, for the mean permittivity.

| Wavelength (nm) | 50 nm | 200 nm | 1000 nm |
| --- | --- | --- | --- |
| 193 | 4.4 | 0.0 | 0.0 |
| 248 | 2.1 | 0.0 | 0.0 |
| 355 | 7.6 | 0.0 | 0.0 |
| 405 | 12.0 | 0.1 | 0.0 |
| 486 | 14.4 | 0.3 | 0.0 |
| 589 | 21.5 | 2.9 | 0.0 |
| 656 | 26.6 | 13.6 | 0.0 |
| 1064 | 38.6 | 34.2 | 3.3 |
| 1550 | 70.8 | 53.1 | 42.2 |
| 2500 | 87.0 | 43.6 | 76.3 |

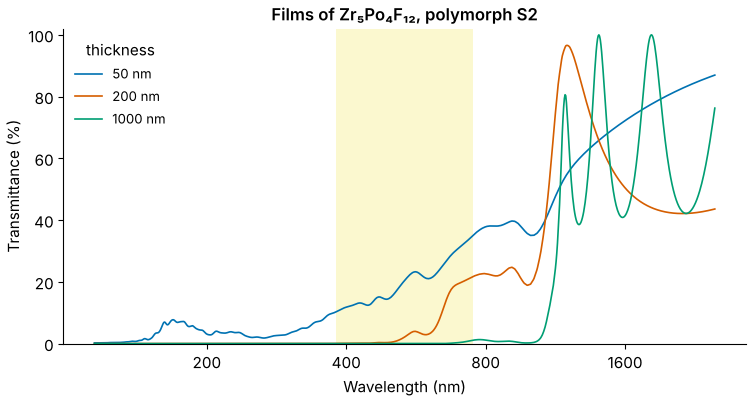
The transmittance of free-standing films of fine grains, with their interference fringes, moved up by 0.27 eV to HSE06's gap. Yellow marks the visible range.

#### Refractive index

Under the gap the principal indices are the roots of the tensor's eigenvalues, and the birefringence is the greatest less the least. The lattice's part, which lowers the index in the infrared, is left out.

| Wavelength (nm) | Least | Middle | Greatest | Mean | Birefringence |
| --- | --- | --- | --- | --- | --- |
| 2500 | 2.411 | 2.695 | 2.963 | 2.689 | 0.553 |
| 5000 | 2.397 | 2.673 | 2.918 | 2.663 | 0.521 |

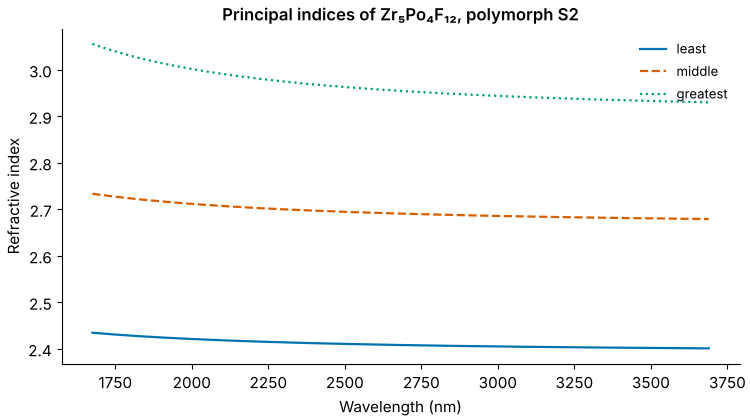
The three principal refractive indices where the crystal doesn't absorb by direct transitions, moved up by 0.27 eV to HSE06's gap. The lattice's part is left out.

Up to 0.63 eV the mean permittivity fits Sellmeier's form n² = 5.0648 + 2.0273 λ²/(λ² − 0.54030), with λ in µm, and misses by 8.8e-05 as a root mean square. From it come the group index, n − λ dn/dλ, and the dispersion of the group velocity, λ³/(2πc²) d²n/dλ². The lattice's part, which turns the dispersion negative in the infrared, is left out.

| Wavelength (nm) | Index | Group index | Dispersion (fs²/mm) |
| --- | --- | --- | --- |
| 2500 | 2.699 | 2.777 | 1154 |

#### Excitons

The band structure's run gave the edges' curvatures along x, y and z, as inverse masses in units of the free electron's: 7.108, 0.021, 0.199 for holes and 4.409, 0.231, 0.063 for electrons. Their means are 2.443 and 1.568, so the reduced mass is μ = 1/(2.443 + 1.568) = 0.249. With the electronic permittivity ε = 7.09, the hydrogen model binds an exciton by 13.606 eV × μ/ε² = 67 meV, at a radius of 0.529 Å × ε/μ = 15.1 Å. The model leaves out the masses' anisotropy, and the lattice's own screening, which would lower the binding. kT at 300 K is 25.9 meV.

#### As a solar absorber

A film of thickness d with a mirror behind it absorbs the share 1 − exp(−2αd) of each energy in the standard spectrum AM1.5G (ASTM G173, 1000 W/m²), which gives its short-circuit current J. Its dark current is taken as the emission of a perfect absorber with its gap of 0.8402 eV, without spin–orbit coupling, at 300 K: J₀ = 2πq (kT)³ (x² + 2x + 2) exp(−x)/(h³c²) = 2.36e-09 mA/cm², with q the electron's charge and x the gap over kT. So a weak edge lowers the current, and isn't allowed to raise the open-circuit voltage, V = kT ln(J/J₀ + 1)/q. The efficiency is the greatest power on the diode's curve, J × V × the fill factor, over the sunlight's. All the sunlight above the gap would give 52.5 mA/cm² and 26.8%, which is Shockley and Queisser's limit. Defects, reflection and transport are left out.

| Thickness (nm) | J (mA/cm²) | Share of the light above the gap (%) | V (V) | Fill factor | Efficiency (%) |
| --- | --- | --- | --- | --- | --- |
| 50 | 23.71 | 45 | 0.595 | 0.826 | 11.7 |
| 100 | 32.03 | 61 | 0.603 | 0.828 | 16.0 |
| 200 | 39.16 | 75 | 0.608 | 0.829 | 19.7 |
| 500 | 44.01 | 84 | 0.611 | 0.830 | 22.3 |
| 1000 | 45.10 | 86 | 0.612 | 0.830 | 22.9 |
| 2000 | 45.85 | 87 | 0.612 | 0.830 | 23.3 |
| 5000 | 46.90 | 89 | 0.613 | 0.830 | 23.9 |

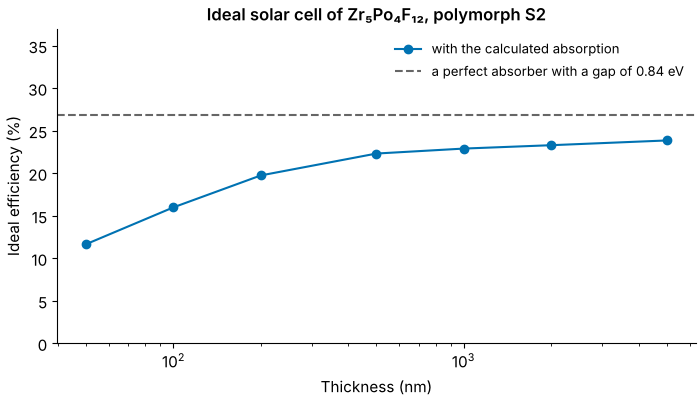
An ideal solar cell's efficiency against the film's thickness, with two passes of the light and a perfect absorber's dark current.

#### Error bars

Each value was found again from the coarser mesh's spectrum, and with the gap raised by its own error bar. Its error bar is the root of the sum of the two changes' squares. That covers the sampling of the Brillouin zone alone. The last column has each value with r²SCAN+rVV10's own gap, and so shows how much it hangs on the functional. Neither covers excitons, local fields or the lattice's motion.

|  | Finer mesh | Coarser mesh | Gap raised by its error bar | ± | With no shift |
| --- | --- | --- | --- | --- | --- |
| Mean electronic permittivity after the shift | 7.092 | 6.856 | 7.040 | 0.242 | 7.613 |
| Least principal permittivity | 5.728 | 5.688 | 5.697 | 0.051 | 6.030 |
| Greatest principal permittivity | 8.437 | 7.774 | 8.362 | 0.668 | 9.218 |
| Mean index at 2500 nm | 2.6894 | 2.6395 | 2.6783 | 0.0512 | – |
| Birefringence at 2500 nm without local fields | 0.5525 | 0.4245 | 0.5435 | 0.1283 | – |
| Energy at which absorption first reaches 1 per µm (eV) | 1.112 | 1.348 | 1.141 | 0.238 | 0.860 |
| Absorption 0.5 eV above the least direct gap (1/µm) | 4.64 | 0.85 | 4.77 | 3.79 | 3.66 |
| Absorption 1 eV above the least direct gap (1/µm) | 6.13 | 5.82 | 6.24 | 0.33 | 5.19 |
| Ideal solar efficiency of a 500 nm film (%) | 22.32 | 17.50 | 22.93 | 4.86 | 14.69 |
| Ideal solar efficiency of a 2 µm film (%) | 23.30 | 18.49 | 23.95 | 4.86 | 15.42 |
| Solar limit of a perfect absorber with the same gap (%) | 26.83 | 26.83 | 28.03 | 1.20 | 18.06 |
| Reflectance at 589 nm (%) | 26.65 | 28.88 | 27.26 | 2.31 | 28.37 |

The error bar of HSE06's gaps is the 0.0297 eV between its two meshes, and covers the mesh alone.

#### Limits

The shift rests on HSE06. Another hybrid can give another gap, which the error bars don't cover.

Local fields differ between the axes, so they can change the birefringence by far more than its error bar here. A self-consistent response to a field includes them, and this spectrum doesn't.

Gaussians at a few k-points give the absorption just above the edge as separate bumps, and what they spill under the least direct gap is cut from ε₂ but kept in ε₁. So the onset and any thin film's efficiency are rough.



Further known sources of error: the limited number of empty bands.

## Carrier masses, polarons and mobility of Zr5Po4F12 (S2)

The bands are VASP's, in r²SCAN, with a Hubbard U where the polymorph has one.

The values are those of state S2, which stands for the polymorph.

### The bands

The cell, in Å, is the one relaxed in r²SCAN+rVV10, with 42 atoms. Tensors below are in its Cartesian frame, directions in square brackets are the nearest short multiples of its vectors, within 8°, and k-points are fractions of its reciprocal vectors.

```
    7.7243     0.0000     0.0000
   -3.8558     7.7511     0.0000
   -1.9405    -3.4570    13.8636
```

The density was found in r²SCAN without spin–orbit coupling, in VASP, with plane waves to 500 eV on a 4×4×2 mesh. rVV10, which serves the forces, is left out.

VASP printed these iterations, with the energy, its change and the residuals:

```
       N       E                     dE             d eps       ncg     rms          rms(c)
DAV:   1    -0.922273307423E+03   -0.92227E+03   -0.17388E+01 14775   0.166E+01    0.432E+00
DAV:   2    -0.921620469707E+03    0.65284E+00   -0.19615E+00 17286   0.111E+01    0.181E+00
DAV:   3    -0.921616736100E+03    0.37336E-02   -0.50785E-01 17718   0.279E+00    0.985E-01
DAV:   4    -0.921614999440E+03    0.17367E-02   -0.64378E-02 18231   0.145E+00    0.429E-01
DAV:   5    -0.921615136618E+03   -0.13718E-03   -0.14775E-02 18033   0.535E-01    0.123E-01
DAV:   6    -0.921615522361E+03   -0.38574E-03   -0.27553E-03 17565   0.277E-01    0.813E-02
DAV:   7    -0.921615554853E+03   -0.32492E-04   -0.62856E-04 10464   0.146E-01    0.214E-02
DAV:   8    -0.921615517831E+03    0.37022E-04   -0.95056E-05  7557   0.691E-02    0.840E-03
DAV:   9    -0.921615472626E+03    0.45206E-04   -0.54655E-05  7440   0.594E-02    0.427E-03
DAV:  10    -0.921615443785E+03    0.28841E-04   -0.38542E-05  7440   0.447E-02    0.254E-03
DAV:  11    -0.921615424018E+03    0.19767E-04   -0.26816E-05  7440   0.402E-02    0.160E-03
DAV:  12    -0.921615416905E+03    0.71125E-05   -0.18570E-05  7440   0.306E-02
   1 F= -.92161542E+03 E0= -.92161542E+03  d E =-.349358E-44
```

Transport needs the bands' slopes within a few kT of each edge, which a uniform mesh smooths over where a valley is narrow. So the levels were found on a 6×6×4 mesh, and its spacing was then halved, up to three times, wherever a band bends sharply near an edge. That gave 480 distinct k-points, 76 of them on the uniform mesh. 8 valence and 12 conduction bands come within 1.2 eV of the edges, and BoltzTraP2 fitted each by a Fourier series that reaches 205 Å in real space.

These are the levels in eV that VASP returned at the 160 k-points that come nearest to either edge, with the nearest first. V1 is the highest valence level and C1 the lowest conduction level.

| k | V3 | V2 | V1 | C1 | C2 | C3 |
| --- | --- | --- | --- | --- | --- | --- |
| (0, 0, 0.5) | 3.4389 | 3.5052 | 3.8097 | 4.4026 | 4.6215 | 4.8925 |
| (0, 0.083, 0.5) | 3.4303 | 3.4521 | 3.8093 | 4.4070 | 4.6194 | 4.8930 |
| (0, 0.125, 0.438) | 3.3565 | 3.4575 | 3.8090 | 4.4106 | 4.6169 | 4.8928 |
| (0, 0, 0.375) | 3.4410 | 3.5051 | 3.8074 | 4.4033 | 4.6211 | 4.8864 |
| (0, 0.125, 0.5) | 3.3553 | 3.4565 | 3.8089 | 4.4119 | 4.6169 | 4.8942 |
| (0, 0.167, 0.438) | 3.2911 | 3.4667 | 3.8086 | 4.4164 | 4.6138 | 4.8940 |
| (0, 0.167, 0.5) | 3.2919 | 3.4657 | 3.8084 | 4.4179 | 4.6138 | 4.8958 |
| (0, 0.208, 0.438) | 3.2797 | 3.4770 | 3.8082 | 4.4228 | 4.6101 | 4.8960 |
| (0, 0.083, 0.375) | 3.4318 | 3.4546 | 3.8080 | 4.4057 | 4.6191 | 4.8871 |
| (0, 0.125, 0.375) | 3.3575 | 3.4593 | 3.8080 | 4.4098 | 4.6167 | 4.8883 |
| (0, 0.167, 0.375) | 3.2903 | 3.4685 | 3.8079 | 4.4151 | 4.6136 | 4.8896 |
| (0, 0.208, 0.5) | 3.2805 | 3.4761 | 3.8078 | 4.4245 | 4.6101 | 4.8978 |
| (0, 0.125, −0.438) | 3.3540 | 3.4565 | 3.8077 | 4.4133 | 4.6168 | 4.8927 |
| (0, 0.208, 0.375) | 3.2789 | 3.4787 | 3.8077 | 4.4213 | 4.6100 | 4.8917 |
| (0, 0.25, 0.438) | 3.2695 | 3.4880 | 3.8077 | 4.4295 | 4.6063 | 4.8984 |
| (0, 0.25, 0.375) | 3.2688 | 3.4896 | 3.8074 | 4.4278 | 4.6061 | 4.8938 |
| (0, 0.25, 0.5) | 3.2702 | 3.4872 | 3.8072 | 4.4313 | 4.6063 | 4.9002 |
| (0, 0.292, 0.438) | 3.2629 | 3.4996 | 3.8072 | 4.4361 | 4.6025 | 4.9008 |
| (0, 0.167, −0.438) | 3.2924 | 3.4657 | 3.8071 | 4.4195 | 4.6136 | 4.8944 |
| (0, 0.292, 0.375) | 3.2622 | 3.5012 | 3.8071 | 4.4343 | 4.6024 | 4.8963 |
| (0, 0, 0.25) | 3.4463 | 3.5049 | 3.8018 | 4.4052 | 4.6203 | 4.8747 |
| (0, 0.333, 0.375) | 3.2665 | 3.5133 | 3.8067 | 4.4404 | 4.5989 | 4.8988 |
| (0, 0.333, 0.438) | 3.2669 | 3.5119 | 3.8067 | 4.4422 | 4.5990 | 4.9033 |
| (0, 0.292, 0.5) | 3.2634 | 3.4989 | 3.8066 | 4.4378 | 4.6025 | 4.9025 |
| (0, 0.208, −0.438) | 3.2811 | 3.4761 | 3.8065 | 4.4261 | 4.6100 | 4.8963 |
| (0, 0.208, 0.312) | 3.2783 | 3.4810 | 3.8064 | 4.4201 | 4.6096 | 4.8857 |
| (0, 0.083, −0.375) | 3.4295 | 3.4527 | 3.8063 | 4.4094 | 4.6190 | 4.8875 |
| (0, 0.167, 0.312) | 3.2896 | 3.4708 | 3.8063 | 4.4143 | 4.6132 | 4.8837 |
| (0, 0.25, 0.312) | 3.2682 | 3.4918 | 3.8063 | 4.4263 | 4.6058 | 4.8879 |
| (0, 0.375, 0.375) | 3.2911 | 3.5259 | 3.8063 | 4.4457 | 4.5959 | 4.9012 |
| (0, 0.375, 0.438) | 3.2913 | 3.5246 | 3.8063 | 4.4473 | 4.5960 | 4.9058 |
| (0, 0.333, 0.5) | 3.2672 | 3.5113 | 3.8062 | 4.4437 | 4.5990 | 4.9051 |
| (0, 0.292, 0.312) | 3.2617 | 3.5032 | 3.8062 | 4.4326 | 4.6021 | 4.8902 |
| (0, 0.125, 0.312) | 3.3580 | 3.4617 | 3.8061 | 4.4094 | 4.6163 | 4.8822 |
| (0, 0.333, 0.312) | 3.2661 | 3.5153 | 3.8060 | 4.4386 | 4.5986 | 4.8927 |
| (0, 0.417, 0.438) | 3.3201 | 3.5365 | 3.8060 | 4.4514 | 4.5937 | 4.9076 |
| (0, 0.083, 0.25) | 3.4329 | 3.4590 | 3.8030 | 4.4063 | 4.6183 | 4.8750 |
| (0, 0.417, 0.375) | 3.3200 | 3.5376 | 3.8059 | 4.4499 | 4.5936 | 4.9033 |
| (0, 0.25, −0.438) | 3.2708 | 3.4872 | 3.8059 | 4.4328 | 4.6061 | 4.8989 |
| (0, 0.375, 0.5) | 3.2913 | 3.5240 | 3.8059 | 4.4486 | 4.5960 | 4.9075 |
| (0, 0.375, 0.312) | 3.2908 | 3.5277 | 3.8058 | 4.4439 | 4.5956 | 4.8948 |
| (0, 0.417, 0.5) | 3.3202 | 3.5360 | 3.8057 | 4.4524 | 4.5937 | 4.9093 |
| (0, 0.5, 0.5) | 3.3456 | 3.5480 | 3.8056 | 4.4555 | 4.5917 | 4.9112 |
| (0, 0.292, −0.438) | 3.2638 | 3.4990 | 3.8055 | 4.4391 | 4.6023 | 4.9013 |
| (0, 0.458, 0.375) | 3.3391 | 3.5463 | 3.8055 | 4.4527 | 4.5921 | 4.9045 |
| (0, 0.417, 0.312) | 3.3199 | 3.5394 | 3.8054 | 4.4481 | 4.5933 | 4.8967 |
| (0, 0.333, −0.438) | 3.2674 | 3.5114 | 3.8052 | 4.4447 | 4.5988 | 4.9038 |
| (0, 0.167, −0.375) | 3.2928 | 3.4667 | 3.8051 | 4.4209 | 4.6133 | 4.8903 |
| (0, 0, 0.125) | 3.4516 | 3.5046 | 3.7960 | 4.4072 | 4.6193 | 4.8646 |
| (0, 0.5, 0.375) | 3.3455 | 3.5494 | 3.8050 | 4.4541 | 4.5915 | 4.9049 |
| (0, 0.458, 0.312) | 3.3390 | 3.5479 | 3.8050 | 4.4511 | 4.5918 | 4.8981 |
| (0, 0.333, 0.25) | 3.2657 | 3.5174 | 3.8049 | 4.4371 | 4.5982 | 4.8859 |
| (0, 0.375, 0.25) | 3.2905 | 3.5298 | 3.8049 | 4.4422 | 4.5952 | 4.8883 |
| (0, 0.292, 0.25) | 3.2612 | 3.5055 | 3.8048 | 4.4313 | 4.6016 | 4.8835 |
| (0, 0.25, 0.25) | 3.2677 | 3.4941 | 3.8047 | 4.4253 | 4.6054 | 4.8811 |
| (0, 0.417, 0.25) | 3.3197 | 3.5413 | 3.8046 | 4.4463 | 4.5929 | 4.8899 |
| (0, 0.208, −0.375) | 3.2814 | 3.4770 | 3.8046 | 4.4274 | 4.6096 | 4.8924 |
| (0, 0.5, 0.312) | 3.3454 | 3.5510 | 3.8045 | 4.4526 | 4.5912 | 4.8988 |
| (0, 0.208, 0.25) | 3.2778 | 3.4834 | 3.8044 | 4.4194 | 4.6092 | 4.8791 |
| (0, 0.458, 0.25) | 3.3388 | 3.5498 | 3.8043 | 4.4493 | 4.5914 | 4.8913 |
| (0, 0.417, −0.375) | 3.3200 | 3.5372 | 3.8042 | 4.4523 | 4.5932 | 4.9037 |
| (0, 0, 0) | 3.4538 | 3.5045 | 3.7936 | 4.4081 | 4.6189 | 4.8611 |
| (0, 0.25, −0.375) | 3.2711 | 3.4881 | 3.8041 | 4.4338 | 4.6057 | 4.8947 |
| (0, 0.167, 0.25) | 3.2891 | 3.4734 | 3.8040 | 4.4140 | 4.6128 | 4.8773 |
| (0, 0.292, −0.375) | 3.2640 | 3.4999 | 3.8039 | 4.4397 | 4.6019 | 4.8973 |
| (0, 0.458, −0.312) | 3.3389 | 3.5476 | 3.8039 | 4.4526 | 4.5915 | 4.8986 |
| (0, 0.5, 0.25) | 3.3452 | 3.5529 | 3.8038 | 4.4508 | 4.5908 | 4.8920 |
| (0, 0.333, −0.375) | 3.2674 | 3.5124 | 3.8038 | 4.4450 | 4.5984 | 4.8997 |
| (0, 0.083, 0.125) | 3.4328 | 3.4631 | 3.7972 | 4.4085 | 4.6173 | 4.8652 |
| (0, 0.375, 0.188) | 3.2903 | 3.5318 | 3.8037 | 4.4409 | 4.5948 | 4.8819 |
| (0, 0.417, 0.188) | 3.3195 | 3.5433 | 3.8037 | 4.4448 | 4.5925 | 4.8837 |
| (0, 0.125, 0.25) | 3.3581 | 3.4644 | 3.8035 | 4.4095 | 4.6159 | 4.8759 |
| (0, 0.333, 0.188) | 3.2654 | 3.5195 | 3.8035 | 4.4360 | 4.5977 | 4.8798 |
| (0, 0.458, 0.188) | 3.3387 | 3.5517 | 3.8035 | 4.4476 | 4.5910 | 4.8849 |
| (0, 0.417, −0.312) | 3.3198 | 3.5388 | 3.8033 | 4.4512 | 4.5928 | 4.8977 |
| (0, 0.292, 0.188) | 3.2609 | 3.5076 | 3.8031 | 4.4306 | 4.6011 | 4.8775 |
| (0, 0.458, −0.25) | 3.3388 | 3.5495 | 3.8031 | 4.4510 | 4.5911 | 4.8919 |
| (0, 0.5, 0.188) | 3.3451 | 3.5548 | 3.8030 | 4.4491 | 4.5904 | 4.8857 |
| (0, 0.417, 0.125) | 3.3193 | 3.5449 | 3.8027 | 4.4438 | 4.5921 | 4.8786 |
| (0, 0.458, 0.125) | 3.3386 | 3.5533 | 3.8027 | 4.4464 | 4.5906 | 4.8799 |
| (0, 0.25, 0.188) | 3.2675 | 3.4964 | 3.8026 | 4.4249 | 4.6049 | 4.8753 |
| (0, 0.5, 0.125) | 3.3450 | 3.5564 | 3.8024 | 4.4476 | 4.5901 | 4.8805 |
| (0, 0.375, 0.125) | 3.2900 | 3.5335 | 3.8024 | 4.4402 | 4.5943 | 4.8769 |
| (0, 0.458, −0.188) | 3.3386 | 3.5514 | 3.8024 | 4.4491 | 4.5907 | 4.8856 |
| (0, 0.417, −0.25) | 3.3196 | 3.5408 | 3.8023 | 4.4497 | 4.5924 | 4.8911 |
| (0, 0.208, −0.312) | 3.2815 | 3.4788 | 3.8022 | 4.4281 | 4.6091 | 4.8869 |
| (0, 0.25, −0.312) | 3.2711 | 3.4899 | 3.8021 | 4.4341 | 4.6053 | 4.8892 |
| (0, 0.208, 0.188) | 3.2776 | 3.4858 | 3.8020 | 4.4194 | 4.6087 | 4.8732 |
| (0, 0.458, 0.062) | 3.3385 | 3.5544 | 3.8020 | 4.4457 | 4.5903 | 4.8768 |
| (0, 0.5, 0.062) | 3.3449 | 3.5575 | 3.8020 | 4.4467 | 4.5898 | 4.8772 |
| (0, 0.333, 0.125) | 3.2652 | 3.5212 | 3.8019 | 4.4356 | 4.5972 | 4.8750 |
| (0, 0.5, 0) | 3.3449 | 3.5578 | 3.8018 | 4.4463 | 4.5897 | 4.8761 |
| (0, 0.417, 0.062) | 3.3192 | 3.5460 | 3.8018 | 4.4434 | 4.5917 | 4.8757 |
| (0, 0.458, −0.125) | 3.3385 | 3.5531 | 3.8018 | 4.4475 | 4.5904 | 4.8804 |
| (0, 0.458, 0) | 3.3384 | 3.5547 | 3.8017 | 4.4457 | 4.5902 | 4.8759 |
| (0, 0.458, −0.062) | 3.3384 | 3.5543 | 3.8016 | 4.4463 | 4.5902 | 4.8769 |
| (0, 0.375, −0.25) | 3.2907 | 3.5289 | 3.8015 | 4.4471 | 4.5946 | 4.8897 |
| (0, 0.417, −0.188) | 3.3194 | 3.5428 | 3.8015 | 4.4479 | 4.5920 | 4.8848 |
| (0, 0.167, 0.188) | 3.2889 | 3.4758 | 3.8014 | 4.4144 | 4.6123 | 4.8717 |
| (0, 0.083, 0) | 3.4316 | 3.4642 | 3.7941 | 4.4110 | 4.6168 | 4.8618 |
| (0, 0.292, 0.125) | 3.2609 | 3.5093 | 3.8012 | 4.4305 | 4.6007 | 4.8731 |
| (0, 0.375, 0.062) | 3.2899 | 3.5345 | 3.8012 | 4.4401 | 4.5940 | 4.8741 |
| (0, 0.417, 0) | 3.3191 | 3.5462 | 3.8011 | 4.4437 | 4.5915 | 4.8748 |
| (0, 0.417, −0.125) | 3.3192 | 3.5445 | 3.8010 | 4.4461 | 4.5917 | 4.8797 |
| (0, 0.417, −0.062) | 3.3191 | 3.5457 | 3.8009 | 4.4447 | 4.5915 | 4.8762 |
| (0, 0.333, −0.25) | 3.2669 | 3.5161 | 3.8008 | 4.4435 | 4.5975 | 4.8878 |
| (0, 0.083, −0.25) | 3.4294 | 3.4566 | 3.8006 | 4.4116 | 4.6181 | 4.8758 |
| (0, 0.375, −0.188) | 3.2904 | 3.5310 | 3.8006 | 4.4454 | 4.5941 | 4.8835 |
| (0, 0.333, 0.062) | 3.2652 | 3.5222 | 3.8005 | 4.4359 | 4.5969 | 4.8724 |
| (0, 0.25, 0.125) | 3.2675 | 3.4981 | 3.8004 | 4.4252 | 4.6044 | 4.8708 |
| (0, 0.375, 0) | 3.2899 | 3.5348 | 3.8004 | 4.4407 | 4.5937 | 4.8734 |
| (0, 0.167, −0.25) | 3.2925 | 3.4709 | 3.8000 | 4.4224 | 4.6123 | 4.8786 |
| (0, 0.25, −0.25) | 3.2709 | 3.4921 | 3.8000 | 4.4338 | 4.6047 | 4.8829 |
| (0, 0.375, −0.125) | 3.2901 | 3.5328 | 3.8000 | 4.4436 | 4.5939 | 4.8784 |
| (0, 0.083, −0.125) | 3.4302 | 3.4615 | 3.7955 | 4.4123 | 4.6171 | 4.8657 |
| (0, 0.375, −0.062) | 3.2899 | 3.5342 | 3.7999 | 4.4419 | 4.5937 | 4.8749 |
| (0, 0.333, −0.188) | 3.2665 | 3.5183 | 3.7997 | 4.4419 | 4.5970 | 4.8817 |
| (0, 0.208, 0.125) | 3.2777 | 3.4876 | 3.7996 | 4.4201 | 4.6082 | 4.8689 |
| (0, 0.292, 0.062) | 3.2611 | 3.5104 | 3.7995 | 4.4311 | 4.6003 | 4.8703 |
| (0, 0.333, 0) | 3.2653 | 3.5224 | 3.7994 | 4.4368 | 4.5966 | 4.8716 |
| (0, 0.333, −0.125) | 3.2661 | 3.5203 | 3.7990 | 4.4401 | 4.5967 | 4.8766 |
| (0, 0.333, −0.062) | 3.2656 | 3.5218 | 3.7989 | 4.4383 | 4.5966 | 4.8733 |
| (0, 0.167, 0.125) | 3.2889 | 3.4777 | 3.7988 | 4.4154 | 4.6118 | 4.8672 |
| (0, 0.25, 0.062) | 3.2679 | 3.4992 | 3.7986 | 4.4262 | 4.6040 | 4.8682 |
| (0, 0.292, 0) | 3.2615 | 3.5105 | 3.7984 | 4.4324 | 4.6000 | 4.8697 |
| (0, 0.292, −0.125) | 3.2627 | 3.5082 | 3.7980 | 4.4359 | 4.6001 | 4.8746 |
| (0, 0.292, −0.062) | 3.2620 | 3.5097 | 3.7978 | 4.4340 | 4.6000 | 4.8713 |
| (0, 0.208, 0.062) | 3.2780 | 3.4886 | 3.7976 | 4.4213 | 4.6078 | 4.8663 |
| (0, 0.25, 0) | 3.2684 | 3.4993 | 3.7973 | 4.4276 | 4.6037 | 4.8676 |
| (0, 0.25, −0.125) | 3.2698 | 3.4967 | 3.7971 | 4.4312 | 4.6039 | 4.8724 |
| (0, 0.25, −0.062) | 3.2690 | 3.4984 | 3.7968 | 4.4294 | 4.6037 | 4.8692 |
| (0, 0.208, 0) | 3.2786 | 3.4887 | 3.7963 | 4.4229 | 4.6076 | 4.8658 |
| (0, 0.167, −0.125) | 3.2913 | 3.4760 | 3.7959 | 4.4213 | 4.6114 | 4.8686 |
| (0, 0.167, 0) | 3.2898 | 3.4788 | 3.7954 | 4.4184 | 4.6112 | 4.8641 |
| (0.042, 0.125, 0.312) | 3.3029 | 3.4557 | 3.7738 | 4.4314 | 4.6206 | 4.8685 |
| (0.042, 0.125, 0.25) | 3.3035 | 3.4580 | 3.7715 | 4.4316 | 4.6203 | 4.8627 |
| (0.042, −0.167, −0.312) | 3.3068 | 3.4544 | 3.7733 | 4.4316 | 4.6170 | 4.8803 |
| (0.042, 0.125, 0.375) | 3.3020 | 3.4537 | 3.7753 | 4.4319 | 4.6205 | 4.8747 |
| (0.042, −0.167, −0.375) | 3.3066 | 3.4518 | 3.7752 | 4.4319 | 4.6176 | 4.8840 |
| (0.042, −0.167, −0.25) | 3.3067 | 3.4570 | 3.7708 | 4.4319 | 4.6166 | 4.8749 |
| (0.042, 0.125, 0.188) | 3.3036 | 3.4601 | 3.7689 | 4.4323 | 4.6197 | 4.8579 |
| (0.042, −0.167, −0.438) | 3.3061 | 3.4497 | 3.7763 | 4.4328 | 4.6184 | 4.8849 |
| (0.042, 0.125, 0.438) | 3.3010 | 3.4522 | 3.7760 | 4.4329 | 4.6201 | 4.8804 |
| (0.042, −0.167, 0.5) | 3.3053 | 3.4483 | 3.7764 | 4.4340 | 4.6192 | 4.8829 |
| (0.042, 0.125, 0.5) | 3.3000 | 3.4514 | 3.7757 | 4.4342 | 4.6194 | 4.8845 |
| (0.042, −0.167, 0.438) | 3.3044 | 3.4478 | 3.7755 | 4.4356 | 4.6198 | 4.8789 |
| (0.042, 0.167, 0.25) | 3.2692 | 3.4632 | 3.7716 | 4.4362 | 4.6170 | 4.8645 |
| (0.042, −0.208, 0.5) | 3.2738 | 3.4544 | 3.7758 | 4.4401 | 4.6156 | 4.8849 |
| (0.042, −0.208, −0.438) | 3.2732 | 3.4557 | 3.7758 | 4.4386 | 4.6149 | 4.8868 |
| (0.042, 0.167, 0.312) | 3.2697 | 3.4609 | 3.7736 | 4.4365 | 4.6173 | 4.8704 |
| (0.042, 0.167, 0.188) | 3.2691 | 3.4654 | 3.7692 | 4.4366 | 4.6163 | 4.8597 |
| (0.042, −0.208, −0.25) | 3.2715 | 3.4626 | 3.7711 | 4.4366 | 4.6131 | 4.8769 |
| (0.042, −0.208, −0.312) | 3.2719 | 3.4601 | 3.7733 | 4.4367 | 4.6135 | 4.8822 |
| (0.042, 0.167, 0.438) | 3.2712 | 3.4572 | 3.7754 | 4.4386 | 4.6168 | 4.8826 |
| (0.042, −0.25, −0.438) | 3.2609 | 3.4650 | 3.7754 | 4.4448 | 4.6110 | 4.8892 |
| (0.042, −0.25, 0.5) | 3.2616 | 3.4639 | 3.7751 | 4.4465 | 4.6118 | 4.8874 |
| (0.042, 0.167, 0.375) | 3.2704 | 3.4588 | 3.7750 | 4.4373 | 4.6172 | 4.8768 |
| (0.042, 0.167, 0.5) | 3.2719 | 3.4565 | 3.7750 | 4.4402 | 4.6161 | 4.8868 |
| (0.042, −0.208, −0.375) | 3.2725 | 3.4577 | 3.7750 | 4.4374 | 4.6142 | 4.8859 |
| (0.042, 0.208, 0.438) | 3.2597 | 3.4659 | 3.7749 | 4.4447 | 4.6132 | 4.8850 |

BoltzTraP2 returned 3.8097 eV for the valence band's top and 4.4026 eV for the conduction band's bottom. Their difference is a gap of 0.593 eV, against 0.578 eV in the run that relaxed the cell, which had rVV10 and other settings. A semilocal gap is too narrow, and a hybrid functional widens it by mixing in exact exchange. In separate runs in our DFT code, the dielectric-dependent hybrid of r²SCAN made this state's gap 0.589 eV wider than r²SCAN did, so for transport the two sides were moved that much further apart. That matters only for carriers that heat excites across it, and leaves the masses as they are.

A series can swing between its points, so 32 further k-points beside the edges were calculated and kept out of the fit:

| k | V1 calculated | V1 fitted | C1 calculated | C1 fitted |
| --- | --- | --- | --- | --- |
| (0.005, −0.017, −0.011) | 3.7932 | 3.7932 | 4.4084 | 4.4085 |
| (−0.026, 0.017, 0.028) | 3.7810 | 3.7810 | 4.4166 | 4.4165 |
| (−0.016, 0.048, −0.071) | 3.7895 | 3.7893 | 4.4125 | 4.4125 |
| (−0.068, 0.127, 0.057) | 3.7149 | 3.7146 | 4.4622 | 4.4619 |
| (0.005, −0.017, 0.239) | 3.8007 | 3.8007 | 4.4063 | 4.4063 |
| (−0.026, 0.017, 0.278) | 3.7900 | 3.7900 | 4.4131 | 4.4129 |
| (−0.016, 0.048, 0.179) | 3.7937 | 3.7935 | 4.4094 | 4.4094 |
| (−0.068, 0.127, 0.307) | 3.7236 | 3.7233 | 4.4562 | 4.4559 |
| (0.005, −0.017, 0.489) | 3.8092 | 3.8092 | 4.4030 | 4.4031 |
| (−0.026, 0.017, −0.472) | 3.7967 | 3.7968 | 4.4108 | 4.4107 |
| (−0.016, 0.048, 0.429) | 3.8040 | 3.8040 | 4.4065 | 4.4066 |
| (−0.068, 0.127, −0.443) | 3.7276 | 3.7275 | 4.4572 | 4.4568 |
| (0.005, 0.15, 0.239) | 3.8030 | 3.8030 | 4.4127 | 4.4127 |
| (−0.026, 0.184, 0.278) | 3.7917 | 3.7917 | 4.4228 | 4.4228 |
| (−0.016, 0.215, 0.179) | 3.7964 | 3.7964 | 4.4225 | 4.4225 |
| (−0.068, 0.294, 0.307) | 3.7228 | 3.7229 | 4.4742 | 4.4741 |
| (0.005, 0.15, 0.489) | 3.8082 | 3.8082 | 4.4158 | 4.4158 |
| (−0.026, 0.184, −0.472) | 3.7949 | 3.7949 | 4.4271 | 4.4271 |
| (−0.016, 0.215, 0.429) | 3.8032 | 3.8031 | 4.4253 | 4.4253 |
| (−0.068, 0.294, −0.443) | 3.7242 | 3.7242 | 4.4791 | 4.4791 |
| (0.005, 0.317, 0.239) | 3.8042 | 3.8042 | 4.4352 | 4.4352 |
| (−0.026, 0.351, 0.278) | 3.7921 | 3.7920 | 4.4458 | 4.4458 |
| (−0.016, 0.381, 0.179) | 3.7983 | 3.7983 | 4.4435 | 4.4436 |
| (−0.068, 0.46, 0.307) | 3.7224 | 3.7224 | 4.4916 | 4.4915 |
| (0.005, 0.317, 0.489) | 3.8060 | 3.8060 | 4.4417 | 4.4418 |
| (−0.026, 0.351, −0.472) | 3.7928 | 3.7927 | 4.4520 | 4.4521 |
| (−0.016, 0.381, 0.429) | 3.8013 | 3.8013 | 4.4497 | 4.4497 |
| (−0.068, 0.46, −0.443) | 3.7233 | 3.7238 | 4.4952 | 4.4950 |
| (0.005, 0.483, 0.489) | 3.8051 | 3.8052 | 4.4556 | 4.4556 |
| (−0.026, −0.483, −0.472) | 3.7926 | 3.7930 | 4.4621 | 4.4621 |
| (−0.016, −0.452, 0.429) | 3.8001 | 3.8003 | 4.4571 | 4.4573 |
| (−0.068, −0.373, −0.443) | 3.7235 | 3.7238 | 4.4918 | 4.4916 |

Over all the bands, weighted by how near each level is to its edge, the root mean square miss is 0.5 meV. The series doesn't overshoot the calculated edges.

### Valleys and band edges

A valley is a minimum of a band's distance from the gap. Minima with a barrier of under 15 meV between them count as one valley, which is placed at a point of symmetry if it holds one, and its depth is that of its lowest point. These lie within 0.3 eV of their edge. Copies are those that symmetry makes, less any that are joined in that way, and more copies or bands hold more carriers at the same energy.

| Carriers | k | Depth (eV) | Copies | Bands |
| --- | --- | --- | --- | --- |
| holes | (0, 0, 0.5) | 0.000 | 1 | 1 |
| holes | (0, 0.5, 0) | 0.252 | 1 | 1 |
| holes | (−0.117, 0.062, 0.472) | 0.267 | 2 | 1 |
| electrons | (0, 0, 0.5) | 0.000 | 1 | 1 |
| electrons | (0, 0.5, 0) | 0.187 | 1 | 1 |

The highest valence band is 0.80 eV wide among the calculated points, and the lowest conduction band 0.35 eV.

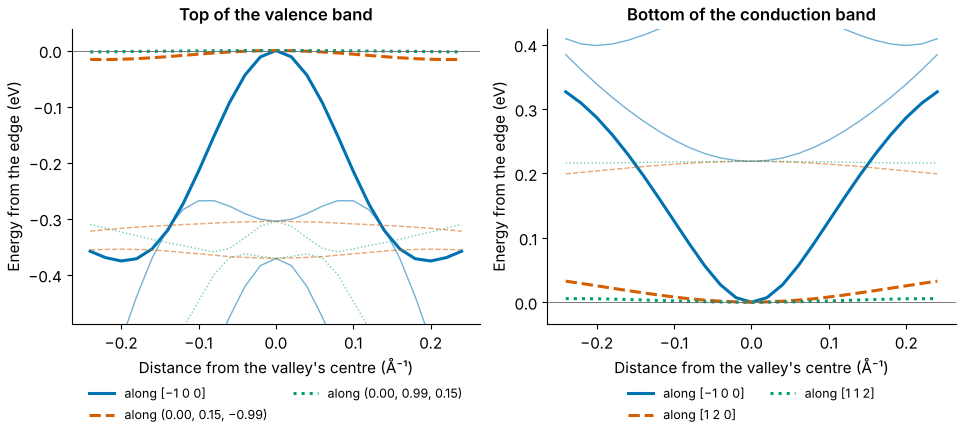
The interpolated bands of Zr5Po4F12 (S2) near each edge, in r²SCAN, along the three principal axes of that side's conductivity. Thick lines are the band at the edge, and thin ones any of the next three that come into view. The two panels have their own scales.

The band at the holes' edge, in eV from that edge, through k = (0, 0, 0.5):

| Distance (Å⁻¹) | Along [−1 0 0] | Along (0.00, 0.15, −0.99) | Along (0.00, 0.99, 0.15) |
| --- | --- | --- | --- |
| −0.24 | −0.3579 | −0.0159 | −0.0025 |
| −0.22 | −0.3694 | −0.0161 | −0.0023 |
| −0.20 | −0.3753 | −0.0156 | −0.0019 |
| −0.18 | −0.3713 | −0.0145 | −0.0016 |
| −0.16 | −0.3538 | −0.0129 | −0.0014 |
| −0.14 | −0.3209 | −0.0109 | −0.0011 |
| −0.12 | −0.2735 | −0.0087 | −0.0008 |
| −0.10 | −0.2154 | −0.0065 | −0.0006 |
| −0.08 | −0.1527 | −0.0044 | −0.0004 |
| −0.06 | −0.0930 | −0.0026 | −0.0003 |
| −0.04 | −0.0438 | −0.0012 | −0.0002 |
| −0.02 | −0.0113 | −0.0003 | −0.0001 |
| 0.00 | 0.0000 | 0.0000 | 0.0000 |
| 0.02 | −0.0113 | −0.0003 | −0.0001 |
| 0.04 | −0.0438 | −0.0012 | −0.0002 |
| 0.06 | −0.0930 | −0.0026 | −0.0003 |
| 0.08 | −0.1527 | −0.0044 | −0.0004 |
| 0.10 | −0.2154 | −0.0065 | −0.0006 |
| 0.12 | −0.2735 | −0.0087 | −0.0008 |
| 0.14 | −0.3209 | −0.0109 | −0.0011 |
| 0.16 | −0.3538 | −0.0129 | −0.0014 |
| 0.18 | −0.3713 | −0.0145 | −0.0016 |
| 0.20 | −0.3753 | −0.0156 | −0.0019 |
| 0.22 | −0.3694 | −0.0161 | −0.0023 |
| 0.24 | −0.3579 | −0.0159 | −0.0025 |

Its rise is its mean move away from the gap at ±0.04 Å⁻¹, and a parabola has m/mₑ = 3.81 eV Å² × k² over that rise. These masses are the fitted series' at this one point, and the next section's average over all the warm carriers.

| Along | Rise (meV) | Mass (mₑ) |
| --- | --- | --- |
| [−1 0 0] | 43.80 | 0.14 |
| (0.00, 0.15, −0.99) | 1.20 | 5.1 |
| (0.00, 0.99, 0.15) | 0.20 | flat |

The band at the electrons' edge, in eV from that edge, through k = (0, 0, 0.5):

| Distance (Å⁻¹) | Along [−1 0 0] | Along [1 2 0] | Along [1 1 2] |
| --- | --- | --- | --- |
| −0.24 | 0.3269 | 0.0327 | 0.0056 |
| −0.22 | 0.3092 | 0.0292 | 0.0055 |
| −0.20 | 0.2869 | 0.0255 | 0.0053 |
| −0.18 | 0.2603 | 0.0218 | 0.0048 |
| −0.16 | 0.2302 | 0.0181 | 0.0042 |
| −0.14 | 0.1973 | 0.0146 | 0.0035 |
| −0.12 | 0.1623 | 0.0112 | 0.0027 |
| −0.10 | 0.1262 | 0.0081 | 0.0020 |
| −0.08 | 0.0901 | 0.0053 | 0.0014 |
| −0.06 | 0.0560 | 0.0032 | 0.0007 |
| −0.04 | 0.0270 | 0.0016 | 0.0003 |
| −0.02 | 0.0071 | 0.0005 | 0.0001 |
| 0.00 | 0.0000 | 0.0000 | 0.0000 |
| 0.02 | 0.0071 | 0.0005 | 0.0001 |
| 0.04 | 0.0270 | 0.0016 | 0.0003 |
| 0.06 | 0.0560 | 0.0032 | 0.0007 |
| 0.08 | 0.0901 | 0.0053 | 0.0014 |
| 0.10 | 0.1262 | 0.0081 | 0.0020 |
| 0.12 | 0.1623 | 0.0112 | 0.0027 |
| 0.14 | 0.1973 | 0.0146 | 0.0035 |
| 0.16 | 0.2302 | 0.0181 | 0.0042 |
| 0.18 | 0.2603 | 0.0218 | 0.0048 |
| 0.20 | 0.2869 | 0.0255 | 0.0053 |
| 0.22 | 0.3092 | 0.0292 | 0.0055 |
| 0.24 | 0.3269 | 0.0327 | 0.0056 |

Its rises and masses are found in the same way. A rise that is smaller than the fit's miss gives only a rough mass.

| Along | Rise (meV) | Mass (mₑ) |
| --- | --- | --- |
| [−1 0 0] | 27.00 | 0.23 |
| [1 2 0] | 1.60 | 3.8 |
| [1 1 2] | 0.30 | 20 |

### Effective masses

The mass that counts for conduction averages over every valley and band that the carriers occupy. With one time τ between collisions, σ = ne²τ/m, so the calculated σ/τ and n give the tensor 1/m without any knowledge of τ.

For holes at 300 K, BoltzTraP2 returned these densities and conductivities, with σ/τ in 10¹⁶ S/(m s):

| Fermi level into the band (eV) | Holes per cm³ | xx | xy | xz | yy | yz | zz |
| --- | --- | --- | --- | --- | --- | --- | --- |
| −0.240 | 1.14×10¹⁶ | 0.2255 | 0.0000 | 0.0000 | 0.0000 | −0.0001 | 0.0005 |
| −0.220 | 2.46×10¹⁶ | 0.4888 | 0.0000 | 0.0000 | 0.0001 | −0.0001 | 0.0010 |
| −0.200 | 5.34×10¹⁶ | 1.0595 | 0.0000 | 0.0000 | 0.0002 | −0.0003 | 0.0023 |
| −0.180 | 1.16×10¹⁷ | 2.2959 | 0.0000 | 0.0001 | 0.0004 | −0.0007 | 0.0049 |
| −0.160 | 2.51×10¹⁷ | 4.9735 | 0.0000 | 0.0002 | 0.0010 | −0.0015 | 0.0106 |
| −0.140 | 5.43×10¹⁷ | 10.7660 | −0.0001 | 0.0005 | 0.0021 | −0.0032 | 0.0229 |
| −0.120 | 1.17×10¹⁸ | 23.2678 | −0.0002 | 0.0011 | 0.0045 | −0.0068 | 0.0494 |
| −0.100 | 2.53×10¹⁸ | 50.1160 | −0.0003 | 0.0023 | 0.0096 | −0.0146 | 0.1057 |
| −0.080 | 5.41×10¹⁸ | 107.1640 | −0.0007 | 0.0048 | 0.0204 | −0.0310 | 0.2234 |
| −0.060 | 1.14×10¹⁹ | 225.7200 | −0.0016 | 0.0100 | 0.0422 | −0.0638 | 0.4590 |
| −0.040 | 2.34×10¹⁹ | 461.3510 | −0.0033 | 0.0201 | 0.0829 | −0.1244 | 0.8917 |
| −0.020 | 4.54×10¹⁹ | 892.3490 | −0.0069 | 0.0371 | 0.1492 | −0.2204 | 1.5667 |
| 0.000 | 8.11×10¹⁹ | 1580.5300 | −0.0129 | 0.0604 | 0.2354 | −0.3370 | 2.3566 |

Between those rows, the 1.0×10¹⁷ holes per cm³ of a net doping of 10¹⁷ have this σ/τ, in the same unit:

```
    1.9838     0.0000     0.0001
    0.0000     0.0004    -0.0006
    0.0001    -0.0006     0.0042
```

Dividing by ne²/mₑ = 0.2818, also in that unit, gives 1/m in 1/mₑ:

```
    7.040     0.000     0.000
    0.000     0.001    -0.002
    0.000    -0.002     0.015
```

Its principal masses are 0.14 along [1 0 0], over 30 along (0.00, −0.15, 0.99) and over 30 along (0.00, 0.99, 0.15). The conductivity mass of grains side by side is their harmonic mean, 0.425 mₑ. The Fermi level lies 0.184 eV from the edge, inside the gap, where one parabolic band of free electrons would hold 2.05×10¹⁶ per cm³. The density-of-states mass is therefore (1.00×10¹⁷/2.05×10¹⁶)^(2/3) = 2.87 mₑ.

With four different tenths of the k-points left out of the fit, though never the two at the edges, the conductivity mass is 0.4247, 0.4251, 0.4252 and 0.4253. Its largest change, 4.7×10⁻⁴ mₑ, is taken as the error from the sampling.

For electrons at 300 K, BoltzTraP2 returned these densities and conductivities, with σ/τ in 10¹⁶ S/(m s):

| Fermi level into the band (eV) | Electrons per cm³ | xx | xy | xz | yy | yz | zz |
| --- | --- | --- | --- | --- | --- | --- | --- |
| −0.232 | 1.18×10¹⁶ | 0.1262 | −0.0001 | 0.0000 | 0.0023 | 0.0001 | 0.0002 |
| −0.212 | 2.55×10¹⁶ | 0.2735 | −0.0002 | 0.0000 | 0.0050 | 0.0002 | 0.0005 |
| −0.192 | 5.53×10¹⁶ | 0.5928 | −0.0005 | 0.0000 | 0.0108 | 0.0004 | 0.0011 |
| −0.172 | 1.20×10¹⁷ | 1.2846 | −0.0010 | −0.0001 | 0.0235 | 0.0008 | 0.0025 |
| −0.152 | 2.60×10¹⁷ | 2.7825 | −0.0022 | −0.0001 | 0.0508 | 0.0018 | 0.0054 |
| −0.132 | 5.62×10¹⁷ | 6.0225 | −0.0048 | −0.0003 | 0.1098 | 0.0038 | 0.0116 |
| −0.112 | 1.21×10¹⁸ | 13.0127 | −0.0104 | −0.0005 | 0.2368 | 0.0083 | 0.0251 |
| −0.092 | 2.62×10¹⁸ | 28.0125 | −0.0224 | −0.0012 | 0.5078 | 0.0177 | 0.0538 |
| −0.072 | 5.60×10¹⁸ | 59.8335 | −0.0476 | −0.0025 | 1.0755 | 0.0373 | 0.1141 |
| −0.052 | 1.18×10¹⁹ | 125.7660 | −0.0996 | −0.0050 | 2.2205 | 0.0762 | 0.2361 |
| −0.032 | 2.42×10¹⁹ | 256.2210 | −0.2008 | −0.0097 | 4.3621 | 0.1467 | 0.4662 |
| −0.012 | 4.74×10¹⁹ | 493.9800 | −0.3789 | −0.0167 | 7.8442 | 0.2556 | 0.8492 |
| +0.008 | 8.60×10¹⁹ | 875.7400 | −0.6447 | −0.0233 | 12.3157 | 0.3861 | 1.3736 |

Between those rows, the 1.0×10¹⁷ electrons per cm³ of a net doping of 10¹⁷ have this σ/τ, in the same unit:

```
    1.0723    -0.0009     0.0000
   -0.0009     0.0196     0.0007
    0.0000     0.0007     0.0021
```

Dividing by ne²/mₑ = 0.2818, also in that unit, gives 1/m in 1/mₑ:

```
    3.805    -0.003     0.000
   -0.003     0.069     0.002
    0.000     0.002     0.007
```

Its principal masses are 0.26 along [1 0 0], 14 along [1 2 0] and over 30 along [1 1 2]. The conductivity mass of grains side by side is their harmonic mean, 0.773 mₑ. The Fermi level lies 0.177 eV from the edge, inside the gap, where one parabolic band of free electrons would hold 2.71×10¹⁶ per cm³. The density-of-states mass is therefore (1.00×10¹⁷/2.71×10¹⁶)^(2/3) = 2.39 mₑ.

With four different tenths of the k-points left out of the fit, though never the two at the edges, the conductivity mass is 0.7737, 0.7743, 0.7754 and 0.7764. Its largest change, 0.0036 mₑ, is taken as the error from the sampling. BoltzTraP2's four fits and sums, for both carriers, took 57 s on 4 CPUs (AMD EPYC).

Hotter carriers reach further from the edge, where a band is no longer a parabola and other valleys begin:

| Carriers | T (K) | Lightest | Middle | Heaviest | Conductivity mass | Density-of-states mass |
| --- | --- | --- | --- | --- | --- | --- |
| holes | 300 | 0.142 | over 30 | over 30 | 0.425 | 2.87 |
| holes | 600 | 0.155 | over 30 | over 30 | 0.464 | 2.02 |
| holes | 900 | 0.175 | 14.4 | over 30 | 0.518 | 1.67 |
| electrons | 300 | 0.263 | 14.4 | over 30 | 0.773 | 2.39 |
| electrons | 600 | 0.346 | over 30 | over 30 | 1.02 | 2.11 |
| electrons | 900 | 0.482 | over 30 | over 30 | 1.43 | 2.07 |

### Polarons

A carrier in a polar crystal polarises the ions round it, and drags that cloud along. The coupling comes from the gap between the electronic permittivity ε∞ and the static one ε₀, which were calculated with the infrared response:

```
   13.310    -0.006     0.006
   -0.006     4.579    -0.297
    0.006    -0.297     5.371
```

```
   38.832    -0.085    -0.075
   -0.085     7.594    -0.045
   -0.075    -0.045    13.827
```

For long waves along x, y and z the longitudinal modes are the zeros of ε(ω), and each contributes a part of 1/ε∞ − 1/ε₀, here divided by three for the mean over the directions. The strongest are:

| Wave along | Energy (meV) | Frequency (THz) | Part of 1/ε∞ − 1/ε₀ |
| --- | --- | --- | --- |
| z | 72.9 | 17.62 | 0.0200 |
| y | 57.9 | 14.01 | 0.0061 |
| y | 40.7 | 9.85 | 0.0032 |
| x | 17.2 | 4.16 | 0.0027 |
| x | 5.4 | 1.31 | 0.0023 |
| y | 31.2 | 7.55 | 0.0017 |
| x | 31.7 | 7.67 | 0.0014 |
| x | 26.9 | 6.50 | 0.0013 |
| x | 7.6 | 1.84 | 0.0013 |
| x | 63.2 | 15.29 | 0.0012 |
| z | 21.3 | 5.16 | 0.0012 |
| y | 43.1 | 10.43 | 0.0012 |
| z | 39.9 | 9.65 | 0.0011 |
| z | 17.3 | 4.18 | 0.0011 |
| y | 54.7 | 13.23 | 0.0010 |
| y | 34.8 | 8.42 | 0.0010 |
| y | 33.0 | 7.99 | 0.0010 |
| y | 61.8 | 14.95 | 0.0010 |
| z | 18.3 | 4.43 | 0.0010 |
| z | 37.7 | 9.12 | 0.0009 |
| y | 5.3 | 1.27 | 0.0008 |
| y | 70.9 | 17.15 | 0.0008 |
| y | 44.9 | 10.85 | 0.0008 |
| y | 62.9 | 15.21 | 0.0008 |
| y | 43.7 | 10.56 | 0.0008 |
| z | 26.7 | 6.45 | 0.0008 |
| z | 24.6 | 5.95 | 0.0008 |
| z | 47.4 | 11.46 | 0.0008 |
| x | 25.2 | 6.10 | 0.0007 |
| y | 36.3 | 8.79 | 0.0007 |

All of them add up to 0.0833. They are replaced by the one phonon that a slow carrier would absorb as often, which is 30.3 meV at 300 K.

For holes, with their conductivity mass at 300 K, Fröhlich's coupling is α = (1/ε∞ − 1/ε₀) √(m Ry/ħω) = 0.0833 × √(0.425 × 13.606/0.0303) = 1.15. Feynman's model ties the carrier by a spring to a second particle that stands for the cloud, and chooses its two frequencies v and w, in units of ω, to make the energy least. At 0 K they are 3.13 and 2.85, which binds the polaron by 35.4 meV. At 300 K the free energy is least for 6.34 and 5.59. The length √(ħ/mω) is 24.3 Å, so the radius is 24.3 × √(3v/(2(v² − w²))) = 25 Å. That spans many atoms, so the continuum applies. The mass rises by a factor of about (v/w)² = 1.29, and Hellwarth and Biaggio's formula gives a mobility of 61 cm²/(V s).

For electrons, with their conductivity mass at 300 K, Fröhlich's coupling is α = (1/ε∞ − 1/ε₀) √(m Ry/ħω) = 0.0833 × √(0.773 × 13.606/0.0303) = 1.55. Feynman's model ties the carrier by a spring to a second particle that stands for the cloud, and chooses its two frequencies v and w, in units of ω, to make the energy least. At 0 K they are 3.18 and 2.79, which binds the polaron by 48.0 meV. At 300 K the free energy is least for 6.52 and 5.48. The length √(ħ/mω) is 18.0 Å, so the radius is 18.0 × √(3v/(2(v² − w²))) = 16 Å. That spans many atoms, so the continuum applies. The mass rises by a factor of about (v/w)² = 1.42, and Hellwarth and Biaggio's formula gives a mobility of 23 cm²/(V s).

| Carriers | T (K) | Phonon (meV) | α | v | w | Radius (Å) | Mobility (cm²/(V s)) |
| --- | --- | --- | --- | --- | --- | --- | --- |
| holes | 300 | 30.3 | 1.15 | 6.34 | 5.59 | 25 | 61 |
| holes | 600 | 31.3 | 1.13 | 11.49 | 10.47 | 21 | 37 |
| holes | 900 | 31.3 | 1.13 | 16.90 | 15.66 | 19 | 30 |
| electrons | 300 | 30.3 | 1.55 | 6.52 | 5.48 | 16 | 23 |
| electrons | 600 | 31.3 | 1.53 | 11.72 | 10.32 | 13 | 14 |
| electrons | 900 | 31.3 | 1.53 | 17.18 | 15.48 | 12 | 12 |

The model takes one round, parabolic band, with its mass at 300 K in every row, and one phonon, and leaves out the short-range pull of the lattice, which can trap a carrier even where the radius is large. Unlike the Boltzmann solver below, it allows for a collision that only deflects a carrier slightly, and doesn't follow hot carriers into other parts of the bands.

### Deformation potentials

A sound wave scatters a carrier by moving its level. So the cell was stretched and sheared by 1% in each of the six ways, which takes 6 distinct runs, and every level was followed on a 4×3×3 mesh, without spin–orbit coupling. The atoms shift with each strain, as they would in a sound wave, by the linear response of the potential PET-MAD, at most 0.046 Å here. Without rVV10 the cell isn't quite at rest, so a strain can lower the energy. A periodic cell has no vacuum to measure from, so levels are measured from the mean electrostatic potential at the atoms' cores. The table has the highest valence and lowest conduction levels on that mesh.

For the unstrained cell VASP printed:

```
       N       E                     dE             d eps       ncg     rms          rms(c)
DAV:   1    -0.922330299140E+03   -0.92233E+03   -0.17796E+01 14144   0.168E+01    0.446E+00
DAV:   2    -0.921615286599E+03    0.71501E+00   -0.21392E+00 16288   0.116E+01    0.182E+00
DAV:   3    -0.921617815643E+03   -0.25290E-02   -0.58833E-01 17040   0.286E+00    0.102E+00
DAV:   4    -0.921615342508E+03    0.24731E-02   -0.72608E-02 16968   0.154E+00    0.448E-01
DAV:   5    -0.921615102034E+03    0.24047E-03   -0.17308E-02 16928   0.586E-01    0.124E-01
DAV:   6    -0.921615531666E+03   -0.42963E-03   -0.35380E-03 16696   0.311E-01    0.885E-02
DAV:   7    -0.921615571000E+03   -0.39334E-04   -0.84795E-04 10688   0.170E-01    0.241E-02
DAV:   8    -0.921615533926E+03    0.37074E-04   -0.11844E-04  7192   0.833E-02    0.920E-03
DAV:   9    -0.921615484019E+03    0.49907E-04   -0.62203E-05  6992   0.649E-02    0.446E-03
DAV:  10    -0.921615444258E+03    0.39761E-04   -0.44544E-05  6992   0.526E-02    0.254E-03
DAV:  11    -0.921615426084E+03    0.18174E-04   -0.31587E-05  6992   0.454E-02    0.188E-03
DAV:  12    -0.921615416787E+03    0.92970E-05   -0.22528E-05  6992   0.375E-02    0.150E-03
DAV:  13    -0.921615410543E+03    0.62439E-05   -0.16672E-05  6992   0.316E-02
   1 F= -.92161541E+03 E0= -.92161541E+03  d E =-.589998E-31
```

Its potentials at the cores, in eV, are F −120.1429, F −119.8078, F −120.2747, F −120.6981, F −120.6032, F −121.1318, F −120.2482, F −121.0565, F −119.7212, F −120.7913, F −120.9297, F −120.6125, F −120.0616, F −120.9412, F −120.2812, F −120.6519, F −121.5241, F −120.9363, F −120.2514, F −121.0630, F −119.8905, F −120.8040, F −121.4521, F −120.9441, Zr −111.0908, Zr −113.0055, Zr −113.4890, Zr −112.8073, Zr −112.1528, Zr −111.1367, Zr −113.0271, Zr −113.4698, Zr −112.8159, Zr −112.1935, Po −63.9443, Po −63.9168, Po −63.8422, Po −64.0902, Po −63.8654, Po −63.9827, Po −63.8285 and Po −63.7595. A shift in the table is the change in a level less the change in their mean.

| Strain | Energy change (meV) | Core potential (eV) | Valence top (eV) | Conduction bottom (eV) | Top's shift (meV) | Bottom's shift (meV) |
| --- | --- | --- | --- | --- | --- | --- |
| none | 0.0 | −107.8866 | 3.8064 | 4.4039 | 0.0 | 0.0 |
| +xx | 40.5 | −107.9739 | 3.6391 | 4.3378 | −80.0 | +21.2 |
| +yy | −28.5 | −107.9656 | 3.7233 | 4.3045 | −4.1 | −20.4 |
| +zz | −20.7 | −107.9748 | 3.7474 | 4.3206 | +29.2 | +4.9 |
| +yz | 3.3 | −107.8858 | 3.8111 | 4.4049 | +3.9 | +0.2 |
| +xz | 10.9 | −107.8862 | 3.8083 | 4.4065 | +1.5 | +2.2 |
| +xy | 6.2 | −107.8863 | 3.8060 | 4.4042 | −0.7 | 0.0 |

A deformation potential is the size of a level's shift over the strain. AMSET takes each level's own. To sum them up, each level counts by exp(−ΔE/30 meV), where ΔE is its distance from the edge. These levels have 100% of the weight at the holes' edge, with their potentials in eV:

| Level | k | ΔE (meV) | Weight | xx | yy | zz | yz | xz | xy |
| --- | --- | --- | --- | --- | --- | --- | --- | --- | --- |
| V1 | (0, 0.333, 0.333) | 0 | 0.125 | 8.16 | 0.41 | 2.76 | 0.39 | 0.00 | 0.07 |
| V1 | (0, −0.333, −0.333) | 0 | 0.125 | 8.16 | 0.41 | 2.76 | 0.39 | 0.00 | 0.07 |
| V1 | (0, 0, 0.333) | 1 | 0.123 | 7.94 | 0.38 | 2.98 | 0.44 | 0.21 | 0.08 |
| V1 | (0, 0, −0.333) | 1 | 0.123 | 7.94 | 0.38 | 2.98 | 0.44 | 0.21 | 0.08 |
| V1 | (0, 0.333, −0.333) | 4 | 0.112 | 8.19 | 0.39 | 2.77 | 0.38 | 0.00 | 0.07 |
| V1 | (0, −0.333, 0.333) | 4 | 0.112 | 8.19 | 0.39 | 2.77 | 0.38 | 0.00 | 0.07 |
| V1 | (0, 0.333, 0) | 7 | 0.099 | 8.33 | 0.47 | 2.78 | 0.35 | 0.01 | 0.06 |
| V1 | (0, −0.333, 0) | 7 | 0.099 | 8.33 | 0.47 | 2.78 | 0.35 | 0.01 | 0.06 |
| V1 | (0, 0, 0) | 13 | 0.082 | 8.13 | 0.41 | 3.00 | 0.37 | 0.20 | 0.09 |

The mean over all the levels is:

```
    8.15     0.07     0.07
    0.07     0.41     0.39
    0.07     0.39     2.84
```

These levels have 100% of the weight at the electrons' edge, with their potentials in eV:

| Level | k | ΔE (meV) | Weight | xx | yy | zz | yz | xz | xy |
| --- | --- | --- | --- | --- | --- | --- | --- | --- | --- |
| C1 | (0, 0, 0.333) | 0 | 0.214 | 2.12 | 2.04 | 0.49 | 0.02 | 0.22 | 0.00 |
| C1 | (0, 0, −0.333) | 0 | 0.214 | 2.12 | 2.04 | 0.49 | 0.02 | 0.22 | 0.00 |
| C1 | (0, 0, 0) | 4 | 0.186 | 2.13 | 2.07 | 0.37 | 0.06 | 0.22 | 0.01 |
| C1 | (0, 0.333, 0) | 33 | 0.071 | 2.18 | 2.31 | 0.44 | 0.10 | 0.32 | 0.02 |
| C1 | (0, −0.333, 0) | 33 | 0.071 | 2.18 | 2.31 | 0.44 | 0.10 | 0.32 | 0.02 |
| C1 | (0, 0.333, 0.333) | 35 | 0.066 | 2.25 | 2.32 | 0.45 | 0.13 | 0.31 | 0.02 |
| C1 | (0, −0.333, −0.333) | 35 | 0.066 | 2.25 | 2.32 | 0.45 | 0.13 | 0.31 | 0.02 |
| C1 | (0, 0.333, −0.333) | 41 | 0.055 | 2.28 | 2.34 | 0.36 | 0.10 | 0.31 | 0.02 |
| C1 | (0, −0.333, 0.333) | 41 | 0.055 | 2.28 | 2.34 | 0.36 | 0.10 | 0.31 | 0.02 |

The mean over all the levels is:

```
    2.16     0.01     0.26
    0.01     2.15     0.06
    0.26     0.06     0.45
```

### Mobility from the Boltzmann equation

AMSET 0.6.0 sums each state's rate of scattering into all the others, weighted by the overlaps of their orbitals (from the strained runs' mesh, without spin–orbit coupling), and then solves the Boltzmann equation with each state's own time. It counts polar optical phonons, from the permittivities and the one effective phonon above; sound waves, from the deformation potentials and the elastic constants; their piezoelectric fields; and ionised dopants, screened by the carriers. The carriers aren't allowed to screen the phonons' fields. To shorten its table of energies, AMSET is given a gap of 25 kT at most, which shows in the Fermi levels that it prints and lets heat excite too many carriers. That can spoil the conductivity and the Seebeck coefficient of the lightest doping, of which only the mobility is used. The elastic constants from the calculation of the elasticity, in GPa, were:

```
  180.3     9.8    19.4     3.1    -0.1     0.1
    9.8    78.8    16.9     0.2     0.1     0.2
   19.4    16.9   103.1     7.4     0.0     0.2
    3.1     0.2     7.4     8.4     0.1    -0.1
   -0.1     0.1     0.0     0.1    23.5     0.7
    0.1     0.2     0.2    -0.1     0.7    11.6
```

The piezoelectric constants from the calculation of the infrared response, in C/m², with rows for x, y and z and columns for the strains xx, yy, zz, yz, xz and xy, were:

```
   -0.022     0.008    -0.004     0.010    -0.148     0.086
    0.182    -0.146    -0.130    -0.075     0.004    -0.001
   -0.011    -0.096     0.239    -0.154     0.004     0.001
```

For holes at 300 K the rates were summed on a 25×23×13 mesh. Its first doping is so light that it stands for the pure crystal, and a negative one means electrons. AMSET printed:

```
DOS parameters:
  ├── emin: -0.56 eV
  ├── emax: 1.01 eV
  ├── dos weight: 2
  └── n points: 364
Generating tetrahedral DOS:
  └── time: 0.5969 s
Intrinsic DOS Fermi level: 0.3231 eV
Calculated Fermi levels:
  conc [cm⁻³]    temp [K]    E_fermi [eV]
-------------  ----------  --------------
     1.00e+15         300          0.2958
     3.00e+17         300          0.1510
     1.00e+18         300          0.1198
     3.00e+18         300          0.0912
     1.00e+19         300          0.0592
     3.00e+19         300          0.0284
     1.00e+20         300         -0.0125
     3.00e+20         300         -0.0857
Calculated Fermi–Dirac cut-offs:
  ├── min: -0.351 eV
  └── max: 0.764 eV
Scattering mechanisms to be calculated: ADP, IMP, PIE, POP
Initializing deformation potential interpolator
Inverse screening length (β) and impurity concentration (Nᵢᵢ):
  conc [cm⁻³]    temp [K]    β² [a₀⁻²]    Nᵢᵢ [cm⁻³]
-------------  ----------  -----------  ------------
     1.00e+15         300     1.19e-07      1.00e+15
     3.00e+17         300     2.92e-05      3.00e+17
     1.00e+18         300     9.72e-05      1.00e+18
     3.00e+18         300     2.89e-04      3.00e+18
     1.00e+19         300     9.33e-04      1.00e+19
     3.00e+19         300     2.56e-03      3.00e+19
     1.00e+20         300     6.11e-03      1.00e+20
     3.00e+20         300     6.34e-03      3.00e+20
Initializing POP scattering
  ├── average N_po: 0.4487
  ├── ω_po: 46.03 2π THz
  └── ħω: 0.0303 eV
Forking 16 processes to calculate scattering
  └── time: 0.9258 s
Scattering information:
  └── # ir k-points: 3738
Calculating rates for spin-up band 1
  ├── # k-points within Fermi–Dirac cut-offs: 0
  └── time: 0.0134 s
Calculating rates for spin-up band 2
  ├── # k-points within Fermi–Dirac cut-offs: 149
  └── time: 81.2123 s
Calculating rates for spin-up band 3
  ├── # k-points within Fermi–Dirac cut-offs: 1971
  └── time: 735.1420 s
Calculating rates for spin-up band 4
  ├── # k-points within Fermi–Dirac cut-offs: 3447
  └── time: 939.9439 s
Calculating rates for spin-up band 5
  ├── # k-points within Fermi–Dirac cut-offs: 2093
  └── time: 306.1893 s
Interpolating missing scattering rates
  └── time: 0.0994 s
Filling scattering rates [s⁻¹] outside FD cutoffs with:
  conc [cm⁻³]    temp [K]       ADP       IMP       PIE       POP
-------------  ----------  --------  --------  --------  --------
     1.00e+15         300  1.43e+13  4.88e+10  1.02e+12  1.87e+14
     3.00e+17         300  1.43e+13  1.33e+12  1.02e+12  1.87e+14
     1.00e+18         300  1.43e+13  2.82e+12  1.02e+12  1.87e+14
     3.00e+18         300  1.43e+13  5.63e+12  1.02e+12  1.87e+14
     1.00e+19         300  1.43e+13  1.14e+13  1.02e+12  1.87e+14
     3.00e+19         300  1.43e+13  1.96e+13  1.02e+12  1.87e+14
     1.00e+20         300  1.43e+13  3.59e+13  1.02e+12  1.87e+14
     3.00e+20         300  1.43e+13  1.05e+14  1.02e+12  1.90e+14
Calculating conductivity, Seebeck, and electronic thermal conductivity
  └── time: 0.5055 s
Calculating overall mobility
  └── time: 0.4256 s
Average conductivity (σ), Seebeck (S) and mobility (μ) results:
  conc [cm⁻³]    temp [K]    σ [S/m]    S [µV/K]    μ [cm²/Vs]
-------------  ----------  ---------  ----------  ------------
     1.00e+15         300   4.59e-01    3.64e+02          24.6
     3.00e+17         300   1.17e+02    6.19e+02          24.4
     1.00e+18         300   3.86e+02    5.16e+02          24.1
     3.00e+18         300   1.13e+03    4.22e+02          23.5
     1.00e+19         300   3.56e+03    3.22e+02          22.2
     3.00e+19         300   9.94e+03    2.33e+02          20.7
     1.00e+20         300   2.96e+04    1.53e+02          18.5
     3.00e+20         300   8.22e+04    1.49e+02          17.1
```

Without the dopants' scattering, the mobility that it returned for the pure crystal is, in cm²/(V s):

```
   73.49    -0.01     0.03
   -0.01     0.02    -0.02
    0.03    -0.02     0.18
```

Its mean is 24.6, and a coarser mesh of 19×17×9 gives 17.5. Single entries are less sure, and any that symmetry forbids come from the mesh. By how much the mobility falls as each cause's rates rise, the scattering is 84% by polar optical phonons, 15% by sound waves' deformation of the bands and 1% by sound waves' piezoelectric fields. With a mass of 0.425 mₑ the time between collisions is τ = μm/e = 5.9 fs. The thermal speed √(3kT/m) is 1.8 Å/fs, so the free path is 11 Å. AMSET's two meshes together took 2535 s on 16 CPUs (Intel Xeon).

| Holes per cm³ | Fermi level into the band (eV) | μ xx | μ yy | μ zz | Mean μ | Mean without the dopants' scattering |
| --- | --- | --- | --- | --- | --- | --- |
| 3×10¹⁷ | −0.151 | 72.9 | 0.0168 | 0.172 | 24.4 | 24.6 |
| 10¹⁸ | −0.120 | 72.0 | 0.0162 | 0.166 | 24.1 | 24.6 |
| 3×10¹⁸ | −0.091 | 70.2 | 0.0152 | 0.155 | 23.5 | 24.6 |
| 10¹⁹ | −0.059 | 66.5 | 0.0134 | 0.136 | 22.2 | 24.7 |
| 3×10¹⁹ | −0.028 | 61.9 | 0.0110 | 0.108 | 20.7 | 24.8 |
| 10²⁰ | +0.013 | 55.3 | 0.00755 | 0.0620 | 18.5 | 24.2 |
| 3×10²⁰ | +0.086 | 51.2 | 0.00866 | 0.0176 | 17.1 | 23.1 |

For holes at 600 K the rates were summed on a 15×13×9 mesh. Its first doping is so light that it stands for the pure crystal, and a negative one means electrons. AMSET printed:

```
Average conductivity (σ), Seebeck (S) and mobility (μ) results:
  conc [cm⁻³]    temp [K]    σ [S/m]    S [µV/K]    μ [cm²/Vs]
-------------  ----------  ---------  ----------  ------------
     1.00e+15         600   4.90e-01    5.11e+02          10.6
     3.00e+17         600   5.08e+01    8.03e+02          10.6
     1.00e+18         600   1.69e+02    7.00e+02          10.6
     3.00e+18         600   5.06e+02    6.05e+02          10.5
     1.00e+19         600   1.67e+03    5.02e+02          10.4
     3.00e+19         600   4.93e+03    4.06e+02          10.3
     1.00e+20         600   1.57e+04    2.97e+02           9.8
     3.00e+20         600   4.02e+04    1.85e+02           8.4
     1.00e+21         600   8.09e+04    8.46e+01           5.1
```

Without the dopants' scattering, the mobility that it returned for the pure crystal is, in cm²/(V s):

```
   31.68     0.00     0.01
    0.00     0.06    -0.01
    0.01    -0.01     0.04
```

Its mean is 10.6, and a coarser mesh of 13×11×7 gives 11.6. By how much the mobility falls as each cause's rates rise, the scattering is 91% by polar optical phonons, 8% by sound waves' deformation of the bands and under 1% by sound waves' piezoelectric fields. With a mass of 0.464 mₑ the time between collisions is τ = μm/e = 2.8 fs. The thermal speed √(3kT/m) is 2.4 Å/fs, so the free path is 6.8 Å. That is only a few atomic spacings, so band transport is doubtful here. AMSET's two meshes together took 1878 s on 16 CPUs (Intel Xeon @ 2.80GHz).

| Holes per cm³ | Fermi level into the band (eV) | μ xx | μ yy | μ zz | Mean μ | Mean without the dopants' scattering |
| --- | --- | --- | --- | --- | --- | --- |
| 3×10¹⁷ | −0.326 | 31.6 | 0.0600 | 0.0351 | 10.6 | 10.6 |
| 10¹⁸ | −0.264 | 31.6 | 0.0593 | 0.0346 | 10.6 | 10.6 |
| 3×10¹⁸ | −0.206 | 31.5 | 0.0584 | 0.0337 | 10.5 | 10.6 |
| 10¹⁹ | −0.143 | 31.2 | 0.0577 | 0.0316 | 10.4 | 10.6 |
| 3×10¹⁹ | −0.083 | 30.7 | 0.0589 | 0.0277 | 10.3 | 10.6 |
| 10²⁰ | −0.009 | 29.3 | 0.0689 | 0.0196 | 9.80 | 10.4 |
| 3×10²⁰ | +0.090 | 25.0 | 0.131 | 0.00867 | 8.37 | 9.60 |
| 10²¹ | +0.295 | 14.0 | 1.13 | 0.00313 | 5.05 | 6.12 |

For holes at 900 K the rates were summed on a 15×13×7 mesh. Its first doping is so light that it stands for the pure crystal, and a negative one means electrons. AMSET printed:

```
Average conductivity (σ), Seebeck (S) and mobility (μ) results:
  conc [cm⁻³]    temp [K]    σ [S/m]    S [µV/K]    μ [cm²/Vs]
-------------  ----------  ---------  ----------  ------------
     1.00e+15         900   1.86e+01    4.25e+02           6.4
     3.00e+17         900   3.82e+01    6.80e+02           6.4
     1.00e+18         900   1.04e+02    6.79e+02           6.4
     3.00e+18         900   3.05e+02    5.99e+02           6.3
     1.00e+19         900   1.01e+03    4.96e+02           6.3
     3.00e+19         900   2.97e+03    4.01e+02           6.2
     1.00e+20         900   9.41e+03    2.93e+02           5.9
     3.00e+20         900   2.47e+04    1.91e+02           5.1
     1.00e+21         900   5.19e+04    1.01e+02           3.2
```

Without the dopants' scattering, the mobility that it returned for the pure crystal is, in cm²/(V s):

```
   18.91     0.00     0.00
    0.00     0.20     0.00
    0.00     0.00     0.01
```

Its mean is 6.37, and a coarser mesh of 11×11×7 gives 7.44. By how much the mobility falls as each cause's rates rise, the scattering is 91% by polar optical phonons, 8% by sound waves' deformation of the bands and under 1% by sound waves' piezoelectric fields. With a mass of 0.518 mₑ the time between collisions is τ = μm/e = 1.9 fs. The thermal speed √(3kT/m) is 2.8 Å/fs, so the free path is 5.3 Å. That is only a few atomic spacings, so band transport is doubtful here. AMSET's two meshes together took 2291 s on 16 CPUs (AMD EPYC).

| Holes per cm³ | Fermi level into the band (eV) | μ xx | μ yy | μ zz | Mean μ | Mean without the dopants' scattering |
| --- | --- | --- | --- | --- | --- | --- |
| 3×10¹⁷ | −0.506 | 18.9 | 0.200 | 0.0130 | 6.36 | 6.37 |
| 10¹⁸ | −0.425 | 18.8 | 0.198 | 0.0128 | 6.35 | 6.37 |
| 3×10¹⁸ | −0.341 | 18.8 | 0.196 | 0.0126 | 6.33 | 6.37 |
| 10¹⁹ | −0.247 | 18.6 | 0.195 | 0.0121 | 6.28 | 6.36 |
| 3×10¹⁹ | −0.159 | 18.3 | 0.197 | 0.0111 | 6.17 | 6.32 |
| 10²⁰ | −0.054 | 17.4 | 0.219 | 0.00875 | 5.88 | 6.17 |
| 3×10²⁰ | +0.068 | 15.1 | 0.319 | 0.00504 | 5.13 | 5.63 |
| 10²¹ | +0.268 | 8.85 | 0.864 | 0.00209 | 3.24 | 3.74 |

For electrons at 300 K the rates were summed on a 19×17×9 mesh. Its first doping is so light that it stands for the pure crystal, and a negative one means electrons. AMSET printed:

```
DOS parameters:
  ├── emin: -0.48 eV
  ├── emax: 1.32 eV
  ├── dos weight: 2
  └── n points: 416
Generating tetrahedral DOS:
  └── time: 0.2409 s
Intrinsic DOS Fermi level: 0.3231 eV
Calculated Fermi levels:
  conc [cm⁻³]    temp [K]    E_fermi [eV]
-------------  ----------  --------------
    -1.00e+15         300          0.3570
    -3.00e+17         300          0.5022
    -1.00e+18         300          0.5334
    -3.00e+18         300          0.5620
    -1.00e+19         300          0.5939
    -3.00e+19         300          0.6245
    -1.00e+20         300          0.6636
    -3.00e+20         300          0.7185
    -1.00e+21         300          0.8418
Calculated Fermi–Dirac cut-offs:
  ├── min: -0.147 eV
  └── max: 1.084 eV
Scattering mechanisms to be calculated: ADP, IMP, PIE, POP
Initializing deformation potential interpolator
Inverse screening length (β) and impurity concentration (Nᵢᵢ):
  conc [cm⁻³]    temp [K]    β² [a₀⁻²]    Nᵢᵢ [cm⁻³]
-------------  ----------  -----------  ------------
    -1.00e+15         300     1.16e-07      1.00e+15
    -3.00e+17         300     2.92e-05      3.00e+17
    -1.00e+18         300     9.72e-05      1.00e+18
    -3.00e+18         300     2.89e-04      3.00e+18
    -1.00e+19         300     9.36e-04      1.00e+19
    -3.00e+19         300     2.59e-03      3.00e+19
    -1.00e+20         300     6.71e-03      1.00e+20
    -3.00e+20         300     1.06e-02      3.00e+20
    -1.00e+21         300     2.48e-02      1.00e+21
Initializing POP scattering
  ├── average N_po: 0.4487
  ├── ω_po: 46.03 2π THz
  └── ħω: 0.0303 eV
Forking 16 processes to calculate scattering
  └── time: 0.9886 s
Scattering information:
  └── # ir k-points: 1454
Calculating rates for spin-up band 1
  ├── # k-points within Fermi–Dirac cut-offs: 765
  └── time: 66.0617 s
Calculating rates for spin-up band 2
  ├── # k-points within Fermi–Dirac cut-offs: 2907
  └── time: 352.3908 s
Calculating rates for spin-up band 3
  ├── # k-points within Fermi–Dirac cut-offs: 2295
  └── time: 342.9153 s
Calculating rates for spin-up band 4
  ├── # k-points within Fermi–Dirac cut-offs: 2203
  └── time: 470.7577 s
Calculating rates for spin-up band 5
  ├── # k-points within Fermi–Dirac cut-offs: 0
  └── time: 0.0025 s
Calculating rates for spin-up band 6
  ├── # k-points within Fermi–Dirac cut-offs: 0
  └── time: 0.0020 s
Interpolating missing scattering rates
  └── time: 0.1039 s
Filling scattering rates [s⁻¹] outside FD cutoffs with:
  conc [cm⁻³]    temp [K]       ADP       IMP       PIE       POP
-------------  ----------  --------  --------  --------  --------
    -1.00e+15         300  1.15e+13  1.05e+11  1.71e+12  2.23e+14
    -3.00e+17         300  1.15e+13  2.31e+12  1.71e+12  2.23e+14
    -1.00e+18         300  1.15e+13  4.51e+12  1.71e+12  2.23e+14
    -3.00e+18         300  1.15e+13  8.39e+12  1.71e+12  2.23e+14
    -1.00e+19         300  1.15e+13  1.64e+13  1.71e+12  2.23e+14
    -3.00e+19         300  1.15e+13  2.92e+13  1.71e+12  2.23e+14
    -1.00e+20         300  1.15e+13  5.42e+13  1.71e+12  2.22e+14
    -3.00e+20         300  1.15e+13  1.16e+14  1.71e+12  2.22e+14
    -1.00e+21         300  1.15e+13  1.87e+14  1.71e+12  2.22e+14
Calculating conductivity, Seebeck, and electronic thermal conductivity
  └── time: 0.2519 s
Calculating overall mobility
  └── time: 0.2312 s
Average conductivity (σ), Seebeck (S) and mobility (μ) results:
  conc [cm⁻³]    temp [K]    σ [S/m]    S [µV/K]    μ [cm²/Vs]
-------------  ----------  ---------  ----------  ------------
    -1.00e+15         300   1.98e-01   -8.55e+02           9.9
    -3.00e+17         300   4.71e+01   -6.13e+02           9.8
    -1.00e+18         300   1.55e+02   -5.10e+02           9.7
    -3.00e+18         300   4.53e+02   -4.17e+02           9.4
    -1.00e+19         300   1.43e+03   -3.15e+02           8.9
    -3.00e+19         300   3.98e+03   -2.23e+02           8.3
    -1.00e+20         300   1.15e+04   -1.24e+02           7.2
    -3.00e+20         300   2.70e+04   -5.06e+01           5.6
    -1.00e+21         300   4.62e+04   -3.70e+01           2.9
```

Without the dopants' scattering, the mobility that it returned for the pure crystal is, in cm²/(V s):

```
   29.07    -0.01     0.00
   -0.01     0.60     0.02
    0.00     0.02     0.07
```

Its mean is 9.91, and a coarser mesh of 15×13×7 gives 7.60. By how much the mobility falls as each cause's rates rise, the scattering is 95% by polar optical phonons, 4% by sound waves' deformation of the bands and 1% by sound waves' piezoelectric fields. With a mass of 0.773 mₑ the time between collisions is τ = μm/e = 4.4 fs. The thermal speed √(3kT/m) is 1.3 Å/fs, so the free path is 5.8 Å. That is only a few atomic spacings, so band transport is doubtful here. AMSET's two meshes together took 1623 s on 16 CPUs (AMD EPYC).

| Electrons per cm³ | Fermi level into the band (eV) | μ xx | μ yy | μ zz | Mean μ | Mean without the dopants' scattering |
| --- | --- | --- | --- | --- | --- | --- |
| 3×10¹⁷ | −0.144 | 28.7 | 0.574 | 0.0627 | 9.79 | 9.91 |
| 10¹⁸ | −0.113 | 28.4 | 0.553 | 0.0606 | 9.66 | 9.91 |
| 3×10¹⁸ | −0.084 | 27.7 | 0.522 | 0.0576 | 9.42 | 9.91 |
| 10¹⁹ | −0.052 | 26.3 | 0.467 | 0.0523 | 8.94 | 9.90 |
| 3×10¹⁹ | −0.022 | 24.4 | 0.387 | 0.0444 | 8.27 | 9.82 |
| 10²⁰ | +0.017 | 21.2 | 0.248 | 0.0310 | 7.17 | 9.23 |
| 3×10²⁰ | +0.072 | 16.8 | 0.0881 | 0.0163 | 5.62 | 7.44 |
| 10²¹ | +0.196 | 8.60 | 0.0257 | 0.0150 | 2.88 | 3.72 |

For electrons at 600 K the rates were summed on a 15×13×9 mesh. Its first doping is so light that it stands for the pure crystal, and a negative one means electrons. AMSET printed:

```
Average conductivity (σ), Seebeck (S) and mobility (μ) results:
  conc [cm⁻³]    temp [K]    σ [S/m]    S [µV/K]    μ [cm²/Vs]
-------------  ----------  ---------  ----------  ------------
    -1.00e+15         600   3.79e-01   -3.35e+01           3.0
    -3.00e+17         600   1.43e+01   -7.00e+02           3.0
    -1.00e+18         600   4.74e+01   -5.96e+02           3.0
    -3.00e+18         600   1.41e+02   -5.01e+02           2.9
    -1.00e+19         600   4.64e+02   -3.97e+02           2.9
    -3.00e+19         600   1.35e+03   -3.03e+02           2.8
    -1.00e+20         600   4.18e+03   -2.04e+02           2.6
    -3.00e+20         600   1.06e+04   -1.24e+02           2.2
    -1.00e+21         600   2.03e+04   -6.89e+01           1.3
```

Without the dopants' scattering, the mobility that it returned for the pure crystal is, in cm²/(V s):

```
    8.82     0.00     0.00
    0.00     0.10     0.00
    0.00     0.00     0.02
```

Its mean is 2.98, and a coarser mesh of 13×11×7 gives 2.93. By how much the mobility falls as each cause's rates rise, the scattering is 96% by polar optical phonons, 3% by sound waves' deformation of the bands and under 1% by sound waves' piezoelectric fields. With a mass of 1.02 mₑ the time between collisions is τ = μm/e = 1.7 fs. The thermal speed √(3kT/m) is 1.6 Å/fs, so the free path is 2.8 Å. That is no more than an atomic spacing, so the Boltzmann equation has failed here, and the value shows only that the mobility is low. AMSET's two meshes together took 1081 s on 16 CPUs (AMD EPYC).

| Electrons per cm³ | Fermi level into the band (eV) | μ xx | μ yy | μ zz | Mean μ | Mean without the dopants' scattering |
| --- | --- | --- | --- | --- | --- | --- |
| 3×10¹⁷ | −0.336 | 8.79 | 0.0975 | 0.0157 | 2.97 | 2.98 |
| 10¹⁸ | −0.273 | 8.76 | 0.0961 | 0.0154 | 2.96 | 2.98 |
| 3×10¹⁸ | −0.216 | 8.71 | 0.0938 | 0.0151 | 2.94 | 2.97 |
| 10¹⁹ | −0.153 | 8.58 | 0.0890 | 0.0144 | 2.89 | 2.97 |
| 3×10¹⁹ | −0.095 | 8.33 | 0.0805 | 0.0135 | 2.81 | 2.94 |
| 10²⁰ | −0.026 | 7.75 | 0.0624 | 0.0117 | 2.61 | 2.85 |
| 3×10²⁰ | +0.051 | 6.58 | 0.0359 | 0.00948 | 2.21 | 2.51 |
| 10²¹ | +0.172 | 3.77 | 0.0128 | 0.00906 | 1.27 | 1.45 |

For electrons at 900 K the rates were summed on a 15×13×7 mesh. Its first doping is so light that it stands for the pure crystal, and a negative one means electrons. AMSET printed:

```
Average conductivity (σ), Seebeck (S) and mobility (μ) results:
  conc [cm⁻³]    temp [K]    σ [S/m]    S [µV/K]    μ [cm²/Vs]
-------------  ----------  ---------  ----------  ------------
    -1.00e+15         900   1.82e+01    4.29e+02           1.4
    -3.00e+17         900   1.43e+01   -1.28e+02           1.4
    -1.00e+18         900   2.55e+01   -5.38e+02           1.4
    -3.00e+18         900   6.91e+01   -5.54e+02           1.4
    -1.00e+19         900   2.25e+02   -4.64e+02           1.4
    -3.00e+19         900   6.56e+02   -3.71e+02           1.4
    -1.00e+20         900   2.04e+03   -2.70e+02           1.3
    -3.00e+20         900   5.27e+03   -1.83e+02           1.1
    -1.00e+21         900   1.12e+04   -1.03e+02           0.7
```

Without the dopants' scattering, the mobility that it returned for the pure crystal is, in cm²/(V s):

```
    4.26     0.00     0.00
    0.00     0.03     0.00
    0.00     0.00     0.01
```

Its mean is 1.43, and a coarser mesh of 11×11×7 gives 1.41. By how much the mobility falls as each cause's rates rise, the scattering is 97% by polar optical phonons, 3% by sound waves' deformation of the bands and under 1% by sound waves' piezoelectric fields. With a mass of 1.43 mₑ the time between collisions is τ = μm/e = 1.2 fs. The thermal speed √(3kT/m) is 1.7 Å/fs, so the free path is 2.0 Å. That is no more than an atomic spacing, so the Boltzmann equation has failed here, and the value shows only that the mobility is low. AMSET's two meshes together took 1789 s on 16 CPUs (AMD EPYC).

| Electrons per cm³ | Fermi level into the band (eV) | μ xx | μ yy | μ zz | Mean μ | Mean without the dopants' scattering |
| --- | --- | --- | --- | --- | --- | --- |
| 3×10¹⁷ | −0.537 | 4.25 | 0.0342 | 0.00993 | 1.43 | 1.43 |
| 10¹⁸ | −0.457 | 4.24 | 0.0338 | 0.00966 | 1.43 | 1.43 |
| 3×10¹⁸ | −0.373 | 4.21 | 0.0333 | 0.00936 | 1.42 | 1.43 |
| 10¹⁹ | −0.279 | 4.16 | 0.0321 | 0.00894 | 1.40 | 1.43 |
| 3×10¹⁹ | −0.192 | 4.06 | 0.0299 | 0.00846 | 1.36 | 1.41 |
| 10²⁰ | −0.094 | 3.79 | 0.0253 | 0.00783 | 1.28 | 1.36 |
| 3×10²⁰ | +0.006 | 3.27 | 0.0177 | 0.00721 | 1.10 | 1.21 |
| 10²¹ | +0.142 | 2.08 | 0.00805 | 0.00707 | 0.699 | 0.788 |

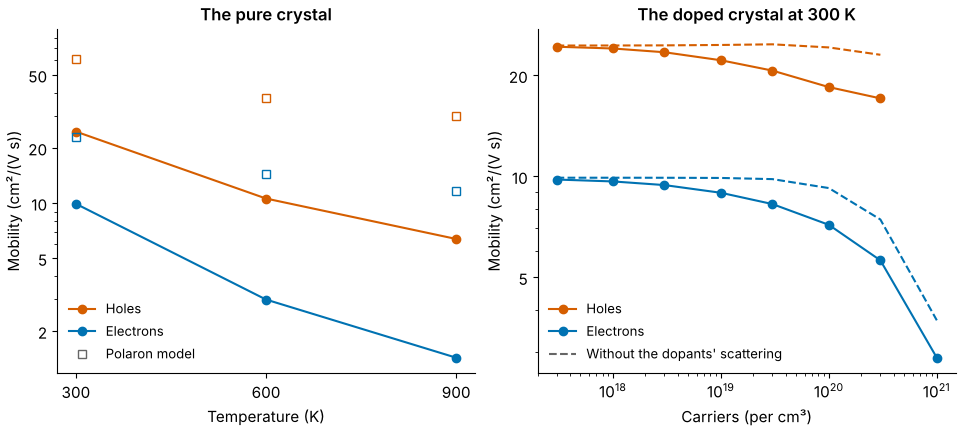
The mobility of holes and electrons in Zr5Po4F12 (S2), from the Boltzmann equation with calculated scattering rates. Lines are means over the three directions. Open squares are the polaron model's values, which count polar phonons alone and keep the mass at 300 K. On the right each carrier comes from one singly charged dopant. The free path is too short for the Boltzmann equation for electrons at 600 and 900 K.

### Rates of scattering

A carrier can emit a polar phonon only once it has that much energy, so that rate steps up there. Dopants scatter slow carriers most.

At 300 K AMSET returned these rates for holes, per ps, averaged over the states in each range of energy. The dopants' are for 10¹⁹ per cm³.

| Energy from the edge (eV) | States | Deformation | Dopants | Piezoelectric | Polar phonons |
| --- | --- | --- | --- | --- | --- |
| 0.005 | 220 | 6.29 | 38.4 | 2.73 | 102 |
| 0.013 | 79 | 15.5 | 22.3 | 3.81 | 65.9 |
| 0.035 | 406 | 30.8 | 25.5 | 2.50 | 201 |
| 0.042 | 192 | 19.9 | 17.6 | 1.36 | 361 |
| 0.113 | 292 | 16.8 | 5.96 | 0.336 | 184 |
| 0.119 | 306 | 14.6 | 4.55 | 0.266 | 184 |
| 0.211 | 46 | 5.21 | 3.48 | 0.141 | 134 |
| 0.218 | 158 | 5.77 | 1.63 | 0.0903 | 134 |
| 0.228 | 342 | 9.63 | 0.948 | 0.0892 | 132 |

At 300 K AMSET returned these rates for electrons, per ps, averaged over the states in each range of energy. The dopants' are for 10¹⁹ per cm³.

| Energy from the edge (eV) | States | Deformation | Dopants | Piezoelectric | Polar phonons |
| --- | --- | --- | --- | --- | --- |
| 0.005 | 37 | 2.56 | 62.7 | 2.96 | 138 |
| 0.014 | 20 | 7.29 | 51.4 | 3.13 | 130 |
| 0.024 | 26 | 13.3 | 25.1 | 2.53 | 137 |
| 0.035 | 84 | 12.6 | 31.4 | 2.83 | 208 |
| 0.044 | 94 | 16.7 | 30.3 | 3.19 | 262 |
| 0.053 | 56 | 18.7 | 33.7 | 3.76 | 303 |
| 0.063 | 54 | 15.2 | 29.7 | 2.93 | 345 |
| 0.072 | 84 | 12.0 | 16.1 | 1.87 | 369 |
| 0.078 | 4 | 10.3 | 42.9 | 1.08 | 421 |
| 0.103 | 34 | 6.77 | 3.49 | 0.664 | 293 |
| 0.112 | 74 | 6.82 | 3.38 | 0.618 | 277 |
| 0.121 | 66 | 6.65 | 2.78 | 0.514 | 274 |
| 0.132 | 92 | 5.77 | 4.40 | 0.357 | 269 |
| 0.137 | 40 | 5.68 | 5.38 | 0.313 | 270 |
| 0.181 | 38 | 3.04 | 0.902 | 0.164 | 236 |
| 0.190 | 148 | 11.0 | 99.2 | 6.01 | 226 |
| 0.199 | 240 | 17.3 | 44.4 | 4.06 | 196 |
| 0.208 | 202 | 23.7 | 29.6 | 3.60 | 174 |
| 0.218 | 225 | 3.48×10⁸ | 2.13×10¹⁰ | 1.12×10⁹ | 225 |
| 0.227 | 102 | 25.2 | 77.6 | 2.41 | 509 |

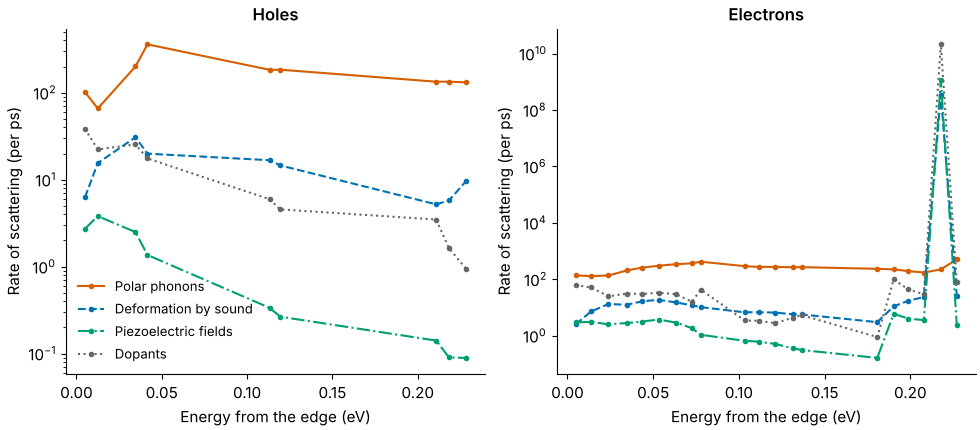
The rates at which holes and electrons in Zr5Po4F12 (S2) are scattered at 300 K, by cause, averaged over the states at each energy. The dopants' rate is for the doping that the table gives.

### The undoped crystal, and its dopants

A band holds carriers as N = 2(m kT/2πħ²)^(3/2) levels at its edge would, with m the density-of-states mass above. Heat then excites nᵢ = √(N_c N_v) exp(−E_g/2kT) of each kind. The gap is 0.593 + 0.589 = 1.182 eV, with the correction from the dielectric-dependent hybrid of r²SCAN, and is kept at its value for atoms at rest. The conductivity is nᵢe times the sum of the two mobilities. Hybrids differ in how much exact exchange they mix in, and so in the gap. In the calculation of this polymorph's optics, HSE06 widens it by 0.840 − 0.575 = 0.265 eV. That would multiply nᵢ at 300 K by exp((0.589 − 0.265) eV/2kT), which is about 530, and shows how uncertain nᵢ is.

| T (K) | N_c (per cm³) | N_v (per cm³) | E_g/2kT | nᵢ (per cm³) | Fermi level above the valence top (eV) | Conductivity (S/cm) |
| --- | --- | --- | --- | --- | --- | --- |
| 300 | 9.28×10¹⁹ | 1.22×10²⁰ | 22.86 | 1.26×10¹⁰ | 0.595 | 6.94×10⁻⁸ |
| 600 | 2.18×10²⁰ | 2.03×10²⁰ | 11.43 | 2.29×10¹⁵ | 0.589 | 0.00497 |
| 900 | 3.87×10²⁰ | 2.80×10²⁰ | 7.62 | 1.62×10¹⁷ | 0.578 | 0.202 |

A singly charged acceptor that kept the band's shape would hold one of its holes as a hydrogen atom does. With the mean static permittivity of 20.08, it is bound by 13.606 eV × 0.425/20.08² = 14.3 meV, at a radius of 0.529 Å × 20.08/0.425 = 25 Å. The band is far from round, and a carrier that can't spread along one axis is bound more tightly, so this is rough.

A singly charged donor that kept the band's shape would hold one of its electrons as a hydrogen atom does. With the mean static permittivity of 20.08, it is bound by 13.606 eV × 0.773/20.08² = 26.1 meV, at a radius of 0.529 Å × 20.08/0.773 = 14 Å. The band is far from round, and a carrier that can't spread along one axis is bound more tightly, so this is rough.

Doping fills the band, which moves the absorption edge up once the Fermi level is inside it, and the free carriers reflect light below their plasma energy ħ√((σ/τ)/(ε_vac ε∞)), where ε_vac is the vacuum's permittivity. Carriers with a mass over 3 are left out. With a mean ε∞ of 7.75, at 300 K:

| Carriers | Per cm³ | Fermi level into the band (eV) | Mean σ/τ (10¹⁶ S/(m s)) | Plasma energy (eV) |
| --- | --- | --- | --- | --- |
| holes | 10¹⁸ | −0.124 | 6.63 | 0.0205 |
| holes | 10¹⁹ | −0.064 | 66.1 | 0.0646 |
| holes | 10²⁰ | +0.008 | 647 | 0.202 |
| holes | 10²¹ | +0.312 | 3340 | 0.459 |
| electrons | 10¹⁸ | −0.117 | 3.64 | 0.0152 |
| electrons | 10¹⁹ | −0.056 | 36.2 | 0.0478 |
| electrons | 10²⁰ | +0.014 | 341 | 0.147 |
| electrons | 10²¹ | +0.195 | 1370 | 0.294 |

### Limits

A mass's error bar is its largest change when a tenth of the k-points is left out of the fit. An error bar on a value with calculated scattering is its change on a coarser mesh. That covers the sampling alone, and not the functional or the model. The electrons' coupling to polar phonons is α = 1.6, and AMSET's rates are only of the first order in it, so their mobility from the Boltzmann equation is rough. Along (0.00, −0.15, 0.99) and (0.00, 0.99, 0.15) the holes' mass is over 3, so their motion that way would be by hopping, and band transport's values along it aren't to be believed. Along [1 2 0] and [1 1 2] the electrons' mass is over 3, so their motion that way would be by hopping, and band transport's values along it aren't to be believed. At 600 and 900 K the electrons' free path is no more than an atomic spacing, so the Boltzmann equation fails there, with all that rests on it. Spin–orbit coupling is left out of S2, though heavy elements make up much of a band edge in the run that relaxed the cell, so that side's mass is uncertain. Scattering by optical phonons' short-range forces, by other defects and by grain boundaries is left out, which makes a mobility too high. AMSET counts each collision with a polar phonon in full, though most only deflect a carrier slightly, which makes it too low. These mobilities are of carriers that stay in their bands. One that traps itself on a site hops in every direction, and its band's mobility then doesn't apply. AMSET can't tell whether that happens. Whether the crystal can be doped is a question for its defects.

Further known sources of error: the mesh of k-points or wave vectors; a numerical error that none of the above covers.

## Molecular dynamics of Zr5Po4F12, polymorph S2

Classical molecular dynamics in the open learned potential PET-MAD (pet-mad-s v1.6.0), which learned r²SCAN, by velocity Verlet with stochastic rescaling of the velocities and of the cell, which sample the constant-temperature, constant-pressure ensemble. It asks whether the structure survives heat, where it melts, and how its atoms move. The nuclei are classical, which overstates the heat capacity and the expansion of light or stiffly bound atoms near room temperature, and understates their motion. The potential has no explicit electrons. The runs last tens of picoseconds in small boxes, so surviving them shows that nothing happens quickly, and says nothing of slow decomposition. PET-MAD has no spin–orbit coupling, and no bar covers that. The atomic mass is taken as 209 for Po, and the heat and damage of radioactive decay are left out.

### The box

Relaxed again in the learned potential PET-MAD, the cell has 42 atoms, with a = 7.704, b = 8.666 and c = 14.502 Å, α = 98.5°, β = 97.7° and γ = 116.2°. Its volume is 19.932 Å³ per atom, 0.9% more than in r²SCAN+rVV10. This is the smallest cell with its shortest edges, and all directions below refer to it.

| Atom | Element | x | y | z |
| --- | --- | --- | --- | --- |
| 1 | F | 0.4877 | 0.2546 | 0.1296 |
| 2 | F | 0.4693 | 0.5289 | 0.5670 |
| 3 | F | 0.8282 | 0.6490 | 0.6570 |
| 4 | F | 0.6138 | 0.4087 | 0.4163 |
| 5 | F | 0.8399 | 0.7640 | 0.4061 |
| 6 | F | 0.2663 | 0.2684 | 0.2773 |
| 7 | F | 0.4602 | 0.0776 | 0.3505 |
| 8 | F | 0.1005 | 0.0559 | 0.0404 |
| 9 | F | 0.4923 | 0.6417 | 0.4321 |
| 10 | F | 0.6005 | 0.5354 | 0.2571 |
| 11 | F | 0.6817 | 0.1248 | 0.2302 |
| 12 | F | 0.2530 | 0.7638 | 0.4065 |
| 13 | F | 0.9570 | 0.2550 | 0.1289 |
| 14 | F | 0.5598 | 0.8356 | 0.3159 |
| 15 | F | 0.2734 | 0.6486 | 0.6568 |
| 16 | F | 0.1293 | 0.4083 | 0.4150 |
| 17 | F | 0.3082 | 0.0046 | 0.1894 |
| 18 | F | 0.8500 | 0.4254 | 0.2984 |
| 19 | F | 0.9173 | 0.0771 | 0.3492 |
| 20 | F | 0.5997 | 0.0548 | 0.0295 |
| 21 | F | 0.9816 | 0.5815 | 0.5108 |
| 22 | F | 0.1882 | 0.5355 | 0.2564 |
| 23 | F | 0.9143 | 0.0033 | 0.1878 |
| 24 | F | 0.0817 | 0.8840 | 0.3066 |
| 25 | Zr | 0.9893 | 0.9313 | 0.7623 |
| 26 | Zr | 0.7820 | 0.8010 | 0.2656 |
| 27 | Zr | 0.5377 | 0.2745 | 0.2731 |
| 28 | Zr | 0.7455 | 0.6517 | 0.5205 |
| 29 | Zr | 0.3044 | 0.9632 | 0.0331 |
| 30 | Zr | 0.4471 | 0.9314 | 0.7618 |
| 31 | Zr | 0.2782 | 0.8011 | 0.2662 |
| 32 | Zr | 0.9974 | 0.2732 | 0.2711 |
| 33 | Zr | 0.2911 | 0.6490 | 0.5200 |
| 34 | Zr | 0.7983 | 0.9549 | 0.0288 |
| 35 | Po | 0.4269 | 0.6842 | 0.0867 |
| 36 | Po | 0.6221 | 0.6983 | 0.8425 |
| 37 | Po | 0.3790 | 0.1938 | 0.8833 |
| 38 | Po | 0.6989 | 0.9735 | 0.6088 |
| 39 | Po | 0.9053 | 0.6444 | 0.0860 |
| 40 | Po | 0.1220 | 0.6956 | 0.8510 |
| 41 | Po | 0.8715 | 0.1802 | 0.8755 |
| 42 | Po | 0.2080 | 0.9944 | 0.6063 |

It was repeated 2×2×1 times, which gives 168 atoms and a box 13.5 Å wide at its narrowest. The time step was 2 fs, set by the lightest atom.

### Heating until it flows

Three independent runs began at 100 K and were heated at 20 K/ps at zero pressure, with the cell free to change size and shape. The first run's table has every element. Each row is a mean over 2 ps. An element's order is the projection of its 20 strongest Bragg amplitudes on those of the crystal at rest, Re Σ F(hkl) F₀(hkl)* / Σ |F₀(hkl)|². Vibration lowers it gently, and melting takes it to 0. Its move is the mean squared shift, in Å², of its atoms' mean positions since two rows before. The order counts as lost from where its mean over the atoms stays under 0.25, which sliding layers or turning groups can bring about too. The box flows from where every element's move stays over 1.5 Å².

| T (K) | Enthalpy (meV/atom) | V (Å³/atom) | F order | Zr order | Po order | Mean order | F move | Zr move | Po move |
| --- | --- | --- | --- | --- | --- | --- | --- | --- | --- |
| 120 | 0.0 | 19.983 | 0.99 | 0.99 | 0.98 | 0.99 | 0.00 | 0.00 | 0.00 |
| 160 | 11.0 | 20.055 | 0.98 | 0.99 | 0.98 | 0.98 | 0.00 | 0.00 | 0.00 |
| 200 | 19.5 | 20.057 | 0.99 | 0.99 | 0.98 | 0.99 | 0.00 | 0.00 | 0.00 |
| 240 | 31.6 | 20.155 | 0.98 | 0.99 | 0.98 | 0.98 | 0.00 | 0.00 | 0.00 |
| 280 | 44.5 | 20.063 | 0.97 | 0.98 | 0.97 | 0.97 | 0.00 | 0.00 | 0.00 |
| 320 | 55.3 | 20.259 | 0.97 | 0.98 | 0.96 | 0.97 | 0.00 | 0.00 | 0.01 |
| 360 | 61.4 | 20.171 | 0.98 | 0.98 | 0.96 | 0.98 | 0.00 | 0.00 | 0.00 |
| 400 | 74.2 | 20.327 | 0.97 | 0.98 | 0.96 | 0.97 | 0.00 | 0.00 | 0.01 |
| 440 | 84.2 | 20.597 | 0.96 | 0.97 | 0.96 | 0.97 | 0.00 | 0.01 | 0.02 |
| 480 | 100.4 | 20.582 | 0.96 | 0.97 | 0.95 | 0.96 | 0.00 | 0.00 | 0.00 |
| 520 | 108.9 | 20.689 | 0.96 | 0.97 | 0.95 | 0.96 | 0.02 | 0.01 | 0.01 |
| 560 | 113.4 | 20.534 | 0.95 | 0.97 | 0.95 | 0.96 | 0.04 | 0.01 | 0.02 |
| 600 | 134.8 | 20.710 | 0.94 | 0.96 | 0.95 | 0.95 | 0.04 | 0.01 | 0.02 |
| 640 | 145.8 | 20.607 | 0.93 | 0.95 | 0.91 | 0.93 | 0.06 | 0.02 | 0.02 |
| 680 | 153.4 | 20.699 | 0.92 | 0.95 | 0.93 | 0.93 | 0.11 | 0.02 | 0.03 |
| 720 | 164.0 | 20.800 | 0.92 | 0.94 | 0.92 | 0.92 | 0.10 | 0.02 | 0.04 |
| 760 | 180.1 | 20.911 | 0.92 | 0.94 | 0.89 | 0.92 | 0.01 | 0.01 | 0.01 |
| 800 | 186.5 | 20.643 | 0.88 | 0.93 | 0.92 | 0.90 | 0.11 | 0.03 | 0.03 |
| 840 | 198.4 | 20.485 | 0.90 | 0.94 | 0.92 | 0.91 | 0.04 | 0.02 | 0.05 |
| 880 | 218.5 | 20.816 | 0.88 | 0.93 | 0.89 | 0.89 | 0.03 | 0.02 | 0.02 |
| 920 | 227.0 | 20.966 | 0.86 | 0.91 | 0.87 | 0.87 | 0.05 | 0.02 | 0.03 |
| 960 | 230.3 | 20.938 | 0.85 | 0.92 | 0.88 | 0.87 | 0.07 | 0.02 | 0.02 |
| 1000 | 243.9 | 20.795 | 0.81 | 0.89 | 0.86 | 0.84 | 0.17 | 0.07 | 0.07 |
| 1040 | 270.7 | 20.888 | 0.79 | 0.88 | 0.84 | 0.82 | 0.12 | 0.04 | 0.05 |
| 1080 | 289.4 | 21.240 | 0.78 | 0.83 | 0.76 | 0.79 | 0.12 | 0.06 | 0.08 |
| 1120 | 292.1 | 21.486 | 0.74 | 0.80 | 0.77 | 0.76 | 0.24 | 0.10 | 0.19 |
| 1160 | 308.1 | 21.574 | 0.72 | 0.80 | 0.74 | 0.74 | 0.57 | 0.12 | 0.11 |
| 1200 | 322.8 | 21.607 | 0.62 | 0.77 | 0.69 | 0.67 | 1.36 | 0.25 | 0.30 |
| 1240 | 333.2 | 21.556 | 0.55 | 0.73 | 0.64 | 0.61 | 1.22 | 0.28 | 0.32 |
| 1280 | 362.3 | 21.511 | 0.56 | 0.71 | 0.62 | 0.61 | 1.35 | 0.13 | 0.22 |
| 1320 | 386.8 | 22.074 | 0.42 | 0.59 | 0.46 | 0.47 | 1.68 | 0.48 | 0.65 |
| 1360 | 402.3 | 22.345 | 0.32 | 0.53 | 0.42 | 0.39 | 2.41 | 0.46 | 0.94 |
| 1400 | 440.1 | 23.003 | 0.26 | 0.49 | 0.41 | 0.34 | 2.19 | 0.48 | 1.59 |
| 1440 | 455.5 | 22.945 | 0.25 | 0.37 | 0.26 | 0.28 | 2.48 | 0.76 | 1.46 |
| 1480 | 454.8 | 23.282 | 0.15 | 0.20 | 0.22 | 0.17 | 3.63 | 1.38 | 1.44 |
| 1520 | 476.4 | 24.423 | 0.13 | 0.13 | 0.13 | 0.13 | 5.15 | 2.09 | 2.49 |
| 1560 | 493.9 | 24.719 | 0.07 | 0.05 | 0.10 | 0.07 | 6.72 | 2.60 | 2.96 |
| 1600 | 522.4 | 25.601 | 0.08 | -0.03 | -0.03 | 0.03 | 8.19 | 3.95 | 3.57 |
| 1640 | 531.9 | 26.220 | 0.13 | 0.07 | 0.05 | 0.10 | 9.26 | 4.65 | 3.63 |
| 1680 | 554.9 | 26.903 | 0.06 | 0.03 | 0.10 | 0.06 | 10.30 | 7.03 | 10.22 |

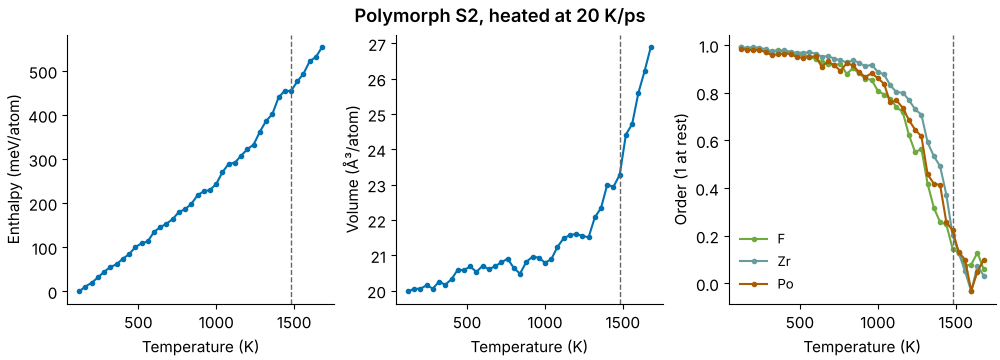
The enthalpy (from the first point), volume and each element's order as polymorph S2 is heated at 20 K/ps in the learned potential PET-MAD. The dashed line, at 1480 K, is where the order's mean over the atoms falls under 0.25 for good.

Heated at 20 K/ps, the crystal lost its order at about 1480 K, and all its atoms flowed from about 1520 K. A perfect crystal with no surface superheats at this rate, so it would melt below where it flowed.

Another run, with the order's mean over the atoms, and the least move among the elements:

| T (K) | Enthalpy (meV/atom) | V (Å³/atom) | Mean order | Move |
| --- | --- | --- | --- | --- |
| 120 | 0.0 | 20.026 | 0.99 | 0.00 |
| 160 | 10.9 | 20.025 | 0.99 | 0.00 |
| 200 | 21.5 | 20.107 | 0.99 | 0.00 |
| 240 | 30.8 | 20.144 | 0.98 | 0.00 |
| 280 | 40.9 | 20.121 | 0.98 | 0.00 |
| 320 | 51.6 | 20.220 | 0.98 | 0.00 |
| 360 | 65.1 | 20.322 | 0.98 | 0.00 |
| 400 | 79.1 | 20.303 | 0.97 | 0.00 |
| 440 | 92.6 | 20.522 | 0.95 | 0.01 |
| 480 | 96.9 | 20.516 | 0.96 | 0.01 |
| 520 | 115.1 | 20.321 | 0.95 | 0.01 |
| 560 | 117.8 | 20.402 | 0.95 | 0.00 |
| 600 | 127.5 | 20.225 | 0.94 | 0.01 |
| 640 | 147.0 | 20.411 | 0.93 | 0.00 |
| 680 | 156.4 | 20.821 | 0.93 | 0.02 |
| 720 | 170.5 | 20.712 | 0.90 | 0.04 |
| 760 | 168.2 | 20.831 | 0.90 | 0.03 |
| 800 | 182.9 | 20.791 | 0.90 | 0.04 |
| 840 | 200.3 | 20.826 | 0.89 | 0.04 |
| 880 | 217.9 | 21.021 | 0.87 | 0.04 |
| 920 | 223.6 | 21.017 | 0.87 | 0.04 |
| 960 | 245.0 | 21.324 | 0.82 | 0.05 |
| 1000 | 261.1 | 21.391 | 0.81 | 0.06 |
| 1040 | 271.2 | 21.501 | 0.82 | 0.05 |
| 1080 | 292.8 | 21.716 | 0.70 | 0.16 |
| 1120 | 291.2 | 21.527 | 0.69 | 0.12 |
| 1160 | 301.4 | 21.933 | 0.63 | 0.17 |
| 1200 | 323.3 | 22.120 | 0.65 | 0.26 |
| 1240 | 347.2 | 21.838 | 0.57 | 0.25 |
| 1280 | 353.1 | 22.053 | 0.60 | 0.23 |
| 1320 | 380.1 | 22.868 | 0.57 | 0.34 |
| 1360 | 417.0 | 23.877 | 0.51 | 0.60 |
| 1400 | 430.5 | 23.759 | 0.29 | 0.69 |
| 1440 | 475.2 | 24.246 | 0.17 | 2.27 |
| 1480 | 502.1 | 24.375 | 0.08 | 3.21 |
| 1520 | 514.2 | 25.380 | 0.05 | 4.34 |
| 1560 | 534.2 | 26.849 | 0.07 | 3.37 |
| 1600 | 543.0 | 26.667 | 0.08 | 3.52 |

Another run, with the order's mean over the atoms, and the least move among the elements:

| T (K) | Enthalpy (meV/atom) | V (Å³/atom) | Mean order | Move |
| --- | --- | --- | --- | --- |
| 120 | 0.0 | 20.081 | 0.99 | 0.00 |
| 160 | 11.1 | 20.104 | 0.99 | 0.00 |
| 200 | 19.1 | 20.030 | 0.98 | 0.00 |
| 240 | 29.2 | 20.036 | 0.98 | 0.00 |
| 280 | 39.9 | 20.098 | 0.98 | 0.00 |
| 320 | 50.2 | 20.046 | 0.97 | 0.00 |
| 360 | 65.7 | 20.209 | 0.97 | 0.00 |
| 400 | 74.1 | 20.417 | 0.96 | 0.00 |
| 440 | 86.5 | 20.390 | 0.96 | 0.00 |
| 480 | 92.2 | 20.448 | 0.95 | 0.00 |
| 520 | 99.9 | 20.412 | 0.95 | 0.00 |
| 560 | 112.9 | 20.288 | 0.94 | 0.00 |
| 600 | 130.3 | 20.557 | 0.94 | 0.00 |
| 640 | 138.4 | 20.590 | 0.93 | 0.00 |
| 680 | 150.6 | 20.584 | 0.93 | 0.00 |
| 720 | 172.6 | 20.754 | 0.93 | 0.01 |
| 760 | 184.4 | 20.738 | 0.93 | 0.01 |
| 800 | 197.7 | 20.793 | 0.91 | 0.03 |
| 840 | 210.6 | 21.038 | 0.90 | 0.01 |
| 880 | 229.0 | 21.193 | 0.85 | 0.04 |
| 920 | 229.6 | 21.334 | 0.83 | 0.08 |
| 960 | 244.4 | 21.343 | 0.76 | 0.09 |
| 1000 | 274.6 | 21.624 | 0.66 | 0.11 |
| 1040 | 255.5 | 21.493 | 0.76 | 0.10 |
| 1080 | 272.2 | 21.428 | 0.74 | 0.13 |
| 1120 | 290.3 | 21.498 | 0.63 | 0.09 |
| 1160 | 294.2 | 21.491 | 0.59 | 0.26 |
| 1200 | 317.7 | 21.994 | 0.72 | 0.14 |
| 1240 | 335.7 | 22.362 | 0.68 | 0.22 |
| 1280 | 359.8 | 22.360 | 0.53 | 0.28 |
| 1320 | 350.7 | 22.455 | 0.46 | 0.34 |
| 1360 | 402.2 | 23.435 | 0.48 | 0.35 |
| 1400 | 395.3 | 23.516 | 0.43 | 0.76 |
| 1440 | 447.9 | 24.680 | 0.32 | 1.08 |
| 1480 | 496.3 | 25.335 | 0.10 | 2.58 |
| 1520 | 502.5 | 26.464 | 0.08 | 3.70 |
| 1560 | 488.2 | 26.819 | 0.06 | 3.88 |
| 1600 | 514.4 | 28.279 | 0.04 | 3.64 |
| 1640 | 565.7 | 29.083 | 0.05 | 6.72 |

Read in the same way, the runs give:

| Run | Order lost (K) | Flows (K) |
| --- | --- | --- |
| 1 | 1480 | 1520 |
| 2 | 1440 | 1440 |
| 3 | 1480 | 1480 |

Over 3 independent heating runs the order was lost at 1467 ± 20 K. That error is the runs' scatter, and leaves out the potential's own. It is the standard error of the mean, or half the step between rows if that is larger.

### The crystal beside its own melt

A second copy of the box was melted, and cooled to 1040 K. That melt and the crystal were each followed there for 4 ps at zero pressure. The enthalpy is from the crystal at rest. Errors are from five blocks, and are doubled, since blocks so short are correlated.

|  | Enthalpy (meV/atom) | V (Å³/atom) |
| --- | --- | --- |
| Crystal | 297.7 ± 5.5 | 21.237 ± 0.192 |
| Melt | 402.4 ± 11.1 | 29.882 ± 0.260 |

So the difference in enthalpy at that temperature is 402.4 − 297.7 = 105 ± 12 meV per atom, and the volume changes by 29.882/21.237 − 1 = 41%. A melt that is thick at that temperature may not have had time to settle, which those errors leave out. This is not given as a heat of melting, since a separate melt at 1300 K swelled by 9% in 10 ps.

That separate melt had volumes of 29.27, 28.44, 29.31, 30.23, 30.53, 30.79, 31.33, 31.68, 31.57 and 31.21 Å³ per atom in successive tenths of its run. Its swelling is the rise from the mean of the first three to that of the last three.

A surface takes away the barrier to melting, so such a melt was stacked on a slab of the crystal 31.1 Å thick, cut across the b axis where that leaves the least dipole. That gave 504 atoms, 55.0 Å long, with two interfaces of 226 Å². Copies settled for 2 ps at each temperature and then ran for 20 ps at zero pressure. Melting takes up heat and freezing gives it out, so the enthalpy shows which side grows. The table has it in meV per atom, from the mean of each run's first three values.

| Time (ps) | 830 K | 930 K | 1040 K | 1140 K | 1240 K | 1350 K |
| --- | --- | --- | --- | --- | --- | --- |
| 0.5 | -3.5 | 1.7 | -1.2 | -5.1 | -4.1 | 4.3 |
| 1.5 | -0.2 | 1.7 | -4.8 | -3.3 | 7.9 | -8.3 |
| 2.5 | 3.7 | -3.3 | 6.0 | 8.3 | -3.9 | 4.0 |
| 3.5 | -1.9 | -8.9 | 1.3 | -0.1 | 2.3 | -1.7 |
| 4.5 | 2.4 | -0.9 | 4.8 | 8.6 | 3.4 | 6.3 |
| 5.5 | 2.4 | 0.5 | 2.1 | -5.7 | 0.1 | 9.6 |
| 6.5 | -0.8 | -8.3 | -3.0 | 3.1 | 9.7 | 0.2 |
| 7.5 | -4.6 | -6.1 | 3.3 | 9.2 | 12.6 | 10.5 |
| 8.5 | -3.4 | -0.9 | -2.2 | -2.2 | 12.0 | 4.4 |
| 9.5 | -1.7 | -1.0 | 6.2 | -8.0 | 0.8 | 3.8 |
| 10.5 | -3.5 | 0.7 | 4.8 | -10.7 | 7.4 | 6.9 |
| 11.5 | -5.5 | -8.3 | 9.9 | 4.3 | 9.8 | 26.9 |
| 12.5 | -7.4 | -4.7 | -4.0 | 6.1 | 12.3 | 18.3 |
| 13.5 | -9.7 | 4.7 | -0.7 | 10.2 | 8.6 | 9.5 |
| 14.5 | -7.8 | -4.0 | -1.1 | 16.0 | 18.8 | 8.4 |
| 15.5 | -9.2 | 2.7 | 6.9 | 10.1 | 4.8 | 21.6 |
| 16.5 | -2.7 | 5.1 | 9.6 | 6.6 | 15.3 | 26.5 |
| 17.5 | -1.6 | -1.0 | 4.3 | 0.5 | 19.0 | 33.7 |
| 18.5 | -2.7 | 3.9 | -5.5 | -0.7 | 34.4 | 34.4 |
| 19.5 | -4.2 | -3.8 | -11.1 | 6.1 | 28.0 | 41.0 |

The mean of the last three values, over the melt's excess enthalpy of 105 meV per atom, is the run's rise. It misses what melted sooner, so it can be small in a hot run whose slab has gone. Its error is from the scatter between successive values, taken 1.6 times since they are correlated. The table also gives the share of each element's atoms in the slab that ended within 1.5 Å of where they began, and the share of the melt's atoms within 0.7 Å of the crystal's lattice, carried on beyond its faces, at the start and at the end. A run melts if its rise is over 6% and over twice its error. If instead no element kept 30% of its places, its slab counts as gone, by melting while it settled, provided that a colder run melted. Otherwise it has only left its places, as sliding would do too. It grows if half the melt ends on the lattice, or if the enthalpy fell by 6% and the share on the lattice rose by 10 points, since a cold melt also gives out heat by relaxing.

| T (K) | Rise (%) | F kept (%) | Zr kept (%) | Po kept (%) | Melt on the lattice (%) | Verdict |
| --- | --- | --- | --- | --- | --- | --- |
| 830 | -3 ± 3 | 88 | 98 | 100 | 2 to 5 | steady |
| 930 | 0 ± 5 | 82 | 98 | 98 | 2 to 5 | steady |
| 1040 | -4 ± 6 | 55 | 74 | 70 | 3 to 5 | steady |
| 1140 | 2 ± 7 | 24 | 50 | 42 | 4 to 1 | steady |
| 1240 | 26 ± 7 | 10 | 26 | 30 | 3 to 2 | melts |
| 1350 | 35 ± 8 | 6 | 15 | 9 | 4 to 4 | melts |

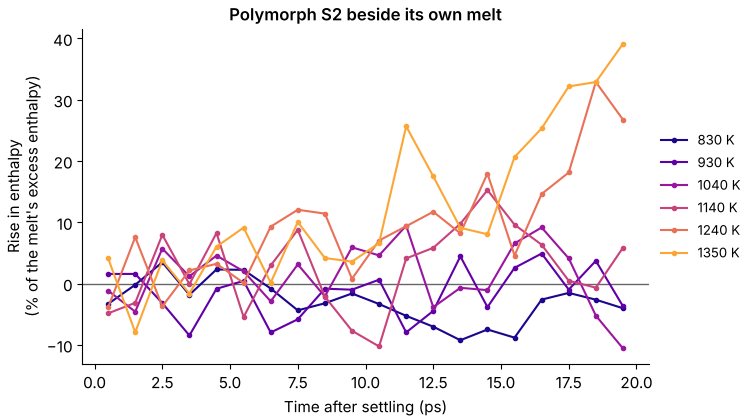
The enthalpy of a box of polymorph S2 and its melt against time, at 6 temperatures, from each run's start and as a share of the melt's excess enthalpy. A rising line is melting, and a falling one is growth or a relaxing melt. A level line is a slab that neither melts nor grows, or one that has already gone.

Beside its own melt it melted from 1240 K, and at 1140 K did not clearly melt in 20 ps. It was never seen to grow, so the melting point may be well below 1240 K, and below runs in which the slab stood. A complex crystal grows far more slowly than it melts, and a slab this thin can melt a little below the bulk. This is melting to a liquid of the same composition, and a real sample may first split into other compounds, which takes longer than any of these runs.

### Runs at fixed temperatures

Independent runs began from the crystal at rest. Each settled for 5 ps and was measured for 10 ps at zero pressure, and then ran for 10 ps in its mean cell with a weak thermostat, so that the vibrations are undisturbed. The temperatures were chosen from the runs above. The enthalpy is measured from the crystal at rest, and errors are from five blocks, taken 1.5 times since blocks so short are correlated.

| T set (K) | T found (K) | Enthalpy (meV/atom) | V (Å³/atom) | a (Å) | b (Å) | c (Å) | α (°) | β (°) | γ (°) |
| --- | --- | --- | --- | --- | --- | --- | --- | --- | --- |
| 300 | 296 | 77.6 ± 2.2 | 20.135 ± 0.031 | 7.722 ± 0.011 | 8.699 ± 0.018 | 14.562 ± 0.038 | 99.07 ± 0.23 | 97.27 ± 0.32 | 116.12 ± 0.17 |
| 500 | 498 | 131.9 ± 3.9 | 20.316 ± 0.015 | 7.746 ± 0.005 | 8.753 ± 0.011 | 14.661 ± 0.052 | 99.67 ± 0.39 | 97.43 ± 0.22 | 116.48 ± 0.14 |
| 725 | 725 | 197.0 ± 5.4 | 20.540 ± 0.072 | 7.799 ± 0.022 | 8.783 ± 0.058 | 14.619 ± 0.039 | 98.02 ± 0.52 | 97.42 ± 0.34 | 116.92 ± 0.13 |
| 950 | 951 | 276.6 ± 4.2 | 21.231 ± 0.074 | 7.883 ± 0.017 | 8.821 ± 0.030 | 14.655 ± 0.116 | 95.85 ± 0.96 | 98.90 ± 0.54 | 115.51 ± 0.53 |
| 1150 | 1122 | 341.7 ± 4.1 | 21.947 ± 0.190 | 7.867 ± 0.015 | 9.041 ± 0.066 | 15.138 ± 0.084 | 101.81 ± 1.94 | 96.97 ± 1.56 | 115.61 ± 0.47 |

A run that is still changing shows a drift. These are successive tenths of each measured stretch, as the enthalpy in meV per atom and V in Å³ per atom.

| Tenth | 300 K | 500 K | 725 K | 950 K | 1150 K |
| --- | --- | --- | --- | --- | --- |
| 1 | 78.0, 20.125 | 143.9, 20.337 | 185.9, 20.584 | 290.0, 21.181 | 334.3, 21.573 |
| 2 | 82.0, 20.148 | 138.8, 20.273 | 181.8, 20.382 | 277.7, 21.344 | 343.8, 21.646 |
| 3 | 84.2, 20.228 | 129.6, 20.303 | 191.6, 20.583 | 270.4, 21.601 | 346.9, 21.650 |
| 4 | 79.0, 20.157 | 122.1, 20.300 | 201.3, 20.528 | 271.8, 21.216 | 349.5, 22.435 |
| 5 | 77.3, 20.183 | 126.3, 20.371 | 199.5, 20.673 | 283.2, 21.181 | 351.2, 22.323 |
| 6 | 75.1, 20.013 | 131.3, 20.318 | 205.0, 20.661 | 267.8, 21.186 | 341.4, 22.401 |
| 7 | 72.2, 20.033 | 131.4, 20.302 | 204.0, 20.601 | 269.1, 21.094 | 347.0, 22.071 |
| 8 | 74.5, 20.131 | 131.2, 20.369 | 204.8, 20.603 | 271.3, 21.250 | 336.7, 21.788 |
| 9 | 77.6, 20.174 | 133.2, 20.217 | 197.6, 20.269 | 282.5, 21.072 | 330.7, 21.655 |
| 10 | 76.2, 20.154 | 131.7, 20.367 | 198.3, 20.512 | 282.4, 21.186 | 335.2, 21.930 |

Straight lines were put through the runs at 300, 500 and 725 K. They take the two coldest runs, and further ones for as long as the framework stands, no element diffuses and the relaxed frame stays within 3 meV per atom of the coldest's (below). A line's slope is Σ (T − T̄) y / Σ (T − T̄)², where T is the temperature found and Σ (T − T̄)² = 92125 K². With y = ln V, the volume's expansion is 4.281/92125 = 46 ± 9 × 10⁻⁶/K. The same for a, b and c gives 23 ± 7, 22 ± 16 and 9 ± 13 × 10⁻⁶/K. With y the enthalpy in meV, the heat capacity is 25649/92125 = 0.2784 meV/K per atom, or 3.23 ± 0.16 k. The errors are from the blocks' errors, or from the points' scatter about the line where that is larger. These are means over that range with classical nuclei, and a classical harmonic crystal has exactly 3 k.

### Whether it survives

The last frame of each run was relaxed at 0 K, cell and all. A crystal that only vibrated returns to its starting energy, one that gathered defects ends above it, and an end below it is a lower structure or distortion that this box can hold. The framework counts as standing if the order's mean over the atoms is over 0.2 and some element's is over 0.3.

| T (K) | F order | Zr order | Po order | Mean order | Relaxed energy (meV/atom) | Relaxed V (Å³/atom) | Atoms off their sites |
| --- | --- | --- | --- | --- | --- | --- | --- |
| 300 | 0.97 | 0.98 | 0.96 | 0.97 | 0.0 | 19.932 | 0 |
| 500 | 0.95 | 0.96 | 0.93 | 0.95 | 0.0 | 19.929 | 0 |
| 725 | 0.91 | 0.94 | 0.92 | 0.92 | 0.0 | 19.926 | 0 |
| 950 | 0.78 | 0.87 | 0.81 | 0.81 | 12.8 | 20.244 | 28 F, 3 Po |
| 1150 | 0.57 | 0.70 | 0.55 | 0.60 | 36.8 | 21.187 | 49 F, 7 Zr, 9 Po |

The framework stood for 25 ps at 300, 500, 725, 950 and 1150 K. Relaxed at 0 K, the last frame from 300, 500 and 725 K returned to the starting structure. That from 1150 K ended 36.8 meV per atom above the starting structure, with 65 atoms more than 0.7 Å from any starting site of their element, and 950 K gave a higher state too. F changed place at 950 and 1150 K without travelling far, whether by hops, by groups that turn or by a part that slid.

### Thermal motion

The atoms' paths were followed over the last 20 ps of each run.

The mean squared displacement of F, in Å²:

| Time (ps) | 300 K | 500 K | 725 K | 950 K | 1150 K |
| --- | --- | --- | --- | --- | --- |
| 0.05 | 0.048 | 0.078 | 0.122 | 0.171 | 0.208 |
| 0.10 | 0.068 | 0.114 | 0.188 | 0.295 | 0.372 |
| 0.15 | 0.067 | 0.113 | 0.198 | 0.339 | 0.448 |
| 0.20 | 0.063 | 0.111 | 0.200 | 0.366 | 0.507 |
| 0.30 | 0.064 | 0.119 | 0.217 | 0.425 | 0.618 |
| 0.50 | 0.069 | 0.131 | 0.230 | 0.500 | 0.769 |
| 0.80 | 0.064 | 0.131 | 0.237 | 0.551 | 0.956 |
| 1.25 | 0.063 | 0.118 | 0.242 | 0.610 | 1.194 |
| 2.00 | 0.062 | 0.116 | 0.248 | 0.690 | 1.612 |
| 3.00 | 0.062 | 0.118 | 0.267 | 0.799 | 2.139 |
| 4.00 | 0.065 | 0.121 | 0.284 | 0.886 | 2.572 |
| 5.00 | 0.063 | 0.121 | 0.288 | 0.983 | 3.072 |
| 6.00 | 0.061 | 0.126 | 0.300 | 1.061 | 3.606 |
| 7.00 | 0.061 | 0.110 | 0.308 | 1.145 | 4.103 |
| 8.00 | 0.058 | 0.126 | 0.334 | 1.228 | 4.688 |

The mean squared displacement of Zr, in Å²:

| Time (ps) | 300 K | 500 K | 725 K | 950 K | 1150 K |
| --- | --- | --- | --- | --- | --- |
| 0.05 | 0.015 | 0.024 | 0.037 | 0.051 | 0.062 |
| 0.10 | 0.032 | 0.053 | 0.083 | 0.118 | 0.147 |
| 0.15 | 0.037 | 0.064 | 0.103 | 0.152 | 0.198 |
| 0.20 | 0.038 | 0.068 | 0.111 | 0.172 | 0.234 |
| 0.30 | 0.044 | 0.083 | 0.138 | 0.227 | 0.321 |
| 0.50 | 0.045 | 0.088 | 0.141 | 0.270 | 0.407 |
| 0.80 | 0.037 | 0.086 | 0.139 | 0.285 | 0.492 |
| 1.25 | 0.039 | 0.077 | 0.136 | 0.281 | 0.571 |
| 2.00 | 0.035 | 0.067 | 0.121 | 0.292 | 0.646 |
| 3.00 | 0.037 | 0.076 | 0.140 | 0.318 | 0.674 |
| 4.00 | 0.039 | 0.073 | 0.136 | 0.314 | 0.689 |
| 5.00 | 0.036 | 0.072 | 0.139 | 0.333 | 0.738 |
| 6.00 | 0.037 | 0.088 | 0.143 | 0.321 | 0.709 |
| 7.00 | 0.037 | 0.065 | 0.135 | 0.354 | 0.732 |
| 8.00 | 0.036 | 0.083 | 0.162 | 0.346 | 0.762 |

The mean squared displacement of Po, in Å²:

| Time (ps) | 300 K | 500 K | 725 K | 950 K | 1150 K |
| --- | --- | --- | --- | --- | --- |
| 0.05 | 0.009 | 0.014 | 0.022 | 0.029 | 0.035 |
| 0.10 | 0.030 | 0.048 | 0.073 | 0.095 | 0.116 |
| 0.15 | 0.052 | 0.087 | 0.131 | 0.171 | 0.210 |
| 0.20 | 0.070 | 0.120 | 0.179 | 0.234 | 0.295 |
| 0.30 | 0.080 | 0.149 | 0.222 | 0.303 | 0.405 |
| 0.50 | 0.077 | 0.154 | 0.219 | 0.345 | 0.498 |
| 0.80 | 0.061 | 0.155 | 0.218 | 0.380 | 0.616 |
| 1.25 | 0.062 | 0.125 | 0.210 | 0.356 | 0.730 |
| 2.00 | 0.058 | 0.121 | 0.185 | 0.357 | 0.825 |
| 3.00 | 0.065 | 0.129 | 0.214 | 0.376 | 0.830 |
| 4.00 | 0.063 | 0.125 | 0.199 | 0.383 | 0.976 |
| 5.00 | 0.061 | 0.123 | 0.204 | 0.389 | 1.044 |
| 6.00 | 0.060 | 0.147 | 0.206 | 0.379 | 1.074 |
| 7.00 | 0.058 | 0.113 | 0.213 | 0.422 | 1.118 |
| 8.00 | 0.058 | 0.147 | 0.223 | 0.399 | 1.205 |

U is the variance of an atom's position along one direction, for the atoms that kept to one site, with their mean position over each picosecond within 1 Å of it, and B = 8π²U is the thermal factor that diffraction would measure. Their errors are from the scatter among copies of one site, and from how far the run was off its temperature, and are doubled, since the copies don't move independently. The counts and the furthest move compare an atom's mean position in the last picosecond with that in the first, so they leave out vibration and fast turning. D is a sixth of the slope of the mean squared displacement, between a tenth and four tenths of the run. It is resolved if it's over three times its error, from resampling the atoms, and ten atoms went beyond 2 Å, or if it's over twice its error and five went beyond 6 Å. The element then diffuses if two went beyond 6 Å, and otherwise D is an upper limit. Short of that, it changes place if any atom went beyond 2 Å, and strays if over a quarter of its atoms didn't keep to one site. Otherwise it vibrates, off its site if half its atoms ended over 0.5 Å from any.

| T (K) | Element | Atoms | Kept one site | Median from a site (Å) | U (Å²) | B (Å²) | Over 2 Å | Over 6 Å | Furthest (Å) | D (cm²/s) | Verdict |
| --- | --- | --- | --- | --- | --- | --- | --- | --- | --- | --- | --- |
| 300 | F | 96 | 96 | 0.04 | 0.0104 ± 0.0003 | 0.82 ± 0.02 | 0 | 0 | 0.1 | not resolved | vibrates |
| 300 | Zr | 40 | 40 | 0.03 | 0.0063 ± 0.0003 | 0.50 ± 0.02 | 0 | 0 | 0.1 | not resolved | vibrates |
| 300 | Po | 32 | 32 | 0.05 | 0.0105 ± 0.0007 | 0.83 ± 0.05 | 0 | 0 | 0.1 | not resolved | vibrates |
| 500 | F | 96 | 96 | 0.06 | 0.0201 ± 0.0005 | 1.58 ± 0.04 | 0 | 0 | 0.2 | not resolved | vibrates |
| 500 | Zr | 40 | 40 | 0.05 | 0.0127 ± 0.0004 | 1.01 ± 0.03 | 0 | 0 | 0.1 | not resolved | vibrates |
| 500 | Po | 32 | 32 | 0.11 | 0.0216 ± 0.0012 | 1.70 ± 0.09 | 0 | 0 | 0.2 | not resolved | vibrates |
| 725 | F | 96 | 92 | 0.08 | 0.0353 ± 0.0014 | 2.79 ± 0.11 | 0 | 0 | 1.9 | not resolved | vibrates |
| 725 | Zr | 40 | 40 | 0.08 | 0.0226 ± 0.0013 | 1.79 ± 0.10 | 0 | 0 | 0.4 | not resolved | vibrates |
| 725 | Po | 32 | 32 | 0.09 | 0.0338 ± 0.0021 | 2.67 ± 0.16 | 0 | 0 | 0.3 | not resolved | vibrates |
| 950 | F | 96 | 60 | 0.37 | 0.0804 ± 0.0048 | 6.35 ± 0.38 | 17 | 0 | 3.5 | at most 1.48e-6 ± 3.83e-7 | changes place |
| 950 | Zr | 40 | 40 | 0.26 | 0.0547 ± 0.0049 | 4.32 ± 0.38 | 0 | 0 | 1.0 | not resolved | vibrates |
| 950 | Po | 32 | 30 | 0.26 | 0.0634 ± 0.0063 | 5.00 ± 0.50 | 0 | 0 | 1.2 | not resolved | vibrates |
| 1150 | F | 96 | 16 | 0.69 | 0.1140 ± 0.0099 | 9.00 ± 0.78 | 50 | 1 | 6.2 | at most 8.45e-6 ± 8.78e-7 | changes place |
| 1150 | Zr | 40 | 25 | 0.47 | 0.0892 ± 0.0070 | 7.04 ± 0.56 | 1 | 0 | 2.5 | not resolved | changes place |
| 1150 | Po | 32 | 19 | 0.51 | 0.0960 ± 0.0081 | 7.58 ± 0.64 | 3 | 0 | 3.7 | not resolved | changes place |

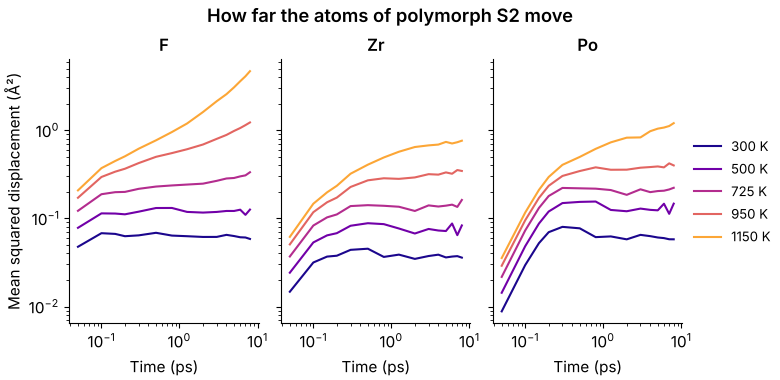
Each element's mean squared displacement against time in polymorph S2, with no defects put in. A level line is bounded motion, such as vibration or a group's turning, and one that keeps rising is hopping, diffusion or the sliding of layers or chains.

### Radial distributions

g(r) is the density of one element's atoms at a distance r from another's, over their mean density. It was gathered in the mean cell in steps of 0.05 Å, and is printed in steps of 0.1 Å from the first that isn't empty.

At 300 K:

| r (Å) | F–F | F–Zr | F–Po | Zr–Zr | Zr–Po | Po–Po |
| --- | --- | --- | --- | --- | --- | --- |
| 1.85 | 0 | 0.02 | 0 | 0 | 0 | 0 |
| 1.95 | 0 | 1.96 | 0 | 0 | 0 | 0 |
| 2.05 | 0 | 11.39 | 0 | 0 | 0 | 0 |
| 2.15 | 0.03 | 10.30 | 0 | 0 | 0 | 0 |
| 2.25 | 0.69 | 4.45 | 0 | 0 | 0 | 0 |
| 2.35 | 2.01 | 1.62 | 0 | 0 | 0 | 0 |
| 2.45 | 3.31 | 0.59 | 0 | 0 | 0 | 0 |
| 2.55 | 5.34 | 0.22 | 0 | 0 | 0 | 0 |
| 2.65 | 5.30 | 0.08 | 0 | 0 | 0 | 0 |
| 2.75 | 3.95 | 0.01 | 0 | 0 | 0.07 | 0 |
| 2.85 | 2.67 | 0.01 | 0 | 0 | 1.19 | 0 |
| 2.95 | 1.69 | 0.01 | 0.04 | 0 | 4.66 | 0 |
| 3.05 | 1.14 | 0.01 | 0.43 | 0 | 6.65 | 0 |
| 3.15 | 0.83 | 0.05 | 1.25 | 0 | 5.43 | 0 |
| 3.25 | 0.72 | 0.20 | 1.97 | 0 | 2.91 | 0 |
| 3.35 | 0.86 | 0.33 | 2.21 | 0.07 | 1.54 | 0.06 |
| 3.45 | 0.84 | 0.45 | 2.05 | 1.03 | 0.89 | 0.09 |
| 3.55 | 0.80 | 0.59 | 1.47 | 2.32 | 0.48 | 0.48 |
| 3.65 | 0.59 | 0.54 | 0.84 | 2.87 | 0.22 | 1.67 |
| 3.75 | 0.72 | 0.74 | 0.74 | 3.18 | 0.08 | 4.40 |
| 3.85 | 1.18 | 1.03 | 0.58 | 3.01 | 0.01 | 5.96 |
| 3.95 | 1.64 | 1.44 | 0.47 | 2.24 | 0.01 | 5.37 |
| 4.05 | 1.81 | 1.77 | 0.41 | 2.69 | 0 | 3.11 |
| 4.15 | 1.37 | 1.95 | 0.36 | 3.57 | 0 | 1.97 |
| 4.25 | 0.97 | 1.88 | 0.34 | 1.93 | 0.01 | 1.49 |
| 4.35 | 1.01 | 1.73 | 0.42 | 1.09 | 0.01 | 1.25 |
| 4.45 | 1.12 | 1.74 | 0.39 | 0.38 | 0.06 | 1.19 |
| 4.55 | 1.33 | 1.87 | 0.40 | 0.12 | 0.18 | 1.21 |
| 4.65 | 1.36 | 1.85 | 0.45 | 0.02 | 0.32 | 1.21 |
| 4.75 | 1.35 | 1.50 | 0.56 | 0.01 | 0.64 | 0.85 |
| 4.85 | 1.26 | 0.96 | 0.91 | 0 | 1.17 | 0.28 |
| 4.95 | 1.19 | 0.70 | 1.41 | 0.01 | 1.41 | 0.17 |
| 5.05 | 1.05 | 0.50 | 1.51 | 0.15 | 1.43 | 0.03 |
| 5.15 | 1.03 | 0.48 | 1.21 | 0.63 | 1.15 | 0.21 |
| 5.25 | 1.07 | 0.34 | 0.90 | 1.63 | 0.83 | 0.86 |
| 5.35 | 1.00 | 0.28 | 0.75 | 2.04 | 0.60 | 1.62 |
| 5.45 | 1.09 | 0.41 | 0.70 | 2.53 | 0.71 | 2.16 |
| 5.55 | 1.06 | 0.78 | 0.68 | 2.33 | 0.60 | 1.73 |
| 5.65 | 0.96 | 1.16 | 0.70 | 1.67 | 0.51 | 1.63 |
| 5.75 | 0.98 | 1.31 | 0.81 | 1.03 | 0.52 | 1.50 |
| 5.85 | 1.03 | 1.12 | 0.99 | 0.45 | 0.80 | 1.60 |
| 5.95 | 1.24 | 1.19 | 1.01 | 0.10 | 1.24 | 1.46 |

At 500 K:

| r (Å) | F–F | F–Zr | F–Po | Zr–Zr | Zr–Po | Po–Po |
| --- | --- | --- | --- | --- | --- | --- |
| 1.85 | 0 | 0.06 | 0 | 0 | 0 | 0 |
| 1.95 | 0 | 2.53 | 0 | 0 | 0 | 0 |
| 2.05 | 0.01 | 10.69 | 0 | 0 | 0 | 0 |
| 2.15 | 0.12 | 9.64 | 0 | 0 | 0 | 0 |
| 2.25 | 0.69 | 4.64 | 0 | 0 | 0 | 0 |
| 2.35 | 2.11 | 1.94 | 0 | 0 | 0 | 0 |
| 2.45 | 3.38 | 0.74 | 0 | 0 | 0 | 0 |
| 2.55 | 4.79 | 0.31 | 0 | 0 | 0 | 0 |
| 2.65 | 5.03 | 0.11 | 0 | 0 | 0 | 0 |
| 2.75 | 4.02 | 0.04 | 0 | 0 | 0.07 | 0 |
| 2.85 | 2.74 | 0.03 | 0.01 | 0 | 1.58 | 0 |
| 2.95 | 1.89 | 0.02 | 0.15 | 0 | 4.54 | 0 |
| 3.05 | 1.25 | 0.05 | 0.47 | 0 | 6.19 | 0 |
| 3.15 | 0.98 | 0.08 | 1.18 | 0 | 5.17 | 0 |
| 3.25 | 0.84 | 0.17 | 1.96 | 0 | 3.05 | 0 |
| 3.35 | 0.79 | 0.31 | 1.96 | 0.13 | 1.54 | 0.02 |
| 3.45 | 0.75 | 0.44 | 1.84 | 1.04 | 0.93 | 0.28 |
| 3.55 | 0.77 | 0.49 | 1.42 | 2.20 | 0.49 | 0.62 |
| 3.65 | 0.69 | 0.65 | 1.01 | 2.79 | 0.34 | 2.11 |
| 3.75 | 0.78 | 0.72 | 0.76 | 3.05 | 0.18 | 4.25 |
| 3.85 | 1.21 | 1.02 | 0.61 | 2.55 | 0.08 | 5.18 |
| 3.95 | 1.57 | 1.29 | 0.57 | 2.58 | 0.04 | 4.63 |
| 4.05 | 1.70 | 1.71 | 0.45 | 3.01 | 0.02 | 2.93 |
| 4.15 | 1.32 | 1.88 | 0.33 | 3.19 | 0.02 | 2.50 |
| 4.25 | 1.14 | 1.92 | 0.30 | 2.33 | 0.02 | 1.79 |
| 4.35 | 1.06 | 1.81 | 0.30 | 1.02 | 0.04 | 1.65 |
| 4.45 | 1.16 | 1.90 | 0.38 | 0.47 | 0.06 | 1.59 |
| 4.55 | 1.27 | 1.91 | 0.46 | 0.16 | 0.14 | 1.13 |
| 4.65 | 1.28 | 1.70 | 0.49 | 0.09 | 0.40 | 0.90 |
| 4.75 | 1.32 | 1.38 | 0.67 | 0 | 0.65 | 0.90 |
| 4.85 | 1.26 | 1.08 | 0.98 | 0.01 | 0.98 | 0.34 |
| 4.95 | 1.17 | 0.76 | 1.23 | 0.03 | 1.18 | 0.10 |
| 5.05 | 1.12 | 0.54 | 1.43 | 0.22 | 1.34 | 0.11 |
| 5.15 | 1.08 | 0.44 | 1.16 | 0.72 | 1.03 | 0.41 |
| 5.25 | 1.01 | 0.38 | 0.95 | 1.44 | 0.97 | 0.88 |
| 5.35 | 1.07 | 0.36 | 0.78 | 1.93 | 0.84 | 1.67 |
| 5.45 | 1.03 | 0.53 | 0.70 | 2.24 | 0.71 | 1.92 |
| 5.55 | 1.02 | 0.79 | 0.72 | 2.23 | 0.68 | 1.78 |
| 5.65 | 1.02 | 1.03 | 0.65 | 1.57 | 0.59 | 1.52 |
| 5.75 | 1.04 | 1.22 | 0.73 | 1.29 | 0.58 | 1.41 |
| 5.85 | 1.08 | 1.12 | 0.91 | 0.65 | 0.82 | 1.36 |
| 5.95 | 1.20 | 1.20 | 0.99 | 0.23 | 1.15 | 1.40 |

At 725 K:

| r (Å) | F–F | F–Zr | F–Po | Zr–Zr | Zr–Po | Po–Po |
| --- | --- | --- | --- | --- | --- | --- |
| 1.75 | 0 | 0.01 | 0 | 0 | 0 | 0 |
| 1.85 | 0 | 0.44 | 0 | 0 | 0 | 0 |
| 1.95 | 0 | 3.55 | 0 | 0 | 0 | 0 |
| 2.05 | 0.01 | 9.44 | 0 | 0 | 0 | 0 |
| 2.15 | 0.22 | 8.73 | 0 | 0 | 0 | 0 |
| 2.25 | 0.84 | 4.74 | 0 | 0 | 0 | 0 |
| 2.35 | 2.10 | 2.12 | 0 | 0 | 0 | 0 |
| 2.45 | 3.41 | 0.93 | 0 | 0 | 0 | 0 |
| 2.55 | 4.33 | 0.34 | 0 | 0 | 0 | 0 |
| 2.65 | 4.46 | 0.22 | 0 | 0 | 0.06 | 0 |
| 2.75 | 3.74 | 0.10 | 0 | 0 | 0.35 | 0 |
| 2.85 | 2.77 | 0.07 | 0.04 | 0 | 1.80 | 0 |
| 2.95 | 1.82 | 0.05 | 0.18 | 0 | 4.46 | 0 |
| 3.05 | 1.30 | 0.09 | 0.55 | 0 | 5.08 | 0 |
| 3.15 | 1.10 | 0.11 | 1.23 | 0 | 4.94 | 0.06 |
| 3.25 | 0.94 | 0.19 | 1.66 | 0.04 | 3.13 | 0.04 |
| 3.35 | 0.88 | 0.26 | 1.85 | 0.17 | 1.90 | 0.06 |
| 3.45 | 0.84 | 0.33 | 1.73 | 0.91 | 0.93 | 0.47 |
| 3.55 | 0.82 | 0.48 | 1.36 | 1.58 | 0.60 | 0.95 |
| 3.65 | 0.81 | 0.60 | 1.07 | 2.60 | 0.38 | 2.45 |
| 3.75 | 1.04 | 0.73 | 0.85 | 2.87 | 0.22 | 3.70 |
| 3.85 | 1.26 | 0.92 | 0.69 | 2.62 | 0.16 | 4.68 |
| 3.95 | 1.51 | 1.32 | 0.62 | 2.83 | 0.14 | 4.02 |
| 4.05 | 1.58 | 1.46 | 0.48 | 3.31 | 0.09 | 3.61 |
| 4.15 | 1.37 | 1.77 | 0.45 | 3.04 | 0.03 | 2.57 |
| 4.25 | 1.10 | 1.86 | 0.42 | 2.37 | 0.06 | 1.57 |
| 4.35 | 1.02 | 1.85 | 0.41 | 1.13 | 0.06 | 1.38 |
| 4.45 | 0.99 | 1.88 | 0.36 | 0.64 | 0.14 | 1.10 |
| 4.55 | 1.13 | 1.91 | 0.48 | 0.29 | 0.21 | 1.03 |
| 4.65 | 1.17 | 1.64 | 0.51 | 0.12 | 0.41 | 1.09 |
| 4.75 | 1.27 | 1.47 | 0.68 | 0.06 | 0.57 | 0.78 |
| 4.85 | 1.20 | 1.15 | 0.95 | 0.08 | 0.85 | 0.71 |
| 4.95 | 1.23 | 0.92 | 1.14 | 0.21 | 1.13 | 0.46 |
| 5.05 | 1.21 | 0.66 | 1.22 | 0.38 | 1.33 | 0.34 |
| 5.15 | 1.17 | 0.47 | 1.08 | 0.58 | 1.14 | 0.48 |
| 5.25 | 1.06 | 0.47 | 0.97 | 1.11 | 0.96 | 1.13 |
| 5.35 | 1.02 | 0.44 | 0.82 | 1.70 | 0.85 | 1.33 |
| 5.45 | 1.03 | 0.53 | 0.74 | 1.90 | 0.75 | 1.71 |
| 5.55 | 1.01 | 0.71 | 0.82 | 1.92 | 0.62 | 1.68 |
| 5.65 | 1.03 | 0.94 | 0.83 | 1.67 | 0.64 | 1.55 |
| 5.75 | 1.08 | 1.12 | 0.86 | 1.26 | 0.69 | 1.40 |
| 5.85 | 1.11 | 1.21 | 0.91 | 0.89 | 0.88 | 1.45 |
| 5.95 | 1.22 | 1.23 | 0.93 | 0.54 | 1.13 | 1.33 |

At 950 K:

| r (Å) | F–F | F–Zr | F–Po | Zr–Zr | Zr–Po | Po–Po |
| --- | --- | --- | --- | --- | --- | --- |
| 1.75 | 0 | 0.04 | 0 | 0 | 0 | 0 |
| 1.85 | 0 | 1.14 | 0 | 0 | 0 | 0 |
| 1.95 | 0 | 4.57 | 0 | 0 | 0 | 0 |
| 2.05 | 0.02 | 8.13 | 0 | 0 | 0 | 0 |
| 2.15 | 0.26 | 7.58 | 0 | 0 | 0 | 0 |
| 2.25 | 0.90 | 4.59 | 0 | 0 | 0 | 0 |
| 2.35 | 1.79 | 2.10 | 0 | 0 | 0 | 0 |
| 2.45 | 2.95 | 1.04 | 0 | 0 | 0 | 0 |
| 2.55 | 3.77 | 0.61 | 0 | 0 | 0.01 | 0 |
| 2.65 | 3.76 | 0.35 | 0.01 | 0 | 0.11 | 0 |
| 2.75 | 3.41 | 0.19 | 0.06 | 0 | 0.69 | 0.03 |
| 2.85 | 2.86 | 0.15 | 0.08 | 0 | 2.35 | 0.11 |
| 2.95 | 2.14 | 0.13 | 0.33 | 0 | 4.64 | 0.18 |
| 3.05 | 1.85 | 0.12 | 0.72 | 0 | 4.81 | 0.14 |
| 3.15 | 1.43 | 0.12 | 1.20 | 0.03 | 4.16 | 0.27 |
| 3.25 | 1.14 | 0.18 | 1.35 | 0.05 | 2.99 | 0.27 |
| 3.35 | 0.91 | 0.28 | 1.37 | 0.20 | 1.80 | 0.40 |
| 3.45 | 0.96 | 0.28 | 1.44 | 0.58 | 0.94 | 0.67 |
| 3.55 | 0.90 | 0.47 | 1.25 | 1.20 | 0.47 | 1.00 |
| 3.65 | 0.97 | 0.53 | 1.13 | 1.62 | 0.34 | 2.49 |
| 3.75 | 1.07 | 0.77 | 0.88 | 2.11 | 0.26 | 3.34 |
| 3.85 | 1.38 | 0.93 | 0.80 | 2.76 | 0.17 | 3.54 |
| 3.95 | 1.49 | 1.13 | 0.66 | 3.31 | 0.17 | 3.97 |
| 4.05 | 1.54 | 1.29 | 0.62 | 3.39 | 0.13 | 3.22 |
| 4.15 | 1.34 | 1.54 | 0.50 | 3.47 | 0.13 | 2.99 |
| 4.25 | 1.16 | 1.66 | 0.53 | 2.44 | 0.15 | 2.04 |
| 4.35 | 1.01 | 1.97 | 0.51 | 1.44 | 0.28 | 1.61 |
| 4.45 | 0.97 | 1.85 | 0.51 | 0.95 | 0.23 | 1.21 |
| 4.55 | 0.95 | 1.89 | 0.51 | 0.51 | 0.36 | 0.92 |
| 4.65 | 1.04 | 1.67 | 0.62 | 0.28 | 0.57 | 0.91 |
| 4.75 | 1.11 | 1.46 | 0.67 | 0.21 | 0.73 | 0.66 |
| 4.85 | 1.11 | 1.26 | 0.88 | 0.22 | 0.74 | 0.58 |
| 4.95 | 1.20 | 1.03 | 0.92 | 0.35 | 1.01 | 0.56 |
| 5.05 | 1.19 | 0.82 | 1.06 | 0.37 | 0.95 | 0.48 |
| 5.15 | 1.21 | 0.72 | 0.97 | 0.48 | 0.99 | 0.57 |
| 5.25 | 1.15 | 0.66 | 0.94 | 0.79 | 0.96 | 0.91 |
| 5.35 | 1.16 | 0.62 | 0.82 | 1.15 | 0.84 | 1.25 |
| 5.45 | 1.17 | 0.66 | 0.81 | 1.35 | 0.76 | 1.40 |
| 5.55 | 1.12 | 0.78 | 0.80 | 1.43 | 0.77 | 1.53 |
| 5.65 | 1.10 | 0.83 | 0.77 | 1.54 | 0.80 | 1.74 |
| 5.75 | 1.09 | 0.94 | 0.81 | 1.51 | 0.88 | 1.55 |
| 5.85 | 1.10 | 1.03 | 0.87 | 1.16 | 1.08 | 1.40 |
| 5.95 | 1.17 | 1.13 | 0.90 | 0.87 | 1.10 | 1.35 |

At 1150 K:

| r (Å) | F–F | F–Zr | F–Po | Zr–Zr | Zr–Po | Po–Po |
| --- | --- | --- | --- | --- | --- | --- |
| 1.75 | 0 | 0.09 | 0 | 0 | 0 | 0 |
| 1.85 | 0 | 1.48 | 0 | 0 | 0 | 0 |
| 1.95 | 0 | 5.07 | 0 | 0 | 0 | 0 |
| 2.05 | 0.03 | 8.04 | 0 | 0 | 0 | 0 |
| 2.15 | 0.30 | 6.87 | 0 | 0 | 0 | 0 |
| 2.25 | 1.08 | 4.41 | 0 | 0 | 0 | 0 |
| 2.35 | 1.98 | 2.32 | 0 | 0 | 0 | 0 |
| 2.45 | 2.85 | 1.21 | 0 | 0 | 0 | 0 |
| 2.55 | 3.46 | 0.71 | 0.01 | 0 | 0.03 | 0 |
| 2.65 | 3.51 | 0.43 | 0.01 | 0 | 0.29 | 0 |
| 2.75 | 3.30 | 0.28 | 0.06 | 0 | 1.07 | 0.03 |
| 2.85 | 2.63 | 0.18 | 0.21 | 0 | 2.73 | 0.17 |
| 2.95 | 2.17 | 0.16 | 0.53 | 0.02 | 4.38 | 0.58 |
| 3.05 | 1.82 | 0.20 | 0.66 | 0 | 4.84 | 0.22 |
| 3.15 | 1.61 | 0.25 | 1.06 | 0.03 | 3.73 | 0.46 |
| 3.25 | 1.23 | 0.23 | 1.27 | 0.08 | 2.55 | 0.26 |
| 3.35 | 1.01 | 0.24 | 1.46 | 0.42 | 1.47 | 0.69 |
| 3.45 | 0.99 | 0.34 | 1.45 | 0.86 | 0.80 | 0.81 |
| 3.55 | 0.94 | 0.56 | 1.30 | 1.35 | 0.48 | 1.09 |
| 3.65 | 1.01 | 0.65 | 1.20 | 1.71 | 0.34 | 2.19 |
| 3.75 | 1.21 | 0.78 | 1.05 | 1.99 | 0.27 | 2.95 |
| 3.85 | 1.24 | 0.96 | 0.84 | 2.13 | 0.20 | 3.37 |
| 3.95 | 1.45 | 1.15 | 0.70 | 2.73 | 0.19 | 2.92 |
| 4.05 | 1.41 | 1.37 | 0.61 | 3.18 | 0.15 | 3.05 |
| 4.15 | 1.37 | 1.45 | 0.53 | 3.48 | 0.25 | 2.25 |
| 4.25 | 1.23 | 1.69 | 0.53 | 2.46 | 0.24 | 1.83 |
| 4.35 | 1.11 | 1.70 | 0.46 | 1.77 | 0.34 | 1.24 |
| 4.45 | 0.98 | 1.69 | 0.54 | 1.01 | 0.46 | 0.94 |
| 4.55 | 1.04 | 1.74 | 0.51 | 0.72 | 0.61 | 1.27 |
| 4.65 | 0.99 | 1.55 | 0.57 | 0.47 | 0.63 | 1.01 |
| 4.75 | 1.10 | 1.39 | 0.67 | 0.40 | 0.75 | 1.03 |
| 4.85 | 1.06 | 1.13 | 0.81 | 0.39 | 0.86 | 0.77 |
| 4.95 | 1.14 | 1.09 | 0.94 | 0.46 | 0.82 | 0.90 |
| 5.05 | 1.18 | 0.90 | 0.89 | 0.60 | 0.96 | 0.73 |
| 5.15 | 1.19 | 0.84 | 0.88 | 0.68 | 0.90 | 1.04 |
| 5.25 | 1.19 | 0.73 | 0.91 | 0.86 | 0.94 | 1.12 |
| 5.35 | 1.22 | 0.78 | 0.76 | 1.06 | 0.88 | 1.27 |
| 5.45 | 1.20 | 0.76 | 0.83 | 1.02 | 0.84 | 1.61 |
| 5.55 | 1.10 | 0.86 | 0.74 | 1.27 | 0.82 | 1.65 |
| 5.65 | 1.14 | 0.95 | 0.79 | 1.27 | 0.74 | 1.52 |
| 5.75 | 1.12 | 0.92 | 0.80 | 1.10 | 0.83 | 1.35 |
| 5.85 | 1.11 | 0.97 | 0.85 | 0.98 | 0.86 | 1.61 |
| 5.95 | 1.15 | 1.03 | 0.89 | 0.97 | 1.15 | 1.38 |

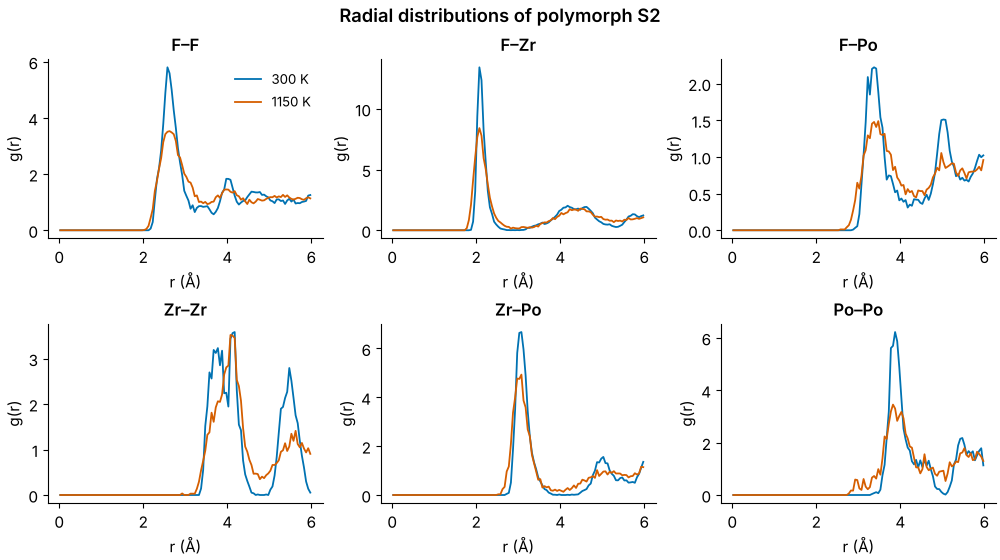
The radial distribution of each pair of elements in polymorph S2, at 300 and 1150 K.

The number of neighbours is the integral of 4πr²ρ g(r) out to the minimum after the first peak, on the finer steps. A peak under 0.8 doesn't count, and a pair is left out unless g(r), smoothed, then falls to under 1 and under 0.6 of the peak within the range gathered.

| T (K) | Pair | Peak (Å) | Height | Minimum (Å) | Of the second round the first | Of the first round the second |
| --- | --- | --- | --- | --- | --- | --- |
| 300 | F–F | 2.58 | 5.8 | 3.70 | 8.45 | 8.45 |
| 500 | F–F | 2.62 | 5.1 | 3.70 | 8.43 | 8.43 |
| 725 | F–F | 2.62 | 4.5 | 3.60 | 7.93 | 7.93 |
| 950 | F–F | 2.58 | 4.2 | 3.60 | 7.72 | 7.72 |
| 1150 | F–F | 2.62 | 3.5 | 3.55 | 7.26 | 7.26 |
| 300 | F–Zr | 2.08 | 13.4 | 2.95 | 2.08 | 5.00 |
| 500 | F–Zr | 2.08 | 11.8 | 2.95 | 2.08 | 5.00 |
| 725 | F–Zr | 2.08 | 10.1 | 2.95 | 2.06 | 4.95 |
| 950 | F–Zr | 2.08 | 8.8 | 3.05 | 2.01 | 4.82 |
| 1150 | F–Zr | 2.08 | 8.4 | 2.95 | 1.97 | 4.72 |
| 300 | F–Po | 3.38 | 2.2 | 4.25 | 1.89 | 5.67 |
| 500 | F–Po | 3.28 | 2.2 | 4.30 | 1.90 | 5.69 |
| 725 | F–Po | 3.38 | 1.9 | 4.45 | 2.05 | 6.14 |
| 950 | F–Po | 3.43 | 1.5 | 4.35 | 1.89 | 5.66 |
| 1150 | F–Po | 3.48 | 1.5 | 4.35 | 1.90 | 5.69 |
| 725 | Zr–Zr | 4.08 | 3.4 | 4.80 | 5.59 | 5.59 |
| 950 | Zr–Zr | 4.08 | 3.8 | 4.80 | 5.58 | 5.58 |
| 1150 | Zr–Zr | 4.08 | 3.5 | 4.85 | 5.55 | 5.55 |
| 300 | Zr–Po | 3.08 | 6.7 | 4.15 | 2.80 | 3.50 |
| 500 | Zr–Po | 3.08 | 6.2 | 4.20 | 2.80 | 3.50 |
| 725 | Zr–Po | 3.12 | 5.6 | 4.20 | 2.80 | 3.50 |
| 950 | Zr–Po | 3.03 | 5.2 | 4.15 | 2.67 | 3.34 |
| 1150 | Zr–Po | 3.08 | 4.9 | 4.05 | 2.48 | 3.09 |
| 300 | Po–Po | 3.88 | 6.2 | 5.05 | 6.00 | 6.00 |
| 500 | Po–Po | 3.83 | 5.3 | 5.00 | 5.99 | 5.99 |
| 725 | Po–Po | 3.83 | 5.3 | 5.05 | 5.94 | 5.94 |
| 950 | Po–Po | 3.93 | 4.0 | 5.05 | 5.75 | 5.75 |
| 1150 | Po–Po | 3.83 | 3.4 | 5.10 | 5.53 | 5.53 |

### Vibrational spectra

Each element's spectrum is the power of the Fourier transform of its velocities, in overlapping windows of 4 ps, with the frequencies corrected for the time step. For comparison the 504 harmonic modes of the same box were found at 0 K by finite displacements, up to 17.8 THz, and none is imaginary beyond 0.3i THz. The difference between the two is from expansion and anharmonic motion.

The spectrum of F in 1/THz, smoothed by a Gaussian of σ = 0.15 THz, up to 20.4 THz and without the empty rows:

| THz | Harmonic | 300 K | 500 K | 725 K | 950 K | 1150 K |
| --- | --- | --- | --- | --- | --- | --- |
| 0.12 | 0.003 | 0.000 | 0.000 | 0.001 | 0.003 | 0.009 |
| 0.38 | 0.001 | 0.001 | 0.002 | 0.003 | 0.007 | 0.013 |
| 0.62 | 0.002 | 0.002 | 0.005 | 0.006 | 0.012 | 0.018 |
| 0.88 | 0.005 | 0.006 | 0.009 | 0.011 | 0.018 | 0.023 |
| 1.12 | 0.009 | 0.008 | 0.012 | 0.014 | 0.024 | 0.028 |
| 1.38 | 0.009 | 0.008 | 0.013 | 0.016 | 0.028 | 0.033 |
| 1.62 | 0.011 | 0.010 | 0.015 | 0.019 | 0.033 | 0.038 |
| 1.88 | 0.014 | 0.013 | 0.018 | 0.025 | 0.037 | 0.041 |
| 2.12 | 0.015 | 0.017 | 0.020 | 0.030 | 0.040 | 0.045 |
| 2.38 | 0.015 | 0.024 | 0.026 | 0.036 | 0.046 | 0.048 |
| 2.62 | 0.028 | 0.037 | 0.038 | 0.043 | 0.053 | 0.051 |
| 2.88 | 0.044 | 0.047 | 0.048 | 0.048 | 0.057 | 0.058 |
| 3.12 | 0.047 | 0.053 | 0.048 | 0.050 | 0.060 | 0.064 |
| 3.38 | 0.045 | 0.055 | 0.049 | 0.054 | 0.065 | 0.070 |
| 3.62 | 0.049 | 0.057 | 0.060 | 0.064 | 0.071 | 0.073 |
| 3.88 | 0.060 | 0.064 | 0.069 | 0.071 | 0.075 | 0.078 |
| 4.12 | 0.074 | 0.077 | 0.074 | 0.073 | 0.078 | 0.083 |
| 4.38 | 0.080 | 0.081 | 0.082 | 0.074 | 0.082 | 0.087 |
| 4.62 | 0.078 | 0.080 | 0.086 | 0.081 | 0.089 | 0.089 |
| 4.88 | 0.074 | 0.080 | 0.083 | 0.089 | 0.093 | 0.093 |
| 5.12 | 0.078 | 0.079 | 0.083 | 0.091 | 0.095 | 0.095 |
| 5.38 | 0.073 | 0.088 | 0.090 | 0.093 | 0.100 | 0.094 |
| 5.62 | 0.088 | 0.096 | 0.101 | 0.099 | 0.103 | 0.091 |
| 5.88 | 0.119 | 0.095 | 0.101 | 0.099 | 0.100 | 0.088 |
| 6.12 | 0.111 | 0.086 | 0.092 | 0.094 | 0.093 | 0.087 |
| 6.38 | 0.076 | 0.076 | 0.082 | 0.090 | 0.090 | 0.087 |
| 6.62 | 0.081 | 0.076 | 0.081 | 0.086 | 0.089 | 0.087 |
| 6.88 | 0.074 | 0.080 | 0.087 | 0.084 | 0.083 | 0.087 |
| 7.12 | 0.096 | 0.077 | 0.086 | 0.078 | 0.078 | 0.086 |
| 7.38 | 0.071 | 0.069 | 0.082 | 0.074 | 0.077 | 0.084 |
| 7.62 | 0.078 | 0.066 | 0.085 | 0.077 | 0.074 | 0.077 |
| 7.88 | 0.076 | 0.072 | 0.088 | 0.080 | 0.069 | 0.073 |
| 8.12 | 0.080 | 0.083 | 0.084 | 0.083 | 0.066 | 0.072 |
| 8.38 | 0.090 | 0.091 | 0.082 | 0.084 | 0.064 | 0.069 |
| 8.62 | 0.088 | 0.086 | 0.085 | 0.083 | 0.065 | 0.065 |
| 8.88 | 0.072 | 0.078 | 0.080 | 0.079 | 0.063 | 0.063 |
| 9.12 | 0.066 | 0.083 | 0.073 | 0.078 | 0.059 | 0.064 |
| 9.38 | 0.077 | 0.093 | 0.073 | 0.077 | 0.060 | 0.063 |
| 9.62 | 0.101 | 0.089 | 0.075 | 0.073 | 0.065 | 0.061 |
| 9.88 | 0.078 | 0.084 | 0.074 | 0.068 | 0.065 | 0.059 |
| 10.12 | 0.088 | 0.082 | 0.067 | 0.066 | 0.061 | 0.055 |
| 10.38 | 0.076 | 0.071 | 0.059 | 0.063 | 0.058 | 0.051 |
| 10.62 | 0.061 | 0.064 | 0.054 | 0.060 | 0.055 | 0.051 |
| 10.88 | 0.064 | 0.062 | 0.055 | 0.055 | 0.054 | 0.052 |
| 11.12 | 0.043 | 0.056 | 0.058 | 0.050 | 0.054 | 0.050 |
| 11.38 | 0.067 | 0.049 | 0.056 | 0.048 | 0.055 | 0.049 |
| 11.62 | 0.041 | 0.045 | 0.055 | 0.052 | 0.054 | 0.051 |
| 11.88 | 0.036 | 0.050 | 0.057 | 0.056 | 0.051 | 0.050 |
| 12.12 | 0.058 | 0.056 | 0.057 | 0.058 | 0.052 | 0.049 |
| 12.38 | 0.072 | 0.061 | 0.055 | 0.056 | 0.050 | 0.048 |
| 12.62 | 0.059 | 0.062 | 0.054 | 0.055 | 0.048 | 0.047 |
| 12.88 | 0.072 | 0.054 | 0.052 | 0.058 | 0.049 | 0.049 |
| 13.12 | 0.037 | 0.047 | 0.052 | 0.060 | 0.049 | 0.051 |
| 13.38 | 0.044 | 0.046 | 0.053 | 0.057 | 0.049 | 0.049 |
| 13.62 | 0.051 | 0.051 | 0.059 | 0.051 | 0.050 | 0.048 |
| 13.88 | 0.053 | 0.058 | 0.061 | 0.051 | 0.049 | 0.047 |
| 14.12 | 0.074 | 0.056 | 0.058 | 0.056 | 0.047 | 0.044 |
| 14.38 | 0.041 | 0.056 | 0.061 | 0.060 | 0.044 | 0.042 |
| 14.62 | 0.040 | 0.075 | 0.069 | 0.057 | 0.043 | 0.041 |
| 14.88 | 0.111 | 0.088 | 0.071 | 0.051 | 0.039 | 0.041 |
| 15.12 | 0.117 | 0.086 | 0.061 | 0.043 | 0.039 | 0.038 |
| 15.38 | 0.084 | 0.072 | 0.048 | 0.035 | 0.039 | 0.034 |
| 15.62 | 0.077 | 0.044 | 0.037 | 0.033 | 0.035 | 0.031 |
| 15.88 | 0.013 | 0.023 | 0.028 | 0.033 | 0.033 | 0.029 |
| 16.12 | 0.005 | 0.018 | 0.026 | 0.029 | 0.029 | 0.027 |
| 16.38 | 0.023 | 0.021 | 0.026 | 0.025 | 0.027 | 0.025 |
| 16.62 | 0.017 | 0.026 | 0.024 | 0.023 | 0.024 | 0.023 |
| 16.88 | 0.025 | 0.029 | 0.022 | 0.020 | 0.021 | 0.021 |
| 17.12 | 0.045 | 0.026 | 0.021 | 0.019 | 0.019 | 0.019 |
| 17.38 | 0.019 | 0.021 | 0.017 | 0.017 | 0.018 | 0.018 |
| 17.62 | 0.028 | 0.015 | 0.012 | 0.016 | 0.018 | 0.016 |
| 17.88 | 0.019 | 0.010 | 0.009 | 0.015 | 0.018 | 0.015 |
| 18.12 | 0.001 | 0.008 | 0.008 | 0.013 | 0.018 | 0.014 |
| 18.38 | 0.000 | 0.006 | 0.006 | 0.009 | 0.018 | 0.013 |
| 18.62 | 0.000 | 0.004 | 0.005 | 0.008 | 0.015 | 0.012 |
| 18.88 | 0.000 | 0.003 | 0.004 | 0.006 | 0.011 | 0.011 |
| 19.12 | 0.000 | 0.002 | 0.004 | 0.005 | 0.008 | 0.010 |
| 19.38 | 0.000 | 0.002 | 0.003 | 0.004 | 0.006 | 0.008 |
| 19.62 | 0.000 | 0.002 | 0.003 | 0.004 | 0.005 | 0.007 |
| 19.88 | 0.000 | 0.002 | 0.002 | 0.003 | 0.004 | 0.005 |
| 20.12 | 0.000 | 0.001 | 0.002 | 0.003 | 0.004 | 0.004 |
| 20.38 | 0.000 | 0.001 | 0.002 | 0.003 | 0.003 | 0.004 |

The spectrum of Zr in 1/THz, smoothed by a Gaussian of σ = 0.15 THz, up to 20.4 THz and without the empty rows:

| THz | Harmonic | 300 K | 500 K | 725 K | 950 K | 1150 K |
| --- | --- | --- | --- | --- | --- | --- |
| 0.12 | 0.015 | 0.001 | 0.002 | 0.002 | 0.007 | 0.019 |
| 0.38 | 0.005 | 0.003 | 0.010 | 0.011 | 0.020 | 0.039 |
| 0.62 | 0.011 | 0.011 | 0.024 | 0.025 | 0.040 | 0.061 |
| 0.88 | 0.025 | 0.031 | 0.045 | 0.046 | 0.061 | 0.074 |
| 1.12 | 0.050 | 0.047 | 0.061 | 0.065 | 0.076 | 0.081 |
| 1.38 | 0.051 | 0.053 | 0.068 | 0.074 | 0.084 | 0.095 |
| 1.62 | 0.065 | 0.059 | 0.075 | 0.088 | 0.089 | 0.109 |
| 1.88 | 0.076 | 0.064 | 0.078 | 0.103 | 0.089 | 0.111 |
| 2.12 | 0.066 | 0.070 | 0.080 | 0.102 | 0.091 | 0.104 |
| 2.38 | 0.070 | 0.081 | 0.088 | 0.098 | 0.096 | 0.096 |
| 2.62 | 0.109 | 0.105 | 0.101 | 0.099 | 0.100 | 0.094 |
| 2.88 | 0.110 | 0.123 | 0.111 | 0.097 | 0.102 | 0.101 |
| 3.12 | 0.093 | 0.131 | 0.116 | 0.098 | 0.110 | 0.110 |
| 3.38 | 0.105 | 0.145 | 0.127 | 0.107 | 0.119 | 0.116 |
| 3.62 | 0.121 | 0.158 | 0.152 | 0.124 | 0.137 | 0.128 |
| 3.88 | 0.147 | 0.152 | 0.164 | 0.140 | 0.165 | 0.148 |
| 4.12 | 0.158 | 0.154 | 0.164 | 0.151 | 0.174 | 0.164 |
| 4.38 | 0.160 | 0.170 | 0.172 | 0.171 | 0.174 | 0.171 |
| 4.62 | 0.204 | 0.183 | 0.179 | 0.189 | 0.178 | 0.178 |
| 4.88 | 0.211 | 0.193 | 0.174 | 0.192 | 0.176 | 0.185 |
| 5.12 | 0.170 | 0.187 | 0.169 | 0.191 | 0.176 | 0.169 |
| 5.38 | 0.154 | 0.181 | 0.174 | 0.180 | 0.163 | 0.142 |
| 5.62 | 0.188 | 0.165 | 0.169 | 0.152 | 0.135 | 0.125 |
| 5.88 | 0.143 | 0.138 | 0.138 | 0.125 | 0.109 | 0.107 |
| 6.12 | 0.142 | 0.109 | 0.101 | 0.103 | 0.089 | 0.089 |
| 6.38 | 0.097 | 0.078 | 0.078 | 0.081 | 0.078 | 0.076 |
| 6.62 | 0.064 | 0.061 | 0.069 | 0.066 | 0.072 | 0.069 |
| 6.88 | 0.051 | 0.054 | 0.067 | 0.061 | 0.064 | 0.065 |
| 7.12 | 0.074 | 0.049 | 0.065 | 0.056 | 0.055 | 0.062 |
| 7.38 | 0.056 | 0.045 | 0.061 | 0.051 | 0.050 | 0.057 |
| 7.62 | 0.054 | 0.041 | 0.054 | 0.049 | 0.047 | 0.051 |
| 7.88 | 0.036 | 0.042 | 0.048 | 0.050 | 0.045 | 0.048 |
| 8.12 | 0.041 | 0.045 | 0.043 | 0.048 | 0.043 | 0.046 |
| 8.38 | 0.049 | 0.046 | 0.041 | 0.047 | 0.042 | 0.044 |
| 8.62 | 0.055 | 0.044 | 0.040 | 0.043 | 0.040 | 0.039 |
| 8.88 | 0.039 | 0.039 | 0.034 | 0.037 | 0.036 | 0.033 |
| 9.12 | 0.026 | 0.038 | 0.032 | 0.037 | 0.034 | 0.029 |
| 9.38 | 0.029 | 0.041 | 0.036 | 0.038 | 0.034 | 0.028 |
| 9.62 | 0.043 | 0.043 | 0.038 | 0.036 | 0.035 | 0.028 |
| 9.88 | 0.041 | 0.042 | 0.037 | 0.033 | 0.034 | 0.026 |
| 10.12 | 0.032 | 0.041 | 0.034 | 0.034 | 0.032 | 0.024 |
| 10.38 | 0.044 | 0.038 | 0.029 | 0.035 | 0.029 | 0.023 |
| 10.62 | 0.039 | 0.034 | 0.025 | 0.033 | 0.027 | 0.023 |
| 10.88 | 0.032 | 0.029 | 0.025 | 0.031 | 0.025 | 0.022 |
| 11.12 | 0.017 | 0.024 | 0.026 | 0.027 | 0.023 | 0.019 |
| 11.38 | 0.024 | 0.023 | 0.024 | 0.023 | 0.022 | 0.017 |
| 11.62 | 0.032 | 0.024 | 0.022 | 0.022 | 0.020 | 0.016 |
| 11.88 | 0.021 | 0.029 | 0.023 | 0.022 | 0.018 | 0.016 |
| 12.12 | 0.033 | 0.028 | 0.022 | 0.021 | 0.018 | 0.016 |
| 12.38 | 0.033 | 0.024 | 0.020 | 0.018 | 0.017 | 0.015 |
| 12.62 | 0.021 | 0.022 | 0.020 | 0.018 | 0.015 | 0.015 |
| 12.88 | 0.023 | 0.019 | 0.018 | 0.019 | 0.015 | 0.016 |
| 13.12 | 0.015 | 0.016 | 0.016 | 0.018 | 0.015 | 0.017 |
| 13.38 | 0.016 | 0.015 | 0.016 | 0.016 | 0.014 | 0.016 |
| 13.62 | 0.014 | 0.017 | 0.018 | 0.014 | 0.014 | 0.015 |
| 13.88 | 0.015 | 0.018 | 0.017 | 0.015 | 0.014 | 0.014 |
| 14.12 | 0.025 | 0.017 | 0.015 | 0.016 | 0.012 | 0.014 |
| 14.38 | 0.015 | 0.015 | 0.014 | 0.015 | 0.013 | 0.013 |
| 14.62 | 0.008 | 0.018 | 0.016 | 0.014 | 0.014 | 0.012 |
| 14.88 | 0.020 | 0.020 | 0.016 | 0.013 | 0.012 | 0.011 |
| 15.12 | 0.020 | 0.020 | 0.015 | 0.011 | 0.013 | 0.010 |
| 15.38 | 0.021 | 0.019 | 0.012 | 0.009 | 0.013 | 0.010 |
| 15.62 | 0.025 | 0.012 | 0.009 | 0.008 | 0.012 | 0.010 |
| 15.88 | 0.005 | 0.006 | 0.007 | 0.008 | 0.010 | 0.009 |
| 16.12 | 0.001 | 0.005 | 0.006 | 0.007 | 0.009 | 0.008 |
| 16.38 | 0.005 | 0.005 | 0.005 | 0.006 | 0.009 | 0.007 |
| 16.62 | 0.003 | 0.005 | 0.005 | 0.005 | 0.008 | 0.007 |
| 16.88 | 0.004 | 0.004 | 0.004 | 0.005 | 0.007 | 0.007 |
| 17.12 | 0.007 | 0.004 | 0.004 | 0.004 | 0.006 | 0.006 |
| 17.38 | 0.002 | 0.003 | 0.003 | 0.004 | 0.006 | 0.006 |
| 17.62 | 0.003 | 0.002 | 0.002 | 0.004 | 0.007 | 0.005 |
| 17.88 | 0.003 | 0.002 | 0.002 | 0.004 | 0.007 | 0.005 |
| 18.12 | 0.000 | 0.002 | 0.002 | 0.004 | 0.007 | 0.005 |
| 18.38 | 0.000 | 0.001 | 0.001 | 0.003 | 0.006 | 0.005 |
| 18.62 | 0.000 | 0.001 | 0.001 | 0.002 | 0.005 | 0.004 |
| 18.88 | 0.000 | 0.001 | 0.001 | 0.002 | 0.004 | 0.004 |
| 19.12 | 0.000 | 0.001 | 0.001 | 0.001 | 0.003 | 0.003 |
| 19.38 | 0.000 | 0.000 | 0.001 | 0.001 | 0.002 | 0.003 |
| 19.62 | 0.000 | 0.000 | 0.001 | 0.001 | 0.002 | 0.002 |
| 19.88 | 0.000 | 0.000 | 0.001 | 0.001 | 0.001 | 0.002 |
| 20.12 | 0.000 | 0.000 | 0.001 | 0.001 | 0.001 | 0.001 |
| 20.38 | 0.000 | 0.000 | 0.000 | 0.001 | 0.001 | 0.001 |

The spectrum of Po in 1/THz, smoothed by a Gaussian of σ = 0.15 THz, up to 20.4 THz and without the empty rows:

| THz | Harmonic | 300 K | 500 K | 725 K | 950 K | 1150 K |
| --- | --- | --- | --- | --- | --- | --- |
| 0.12 | 0.034 | 0.003 | 0.007 | 0.009 | 0.020 | 0.069 |
| 0.38 | 0.022 | 0.018 | 0.049 | 0.043 | 0.067 | 0.125 |
| 0.62 | 0.062 | 0.067 | 0.131 | 0.096 | 0.135 | 0.177 |
| 0.88 | 0.154 | 0.156 | 0.226 | 0.181 | 0.198 | 0.228 |
| 1.12 | 0.258 | 0.204 | 0.277 | 0.266 | 0.250 | 0.274 |
| 1.38 | 0.244 | 0.215 | 0.304 | 0.304 | 0.315 | 0.330 |
| 1.62 | 0.326 | 0.276 | 0.387 | 0.391 | 0.384 | 0.380 |
| 1.88 | 0.477 | 0.401 | 0.456 | 0.489 | 0.405 | 0.384 |
| 2.12 | 0.467 | 0.520 | 0.462 | 0.468 | 0.370 | 0.351 |
| 2.38 | 0.437 | 0.523 | 0.404 | 0.399 | 0.350 | 0.307 |
| 2.62 | 0.424 | 0.420 | 0.318 | 0.324 | 0.345 | 0.261 |
| 2.88 | 0.315 | 0.311 | 0.238 | 0.240 | 0.279 | 0.221 |
| 3.12 | 0.204 | 0.241 | 0.164 | 0.169 | 0.190 | 0.173 |
| 3.38 | 0.129 | 0.162 | 0.113 | 0.108 | 0.126 | 0.127 |
| 3.62 | 0.057 | 0.091 | 0.080 | 0.075 | 0.083 | 0.094 |
| 3.88 | 0.046 | 0.061 | 0.058 | 0.061 | 0.070 | 0.075 |
| 4.12 | 0.047 | 0.048 | 0.046 | 0.055 | 0.065 | 0.062 |
| 4.38 | 0.039 | 0.042 | 0.043 | 0.054 | 0.059 | 0.052 |
| 4.62 | 0.039 | 0.040 | 0.042 | 0.052 | 0.053 | 0.049 |
| 4.88 | 0.043 | 0.043 | 0.039 | 0.046 | 0.046 | 0.049 |
| 5.12 | 0.034 | 0.038 | 0.035 | 0.039 | 0.040 | 0.043 |
| 5.38 | 0.027 | 0.030 | 0.029 | 0.031 | 0.033 | 0.032 |
| 5.62 | 0.030 | 0.023 | 0.022 | 0.022 | 0.024 | 0.024 |
| 5.88 | 0.013 | 0.015 | 0.015 | 0.015 | 0.016 | 0.017 |
| 6.12 | 0.010 | 0.009 | 0.009 | 0.010 | 0.012 | 0.012 |
| 6.38 | 0.007 | 0.006 | 0.006 | 0.007 | 0.009 | 0.009 |
| 6.62 | 0.005 | 0.005 | 0.005 | 0.005 | 0.008 | 0.008 |
| 6.88 | 0.002 | 0.003 | 0.004 | 0.004 | 0.006 | 0.006 |
| 7.12 | 0.002 | 0.003 | 0.003 | 0.004 | 0.004 | 0.005 |
| 7.38 | 0.002 | 0.002 | 0.003 | 0.003 | 0.003 | 0.004 |
| 7.62 | 0.001 | 0.002 | 0.002 | 0.003 | 0.003 | 0.004 |
| 7.88 | 0.001 | 0.002 | 0.002 | 0.002 | 0.003 | 0.003 |
| 8.12 | 0.001 | 0.002 | 0.002 | 0.002 | 0.002 | 0.003 |
| 8.38 | 0.001 | 0.001 | 0.001 | 0.002 | 0.002 | 0.002 |
| 8.62 | 0.001 | 0.001 | 0.001 | 0.001 | 0.002 | 0.002 |
| 8.88 | 0.001 | 0.001 | 0.001 | 0.001 | 0.002 | 0.001 |
| 9.12 | 0.001 | 0.001 | 0.001 | 0.001 | 0.001 | 0.001 |
| 9.38 | 0.001 | 0.001 | 0.001 | 0.001 | 0.001 | 0.001 |
| 9.62 | 0.001 | 0.001 | 0.001 | 0.001 | 0.001 | 0.001 |
| 9.88 | 0.000 | 0.000 | 0.000 | 0.001 | 0.001 | 0.001 |
| 10.12 | 0.000 | 0.000 | 0.000 | 0.000 | 0.001 | 0.001 |
| 10.38 | 0.000 | 0.000 | 0.000 | 0.000 | 0.001 | 0.001 |
| 10.62 | 0.000 | 0.000 | 0.000 | 0.000 | 0.001 | 0.001 |

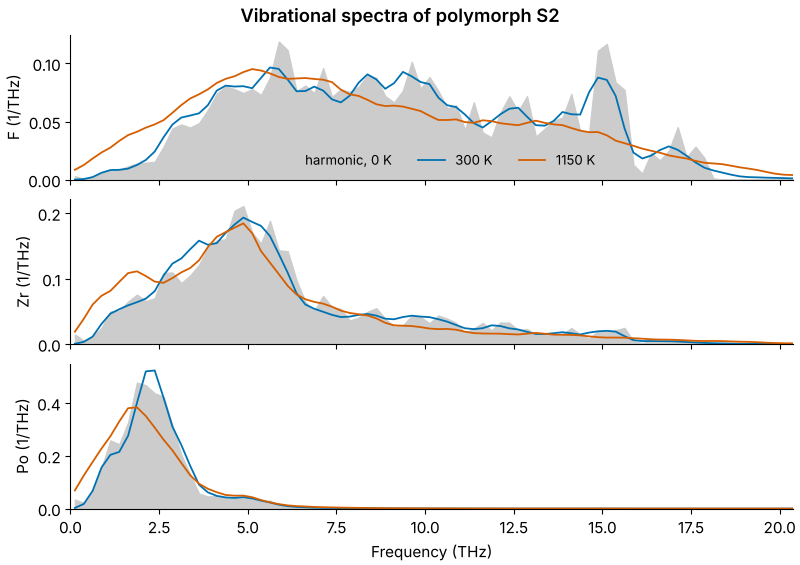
Each element's vibrational spectrum in polymorph S2, from its velocities at 300 and 1150 K, over the harmonic spectrum of the same box at 0 K (grey). Each curve has an area of 1.

Each element's mean frequency is the first moment of its spectrum before smoothing, from 0.2 THz to a quarter above the highest harmonic mode. Broad tails count in it, so it can rise while the peaks fall. The table has it in THz, with the error from the scatter between parts of the run, as a root mean square over the temperatures, and its change from the harmonic one.

| Element | Harmonic | 300 K | 500 K | 725 K | 950 K | 1150 K |
| --- | --- | --- | --- | --- | --- | --- |
| F | 9.32 | 9.24 ± 0.13 (−0.9%) | 9.04 ± 0.13 (−3.0%) | 8.92 ± 0.13 (−4.3%) | 8.64 ± 0.13 (−7.3%) | 8.47 ± 0.13 (−9.2%) |
| Zr | 6.02 | 5.97 ± 0.08 (−0.8%) | 5.77 ± 0.08 (−4.1%) | 5.78 ± 0.08 (−4.0%) | 5.73 ± 0.08 (−4.9%) | 5.50 ± 0.08 (−8.7%) |
| Po | 2.34 | 2.46 ± 0.04 (+5.2%) | 2.27 ± 0.04 (−3.0%) | 2.33 ± 0.04 (−0.3%) | 2.36 ± 0.04 (+0.9%) | 2.27 ± 0.04 (−3.1%) |

## Valence photoemission of Zr5Po4F12, polymorph S2

An X-ray ejects a valence electron from close to a nucleus, where its orbital is much as in the free atom. So the spectrum is the density of filled states, with each element's s, p, d and f parts weighted by that atomic shell's cross-section: I(E) = Σ (σ/s) × D(E), with s the share that is explained below. The weights fall at different rates as the photons harden, so two photon energies tell the orbitals apart.

The states are from r²SCAN, at a cutoff of 500 eV, on the structure that r²SCAN+rVV10 relaxed, and are repeated in LAK, a meta-GGA of another design, for an error bar. Their energies are Kohn–Sham levels, which put localised bands at too small a binding energy. Spin–orbit splitting, satellites, lifetimes and the angle of emission are left out. Spectra are broadened to 0.6 eV at half height.

A cross-section is for a whole electron, while D(E) counts only the part of each state that lies inside the atoms' spheres. So each cross-section is divided by the share of the free atom's orbital that lies inside the same sphere. That is rough where the share is small, as for a cation's empty outer shells.

Nothing bound by more than 34 eV is shown.

Polymorph S2 has the space group P1 and 42 atoms in its cell. Taken as metals: ZrPo2.

For reference, ZrF4 and ZrPo2 are relaxed in the same way and put through the same calculation. They made up the lowest mixture of competing phases at 0 K in the learned potential of the structure search. DFT may favour another mixture, so a sample that split could hold other phases, with other spectra.

The cross-sections are calculated for free atoms in their ground configurations, in the Hartree–Fock–Slater model, without relativity. For each electron of a shell l they are σ = (4π²αω/3)[l R(l − 1)² + (l + 1) R(l + 1)²]/(2l + 1), with R the radial dipole integral to the continuum. Each orbital is given the cross-section of the element's outermost shell of that kind. Where the filled s or p shell beneath is in the valence too, states within 6 eV of that deep band's peak are given the deep shell's cross-section instead. A d or f part with no such shell in the valence is mostly the neighbours' tails, and gets no weight.

| Shell | Level in the free atom (eV) | Barns per electron at 1.5 keV | Barns per electron at 6 keV | Radius set for the sphere (Å) | Share inside it |
| --- | --- | --- | --- | --- | --- |
| F 2s | -35.9 | 1400 | 29.8 | 0.85 | 0.908 |
| F 2p | -17.0 | 126 | 0.679 | 0.85 | 0.846 |
| Zr 5s | -5.9 | 234 | 14.9 | 1.45 | 0.235 |
| Zr 5p | -3.2 | 102 | 3.34 | 1.45 | 0.0668 |
| Zr 4p | -37.1 | 2290 | 75.9 | 1.45 | 0.988 |
| Zr 4d | -7.0 | 586 | 4.87 | 1.45 | 0.821 |
| Po 6s | -16.3 | 754 | 58.8 | 1.4 | 0.744 |
| Po 6p | -8.2 | 527 | 38.9 | 1.4 | 0.525 |
| Po 5d | -44.8 | 4730 | 197 | 1.4 | 0.996 |

### Zr5Po4F12, polymorph S2

In r²SCAN, on a 4×4×2 mesh, the highest filled level is at 3.8100 eV. The settings and the last cycles are below, and then, as a sample of VASP's projections, those of the highest filled band at the first k-point. The atoms are 24 F, 10 Zr, 8 Po, in that order.

```
ENCUT = 500
ISMEAR = 0
SIGMA = 0.03
METAGGA = R2SCAN
LORBIT = 1
RWIGS = 0.85 1.45 1.4

       N       E                     dE             d eps       ncg     rms          rms(c)
DAV:   7    -0.921615578133E+03   -0.84280E-04   -0.83084E-04 15536   0.167E-01    0.234E-02
DAV:   8    -0.921615536859E+03    0.41274E-04   -0.11006E-04  8520   0.594E-02
   1 F= -.92161554E+03 E0= -.92161554E+03  d E =-.413987E-35

band   216 # energy    3.79386328 # occ.  2.00000000
ion      s     py     pz     px    dxy    dyz    dz2    dxz  x2-y2  fy3x2   fxyz   fyz2    fz3   fxz2   fzx2    fx3    tot
    1  0.000  0.000  0.000  0.000  0.000  0.000  0.000  0.000  0.000  0.000  0.000  0.000  0.000  0.000  0.000  0.000  0.000
    2  0.000  0.000  0.000  0.003  0.000  0.000  0.000  0.000  0.000  0.000  0.000  0.000  0.000  0.000  0.000  0.000  0.003
    3  0.000  0.001  0.000  0.007  0.000  0.000  0.000  0.000  0.000  0.000  0.000  0.000  0.000  0.000  0.000  0.000  0.008
    4  0.000  0.000  0.000  0.000  0.000  0.000  0.000  0.000  0.000  0.000  0.000  0.000  0.000  0.000  0.000  0.000  0.001
    5  0.000  0.000  0.000  0.000  0.000  0.000  0.000  0.000  0.000  0.000  0.000  0.000  0.000  0.000  0.000  0.000  0.001
    6  0.000  0.000  0.000  0.000  0.000  0.000  0.000  0.000  0.000  0.000  0.000  0.000  0.000  0.000  0.000  0.000  0.000
    7  0.000  0.000  0.000  0.000  0.000  0.000  0.000  0.000  0.000  0.000  0.000  0.000  0.000  0.000  0.000  0.000  0.000
    8  0.000  0.000  0.000  0.000  0.000  0.000  0.000  0.000  0.000  0.000  0.000  0.000  0.000  0.000  0.000  0.000  0.000
    9  0.000  0.000  0.000  0.001  0.000  0.000  0.000  0.000  0.000  0.000  0.000  0.000  0.000  0.000  0.000  0.000  0.001
   10  0.000  0.000  0.000  0.000  0.000  0.000  0.000  0.000  0.000  0.000  0.000  0.000  0.000  0.000  0.000  0.000  0.000
   11  0.000  0.000  0.000  0.000  0.000  0.000  0.000  0.000  0.000  0.000  0.000  0.000  0.000  0.000  0.000  0.000  0.000
   12  0.000  0.000  0.000  0.000  0.000  0.000  0.000  0.000  0.000  0.000  0.000  0.000  0.000  0.000  0.000  0.000  0.001
   13  0.000  0.000  0.000  0.000  0.000  0.000  0.000  0.000  0.000  0.000  0.000  0.000  0.000  0.000  0.000  0.000  0.000
   14  0.000  0.000  0.000  0.000  0.000  0.000  0.000  0.000  0.000  0.000  0.000  0.000  0.000  0.000  0.000  0.000  0.000
   15  0.000  0.001  0.000  0.008  0.000  0.000  0.000  0.000  0.000  0.000  0.000  0.000  0.000  0.000  0.000  0.000  0.008
   16  0.000  0.000  0.000  0.000  0.000  0.000  0.000  0.000  0.000  0.000  0.000  0.000  0.000  0.000  0.000  0.000  0.001
   17  0.000  0.000  0.000  0.001  0.000  0.000  0.000  0.000  0.000  0.000  0.000  0.000  0.000  0.000  0.000  0.000  0.002
   18  0.000  0.000  0.000  0.000  0.000  0.000  0.000  0.000  0.000  0.000  0.000  0.000  0.000  0.000  0.000  0.000  0.000
   19  0.000  0.000  0.000  0.000  0.000  0.000  0.000  0.000  0.000  0.000  0.000  0.000  0.000  0.000  0.000  0.000  0.000
   20  0.000  0.000  0.000  0.000  0.000  0.000  0.000  0.000  0.000  0.000  0.000  0.000  0.000  0.000  0.000  0.000  0.000
   21  0.000  0.000  0.000  0.002  0.000  0.000  0.000  0.000  0.000  0.000  0.000  0.000  0.000  0.000  0.000  0.000  0.002
   22  0.000  0.000  0.000  0.000  0.000  0.000  0.000  0.000  0.000  0.000  0.000  0.000  0.000  0.000  0.000  0.000  0.000
   23  0.000  0.000  0.000  0.001  0.000  0.000  0.000  0.000  0.000  0.000  0.000  0.000  0.000  0.000  0.000  0.000  0.002
   24  0.000  0.000  0.000  0.001  0.000  0.000  0.000  0.000  0.000  0.000  0.000  0.000  0.000  0.000  0.000  0.000  0.001
   25  0.000  0.000  0.000  0.003  0.029  0.003  0.000  0.002  0.000  0.000  0.001  0.000  0.000  0.000  0.000  0.000  0.039
   26  0.000  0.000  0.000  0.000  0.000  0.000  0.000  0.005  0.000  0.000  0.000  0.000  0.000  0.000  0.000  0.000  0.006
   27  0.000  0.000  0.000  0.000  0.000  0.000  0.000  0.001  0.000  0.000  0.000  0.000  0.000  0.000  0.000  0.000  0.002
   28  0.000  0.000  0.000  0.002  0.039  0.000  0.001  0.006  0.006  0.000  0.000  0.000  0.000  0.000  0.000  0.000  0.055
   29  0.000  0.000  0.000  0.000  0.000  0.000  0.000  0.035  0.000  0.000  0.000  0.000  0.000  0.000  0.000  0.000  0.036
   30  0.000  0.000  0.000  0.003  0.033  0.003  0.000  0.003  0.000  0.000  0.001  0.000  0.000  0.000  0.000  0.000  0.044
   31  0.000  0.000  0.000  0.000  0.000  0.000  0.000  0.006  0.000  0.000  0.000  0.000  0.000  0.000  0.000  0.000  0.007
   32  0.000  0.000  0.000  0.000  0.000  0.000  0.000  0.001  0.000  0.000  0.000  0.000  0.000  0.000  0.000  0.000  0.002
   33  0.000  0.000  0.000  0.001  0.035  0.000  0.001  0.006  0.006  0.000  0.000  0.000  0.000  0.000  0.000  0.000  0.050
   34  0.000  0.000  0.000  0.000  0.000  0.000  0.000  0.036  0.000  0.000  0.000  0.000  0.000  0.000  0.000  0.000  0.037
   35  0.000  0.000  0.000  0.005  0.000  0.000  0.000  0.000  0.000  0.000  0.000  0.000  0.000  0.000  0.000  0.000  0.005
   36  0.000  0.000  0.000  0.094  0.001  0.000  0.000  0.000  0.000  0.000  0.000  0.000  0.000  0.000  0.000  0.000  0.095
   37  0.000  0.000  0.000  0.001  0.000  0.000  0.000  0.000  0.000  0.000  0.000  0.000  0.000  0.000  0.000  0.000  0.001
   38  0.000  0.000  0.000  0.062  0.001  0.000  0.000  0.000  0.000  0.000  0.000  0.000  0.000  0.000  0.000  0.001  0.065
   39  0.000  0.000  0.000  0.006  0.000  0.000  0.000  0.000  0.000  0.000  0.000  0.000  0.000  0.000  0.000  0.000  0.006
   40  0.000  0.000  0.000  0.076  0.001  0.000  0.000  0.000  0.000  0.000  0.000  0.000  0.000  0.000  0.000  0.000  0.077
   41  0.000  0.000  0.000  0.001  0.000  0.000  0.000  0.000  0.000  0.000  0.000  0.000  0.000  0.000  0.000  0.000  0.001
   42  0.000  0.000  0.000  0.076  0.000  0.000  0.000  0.000  0.000  0.000  0.000  0.000  0.000  0.000  0.000  0.000  0.077
tot    0.001  0.002  0.002  0.357  0.141  0.006  0.002  0.104  0.014  0.000  0.004  0.000  0.000  0.001  0.000  0.003  0.637
```

In LAK, on a 4×4×2 mesh, the highest filled level is at 4.0682 eV. The settings and the last cycles are below, and then, as a sample of VASP's projections, those of the highest filled band at the first k-point. The atoms are 24 F, 10 Zr, 8 Po, in that order.

```
ENCUT = 500
ISMEAR = 0
SIGMA = 0.03
METAGGA = LAK
LORBIT = 1
RWIGS = 0.85 1.45 1.4

       N       E                     dE             d eps       ncg     rms          rms(c)
DAV:  10     0.413095319143E+03   -0.88011E-04   -0.58624E-05  7840   0.615E-02    0.492E-03
DAV:  11     0.413095318458E+03   -0.68484E-06   -0.39662E-05  7512   0.477E-02
   1 F= 0.41309532E+03 E0= 0.41309532E+03  d E =-.530684E-17

band   216 # energy    4.05204055 # occ.  2.00000000
ion      s     py     pz     px    dxy    dyz    dz2    dxz  x2-y2  fy3x2   fxyz   fyz2    fz3   fxz2   fzx2    fx3    tot
    1  0.000  0.000  0.000  0.000  0.000  0.000  0.000  0.000  0.000  0.000  0.000  0.000  0.000  0.000  0.000  0.000  0.000
    2  0.000  0.000  0.000  0.003  0.000  0.000  0.000  0.000  0.000  0.000  0.000  0.000  0.000  0.000  0.000  0.000  0.003
    3  0.000  0.001  0.000  0.007  0.000  0.000  0.000  0.000  0.000  0.000  0.000  0.000  0.000  0.000  0.000  0.000  0.008
    4  0.000  0.000  0.000  0.001  0.000  0.000  0.000  0.000  0.000  0.000  0.000  0.000  0.000  0.000  0.000  0.000  0.001
    5  0.000  0.000  0.000  0.001  0.000  0.000  0.000  0.000  0.000  0.000  0.000  0.000  0.000  0.000  0.000  0.000  0.001
    6  0.000  0.000  0.000  0.000  0.000  0.000  0.000  0.000  0.000  0.000  0.000  0.000  0.000  0.000  0.000  0.000  0.000
    7  0.000  0.000  0.000  0.000  0.000  0.000  0.000  0.000  0.000  0.000  0.000  0.000  0.000  0.000  0.000  0.000  0.000
    8  0.000  0.000  0.000  0.000  0.000  0.000  0.000  0.000  0.000  0.000  0.000  0.000  0.000  0.000  0.000  0.000  0.000
    9  0.000  0.000  0.000  0.001  0.000  0.000  0.000  0.000  0.000  0.000  0.000  0.000  0.000  0.000  0.000  0.000  0.001
   10  0.000  0.000  0.000  0.000  0.000  0.000  0.000  0.000  0.000  0.000  0.000  0.000  0.000  0.000  0.000  0.000  0.000
   11  0.000  0.000  0.000  0.000  0.000  0.000  0.000  0.000  0.000  0.000  0.000  0.000  0.000  0.000  0.000  0.000  0.000
   12  0.000  0.000  0.000  0.000  0.000  0.000  0.000  0.000  0.000  0.000  0.000  0.000  0.000  0.000  0.000  0.000  0.001
   13  0.000  0.000  0.000  0.000  0.000  0.000  0.000  0.000  0.000  0.000  0.000  0.000  0.000  0.000  0.000  0.000  0.000
   14  0.000  0.000  0.000  0.000  0.000  0.000  0.000  0.000  0.000  0.000  0.000  0.000  0.000  0.000  0.000  0.000  0.000
   15  0.000  0.001  0.000  0.007  0.000  0.000  0.000  0.000  0.000  0.000  0.000  0.000  0.000  0.000  0.000  0.000  0.008
   16  0.000  0.000  0.000  0.000  0.000  0.000  0.000  0.000  0.000  0.000  0.000  0.000  0.000  0.000  0.000  0.000  0.001
   17  0.000  0.000  0.000  0.001  0.000  0.000  0.000  0.000  0.000  0.000  0.000  0.000  0.000  0.000  0.000  0.000  0.001
   18  0.000  0.000  0.000  0.000  0.000  0.000  0.000  0.000  0.000  0.000  0.000  0.000  0.000  0.000  0.000  0.000  0.000
   19  0.000  0.000  0.000  0.000  0.000  0.000  0.000  0.000  0.000  0.000  0.000  0.000  0.000  0.000  0.000  0.000  0.000
   20  0.000  0.000  0.000  0.000  0.000  0.000  0.000  0.000  0.000  0.000  0.000  0.000  0.000  0.000  0.000  0.000  0.000
   21  0.000  0.000  0.000  0.002  0.000  0.000  0.000  0.000  0.000  0.000  0.000  0.000  0.000  0.000  0.000  0.000  0.002
   22  0.000  0.000  0.000  0.000  0.000  0.000  0.000  0.000  0.000  0.000  0.000  0.000  0.000  0.000  0.000  0.000  0.000
   23  0.000  0.000  0.000  0.001  0.000  0.000  0.000  0.000  0.000  0.000  0.000  0.000  0.000  0.000  0.000  0.000  0.001
   24  0.000  0.000  0.000  0.001  0.000  0.000  0.000  0.000  0.000  0.000  0.000  0.000  0.000  0.000  0.000  0.000  0.001
   25  0.000  0.000  0.000  0.003  0.027  0.003  0.000  0.001  0.000  0.000  0.001  0.000  0.000  0.000  0.000  0.000  0.037
   26  0.000  0.000  0.000  0.000  0.000  0.000  0.000  0.005  0.000  0.000  0.000  0.000  0.000  0.000  0.000  0.000  0.006
   27  0.000  0.000  0.000  0.000  0.000  0.000  0.000  0.002  0.000  0.000  0.000  0.000  0.000  0.000  0.000  0.000  0.002
   28  0.000  0.000  0.000  0.002  0.044  0.000  0.001  0.007  0.007  0.000  0.000  0.000  0.000  0.000  0.000  0.000  0.061
   29  0.000  0.000  0.000  0.000  0.000  0.000  0.000  0.036  0.000  0.000  0.000  0.000  0.000  0.000  0.000  0.000  0.037
   30  0.000  0.000  0.000  0.003  0.031  0.003  0.000  0.002  0.001  0.000  0.001  0.000  0.000  0.000  0.000  0.000  0.041
   31  0.000  0.000  0.000  0.000  0.000  0.000  0.000  0.006  0.000  0.000  0.000  0.000  0.000  0.000  0.000  0.000  0.007
   32  0.000  0.000  0.000  0.000  0.000  0.000  0.000  0.001  0.000  0.000  0.000  0.000  0.000  0.000  0.000  0.000  0.002
   33  0.000  0.000  0.000  0.002  0.039  0.000  0.001  0.006  0.007  0.000  0.000  0.000  0.000  0.000  0.000  0.000  0.056
   34  0.000  0.000  0.000  0.000  0.000  0.000  0.000  0.037  0.000  0.000  0.000  0.000  0.000  0.000  0.000  0.000  0.038
   35  0.000  0.000  0.000  0.004  0.000  0.000  0.000  0.000  0.000  0.000  0.000  0.000  0.000  0.000  0.000  0.000  0.004
   36  0.000  0.000  0.000  0.091  0.001  0.000  0.000  0.000  0.000  0.000  0.000  0.000  0.000  0.000  0.000  0.000  0.092
   37  0.000  0.000  0.000  0.000  0.000  0.000  0.000  0.000  0.000  0.000  0.000  0.000  0.000  0.000  0.000  0.000  0.001
   38  0.000  0.000  0.000  0.062  0.001  0.000  0.000  0.000  0.000  0.000  0.000  0.000  0.000  0.000  0.000  0.001  0.065
   39  0.000  0.000  0.000  0.004  0.000  0.000  0.000  0.000  0.000  0.000  0.000  0.000  0.000  0.000  0.000  0.000  0.005
   40  0.000  0.000  0.000  0.073  0.001  0.000  0.000  0.000  0.000  0.000  0.000  0.000  0.000  0.000  0.000  0.000  0.074
   41  0.000  0.000  0.000  0.000  0.000  0.000  0.000  0.000  0.000  0.000  0.000  0.000  0.000  0.000  0.000  0.000  0.001
   42  0.000  0.000  0.000  0.076  0.000  0.000  0.000  0.000  0.000  0.000  0.000  0.000  0.000  0.000  0.000  0.000  0.077
tot    0.001  0.002  0.002  0.346  0.146  0.006  0.002  0.106  0.016  0.000  0.004  0.000  0.000  0.001  0.000  0.003  0.635
```

The filled states of r²SCAN, per eV and atom, summed from VASP's projections with a Gaussian of standard deviation 0.15 eV, and the two spectra in barns per eV and atom, are below. Rows with next to no filled states are left out.

| Binding energy (eV) | F s | F p | Zr s | Zr p | Zr d | Zr f | Po s | Po p | Po d | At 1.5 keV | At 6 keV |
| --- | --- | --- | --- | --- | --- | --- | --- | --- | --- | --- | --- |
| -0.2 | 0.000 | 0.000 | 0.000 | 0.000 | 0.003 | 0.000 | 0.000 | 0.004 | 0.000 | 10.5 | 0.528 |
| 0.0 | 0.000 | 0.001 | 0.000 | 0.000 | 0.009 | 0.000 | 0.000 | 0.012 | 0.000 | 24.5 | 1.26 |
| 0.2 | 0.000 | 0.001 | 0.000 | 0.001 | 0.014 | 0.000 | 0.000 | 0.024 | 0.000 | 49.1 | 2.6 |
| 0.4 | 0.000 | 0.003 | 0.000 | 0.002 | 0.032 | 0.001 | 0.001 | 0.054 | 0.001 | 86.8 | 4.68 |
| 0.6 | 0.000 | 0.006 | 0.001 | 0.003 | 0.046 | 0.001 | 0.002 | 0.086 | 0.001 | 131 | 7.17 |
| 0.8 | 0.000 | 0.010 | 0.002 | 0.004 | 0.059 | 0.001 | 0.002 | 0.121 | 0.002 | 172 | 9.47 |
| 1.0 | 0.000 | 0.012 | 0.002 | 0.005 | 0.067 | 0.001 | 0.002 | 0.136 | 0.002 | 200 | 11.1 |
| 1.2 | 0.000 | 0.014 | 0.002 | 0.005 | 0.067 | 0.001 | 0.002 | 0.150 | 0.002 | 215 | 12.1 |
| 1.4 | 0.000 | 0.017 | 0.002 | 0.005 | 0.065 | 0.001 | 0.003 | 0.159 | 0.002 | 212 | 12 |
| 1.6 | 0.000 | 0.015 | 0.002 | 0.005 | 0.051 | 0.001 | 0.002 | 0.130 | 0.001 | 193 | 11 |
| 1.8 | 0.000 | 0.012 | 0.002 | 0.005 | 0.045 | 0.001 | 0.002 | 0.114 | 0.001 | 171 | 9.87 |
| 2.0 | 0.000 | 0.013 | 0.003 | 0.005 | 0.039 | 0.001 | 0.002 | 0.112 | 0.001 | 151 | 8.83 |
| 2.2 | 0.000 | 0.011 | 0.002 | 0.004 | 0.027 | 0.001 | 0.002 | 0.089 | 0.001 | 131 | 7.74 |
| 2.4 | 0.000 | 0.006 | 0.002 | 0.004 | 0.019 | 0.001 | 0.002 | 0.069 | 0.001 | 123 | 7.35 |
| 2.6 | 0.000 | 0.009 | 0.003 | 0.006 | 0.026 | 0.001 | 0.004 | 0.098 | 0.001 | 134 | 8.1 |
| 2.8 | 0.000 | 0.012 | 0.004 | 0.006 | 0.029 | 0.001 | 0.004 | 0.114 | 0.001 | 144 | 8.79 |
| 3.0 | 0.000 | 0.011 | 0.005 | 0.005 | 0.024 | 0.001 | 0.003 | 0.102 | 0.001 | 138 | 8.43 |
| 3.2 | 0.000 | 0.010 | 0.005 | 0.004 | 0.019 | 0.001 | 0.002 | 0.084 | 0.001 | 120 | 7.4 |
| 3.4 | 0.000 | 0.008 | 0.005 | 0.003 | 0.016 | 0.000 | 0.002 | 0.073 | 0.001 | 102 | 6.3 |
| 3.6 | 0.000 | 0.007 | 0.006 | 0.002 | 0.013 | 0.000 | 0.002 | 0.061 | 0.001 | 81.8 | 5.1 |
| 3.8 | 0.000 | 0.004 | 0.005 | 0.001 | 0.008 | 0.000 | 0.002 | 0.040 | 0.000 | 58.2 | 3.65 |
| 4.0 | 0.000 | 0.002 | 0.003 | 0.001 | 0.004 | 0.000 | 0.001 | 0.023 | 0.000 | 34 | 2.14 |
| 4.2 | 0.000 | 0.001 | 0.001 | 0.000 | 0.001 | 0.000 | 0.000 | 0.006 | 0.000 | 15.1 | 0.943 |
| 4.4 | 0.000 | 0.000 | 0.000 | 0.000 | 0.000 | 0.000 | 0.000 | 0.000 | 0.000 | 5.88 | 0.289 |
| 4.6 | 0.000 | 0.015 | 0.000 | 0.000 | 0.000 | 0.000 | 0.000 | 0.000 | 0.000 | 6 | 0.0922 |
| 4.8 | 0.000 | 0.083 | 0.000 | 0.000 | 0.001 | 0.000 | 0.000 | 0.000 | 0.000 | 9.86 | 0.0842 |
| 5.0 | 0.000 | 0.079 | 0.000 | 0.000 | 0.001 | 0.000 | 0.000 | 0.000 | 0.000 | 11.9 | 0.0956 |
| 5.2 | 0.000 | 0.032 | 0.000 | 0.000 | 0.000 | 0.000 | 0.000 | 0.000 | 0.000 | 17.2 | 0.136 |
| 5.4 | 0.000 | 0.145 | 0.000 | 0.000 | 0.002 | 0.001 | 0.000 | 0.000 | 0.000 | 38.2 | 0.306 |
| 5.6 | 0.001 | 0.453 | 0.000 | 0.002 | 0.006 | 0.003 | 0.000 | 0.001 | 0.000 | 76 | 0.624 |
| 5.8 | 0.001 | 0.738 | 0.001 | 0.004 | 0.011 | 0.006 | 0.000 | 0.001 | 0.000 | 114 | 0.971 |
| 6.0 | 0.002 | 0.806 | 0.001 | 0.005 | 0.016 | 0.008 | 0.000 | 0.001 | 0.000 | 137 | 1.23 |
| 6.2 | 0.002 | 0.814 | 0.002 | 0.007 | 0.019 | 0.008 | 0.001 | 0.002 | 0.000 | 144 | 1.38 |
| 6.4 | 0.002 | 0.722 | 0.002 | 0.008 | 0.017 | 0.008 | 0.001 | 0.002 | 0.000 | 141 | 1.47 |
| 6.6 | 0.002 | 0.661 | 0.002 | 0.009 | 0.018 | 0.008 | 0.001 | 0.002 | 0.000 | 140 | 1.59 |
| 6.8 | 0.002 | 0.677 | 0.003 | 0.012 | 0.023 | 0.009 | 0.001 | 0.002 | 0.000 | 147 | 1.8 |
| 7.0 | 0.002 | 0.726 | 0.004 | 0.014 | 0.031 | 0.010 | 0.002 | 0.002 | 0.000 | 156 | 1.99 |
| 7.2 | 0.002 | 0.696 | 0.004 | 0.013 | 0.036 | 0.010 | 0.002 | 0.002 | 0.000 | 159 | 2.09 |
| 7.4 | 0.002 | 0.644 | 0.004 | 0.016 | 0.037 | 0.009 | 0.002 | 0.002 | 0.000 | 156 | 2.1 |
| 7.6 | 0.002 | 0.607 | 0.005 | 0.016 | 0.040 | 0.008 | 0.002 | 0.002 | 0.000 | 149 | 2.03 |
| 7.8 | 0.002 | 0.512 | 0.004 | 0.014 | 0.041 | 0.006 | 0.001 | 0.001 | 0.000 | 137 | 1.87 |
| 8.0 | 0.001 | 0.422 | 0.003 | 0.012 | 0.039 | 0.005 | 0.001 | 0.001 | 0.000 | 130 | 1.79 |
| 8.2 | 0.001 | 0.459 | 0.005 | 0.013 | 0.048 | 0.006 | 0.001 | 0.001 | 0.000 | 137 | 1.94 |
| 8.4 | 0.002 | 0.517 | 0.010 | 0.015 | 0.061 | 0.007 | 0.001 | 0.001 | 0.000 | 151 | 2.24 |
| 8.6 | 0.001 | 0.512 | 0.014 | 0.015 | 0.073 | 0.006 | 0.001 | 0.000 | 0.000 | 159 | 2.42 |
| 8.8 | 0.001 | 0.474 | 0.014 | 0.013 | 0.077 | 0.005 | 0.001 | 0.000 | 0.000 | 152 | 2.35 |
| 9.0 | 0.001 | 0.397 | 0.012 | 0.009 | 0.066 | 0.005 | 0.001 | 0.000 | 0.000 | 133 | 2.04 |
| 9.2 | 0.001 | 0.313 | 0.008 | 0.006 | 0.050 | 0.003 | 0.001 | 0.000 | 0.000 | 110 | 1.65 |
| 9.4 | 0.001 | 0.283 | 0.008 | 0.005 | 0.045 | 0.002 | 0.001 | 0.000 | 0.000 | 90.5 | 1.35 |
| 9.6 | 0.001 | 0.235 | 0.008 | 0.003 | 0.040 | 0.002 | 0.001 | 0.000 | 0.000 | 67.8 | 1.01 |
| 9.8 | 0.001 | 0.093 | 0.004 | 0.001 | 0.017 | 0.001 | 0.000 | 0.000 | 0.000 | 38.5 | 0.579 |
| 10.0 | 0.000 | 0.009 | 0.000 | 0.000 | 0.002 | 0.000 | 0.000 | 0.000 | 0.000 | 14.3 | 0.215 |
| 11.8 | 0.000 | 0.000 | 0.000 | 0.000 | 0.000 | 0.000 | 0.003 | 0.000 | 0.000 | 22.4 | 1.72 |
| 12.0 | 0.000 | 0.000 | 0.000 | 0.000 | 0.001 | 0.000 | 0.038 | 0.000 | 0.000 | 77.4 | 5.96 |
| 12.2 | 0.000 | 0.001 | 0.000 | 0.001 | 0.002 | 0.000 | 0.164 | 0.000 | 0.000 | 173 | 13.3 |
| 12.4 | 0.000 | 0.002 | 0.001 | 0.002 | 0.004 | 0.000 | 0.308 | 0.001 | 0.000 | 259 | 19.9 |
| 12.6 | 0.000 | 0.002 | 0.001 | 0.003 | 0.003 | 0.000 | 0.306 | 0.001 | 0.000 | 279 | 21.4 |
| 12.8 | 0.000 | 0.001 | 0.001 | 0.002 | 0.002 | 0.000 | 0.226 | 0.001 | 0.000 | 236 | 18.1 |
| 13.0 | 0.000 | 0.001 | 0.002 | 0.002 | 0.001 | 0.000 | 0.163 | 0.001 | 0.000 | 169 | 13 |
| 13.2 | 0.000 | 0.000 | 0.001 | 0.001 | 0.000 | 0.000 | 0.093 | 0.000 | 0.000 | 103 | 7.89 |
| 13.4 | 0.000 | 0.000 | 0.001 | 0.000 | 0.000 | 0.000 | 0.030 | 0.000 | 0.000 | 47.9 | 3.69 |
| 13.6 | 0.000 | 0.000 | 0.000 | 0.000 | 0.000 | 0.000 | 0.003 | 0.000 | 0.000 | 15.5 | 1.19 |
| 25.0 | 0.007 | 0.000 | 0.000 | 0.001 | 0.000 | 0.000 | 0.000 | 0.000 | 0.000 | 73.5 | 1.76 |
| 25.2 | 0.073 | 0.000 | 0.000 | 0.014 | 0.000 | 0.000 | 0.000 | 0.000 | 0.000 | 225 | 5.38 |
| 25.4 | 0.238 | 0.000 | 0.000 | 0.045 | 0.002 | 0.001 | 0.000 | 0.000 | 0.000 | 461 | 11 |
| 25.6 | 0.388 | 0.000 | 0.001 | 0.073 | 0.004 | 0.002 | 0.000 | 0.000 | 0.000 | 681 | 16.2 |
| 25.8 | 0.425 | 0.000 | 0.001 | 0.075 | 0.005 | 0.003 | 0.000 | 0.000 | 0.000 | 803 | 19.1 |
| 26.0 | 0.450 | 0.001 | 0.001 | 0.081 | 0.006 | 0.003 | 0.000 | 0.000 | 0.000 | 834 | 19.8 |
| 26.2 | 0.372 | 0.001 | 0.001 | 0.070 | 0.005 | 0.002 | 0.000 | 0.000 | 0.000 | 848 | 20 |
| 26.4 | 0.481 | 0.001 | 0.003 | 0.075 | 0.009 | 0.003 | 0.000 | 0.000 | 0.000 | 903 | 21.1 |
| 26.6 | 0.591 | 0.001 | 0.005 | 0.070 | 0.011 | 0.003 | 0.000 | 0.000 | 0.000 | 895 | 20.7 |
| 26.8 | 0.399 | 0.001 | 0.003 | 0.040 | 0.007 | 0.003 | 0.000 | 0.000 | 0.000 | 728 | 16.8 |
| 27.0 | 0.239 | 0.000 | 0.002 | 0.025 | 0.005 | 0.002 | 0.000 | 0.000 | 0.000 | 522 | 12 |
| 27.2 | 0.195 | 0.000 | 0.002 | 0.023 | 0.004 | 0.001 | 0.000 | 0.000 | 0.000 | 399 | 9.27 |
| 27.4 | 0.196 | 0.000 | 0.002 | 0.029 | 0.003 | 0.001 | 0.000 | 0.000 | 0.001 | 326 | 7.69 |
| 27.6 | 0.122 | 0.000 | 0.002 | 0.017 | 0.002 | 0.000 | 0.000 | 0.000 | 0.000 | 259 | 6.79 |
| 27.8 | 0.031 | 0.000 | 0.001 | 0.004 | 0.000 | 0.000 | 0.000 | 0.000 | 0.001 | 462 | 17.1 |
| 28.0 | 0.002 | 0.000 | 0.000 | 0.014 | 0.000 | 0.000 | 0.000 | 0.000 | 0.047 | 1950 | 79.5 |
| 28.2 | 0.001 | 0.000 | 0.000 | 0.113 | 0.000 | 0.000 | 0.000 | 0.000 | 0.698 | 6040 | 249 |
| 28.4 | 0.004 | 0.000 | 0.000 | 0.237 | 0.000 | 0.000 | 0.000 | 0.000 | 2.913 | 11400 | 468 |
| 28.6 | 0.004 | 0.000 | 0.000 | 0.294 | 0.000 | 0.000 | 0.000 | 0.000 | 3.658 | 13000 | 534 |
| 28.8 | 0.007 | 0.000 | 0.000 | 0.434 | 0.000 | 0.000 | 0.000 | 0.000 | 1.661 | 9190 | 376 |
| 29.0 | 0.005 | 0.000 | 0.000 | 0.228 | 0.000 | 0.000 | 0.000 | 0.000 | 0.325 | 4160 | 169 |
| 29.2 | 0.001 | 0.000 | 0.000 | 0.031 | 0.000 | 0.000 | 0.000 | 0.000 | 0.022 | 1300 | 51.3 |
| 29.4 | 0.001 | 0.000 | 0.000 | 0.084 | 0.000 | 0.000 | 0.000 | 0.000 | 0.002 | 534 | 19.1 |
| 29.6 | 0.008 | 0.001 | 0.000 | 0.298 | 0.000 | 0.000 | 0.000 | 0.000 | 0.006 | 623 | 20.8 |
| 29.8 | 0.016 | 0.002 | 0.000 | 0.371 | 0.000 | 0.000 | 0.000 | 0.000 | 0.007 | 762 | 25.2 |
| 30.0 | 0.014 | 0.001 | 0.000 | 0.263 | 0.000 | 0.000 | 0.000 | 0.000 | 0.003 | 818 | 26.9 |
| 30.2 | 0.019 | 0.002 | 0.000 | 0.361 | 0.000 | 0.000 | 0.000 | 0.000 | 0.001 | 981 | 32.1 |
| 30.4 | 0.036 | 0.004 | 0.000 | 0.575 | 0.000 | 0.000 | 0.000 | 0.000 | 0.001 | 1230 | 39.9 |
| 30.6 | 0.053 | 0.004 | 0.000 | 0.568 | 0.000 | 0.000 | 0.000 | 0.000 | 0.001 | 1360 | 44.1 |
| 30.8 | 0.071 | 0.004 | 0.000 | 0.571 | 0.000 | 0.000 | 0.000 | 0.000 | 0.000 | 1330 | 43 |
| 31.0 | 0.063 | 0.003 | 0.000 | 0.466 | 0.000 | 0.000 | 0.000 | 0.000 | 0.000 | 1210 | 38.8 |
| 31.2 | 0.058 | 0.003 | 0.000 | 0.389 | 0.000 | 0.000 | 0.000 | 0.000 | 0.000 | 1100 | 35.1 |
| 31.4 | 0.074 | 0.004 | 0.000 | 0.465 | 0.000 | 0.000 | 0.000 | 0.000 | 0.000 | 970 | 31 |
| 31.6 | 0.049 | 0.002 | 0.000 | 0.280 | 0.000 | 0.000 | 0.000 | 0.000 | 0.000 | 694 | 22.1 |
| 31.8 | 0.017 | 0.001 | 0.000 | 0.090 | 0.000 | 0.000 | 0.000 | 0.000 | 0.000 | 351 | 11.2 |
| 32.0 | 0.002 | 0.000 | 0.000 | 0.012 | 0.000 | 0.000 | 0.000 | 0.000 | 0.000 | 119 | 3.79 |
| 32.2 | 0.000 | 0.000 | 0.000 | 0.000 | 0.000 | 0.000 | 0.000 | 0.000 | 0.000 | 26.5 | 0.841 |

The peaks at 1.5 keV are below. A peak's place in LAK is the energy that has the same share of the electrons above it.

| Phase | Binding energy (eV) | In LAK (eV) | Height (b/eV per atom) | Made of |
| --- | --- | --- | --- | --- |
| S2 | 1.3 ± <0.1 | 1.3 | 216 | Po p 68%, Zr d 21% |
| S2 | 2.8 ± 0.1 | 2.9 | 144 | Po p 71%, Zr d 13% |
| S2 | 7.2 ± 0.1 | 7.3 | 159 | F p 64%, Zr d 15%, Zr p 14% |
| S2 | 8.6 ± 0.1 | 8.7 | 159 | F p 46%, Zr d 31%, Zr p 13% |
| S2 | 12.6 ± 0.2 | 12.8 | 279 | Po s 97% |
| S2 | 26.5 ± 0.7 | 27.2 | 917 | F s 82%, Zr p 17% |
| S2 | 28.6 ± 0.5 | 29.1 | 13000 | Po d 95% |
| S2 | 30.7 ± 0.4 | 31.1 | 1360 | Zr p 93% |

### ZrF4, a competing phase

In r²SCAN, on a 4×4×4 mesh, the highest filled level is at 0.7971 eV. The settings and the last cycles are below, and then, as a sample of VASP's projections, those of the highest filled band at the first k-point. The atoms are 32 F, 8 Zr, in that order.

```
ENCUT = 500
ISMEAR = 0
SIGMA = 0.03
METAGGA = R2SCAN
LORBIT = 1
RWIGS = 0.85 1.45

       N       E                     dE             d eps       ncg     rms          rms(c)
DAV:   7    -0.457918522507E+03    0.43953E-04   -0.80782E-05  5960   0.474E-02    0.193E-02
DAV:   8    -0.457918528819E+03   -0.63111E-05   -0.31449E-05  5432   0.373E-02
   1 F= -.45791853E+03 E0= -.45791853E+03  d E =-.855086E-50

band   160 # energy    0.53858379 # occ.  2.00000000
ion      s     py     pz     px    dxy    dyz    dz2    dxz  x2-y2  fy3x2   fxyz   fyz2    fz3   fxz2   fzx2    fx3    tot
    1  0.000  0.000  0.001  0.000  0.000  0.000  0.000  0.000  0.000  0.000  0.000  0.000  0.000  0.000  0.000  0.000  0.001
    2  0.000  0.000  0.002  0.013  0.000  0.000  0.000  0.000  0.000  0.000  0.000  0.000  0.000  0.000  0.000  0.000  0.015
    3  0.000  0.003  0.004  0.053  0.000  0.000  0.000  0.000  0.000  0.000  0.000  0.000  0.000  0.000  0.000  0.000  0.060
    4  0.000  0.000  0.002  0.013  0.000  0.000  0.000  0.000  0.000  0.000  0.000  0.000  0.000  0.000  0.000  0.000  0.015
    5  0.000  0.023  0.001  0.005  0.000  0.000  0.000  0.000  0.000  0.000  0.000  0.000  0.000  0.000  0.000  0.000  0.029
    6  0.000  0.004  0.009  0.002  0.000  0.000  0.000  0.000  0.000  0.000  0.000  0.000  0.000  0.000  0.000  0.000  0.015
    7  0.000  0.056  0.000  0.024  0.000  0.000  0.000  0.000  0.000  0.000  0.000  0.000  0.000  0.000  0.000  0.000  0.080
    8  0.000  0.023  0.001  0.005  0.000  0.000  0.000  0.000  0.000  0.000  0.000  0.000  0.000  0.000  0.000  0.000  0.029
    9  0.000  0.000  0.000  0.000  0.000  0.000  0.000  0.000  0.000  0.000  0.000  0.000  0.000  0.000  0.000  0.000  0.000
   10  0.000  0.003  0.004  0.053  0.000  0.000  0.000  0.000  0.000  0.000  0.000  0.000  0.000  0.000  0.000  0.000  0.060
   11  0.000  0.032  0.000  0.055  0.000  0.000  0.000  0.000  0.000  0.000  0.000  0.000  0.000  0.000  0.000  0.000  0.088
   12  0.000  0.003  0.004  0.053  0.000  0.000  0.000  0.000  0.000  0.000  0.000  0.000  0.000  0.000  0.000  0.000  0.060
   13  0.000  0.023  0.001  0.005  0.000  0.000  0.000  0.000  0.000  0.000  0.000  0.000  0.000  0.000  0.000  0.000  0.029
   14  0.000  0.032  0.000  0.055  0.000  0.000  0.000  0.000  0.000  0.000  0.000  0.000  0.000  0.000  0.000  0.000  0.088
   15  0.000  0.000  0.000  0.000  0.000  0.000  0.000  0.000  0.000  0.000  0.000  0.000  0.000  0.000  0.000  0.000  0.000
   16  0.000  0.004  0.009  0.002  0.000  0.000  0.000  0.000  0.000  0.000  0.000  0.000  0.000  0.000  0.000  0.000  0.015
   17  0.000  0.023  0.001  0.005  0.000  0.000  0.000  0.000  0.000  0.000  0.000  0.000  0.000  0.000  0.000  0.000  0.029
   18  0.000  0.000  0.002  0.013  0.000  0.000  0.000  0.000  0.000  0.000  0.000  0.000  0.000  0.000  0.000  0.000  0.015
   19  0.000  0.000  0.000  0.000  0.000  0.000  0.000  0.000  0.000  0.000  0.000  0.000  0.000  0.000  0.000  0.000  0.000
   20  0.000  0.000  0.001  0.000  0.000  0.000  0.000  0.000  0.000  0.000  0.000  0.000  0.000  0.000  0.000  0.000  0.001
   21  0.000  0.000  0.007  0.000  0.000  0.000  0.000  0.000  0.000  0.000  0.000  0.000  0.000  0.000  0.000  0.000  0.007
   22  0.000  0.000  0.001  0.000  0.000  0.000  0.000  0.000  0.000  0.000  0.000  0.000  0.000  0.000  0.000  0.000  0.001
   23  0.000  0.000  0.001  0.000  0.000  0.000  0.000  0.000  0.000  0.000  0.000  0.000  0.000  0.000  0.000  0.000  0.001
   24  0.000  0.003  0.004  0.053  0.000  0.000  0.000  0.000  0.000  0.000  0.000  0.000  0.000  0.000  0.000  0.000  0.060
   25  0.000  0.000  0.000  0.000  0.000  0.000  0.000  0.000  0.000  0.000  0.000  0.000  0.000  0.000  0.000  0.000  0.000
   26  0.000  0.004  0.009  0.002  0.000  0.000  0.000  0.000  0.000  0.000  0.000  0.000  0.000  0.000  0.000  0.000  0.015
   27  0.000  0.000  0.007  0.000  0.000  0.000  0.000  0.000  0.000  0.000  0.000  0.000  0.000  0.000  0.000  0.000  0.007
   28  0.000  0.056  0.000  0.024  0.000  0.000  0.000  0.000  0.000  0.000  0.000  0.000  0.000  0.000  0.000  0.000  0.080
   29  0.000  0.004  0.009  0.002  0.000  0.000  0.000  0.000  0.000  0.000  0.000  0.000  0.000  0.000  0.000  0.000  0.015
   30  0.000  0.000  0.001  0.000  0.000  0.000  0.000  0.000  0.000  0.000  0.000  0.000  0.000  0.000  0.000  0.000  0.001
   31  0.000  0.000  0.002  0.013  0.000  0.000  0.000  0.000  0.000  0.000  0.000  0.000  0.000  0.000  0.000  0.000  0.015
   32  0.000  0.000  0.001  0.000  0.000  0.000  0.000  0.000  0.000  0.000  0.000  0.000  0.000  0.000  0.000  0.000  0.001
   33  0.000  0.000  0.000  0.000  0.000  0.000  0.000  0.000  0.000  0.000  0.000  0.000  0.000  0.000  0.000  0.000  0.001
   34  0.000  0.000  0.000  0.000  0.000  0.000  0.000  0.000  0.000  0.000  0.000  0.000  0.000  0.000  0.000  0.000  0.001
   35  0.000  0.000  0.000  0.000  0.000  0.000  0.000  0.000  0.000  0.000  0.000  0.000  0.000  0.000  0.000  0.000  0.001
   36  0.000  0.000  0.000  0.000  0.000  0.000  0.000  0.000  0.001  0.000  0.000  0.000  0.000  0.000  0.000  0.000  0.002
   37  0.000  0.000  0.000  0.000  0.000  0.000  0.000  0.000  0.000  0.000  0.000  0.000  0.000  0.000  0.000  0.000  0.001
   38  0.000  0.000  0.000  0.000  0.000  0.000  0.000  0.000  0.001  0.000  0.000  0.000  0.000  0.000  0.000  0.000  0.002
   39  0.000  0.000  0.000  0.000  0.000  0.000  0.000  0.000  0.001  0.000  0.000  0.000  0.000  0.000  0.000  0.000  0.002
   40  0.000  0.000  0.000  0.000  0.000  0.000  0.000  0.000  0.001  0.000  0.000  0.000  0.000  0.000  0.000  0.000  0.002
tot    0.000  0.297  0.081  0.452  0.002  0.000  0.000  0.000  0.002  0.002  0.000  0.000  0.000  0.001  0.000  0.001  0.841
```

In LAK, on a 4×4×4 mesh, the highest filled level is at 0.8684 eV. The settings and the last cycles are below, and then, as a sample of VASP's projections, those of the highest filled band at the first k-point. The atoms are 32 F, 8 Zr, in that order.

```
ENCUT = 500
ISMEAR = 0
SIGMA = 0.03
METAGGA = LAK
LORBIT = 1
RWIGS = 0.85 1.45

       N       E                     dE             d eps       ncg     rms          rms(c)
DAV:   8    -0.987561527450E+02    0.23524E-03   -0.11894E-03 10080   0.152E-01    0.733E-03
DAV:   9    -0.987561215761E+02    0.31169E-04   -0.41968E-05  5472   0.423E-02
   1 F= -.98756122E+02 E0= -.98756122E+02  d E =-.488845E-43

band   160 # energy    0.60435835 # occ.  2.00000000
ion      s     py     pz     px    dxy    dyz    dz2    dxz  x2-y2  fy3x2   fxyz   fyz2    fz3   fxz2   fzx2    fx3    tot
    1  0.000  0.000  0.000  0.000  0.000  0.000  0.000  0.000  0.000  0.000  0.000  0.000  0.000  0.000  0.000  0.000  0.000
    2  0.000  0.000  0.001  0.012  0.000  0.000  0.000  0.000  0.000  0.000  0.000  0.000  0.000  0.000  0.000  0.000  0.013
    3  0.000  0.003  0.004  0.058  0.000  0.000  0.000  0.000  0.000  0.000  0.000  0.000  0.000  0.000  0.000  0.000  0.064
    4  0.000  0.000  0.001  0.012  0.000  0.000  0.000  0.000  0.000  0.000  0.000  0.000  0.000  0.000  0.000  0.000  0.013
    5  0.000  0.018  0.001  0.006  0.000  0.000  0.000  0.000  0.000  0.000  0.000  0.000  0.000  0.000  0.000  0.000  0.024
    6  0.000  0.005  0.009  0.002  0.000  0.000  0.000  0.000  0.000  0.000  0.000  0.000  0.000  0.000  0.000  0.000  0.016
    7  0.000  0.048  0.000  0.020  0.000  0.000  0.000  0.000  0.000  0.000  0.000  0.000  0.000  0.000  0.000  0.000  0.068
    8  0.000  0.018  0.001  0.006  0.000  0.000  0.000  0.000  0.000  0.000  0.000  0.000  0.000  0.000  0.000  0.000  0.024
    9  0.000  0.000  0.000  0.000  0.000  0.000  0.000  0.000  0.000  0.000  0.000  0.000  0.000  0.000  0.000  0.000  0.000
   10  0.000  0.003  0.004  0.058  0.000  0.000  0.000  0.000  0.000  0.000  0.000  0.000  0.000  0.000  0.000  0.000  0.064
   11  0.000  0.037  0.000  0.064  0.000  0.000  0.000  0.000  0.000  0.000  0.000  0.000  0.000  0.000  0.000  0.000  0.101
   12  0.000  0.003  0.004  0.058  0.000  0.000  0.000  0.000  0.000  0.000  0.000  0.000  0.000  0.000  0.000  0.000  0.064
   13  0.000  0.018  0.001  0.006  0.000  0.000  0.000  0.000  0.000  0.000  0.000  0.000  0.000  0.000  0.000  0.000  0.024
   14  0.000  0.037  0.000  0.064  0.000  0.000  0.000  0.000  0.000  0.000  0.000  0.000  0.000  0.000  0.000  0.000  0.101
   15  0.000  0.000  0.000  0.000  0.000  0.000  0.000  0.000  0.000  0.000  0.000  0.000  0.000  0.000  0.000  0.000  0.000
   16  0.000  0.005  0.009  0.002  0.000  0.000  0.000  0.000  0.000  0.000  0.000  0.000  0.000  0.000  0.000  0.000  0.016
   17  0.000  0.018  0.001  0.006  0.000  0.000  0.000  0.000  0.000  0.000  0.000  0.000  0.000  0.000  0.000  0.000  0.024
   18  0.000  0.000  0.001  0.012  0.000  0.000  0.000  0.000  0.000  0.000  0.000  0.000  0.000  0.000  0.000  0.000  0.013
   19  0.000  0.000  0.000  0.000  0.000  0.000  0.000  0.000  0.000  0.000  0.000  0.000  0.000  0.000  0.000  0.000  0.000
   20  0.000  0.000  0.001  0.000  0.000  0.000  0.000  0.000  0.000  0.000  0.000  0.000  0.000  0.000  0.000  0.000  0.001
   21  0.000  0.000  0.007  0.000  0.000  0.000  0.000  0.000  0.000  0.000  0.000  0.000  0.000  0.000  0.000  0.000  0.007
   22  0.000  0.000  0.001  0.000  0.000  0.000  0.000  0.000  0.000  0.000  0.000  0.000  0.000  0.000  0.000  0.000  0.001
   23  0.000  0.000  0.001  0.000  0.000  0.000  0.000  0.000  0.000  0.000  0.000  0.000  0.000  0.000  0.000  0.000  0.001
   24  0.000  0.003  0.004  0.058  0.000  0.000  0.000  0.000  0.000  0.000  0.000  0.000  0.000  0.000  0.000  0.000  0.064
   25  0.000  0.000  0.000  0.000  0.000  0.000  0.000  0.000  0.000  0.000  0.000  0.000  0.000  0.000  0.000  0.000  0.000
   26  0.000  0.005  0.009  0.002  0.000  0.000  0.000  0.000  0.000  0.000  0.000  0.000  0.000  0.000  0.000  0.000  0.016
   27  0.000  0.000  0.007  0.000  0.000  0.000  0.000  0.000  0.000  0.000  0.000  0.000  0.000  0.000  0.000  0.000  0.007
   28  0.000  0.048  0.000  0.020  0.000  0.000  0.000  0.000  0.000  0.000  0.000  0.000  0.000  0.000  0.000  0.000  0.068
   29  0.000  0.005  0.009  0.002  0.000  0.000  0.000  0.000  0.000  0.000  0.000  0.000  0.000  0.000  0.000  0.000  0.016
   30  0.000  0.000  0.001  0.000  0.000  0.000  0.000  0.000  0.000  0.000  0.000  0.000  0.000  0.000  0.000  0.000  0.001
   31  0.000  0.000  0.001  0.012  0.000  0.000  0.000  0.000  0.000  0.000  0.000  0.000  0.000  0.000  0.000  0.000  0.013
   32  0.000  0.000  0.000  0.000  0.000  0.000  0.000  0.000  0.000  0.000  0.000  0.000  0.000  0.000  0.000  0.000  0.000
   33  0.000  0.000  0.000  0.000  0.000  0.000  0.000  0.000  0.000  0.000  0.000  0.000  0.000  0.000  0.000  0.000  0.001
   34  0.000  0.000  0.000  0.000  0.000  0.000  0.000  0.000  0.000  0.000  0.000  0.000  0.000  0.000  0.000  0.000  0.001
   35  0.000  0.000  0.000  0.000  0.000  0.000  0.000  0.000  0.000  0.000  0.000  0.000  0.000  0.000  0.000  0.000  0.001
   36  0.000  0.000  0.000  0.000  0.000  0.000  0.000  0.000  0.001  0.000  0.000  0.000  0.000  0.000  0.000  0.000  0.002
   37  0.000  0.000  0.000  0.000  0.000  0.000  0.000  0.000  0.000  0.000  0.000  0.000  0.000  0.000  0.000  0.000  0.001
   38  0.000  0.000  0.000  0.000  0.000  0.000  0.000  0.000  0.001  0.000  0.000  0.000  0.000  0.000  0.000  0.000  0.002
   39  0.000  0.000  0.000  0.000  0.000  0.000  0.000  0.000  0.001  0.000  0.000  0.000  0.000  0.000  0.000  0.000  0.002
   40  0.000  0.000  0.000  0.000  0.000  0.000  0.000  0.000  0.001  0.000  0.000  0.000  0.000  0.000  0.000  0.000  0.002
tot    0.000  0.273  0.080  0.477  0.002  0.000  0.000  0.000  0.002  0.002  0.000  0.000  0.000  0.001  0.000  0.001  0.840
```

The filled states of r²SCAN, per eV and atom, summed from VASP's projections with a Gaussian of standard deviation 0.15 eV, and the two spectra in barns per eV and atom, are below. Rows with next to no filled states are left out.

| Binding energy (eV) | F s | F p | Zr s | Zr p | Zr d | Zr f | At 1.5 keV | At 6 keV |
| --- | --- | --- | --- | --- | --- | --- | --- | --- |
| -0.4 | 0.000 | 0.001 | 0.000 | 0.000 | 0.000 | 0.000 | 3.05 | 0.0183 |
| -0.2 | 0.000 | 0.028 | 0.000 | 0.000 | 0.000 | 0.000 | 11.9 | 0.0721 |
| 0.0 | 0.000 | 0.169 | 0.000 | 0.000 | 0.002 | 0.001 | 29.9 | 0.184 |
| 0.2 | 0.000 | 0.340 | 0.000 | 0.001 | 0.003 | 0.002 | 55.7 | 0.354 |
| 0.4 | 0.000 | 0.491 | 0.000 | 0.001 | 0.003 | 0.002 | 90.8 | 0.601 |
| 0.6 | 0.001 | 0.848 | 0.000 | 0.003 | 0.007 | 0.004 | 137 | 0.943 |
| 0.8 | 0.001 | 1.162 | 0.001 | 0.006 | 0.014 | 0.007 | 181 | 1.29 |
| 1.0 | 0.002 | 1.310 | 0.001 | 0.007 | 0.019 | 0.011 | 207 | 1.5 |
| 1.2 | 0.002 | 1.292 | 0.001 | 0.007 | 0.020 | 0.013 | 207 | 1.55 |
| 1.4 | 0.002 | 1.101 | 0.001 | 0.006 | 0.020 | 0.013 | 187 | 1.46 |
| 1.6 | 0.003 | 0.850 | 0.002 | 0.006 | 0.017 | 0.011 | 160 | 1.33 |
| 1.8 | 0.003 | 0.705 | 0.002 | 0.007 | 0.016 | 0.011 | 140 | 1.26 |
| 2.0 | 0.003 | 0.629 | 0.002 | 0.008 | 0.016 | 0.012 | 135 | 1.36 |
| 2.2 | 0.003 | 0.665 | 0.002 | 0.014 | 0.018 | 0.014 | 150 | 1.73 |
| 2.4 | 0.003 | 0.779 | 0.002 | 0.027 | 0.026 | 0.016 | 178 | 2.31 |
| 2.6 | 0.003 | 0.823 | 0.003 | 0.038 | 0.037 | 0.016 | 201 | 2.79 |
| 2.8 | 0.003 | 0.777 | 0.004 | 0.037 | 0.047 | 0.014 | 207 | 2.97 |
| 3.0 | 0.003 | 0.703 | 0.006 | 0.031 | 0.054 | 0.011 | 200 | 2.88 |
| 3.2 | 0.003 | 0.617 | 0.007 | 0.025 | 0.059 | 0.009 | 191 | 2.72 |
| 3.4 | 0.003 | 0.600 | 0.009 | 0.021 | 0.073 | 0.008 | 192 | 2.66 |
| 3.6 | 0.002 | 0.628 | 0.011 | 0.017 | 0.096 | 0.007 | 200 | 2.68 |
| 3.8 | 0.002 | 0.633 | 0.012 | 0.014 | 0.116 | 0.007 | 209 | 2.75 |
| 4.0 | 0.002 | 0.628 | 0.015 | 0.010 | 0.126 | 0.006 | 214 | 2.89 |
| 4.2 | 0.002 | 0.617 | 0.025 | 0.007 | 0.124 | 0.004 | 206 | 2.99 |
| 4.4 | 0.002 | 0.558 | 0.028 | 0.005 | 0.114 | 0.003 | 172 | 2.63 |
| 4.6 | 0.001 | 0.282 | 0.014 | 0.002 | 0.061 | 0.001 | 108 | 1.69 |
| 4.8 | 0.000 | 0.045 | 0.002 | 0.000 | 0.010 | 0.000 | 45.1 | 0.707 |
| 5.0 | 0.000 | 0.002 | 0.000 | 0.000 | 0.000 | 0.000 | 11.6 | 0.182 |
| 20.2 | 0.000 | 0.000 | 0.000 | 0.000 | 0.000 | 0.000 | 53.6 | 1.31 |
| 20.4 | 0.024 | 0.000 | 0.000 | 0.006 | 0.000 | 0.000 | 249 | 6.09 |
| 20.6 | 0.255 | 0.000 | 0.000 | 0.065 | 0.001 | 0.001 | 692 | 16.8 |
| 20.8 | 0.713 | 0.000 | 0.000 | 0.166 | 0.004 | 0.003 | 1210 | 29.1 |
| 21.0 | 0.844 | 0.001 | 0.001 | 0.162 | 0.008 | 0.005 | 1470 | 34.9 |
| 21.2 | 0.738 | 0.001 | 0.001 | 0.102 | 0.011 | 0.005 | 1460 | 33.9 |
| 21.4 | 0.769 | 0.001 | 0.002 | 0.064 | 0.015 | 0.006 | 1420 | 32.1 |
| 21.6 | 0.920 | 0.001 | 0.004 | 0.053 | 0.020 | 0.006 | 1370 | 30.5 |
| 21.8 | 0.734 | 0.001 | 0.006 | 0.032 | 0.016 | 0.004 | 1170 | 25.9 |
| 22.0 | 0.480 | 0.001 | 0.007 | 0.019 | 0.010 | 0.002 | 866 | 19.2 |
| 22.2 | 0.352 | 0.001 | 0.007 | 0.013 | 0.006 | 0.001 | 583 | 12.9 |
| 22.4 | 0.194 | 0.000 | 0.005 | 0.005 | 0.003 | 0.000 | 339 | 7.54 |
| 22.6 | 0.049 | 0.000 | 0.001 | 0.001 | 0.001 | 0.000 | 149 | 3.32 |
| 22.8 | 0.005 | 0.000 | 0.000 | 0.000 | 0.000 | 0.000 | 44.5 | 0.991 |
| 25.4 | 0.000 | 0.000 | 0.000 | 0.003 | 0.000 | 0.000 | 147 | 4.83 |
| 25.6 | 0.002 | 0.001 | 0.000 | 0.090 | 0.000 | 0.000 | 569 | 18.7 |
| 25.8 | 0.016 | 0.007 | 0.000 | 0.561 | 0.000 | 0.000 | 1350 | 44 |
| 26.0 | 0.055 | 0.011 | 0.000 | 1.057 | 0.000 | 0.000 | 2110 | 68.6 |
| 26.2 | 0.097 | 0.009 | 0.000 | 1.039 | 0.000 | 0.000 | 2470 | 79.8 |
| 26.4 | 0.145 | 0.006 | 0.000 | 1.048 | 0.000 | 0.000 | 2410 | 77.3 |
| 26.6 | 0.147 | 0.004 | 0.000 | 0.880 | 0.000 | 0.000 | 1890 | 60.6 |
| 26.8 | 0.058 | 0.001 | 0.000 | 0.322 | 0.000 | 0.000 | 1070 | 34 |
| 27.0 | 0.006 | 0.000 | 0.000 | 0.034 | 0.000 | 0.000 | 386 | 12.3 |
| 27.2 | 0.000 | 0.000 | 0.000 | 0.001 | 0.000 | 0.000 | 84.5 | 2.69 |

The peaks at 1.5 keV are below. A peak's place in LAK is the energy that has the same share of the electrons above it.

| Phase | Binding energy (eV) | In LAK (eV) | Height (b/eV per atom) | Made of |
| --- | --- | --- | --- | --- |
| ZrF4 | 1.1 ± <0.1 | 1.1 | 210 | F p 87% |
| ZrF4 | 2.8 ± <0.1 | 2.8 | 207 | F p 55%, Zr p 25%, Zr d 16% |
| ZrF4 | 4.0 ± <0.1 | 4.0 | 214 | F p 43%, Zr d 40% |
| ZrF4 | 21.1 ± 0.6 | 21.7 | 1480 | F s 80%, Zr p 19% |
| ZrF4 | 26.3 ± 0.3 | 26.6 | 2490 | Zr p 93% |

### ZrPo2, a competing phase

In r²SCAN, on a 11×11×6 mesh, the Fermi level is at 3.8995 eV. The settings and the last cycles are below, and then, as a sample of VASP's projections, those of the highest filled band at the first k-point. The atoms are 1 Zr, 2 Po, in that order.

```
ENCUT = 500
ISMEAR = 0
SIGMA = 0.1
METAGGA = R2SCAN
LORBIT = 1
RWIGS = 1.45 1.4

       N       E                     dE             d eps       ncg     rms          rms(c)
DAV:   7    -0.145530923472E+03   -0.37339E-05   -0.30602E-05  5817   0.619E-02    0.489E-03
DAV:   8    -0.145530924422E+03   -0.95015E-06   -0.21084E-06  3920   0.337E-02
   1 F= -.14553092E+03 E0= -.14552822E+03  d E =-.541388E-02

band    21 # energy    1.86904966 # occ.  2.00000000
ion      s     py     pz     px    dxy    dyz    dz2    dxz  x2-y2  fy3x2   fxyz   fyz2    fz3   fxz2   fzx2    fx3    tot
    1  0.000  0.000  0.000  0.000  0.226  0.000  0.000  0.107  0.000  0.000  0.000  0.000  0.000  0.000  0.000  0.000  0.333
    2  0.000  0.000  0.000  0.139  0.000  0.000  0.000  0.004  0.000  0.000  0.000  0.000  0.000  0.002  0.000  0.000  0.146
    3  0.000  0.000  0.000  0.139  0.000  0.000  0.000  0.004  0.000  0.000  0.000  0.000  0.000  0.002  0.000  0.000  0.146
tot    0.000  0.000  0.000  0.278  0.227  0.000  0.000  0.116  0.000  0.000  0.001  0.000  0.000  0.003  0.000  0.000  0.624
```

In LAK, on a 11×11×6 mesh, the Fermi level is at 4.2815 eV. The settings and the last cycles are below, and then, as a sample of VASP's projections, those of the highest filled band at the first k-point. The atoms are 1 Zr, 2 Po, in that order.

```
ENCUT = 500
ISMEAR = 0
SIGMA = 0.1
METAGGA = LAK
LORBIT = 1
RWIGS = 1.45 1.4

       N       E                     dE             d eps       ncg     rms          rms(c)
DAV:   7     0.120845537347E+03   -0.13484E-04   -0.21442E-05  5920   0.508E-02    0.245E-03
DAV:   8     0.120845536320E+03   -0.10266E-05   -0.18933E-06  4088   0.262E-02
   1 F= 0.12084554E+03 E0= 0.12084824E+03  d E =-.540957E-02

band    21 # energy    2.22981914 # occ.  2.00000000
ion      s     py     pz     px    dxy    dyz    dz2    dxz  x2-y2  fy3x2   fxyz   fyz2    fz3   fxz2   fzx2    fx3    tot
    1  0.000  0.000  0.000  0.000  0.000  0.111  0.000  0.000  0.227  0.000  0.000  0.000  0.000  0.000  0.000  0.000  0.338
    2  0.000  0.135  0.000  0.000  0.000  0.005  0.000  0.000  0.000  0.000  0.000  0.002  0.000  0.000  0.000  0.000  0.142
    3  0.000  0.135  0.000  0.000  0.000  0.005  0.000  0.000  0.000  0.000  0.000  0.002  0.000  0.000  0.000  0.000  0.142
tot    0.000  0.271  0.000  0.000  0.000  0.120  0.000  0.000  0.227  0.000  0.000  0.003  0.000  0.000  0.001  0.000  0.622
```

The filled states of r²SCAN, per eV and atom, summed from VASP's projections with a Gaussian of standard deviation 0.15 eV, and the two spectra in barns per eV and atom, are below. Rows with next to no filled states are left out.

| Binding energy (eV) | Zr s | Zr p | Zr d | Po s | Po p | Po d | At 1.5 keV | At 6 keV |
| --- | --- | --- | --- | --- | --- | --- | --- | --- |
| -0.4 | 0.000 | 0.000 | 0.001 | 0.000 | 0.001 | 0.000 | 10.2 | 0.407 |
| -0.2 | 0.000 | 0.000 | 0.013 | 0.000 | 0.008 | 0.001 | 30.9 | 1.29 |
| 0.0 | 0.000 | 0.001 | 0.041 | 0.001 | 0.028 | 0.002 | 61.7 | 2.79 |
| 0.2 | 0.000 | 0.002 | 0.039 | 0.001 | 0.044 | 0.002 | 98.3 | 5 |
| 0.4 | 0.001 | 0.004 | 0.041 | 0.002 | 0.091 | 0.002 | 147 | 8.21 |
| 0.6 | 0.001 | 0.007 | 0.055 | 0.003 | 0.153 | 0.003 | 202 | 11.8 |
| 0.8 | 0.001 | 0.010 | 0.048 | 0.003 | 0.180 | 0.003 | 251 | 15.1 |
| 1.0 | 0.001 | 0.013 | 0.052 | 0.003 | 0.212 | 0.003 | 307 | 18.6 |
| 1.2 | 0.002 | 0.017 | 0.073 | 0.006 | 0.270 | 0.004 | 379 | 22.9 |
| 1.4 | 0.004 | 0.022 | 0.089 | 0.009 | 0.340 | 0.006 | 452 | 27 |
| 1.6 | 0.004 | 0.021 | 0.096 | 0.009 | 0.341 | 0.006 | 524 | 30.5 |
| 1.8 | 0.004 | 0.020 | 0.177 | 0.009 | 0.391 | 0.008 | 626 | 34.9 |
| 2.0 | 0.005 | 0.019 | 0.298 | 0.009 | 0.498 | 0.011 | 734 | 39.6 |
| 2.2 | 0.005 | 0.016 | 0.303 | 0.009 | 0.500 | 0.010 | 785 | 42.1 |
| 2.4 | 0.005 | 0.019 | 0.280 | 0.011 | 0.505 | 0.010 | 768 | 41.7 |
| 2.6 | 0.007 | 0.023 | 0.226 | 0.012 | 0.486 | 0.009 | 682 | 37.9 |
| 2.8 | 0.008 | 0.020 | 0.137 | 0.009 | 0.353 | 0.006 | 530 | 30.1 |
| 3.0 | 0.008 | 0.013 | 0.072 | 0.006 | 0.218 | 0.004 | 373 | 21.8 |
| 3.2 | 0.009 | 0.008 | 0.043 | 0.006 | 0.154 | 0.002 | 285 | 17.2 |
| 3.4 | 0.012 | 0.008 | 0.043 | 0.009 | 0.179 | 0.002 | 288 | 17.8 |
| 3.6 | 0.016 | 0.013 | 0.055 | 0.012 | 0.248 | 0.002 | 350 | 21.9 |
| 3.8 | 0.019 | 0.018 | 0.068 | 0.011 | 0.323 | 0.003 | 415 | 26.2 |
| 4.0 | 0.030 | 0.018 | 0.067 | 0.012 | 0.359 | 0.003 | 430 | 27.4 |
| 4.2 | 0.037 | 0.009 | 0.048 | 0.011 | 0.279 | 0.003 | 373 | 24 |
| 4.4 | 0.032 | 0.003 | 0.032 | 0.006 | 0.187 | 0.002 | 281 | 18.2 |
| 4.6 | 0.025 | 0.002 | 0.024 | 0.004 | 0.139 | 0.001 | 193 | 12.6 |
| 4.8 | 0.015 | 0.001 | 0.013 | 0.002 | 0.079 | 0.001 | 114 | 7.46 |
| 5.0 | 0.004 | 0.000 | 0.003 | 0.001 | 0.020 | 0.000 | 51.2 | 3.36 |
| 5.2 | 0.000 | 0.000 | 0.000 | 0.000 | 0.002 | 0.000 | 15.7 | 1.03 |
| 12.4 | 0.000 | 0.000 | 0.000 | 0.016 | 0.000 | 0.000 | 157 | 12 |
| 12.6 | 0.000 | 0.003 | 0.003 | 0.282 | 0.001 | 0.000 | 503 | 38.5 |
| 12.8 | 0.002 | 0.012 | 0.015 | 1.152 | 0.003 | 0.000 | 961 | 73.7 |
| 13.0 | 0.004 | 0.014 | 0.019 | 1.450 | 0.004 | 0.000 | 1150 | 88.1 |
| 13.2 | 0.005 | 0.009 | 0.009 | 0.888 | 0.002 | 0.000 | 931 | 71.4 |
| 13.4 | 0.005 | 0.005 | 0.003 | 0.456 | 0.001 | 0.000 | 581 | 44.7 |
| 13.6 | 0.005 | 0.002 | 0.001 | 0.263 | 0.001 | 0.000 | 327 | 25.2 |
| 13.8 | 0.004 | 0.001 | 0.000 | 0.149 | 0.000 | 0.000 | 175 | 13.5 |
| 14.0 | 0.002 | 0.000 | 0.000 | 0.056 | 0.000 | 0.000 | 81.5 | 6.3 |
| 14.2 | 0.000 | 0.000 | 0.000 | 0.008 | 0.000 | 0.000 | 28.2 | 2.18 |
| 28.2 | 0.000 | 0.007 | 0.000 | 0.000 | 0.000 | 0.004 | 1160 | 44.3 |
| 28.4 | 0.000 | 0.268 | 0.000 | 0.000 | 0.000 | 0.157 | 5360 | 208 |
| 28.6 | 0.000 | 1.907 | 0.000 | 0.001 | 0.001 | 1.288 | 16500 | 655 |
| 28.8 | 0.000 | 2.925 | 0.000 | 0.002 | 0.001 | 5.332 | 34700 | 1400 |
| 29.0 | 0.000 | 1.640 | 0.001 | 0.001 | 0.001 | 13.623 | 48000 | 1960 |
| 29.2 | 0.000 | 1.749 | 0.001 | 0.001 | 0.001 | 9.880 | 41400 | 1700 |
| 29.4 | 0.000 | 0.869 | 0.000 | 0.000 | 0.000 | 2.270 | 21700 | 887 |
| 29.6 | 0.000 | 0.086 | 0.000 | 0.000 | 0.000 | 0.170 | 6860 | 279 |
| 29.8 | 0.000 | 0.002 | 0.000 | 0.000 | 0.000 | 0.003 | 1300 | 52.4 |

The peaks at 1.5 keV are below. A peak's place in LAK is the energy that has the same share of the electrons above it.

| Phase | Binding energy (eV) | In LAK (eV) | Height (b/eV per atom) | Made of |
| --- | --- | --- | --- | --- |
| ZrPo2 | 2.2 ± <0.1 | 2.2 | 785 | Po p 63%, Zr d 26% |
| ZrPo2 | 3.9 ± 0.1 | 4.0 | 432 | Po p 73%, Zr d 10% |
| ZrPo2 | 13.0 ± 0.2 | 13.2 | 1150 | Po s 97% |
| ZrPo2 | 29.0 ± 0.5 | 29.5 | 48000 | Po d 91% |

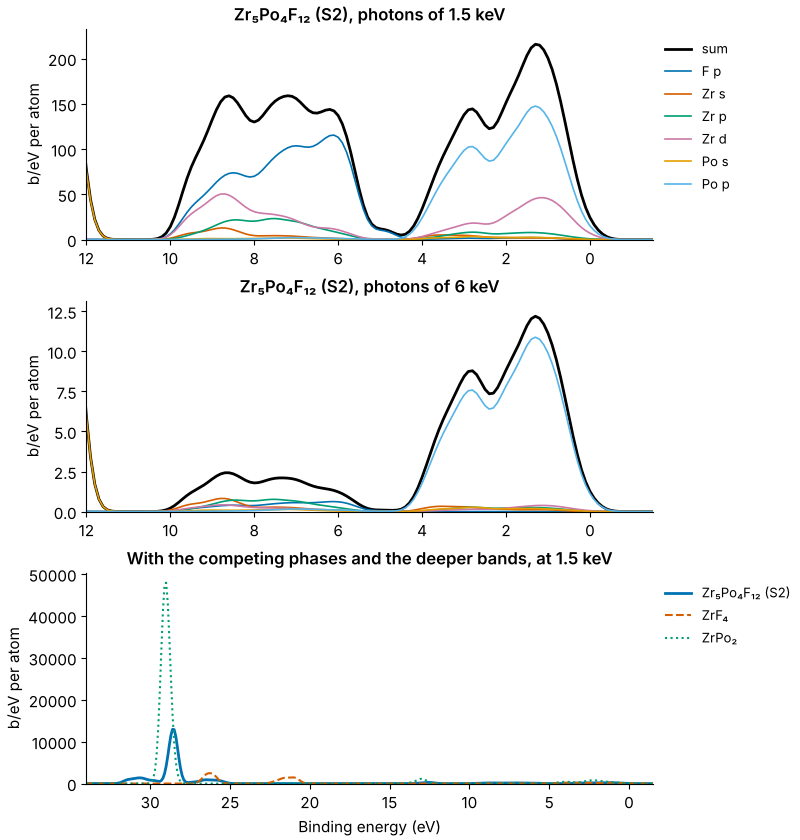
The valence photoemission of Zr5Po4F12 (S2) in r²SCAN without spin–orbit coupling, by orbital at two photon energies, and beside its competing phases. Each crystal's energies are counted from its own valence top, or Fermi level if it has no gap, and lines are drawn 0.6 eV wide. The first two panels are scaled to the upper band, so a deeper peak may run off them.


Each is the whole time from the start to the converged result. Like runs can differ several times over from one machine to another.

```
```

## X-ray absorption at the K edges of Zr5Po4F12, polymorph S2

At a K edge an X-ray lifts a 1s electron into the empty states that have p character at the same atom. The edge's place follows the atom's charge, and its shape the neighbours' arrangement, so it is a fingerprint of the site that needs no long-range order. An electron-loss spectrum at small angles has the same shape.

The hole pulls those states down, so it is put in. For each absorbing site a supercell is converged in r²SCAN at a cutoff of 450 eV, with the atoms held and one electron taken from that atom's 1s shell. With that density held, many more bands are found on a mesh at least as fine, and VASP sums the dipole transitions into the imaginary permittivity ε₂. It prints that multiplied by the factor CH_AMPLIFICATION, and the cross-section is σ = ωε₂V/c, with V the supercell's volume.

A transition's energy is the cost of making the hole, plus the empty level's own energy, which in a metal is counted from the Fermi level. That holds a constant of the absorber's PAW file, so only differences between crystals have meaning. The absorbing atom can have a fuller PAW file than the others, with its hole or without, so one supercell's energy and count of electrons can differ from one absorbing element to the next. The holes are made on sites that are picked to differ in the ground state's core levels and in neighbours, and each stands for the sites that are most like it in both. Quadrupole transitions, spin–orbit coupling, vibrations, multiplets and the hole's lifetime are left out.

Polymorph S2 has the space group P1 and 42 atoms in its cell. Taken as metals: ZrPo2.

For reference, ZrF4 and ZrPo2 are relaxed in the same way and put through the same calculation. They made up the lowest mixture of competing phases at 0 K in the learned potential of the structure search. DFT may favour another mixture, so a sample that split could hold other phases, with other spectra.

### Zr5Po4F12, polymorph S2

Within 0.02 Å its space group is P1, and its cell of 42 atoms has these vectors in Å, which fix x, y and z: a₁ = (7.7243, 0.0000, 0.0000); a₂ = (-3.8558, 7.7511, 0.0000); a₃ = (-1.9405, -3.4570, 13.8636). Each atom's number in VASP's tables for this cell (a supercell has its own), its site and its fractional coordinates are:

(This output is printed above, under “Core-level photoemission of Zr5Po4F12, polymorph S2”.)

(This table is printed above, under “Core-level photoemission of Zr5Po4F12, polymorph S2”.)

Its holes are made in a supercell of 84 atoms, in which a hole's images lie at least 8.7 Å away. The electron leaves the cell, whose charge a uniform background cancels.

With this electronic permittivity, from r²SCAN for independent particles, the images' energy is 0.181 eV.

```
  frequency dependent      REAL DIELECTRIC FUNCTION (independent particle, no local field effects) density-density
     E(ev)        X           Y           Z
  ------------------------------------------------
    0.000000   16.053271    6.126979    7.586083
```

Only the diagonal is shown and used.

A hole in F4's 1s shell, on a 3×2×2 mesh. The settings with the hole are below, and then the last cycles without it and with it.

(This output is printed above, under “Core-level photoemission of Zr5Po4F12, polymorph S2”.)

The transitions use 1264 bands on a 3×2×2 mesh, and are amplified 20000 times. These are VASP's rows round the strongest, with the energy in eV on its own scale and ε₂ along xx, yy and zz, cut of the off-diagonal columns, which aren't used:

```
    668.103100181226      0.002633356125      0.000038341277      0.002645025080
    668.129128910236      0.004068670718      0.000024208638      0.002008319573
    668.155157639246      0.025205095343      0.000015436267      0.004223415586
    668.181186368257      0.146860356844      0.000040791403      0.021626750698
    668.207215097267      0.511670028445      0.000136433704      0.074939434601
    668.233243826277      1.041736287662      0.000279018943      0.152519670480
    668.259272555287      1.238828307354      0.000333510559      0.181351444683
    668.285301284297      0.860901603868      0.000232642557      0.126015752222
    668.311330013307      0.349802859378      0.000094722925      0.051201029000
    668.337358742317      0.083152832594      0.000022518016      0.012171531738
    668.363387471327      0.011571338858      0.000003126445      0.001693947212
    668.389416200337      0.000943229671      0.000000253610      0.000138109326
    668.415444929347      0.000045065984      0.000000012024      0.000006600701
```

In the strongest row the mean of xx, yy and zz is 0.474, so before any further broadening σ = 668.3 eV × (0.474/20000) × 1660 Å³/(ħc = 1973.3 eV Å) = 1.33 Mb, as 1 Å² is 100 Mb. The table's scale differs from the bands' by a constant, and on theirs that row is at 4.88 eV.

With the PAW file's arbitrary constant, the hole changes the energy by (-1986.608) − (-1808.359) = -178.249 eV, and the lowest empty level is at 4.869 eV. So on the scale with that constant, which isn't the photon's energy, the transitions begin at -173.381 eV. This site stands for F4, F5, F10, F12, F16, F22.

A hole in F9's 1s shell, on a 3×2×2 mesh. The settings with the hole are below, and then the last cycles without it and with it.

(This output is printed above, under “Core-level photoemission of Zr5Po4F12, polymorph S2”.)

The transitions use 1264 bands on a 3×2×2 mesh, and are amplified 20000 times. These are VASP's rows round the strongest, with the energy in eV on its own scale and ε₂ along xx, yy and zz, cut of the off-diagonal columns, which aren't used:

```
    670.215975394350      0.619823911560      0.024910843863      0.043030886029
    670.241821846279      0.728896868427      0.019979651150      0.041574867171
    670.267668298208      0.771060998860      0.019783744494      0.046442762844
    670.293514750137      0.723111869076      0.023241452696      0.052047044077
    670.319361202066      0.682656038060      0.030176213048      0.056259306038
    670.345207653995      0.736288433027      0.039777201152      0.057716142459
    670.371054105924      0.814576756937      0.048542247377      0.052288551795
    670.396900557853      0.810428096205      0.052670938054      0.045869746798
    670.422747009781      0.722060713902      0.049823896640      0.054697696056
    670.448593461710      0.614682139622      0.040982431195      0.081422503177
    670.474439913639      0.531744038487      0.031368463715      0.104143531282
    670.500286365568      0.466172903113      0.024727018829      0.106237605828
    670.526132817497      0.406816426945      0.020948543609      0.102543306186
```

In the strongest row the mean of xx, yy and zz is 0.305, so before any further broadening σ = 670.4 eV × (0.305/20000) × 1660 Å³/(ħc = 1973.3 eV Å) = 0.86 Mb, as 1 Å² is 100 Mb. The table's scale differs from the bands' by a constant, and on theirs that row is at 6.99 eV.

With the PAW file's arbitrary constant, the hole changes the energy by (-1987.836) − (-1808.357) = -179.478 eV, and the lowest empty level is at 5.294 eV. So on the scale with that constant, which isn't the photon's energy, the transitions begin at -174.185 eV. This site stands for F2, F9, F21.

A hole in F17's 1s shell, on a 3×2×2 mesh. The settings with the hole are below, and then the last cycles without it and with it.

(This output is printed above, under “Core-level photoemission of Zr5Po4F12, polymorph S2”.)

The transitions use 1264 bands on a 3×2×2 mesh, and are amplified 20000 times. These are VASP's rows round the strongest, with the energy in eV on its own scale and ε₂ along xx, yy and zz, cut of the off-diagonal columns, which aren't used:

```
    669.267516666737      0.302058448596      0.255414501218      0.372554171884
    669.293496107990      0.257341471453      0.363248683048      0.305957389108
    669.319475549243      0.232327125353      0.464958938908      0.266839859570
    669.345454990496      0.254616241641      0.567684072406      0.266612590061
    669.371434431749      0.273648750295      0.708025614445      0.285758173894
    669.397413873002      0.244784051553      0.871788205291      0.355869362150
    669.423393314254      0.185407859702      0.938160407352      0.479950746064
    669.449372755507      0.131808064023      0.798688388933      0.562307541546
    669.475352196760      0.098457613051      0.559788553812      0.530359735859
    669.501331638013      0.082634611488      0.400683940332      0.419417446058
    669.527311079266      0.074444571795      0.343188323749      0.307490833938
    669.553290520519      0.066602564444      0.325934513497      0.251160560930
    669.579269961772      0.057412558449      0.322223757106      0.249768304553
```

In the strongest row the mean of xx, yy and zz is 0.535, so before any further broadening σ = 669.4 eV × (0.535/20000) × 1660 Å³/(ħc = 1973.3 eV Å) = 1.51 Mb, as 1 Å² is 100 Mb. The table's scale differs from the bands' by a constant, and on theirs that row is at 6.04 eV.

With the PAW file's arbitrary constant, the hole changes the energy by (-1986.111) − (-1808.356) = -177.755 eV, and the lowest empty level is at 5.131 eV. So on the scale with that constant, which isn't the photon's energy, the transitions begin at -172.624 eV. This site stands for F17, F23.

A hole in F19's 1s shell, on a 3×2×2 mesh. The hole pulls an empty level down to the valence top or below it, and the gap, which is negative if an empty level of one spin lies under a filled one of the other, goes from 0.59 to 0.06 eV. Electrons flow into that level, and the charge may spread. The settings with the hole are below, and then the last cycles without it and with it.

(This output is printed above, under “Core-level photoemission of Zr5Po4F12, polymorph S2”.)

The transitions use 1264 bands on a 3×2×2 mesh, and are amplified 20000 times. These are VASP's rows round the strongest, with the energy in eV on its own scale and ε₂ along xx, yy and zz, cut of the off-diagonal columns, which aren't used:

```
    669.899036954735      0.056503051522      0.756993467967      0.671341316353
    669.925056371510      0.053630894678      1.030051020489      0.671315265139
    669.951075788285      0.045680178661      1.173625011663      0.622521956653
    669.977095205061      0.043112416512      1.184733221862      0.541925430636
    670.003114621836      0.053925786722      1.284360035055      0.505612378657
    670.029134038612      0.071250098900      1.469823135423      0.517010244472
    670.055153455387      0.081797510341      1.485974791061      0.508160693597
    670.081172872162      0.087890520782      1.233156673151      0.456691538903
    670.107192288938      0.099637505699      0.868042929115      0.373100102920
    670.133211705713      0.108332864495      0.545069975206      0.267603889151
    670.159231122489      0.099804762866      0.329318646390      0.175779639081
    670.185250539264      0.081581571528      0.234325249573      0.133207478817
    670.211269956039      0.067391994878      0.223657449900      0.135896883407
```

In the strongest row the mean of xx, yy and zz is 0.692, so before any further broadening σ = 670.1 eV × (0.692/20000) × 1660 Å³/(ħc = 1973.3 eV Å) = 1.95 Mb, as 1 Å² is 100 Mb. The table's scale differs from the bands' by a constant, and on theirs that row is at 6.67 eV.

With the PAW file's arbitrary constant, the hole changes the energy by (-1987.045) − (-1808.367) = -178.678 eV, and the lowest empty level is at 4.811 eV. So on the scale with that constant, which isn't the photon's energy, the transitions begin at -173.866 eV. This site stands for F1, F3, F7, F13, F15, F19.

A hole in F24's 1s shell, on a 3×2×2 mesh. The settings with the hole are below, and then the last cycles without it and with it.

(This output is printed above, under “Core-level photoemission of Zr5Po4F12, polymorph S2”.)

The transitions use 1264 bands on a 3×2×2 mesh, and are amplified 20000 times. These are VASP's rows round the strongest, with the energy in eV on its own scale and ε₂ along xx, yy and zz, cut of the off-diagonal columns, which aren't used:

```
    668.113006516044      0.003982749779      0.000261377840      0.000017274418
    668.138868356121      0.002625172783      0.003252989431      0.000071027296
    668.164730196198      0.001045498629      0.033646669722      0.000656127106
    668.190592036276      0.000271242632      0.211895455832      0.004114197873
    668.216453876353      0.000126930079      0.801808509418      0.015567358865
    668.242315716430      0.000223190117      1.822373064913      0.035383897517
    668.268177556508      0.000316048893      2.485539776280      0.048260959772
    668.294039396585      0.000269342830      2.030524162254      0.039425657427
    668.319901236662      0.000136152199      0.991056436470      0.019242486414
    668.345763076739      0.000040721997      0.288174171404      0.005595160062
    668.371624916817      0.000007193253      0.049778575598      0.000966498648
    668.397486756894      0.000000749284      0.005094734401      0.000098921419
    668.423348596971      0.000000046099      0.000308249559      0.000005985362
```

In the strongest row the mean of xx, yy and zz is 0.845, so before any further broadening σ = 668.3 eV × (0.845/20000) × 1660 Å³/(ħc = 1973.3 eV Å) = 2.37 Mb, as 1 Å² is 100 Mb. The table's scale differs from the bands' by a constant, and on theirs that row is at 4.89 eV.

With the PAW file's arbitrary constant, the hole changes the energy by (-1986.711) − (-1808.360) = -178.351 eV, and the lowest empty level is at 4.875 eV. So on the scale with that constant, which isn't the photon's energy, the transitions begin at -173.476 eV. This site stands for F6, F8, F11, F14, F18, F20, F24.

A hole in Zr1's 1s shell, on a 3×2×2 mesh. The settings with the hole are below, and then the last cycles without it and with it.

```
ENCUT = 450
LREAL = Auto
NBANDS = 349
ISMEAR = 0
SIGMA = 0.03
METAGGA = R2SCAN
ICORELEVEL = 2
CLNT = 2
CLN = 1
CLL = 0
CLZ = 1
NELECT = 672.0

       N       E                     dE             d eps       ncg     rms          rms(c)
DAV:   7    -0.181015076863E+04   -0.10414E-03   -0.57559E-04  5224   0.601E-02    0.565E-02
DAV:   8    -0.181015073362E+04    0.35011E-04   -0.13286E-04  3200   0.388E-02
   1 F= -.18101507E+04 E0= -.18101507E+04  d E =-.267168E-16
the core state eigenenergies are
  49-  1s -17903.9400  2s  -2492.2815  2p  -2226.7134  3s   -409.8642  3p   -322.0611
       3d   -177.6330

       N       E                     dE             d eps       ncg     rms          rms(c)
DAV:  19    -0.159404935119E+04    0.54966E-04   -0.12581E-03  4408   0.398E-02    0.151E-01
DAV:  20    -0.159404931030E+04    0.40891E-04   -0.13406E-04  3544   0.264E-02
   1 F= -.15940493E+04 E0= -.15940493E+04  d E =-.113890E-09
```

The transitions use 1264 bands on a 3×2×2 mesh, and are amplified 1e+07 times. These are VASP's rows round the strongest, with the energy in eV on its own scale and ε₂ along xx, yy and zz, cut of the off-diagonal columns, which aren't used:

```
  17830.740538267775      0.084659940183      0.133296903319      0.155598900449
  17830.765561429518      0.099851271764      0.145195330743      0.185304904476
  17830.790584591265      0.113140948815      0.152129284008      0.194765986308
  17830.815607753007      0.129565811827      0.136278105019      0.194298655968
  17830.840630914750      0.166490412800      0.111846956389      0.223378286216
  17830.865654076493      0.228194369075      0.109279535593      0.286494928139
  17830.890677238236      0.270870173924      0.126105843610      0.330599211717
  17830.915700399983      0.255022562760      0.132536950568      0.314241929462
  17830.940723561725      0.205738340791      0.115924620936      0.266269246325
  17830.965746723468      0.167394209144      0.088420451874      0.222016023445
  17830.990769885211      0.151292736686      0.069987499828      0.172992652406
  17831.015793046958      0.145167955947      0.071873676880      0.123077362367
  17831.040816208701      0.145789097898      0.086219646695      0.102328848747
```

In the strongest row the mean of xx, yy and zz is 0.243, so before any further broadening σ = 17830.9 eV × (0.243/1e+07) × 1660 Å³/(ħc = 1973.3 eV Å) = 0.0364 Mb, as 1 Å² is 100 Mb. The table's scale differs from the bands' by a constant, and on theirs that row is at 11.97 eV.

With the PAW file's arbitrary constant, the hole changes the energy by (-1594.049) − (-1810.151) = 216.101 eV, and the lowest empty level is at 4.770 eV. So on the scale with that constant, which isn't the photon's energy, the transitions begin at 220.871 eV. This site stands for Zr1, Zr6.

A hole in Zr3's 1s shell, on a 3×2×2 mesh. The hole pulls an empty level down to the valence top or below it, and the gap, which is negative if an empty level of one spin lies under a filled one of the other, goes from 0.59 to 0.01 eV. Electrons flow into that level, and the charge may spread. The settings with the hole are below, and then the last cycles without it and with it.

```
ENCUT = 450
LREAL = Auto
NBANDS = 349
ISMEAR = 0
SIGMA = 0.03
METAGGA = R2SCAN
ICORELEVEL = 2
CLNT = 2
CLN = 1
CLL = 0
CLZ = 1
NELECT = 672.0

       N       E                     dE             d eps       ncg     rms          rms(c)
DAV:   7    -0.181018161567E+04   -0.44361E-04   -0.11458E-03  5688   0.833E-02    0.475E-02
DAV:   8    -0.181018155804E+04    0.57630E-04   -0.15718E-04  3352   0.388E-02
   1 F= -.18101816E+04 E0= -.18101816E+04  d E =-.874965E-14
the core state eigenenergies are
  49-  1s -17906.2260  2s  -2494.7599  2p  -2229.1825  3s   -412.2795  3p   -324.4782
       3d   -180.0663

       N       E                     dE             d eps       ncg     rms          rms(c)
DAV:  37    -0.159105108055E+04    0.83548E-03   -0.90654E-04  5720   0.710E-02    0.426E-01
DAV:  38    -0.159105111858E+04   -0.38025E-04   -0.14968E-04  3528   0.248E-02
   1 F= -.15910511E+04 E0= -.15910428E+04  d E =-.166231E-01
```

The transitions use 1264 bands on a 3×2×2 mesh, and are amplified 1e+07 times. These are VASP's rows round the strongest, with the energy in eV on its own scale and ε₂ along xx, yy and zz, cut of the off-diagonal columns, which aren't used:

```
  17840.235712184549      0.091349293563      0.301773826283      0.207844140674
  17840.260770277877      0.125141133881      0.307954423504      0.246383903994
  17840.285828371208      0.172945418860      0.295752687565      0.270033881704
  17840.310886464536      0.200100437405      0.270355013816      0.271357000746
  17840.335944557864      0.204396301203      0.245900886296      0.268365604967
  17840.361002651192      0.219284651766      0.243094844411      0.277669506588
  17840.386060744520      0.247241581336      0.247203827844      0.275173421171
  17840.411118837852      0.254372959504      0.239935286652      0.240830102991
  17840.436176931180      0.235256643536      0.236785303053      0.197996890597
  17840.461235024508      0.213385096153      0.244033012053      0.173505785579
  17840.486293117836      0.190469028627      0.242577016982      0.170690862143
  17840.511351211167      0.160242002349      0.224301519555      0.175055558182
  17840.536409304495      0.136241509428      0.208310562998      0.168049471158
```

In the strongest row the mean of xx, yy and zz is 0.257, so before any further broadening σ = 17840.4 eV × (0.257/1e+07) × 1660 Å³/(ħc = 1973.3 eV Å) = 0.0385 Mb, as 1 Å² is 100 Mb. The table's scale differs from the bands' by a constant, and on theirs that row is at 21.46 eV.

With the PAW file's arbitrary constant, the hole changes the energy by (-1591.043) − (-1810.182) = 219.139 eV, and the lowest empty level is at 4.355 eV. So on the scale with that constant, which isn't the photon's energy, the transitions begin at 223.494 eV. This site stands for Zr3, Zr8.

A hole in Zr4's 1s shell, on a 3×2×2 mesh. The hole pulls an empty level down to the valence top or below it, and the gap, which is negative if an empty level of one spin lies under a filled one of the other, goes from 0.59 to 0.03 eV. Electrons flow into that level, and the charge may spread. The settings with the hole are below, and then the last cycles without it and with it.

```
ENCUT = 450
LREAL = Auto
NBANDS = 349
ISMEAR = 0
SIGMA = 0.03
METAGGA = R2SCAN
ICORELEVEL = 2
CLNT = 2
CLN = 1
CLL = 0
CLZ = 1
NELECT = 672.0

       N       E                     dE             d eps       ncg     rms          rms(c)
DAV:   7    -0.181017403913E+04   -0.12459E-03   -0.14199E-03  6048   0.911E-02    0.458E-02
DAV:   8    -0.181017399256E+04    0.46570E-04   -0.13836E-04  3208   0.372E-02
   1 F= -.18101740E+04 E0= -.18101740E+04  d E =-.953959E-18
the core state eigenenergies are
  49-  1s -17905.6149  2s  -2494.0935  2p  -2228.5195  3s   -411.6146  3p   -323.8127
       3d   -179.3972

       N       E                     dE             d eps       ncg     rms          rms(c)
DAV:  37    -0.159184940649E+04   -0.24036E-03   -0.46357E-04  4600   0.389E-02    0.161E-01
DAV:  38    -0.159184938580E+04    0.20697E-04   -0.19901E-04  4120   0.254E-02
   1 F= -.15918494E+04 E0= -.15918470E+04  d E =-.482504E-02
```

The transitions use 1264 bands on a 3×2×2 mesh, and are amplified 1e+07 times. These are VASP's rows round the strongest, with the energy in eV on its own scale and ε₂ along xx, yy and zz, cut of the off-diagonal columns, which aren't used:

```
  17842.620421798129      0.154403536413      0.106397296803      0.197753795307
  17842.645474386700      0.152253806777      0.108957834574      0.169779402744
  17842.670526975275      0.136835511303      0.108363007974      0.143275128938
  17842.695579563846      0.126689077145      0.101119923277      0.145063849040
  17842.720632152421      0.131830783531      0.098512436504      0.184141618526
  17842.745684740992      0.150106970881      0.111469589626      0.241824317102
  17842.770737329567      0.164831799900      0.128786439320      0.275117175993
  17842.795789918138      0.149250341321      0.125760857997      0.257491199674
  17842.820842506713      0.112088012544      0.100457537955      0.208910376456
  17842.845895095285      0.093511077454      0.076336569272      0.167381608276
  17842.870947683859      0.103105114322      0.067580837642      0.149695972147
  17842.896000272431      0.112097223813      0.065659289702      0.142924563429
  17842.921052861006      0.102880704956      0.062221080876      0.133357827093
```

In the strongest row the mean of xx, yy and zz is 0.19, so before any further broadening σ = 17842.8 eV × (0.19/1e+07) × 1660 Å³/(ħc = 1973.3 eV Å) = 0.0285 Mb, as 1 Å² is 100 Mb. The table's scale differs from the bands' by a constant, and on theirs that row is at 23.85 eV.

With the PAW file's arbitrary constant, the hole changes the energy by (-1591.847) − (-1810.174) = 218.327 eV, and the lowest empty level is at 4.417 eV. So on the scale with that constant, which isn't the photon's energy, the transitions begin at 222.744 eV. This site stands for Zr2, Zr4, Zr7, Zr9.

A hole in Zr5's 1s shell, on a 3×2×2 mesh. The settings with the hole are below, and then the last cycles without it and with it.

```
ENCUT = 450
LREAL = Auto
NBANDS = 349
ISMEAR = 0
SIGMA = 0.03
METAGGA = R2SCAN
ICORELEVEL = 2
CLNT = 2
CLN = 1
CLL = 0
CLZ = 1
NELECT = 672.0

       N       E                     dE             d eps       ncg     rms          rms(c)
DAV:   7    -0.181016293350E+04   -0.11941E-03   -0.11086E-03  5936   0.815E-02    0.441E-02
DAV:   8    -0.181016289889E+04    0.34609E-04   -0.13131E-04  3200   0.350E-02
   1 F= -.18101629E+04 E0= -.18101629E+04  d E =-.358858E-13
the core state eigenenergies are
  49-  1s -17904.9405  2s  -2493.3549  2p  -2227.7828  3s   -410.9249  3p   -323.1225
       3d   -178.7000

       N       E                     dE             d eps       ncg     rms          rms(c)
DAV:  19    -0.159295862204E+04    0.72535E-04   -0.16257E-03  5512   0.784E-02    0.985E-02
DAV:  20    -0.159295862567E+04   -0.36289E-05   -0.26220E-04  3808   0.316E-02
   1 F= -.15929586E+04 E0= -.15929586E+04  d E =-.823504E-10
```

The transitions use 1264 bands on a 3×2×2 mesh, and are amplified 1e+07 times. These are VASP's rows round the strongest, with the energy in eV on its own scale and ε₂ along xx, yy and zz, cut of the off-diagonal columns, which aren't used:

```
  17842.380449411066      0.080753457718      0.053205001538      0.120446151260
  17842.405487553071      0.102690046509      0.066545507804      0.136153917241
  17842.430525695079      0.113015751000      0.074255316098      0.152986180799
  17842.455563837088      0.113048315856      0.074663814236      0.163647631366
  17842.480601979092      0.116725812356      0.079319405563      0.175798262017
  17842.505640121100      0.131162309685      0.092235770331      0.198675831122
  17842.530678263105      0.151734118033      0.099907861544      0.211729121112
  17842.555716405113      0.161244242027      0.091692905104      0.191130573233
  17842.580754547118      0.147489104068      0.076258564535      0.154460071988
  17842.605792689126      0.125883032985      0.070770178399      0.130429980627
  17842.630830831135      0.124497708501      0.083927170975      0.123406186261
  17842.655868973139      0.148074891619      0.104231731962      0.122951118479
  17842.680907115147      0.168480590059      0.109424822002      0.120691621092
```

In the strongest row the mean of xx, yy and zz is 0.154, so before any further broadening σ = 17842.5 eV × (0.154/1e+07) × 1660 Å³/(ħc = 1973.3 eV Å) = 0.0232 Mb, as 1 Å² is 100 Mb. The table's scale differs from the bands' by a constant, and on theirs that row is at 23.61 eV.

With the PAW file's arbitrary constant, the hole changes the energy by (-1592.959) − (-1810.163) = 217.204 eV, and the lowest empty level is at 4.675 eV. So on the scale with that constant, which isn't the photon's energy, the transitions begin at 221.879 eV. This site stands for Zr5, Zr10.

### ZrF4, a competing phase

Within 0.02 Å its space group is P42/m, and its cell of 40 atoms has these vectors in Å, which fix x, y and z: a₁ = (0.0000, 0.0000, 7.7024); a₂ = (7.8829, 0.0000, 0.0000); a₃ = (0.0000, 7.8829, 0.0000). Each atom's number in VASP's tables for this cell (a supercell has its own), its site and its fractional coordinates are:

(This output is printed above, under “Core-level photoemission of Zr5Po4F12, polymorph S2”.)

(This table is printed above, under “Core-level photoemission of Zr5Po4F12, polymorph S2”.)

Its holes are made in a supercell of 80 atoms, in which a hole's images lie at least 11.0 Å away. The electron leaves the cell, whose charge a uniform background cancels.

With this electronic permittivity, from r²SCAN for independent particles, the images' energy is 0.772 eV.

(This output is printed above, under “Core-level photoemission of Zr5Po4F12, polymorph S2”.)

A hole in F1's 1s shell, on a 2×2×2 mesh. The settings with the hole are below, and then the last cycles without it and with it.

(This output is printed above, under “Core-level photoemission of Zr5Po4F12, polymorph S2”.)

The transitions use 864 bands on a 3×3×3 mesh, and are amplified 20000 times. These are VASP's rows round the strongest, with the energy in eV on its own scale and ε₂ along xx, yy and zz, cut of the off-diagonal columns, which aren't used:

```
    670.111719286550      0.067914117010      0.418706500511      0.368602826478
    670.137945793838      0.071617902507      0.354043320798      0.403524998628
    670.164172301125      0.053432006260      0.230876805709      0.736001428610
    670.190398808413      0.044845805691      0.184360507185      1.963313571875
    670.216625315700      0.073580495101      0.262967680762      4.437552208457
    670.242851822987      0.141214430091      0.385070948801      7.305079875027
    670.269078330275      0.239755360595      0.472496846854      8.685696539730
    670.295304837562      0.371035192450      0.531973441471      7.484644782257
    670.321531344850      0.526357411581      0.574835805271      4.751028014685
    670.347757852137      0.640764436254      0.560528570244      2.409026847298
    670.373984359425      0.652626170547      0.494378331271      1.251999852783
    670.400210866712      0.614241995696      0.430717831181      0.936371985509
    670.426437374000      0.592299267979      0.376049234282      0.874757606587
```

In the strongest row the mean of xx, yy and zz is 3.13, so before any further broadening σ = 670.3 eV × (3.13/20000) × 957 Å³/(ħc = 1973.3 eV Å) = 5.09 Mb, as 1 Å² is 100 Mb. The table's scale differs from the bands' by a constant, and on theirs that row is at 6.89 eV.

With the PAW file's arbitrary constant, the hole changes the energy by (-1065.457) − (-886.293) = -179.164 eV, and the lowest empty level is at 5.541 eV. So on the scale with that constant, which isn't the photon's energy, the transitions begin at -173.623 eV. This site stands for F1, F3, F4.

A hole in F2's 1s shell, on a 2×2×2 mesh. The settings with the hole are below, and then the last cycles without it and with it.

(This output is printed above, under “Core-level photoemission of Zr5Po4F12, polymorph S2”.)

The transitions use 864 bands on a 3×3×3 mesh, and are amplified 20000 times. These are VASP's rows round the strongest, with the energy in eV on its own scale and ε₂ along xx, yy and zz, cut of the off-diagonal columns, which aren't used:

```
    670.312106350264      0.419655015894      2.492702624513      0.129157191241
    670.338329484253      0.389512085931      3.204848207106      0.094782244840
    670.364552618243      0.375404053799      3.558753631027      0.085031327482
    670.390775752232      0.349856683420      3.465007820524      0.097914491289
    670.416998886222      0.311451623964      3.502493908506      0.127989640192
    670.443222020211      0.283637715780      3.879751419502      0.162823526942
    670.469445154201      0.263651104444      3.986095950409      0.177629024567
    670.495668288190      0.246031035324      3.324511931943      0.157329203737
    670.521891422180      0.262433083429      2.310083722710      0.120848065934
    670.548114556169      0.320546718192      1.578254408992      0.098006140444
    670.574337690158      0.358057283093      1.208581985296      0.091760098795
    670.600560824148      0.344225040703      0.976479183718      0.085222522554
    670.626783958137      0.363535383854      0.762999604367      0.073794528572
```

In the strongest row the mean of xx, yy and zz is 1.48, so before any further broadening σ = 670.5 eV × (1.48/20000) × 957 Å³/(ħc = 1973.3 eV Å) = 2.4 Mb, as 1 Å² is 100 Mb. The table's scale differs from the bands' by a constant, and on theirs that row is at 7.09 eV.

With the PAW file's arbitrary constant, the hole changes the energy by (-1065.252) − (-886.286) = -178.966 eV, and the lowest empty level is at 5.341 eV. So on the scale with that constant, which isn't the photon's energy, the transitions begin at -173.625 eV. This site stands for F2.

A hole in F6's 1s shell, on a 2×2×2 mesh. The settings with the hole are below, and then the last cycles without it and with it.

(This output is printed above, under “Core-level photoemission of Zr5Po4F12, polymorph S2”.)

The transitions use 864 bands on a 3×3×3 mesh, and are amplified 20000 times. These are VASP's rows round the strongest, with the energy in eV on its own scale and ε₂ along xx, yy and zz, cut of the off-diagonal columns, which aren't used:

```
    668.712761394989      0.000664482116      0.000021568826      0.107074444450
    668.738975034861      0.005599478551      0.000199241102      0.105866745619
    668.765188674734      0.065310776402      0.002349962642      0.060498507708
    668.791402314606      0.472720947207      0.017021679716      0.019988038556
    668.817615954479      1.983626152605      0.071443602812      0.003846108509
    668.843829594351      4.810253374737      0.173290051660      0.000498579715
    668.870043234224      6.740549067393      0.242889732309      0.000134482650
    668.896256874096      5.458469745110      0.196743170480      0.000086849284
    668.922470513969      2.554630973905      0.092104036534      0.000039548936
    668.948684153841      0.691037820876      0.024921893097      0.000010505867
    668.974897793714      0.108050741532      0.003898008382      0.000001611974
    669.001111433586      0.009766588346      0.000352452699      0.000000142797
    669.027325073458      0.000510369717      0.000018424382      0.000000007303
```

In the strongest row the mean of xx, yy and zz is 2.33, so before any further broadening σ = 668.9 eV × (2.33/20000) × 957 Å³/(ħc = 1973.3 eV Å) = 3.78 Mb, as 1 Å² is 100 Mb. The table's scale differs from the bands' by a constant, and on theirs that row is at 5.49 eV.

With the PAW file's arbitrary constant, the hole changes the energy by (-1064.865) − (-886.283) = -178.583 eV, and the lowest empty level is at 5.338 eV. So on the scale with that constant, which isn't the photon's energy, the transitions begin at -173.244 eV. This site stands for F5, F6.

A hole in Zr1's 1s shell, on a 2×2×2 mesh. The settings with the hole are below, and then the last cycles without it and with it.

```
ENCUT = 450
LREAL = Auto
NBANDS = 332
ISMEAR = 0
SIGMA = 0.03
METAGGA = R2SCAN
ICORELEVEL = 2
CLNT = 2
CLN = 1
CLL = 0
CLZ = 1
NELECT = 640.0

       N       E                     dE             d eps       ncg     rms          rms(c)
DAV:   7    -0.888112324137E+03   -0.12849E-03   -0.85049E-04  5744   0.739E-02    0.856E-02
DAV:   8    -0.888112274109E+03    0.50028E-04   -0.76573E-04  5344   0.786E-02
   1 F= -.88811227E+03 E0= -.88811227E+03  d E =-.857650E-18
the core state eigenenergies are
  65-  1s -17905.6812  2s  -2494.2174  2p  -2228.6407  3s   -411.7182  3p   -323.9168
       3d   -179.5063

       N       E                     dE             d eps       ncg     rms          rms(c)
DAV:  11    -0.667862061082E+03    0.44665E-03   -0.61009E-03  5344   0.247E-01    0.764E-02
DAV:  12    -0.667862039821E+03    0.21261E-04   -0.62685E-04  5272   0.646E-02
   1 F= -.66786204E+03 E0= -.66786204E+03  d E =-.969103E-44
```

The transitions use 864 bands on a 3×3×3 mesh, and are amplified 1e+07 times. These are VASP's rows round the strongest, with the energy in eV on its own scale and ε₂ along xx, yy and zz, cut of the off-diagonal columns, which aren't used:

```
  17839.703762093584      0.548455538249      0.209990090100      0.257159926641
  17839.728895570577      0.397889359581      0.198516756139      0.238182962053
  17839.754029047574      0.295801586408      0.190745286847      0.225747490918
  17839.779162524566      0.271693876276      0.204365662586      0.235652586601
  17839.804296001559      0.330064408941      0.257965989364      0.286596286410
  17839.829429478556      0.448264384729      0.311620354743      0.370073222913
  17839.854562955548      0.544352470557      0.306787132640      0.426728594321
  17839.879696432545      0.567423525016      0.257607239172      0.399944708809
  17839.904829909538      0.541186842110      0.214307466783      0.311666699268
  17839.929963386530      0.496421582573      0.200951434237      0.239328133203
  17839.955096863527      0.451349980608      0.220586777111      0.211209569278
  17839.980230340519      0.437458120855      0.262710364932      0.203083773858
  17840.005363817516      0.472158217227      0.301030407598      0.201567560194
```

In the strongest row the mean of xx, yy and zz is 0.426, so before any further broadening σ = 17839.9 eV × (0.426/1e+07) × 957 Å³/(ħc = 1973.3 eV Å) = 0.0369 Mb, as 1 Å² is 100 Mb. The table's scale differs from the bands' by a constant, and on theirs that row is at 20.93 eV.

With the PAW file's arbitrary constant, the hole changes the energy by (-667.862) − (-888.112) = 220.250 eV, and the lowest empty level is at 2.196 eV. So on the scale with that constant, which isn't the photon's energy, the transitions begin at 222.447 eV. This site stands for Zr1.

### ZrPo2, a competing phase

Within 0.02 Å its space group is P-3m1, and its cell of 3 atoms has these vectors in Å, which fix x, y and z: a₁ = (4.0547, 0.0000, 0.0000); a₂ = (-2.0273, 3.5114, 0.0000); a₃ = (0.0000, 0.0000, 6.9980). Each atom's number in VASP's tables for this cell (a supercell has its own), its site and its fractional coordinates are:

```
  1 Zr1   0.00000 0.00000 0.00000
  2 Po1   0.33333 0.66667 0.73326
  3 Po1   0.66667 0.33333 0.26674
```

| Site | Atoms in the cell | Neighbours (within 1.2 times either atom's nearest, as they are or scaled by covalent radii, with no atom but hydrogen between; a cation among anions lists only those) |
| --- | --- | --- |
| Zr1 | 1 | 6 Po at 2.99 Å |
| Po1 | 2 | 3 Zr at 2.99 Å |

Its holes are made in a supercell of 36 atoms, in which a hole's images lie at least 10.7 Å away. It has no gap, so the electron stays in the cell, at the Fermi level.

A hole in Zr1's 1s shell, on a 3×3×3 mesh. The settings with the hole are below, and then the last cycles without it and with it.

```
ENCUT = 450
LREAL = Auto
NBANDS = 161
ISMEAR = 0
SIGMA = 0.1
METAGGA = R2SCAN
ICORELEVEL = 2
CLNT = 1
CLN = 1
CLL = 0
CLZ = 1
NELECT = 289.0

       N       E                     dE             d eps       ncg     rms          rms(c)
DAV:   7    -0.172927256584E+04   -0.11710E-03   -0.55816E-04  5958   0.572E-02    0.443E-02
DAV:   8    -0.172927257945E+04   -0.13603E-04   -0.97649E-05  3564   0.373E-02
   1 F= -.17292726E+04 E0= -.17292415E+04  d E =-.621358E-01
the core state eigenenergies are
   1-  1s -17902.7086  2s  -2491.0609  2p  -2225.4915  3s   -408.6591  3p   -320.8561
       3d   -176.4279

       N       E                     dE             d eps       ncg     rms          rms(c)
DAV:  16    -0.150854737894E+04   -0.98688E-04   -0.71953E-04  5742   0.519E-02    0.126E-01
DAV:  17    -0.150854737482E+04    0.41143E-05   -0.94446E-05  3582   0.246E-02
   1 F= -.15085474E+04 E0= -.15085134E+04  d E =-.678575E-01
```

The transitions use 840 bands on a 4×4×4 mesh, and are amplified 1e+07 times. These are VASP's rows round the strongest, with the energy in eV on its own scale and ε₂ along xx, yy and zz, cut of the off-diagonal columns, which aren't used:

```
  17832.749773114738      0.241652090749      0.197073681503      0.198821483442
  17832.774774430643      0.231334405672      0.167090702995      0.217634610798
  17832.799775746553      0.204967355678      0.160450764250      0.230778597442
  17832.824777062458      0.202547528055      0.174679079692      0.231990443769
  17832.849778378364      0.250100160637      0.221579377974      0.249896447780
  17832.874779694270      0.316400830688      0.291859173920      0.286743655925
  17832.899781010176      0.337877300193      0.335490986438      0.308161193393
  17832.924782326081      0.310037309998      0.316680155476      0.300222101684
  17832.949783641987      0.277539315880      0.267687743398      0.280564057686
  17832.974784957893      0.261248454061      0.243669264829      0.272792584457
  17832.999786273802      0.262024530466      0.249447527620      0.280929109183
  17833.024787589708      0.276201306093      0.269572316975      0.286860008659
  17833.049788905613      0.292965018844      0.306401441425      0.280260787159
```

In the strongest row the mean of xx, yy and zz is 0.327, so before any further broadening σ = 17832.9 eV × (0.327/1e+07) × 1196 Å³/(ħc = 1973.3 eV Å) = 0.0354 Mb, as 1 Å² is 100 Mb. The table's scale differs from the bands' by a constant, and on theirs that row is at 13.98 eV.

With the PAW file's arbitrary constant, the hole changes the energy by (-1508.513) − (-1729.242) = 220.728 eV, and the lowest empty level is at 6.101 eV, with the Fermi level at 6.087. So on the scale with that constant, which isn't the photon's energy, the transitions begin at 220.743 eV. This site stands for Zr1.

### The spectra

Each is the mean over directions and sites, broadened by a Gaussian of 0.7 eV and a Lorentzian of 0.4 eV. Energies are counted from where the reference's curve first reaches half its greatest height. Two crystals' maxima need not be the same features. So the reference's whole curve is moved, in steps of 0.01 eV up to 4 either way, and scaled, until it fits the other best by least squares, leaving out the last 4 eV. The misfit is the root mean square of what is left, as a share of the curve's own, and the shift is given only where that is under 15%. Transitions are kept up to 20 eV above the lowest empty level, or until bands run out, so an edge with weak low states ends soon after its main peak. A charged cell's images would raise a tightly bound final state by their energy and lower a free one by as much, so they aren't corrected for. The error bar is the largest of the difference between two crystals' image energies, the fit's own uncertainty, taken as half the range of shifts whose misfit is within a tenth of the best, and the spectra's step of 0.05 eV. Po's edge in Zr5Po4F12 wasn't calculated. In S2 these sites' edges stand in for their element's other sites: F4, F9, F17, F19 and F24 (of 24 sites); Zr1, Zr3, Zr4 and Zr5 (of 10 sites). A hole on F closes or all but closes the gap in Zr5Po4F12, so its charge may spread there. A hole on Zr closes or all but closes the gap in Zr5Po4F12, so its charge may spread there. Transitions were kept up to at most 20 eV above the lowest empty level, and these curves end within 1 eV of their highest point: Zr's in Zr5Po4F12 (S2) and ZrF4. So their main peak may be missing from the maxima, and a zero that one of them sets is only at half the height that it had reached.

#### F

The curves' zero, the half height of ZrF4's, lies at -172.95 eV on the scale with the file's constant. The cross-sections are in Mb per atom.

| Energy (eV) | Zr5Po4F12 (S2) | ZrF4 |
| --- | --- | --- |
| -4.25 | 0.00328 | 0.00357 |
| -4.00 | 0.00393 | 0.00415 |
| -3.75 | 0.00468 | 0.00481 |
| -3.50 | 0.00553 | 0.00561 |
| -3.25 | 0.0065 | 0.00656 |
| -3.00 | 0.00768 | 0.00769 |
| -2.75 | 0.00916 | 0.00912 |
| -2.50 | 0.0111 | 0.011 |
| -2.25 | 0.014 | 0.0135 |
| -2.00 | 0.0184 | 0.0171 |
| -1.75 | 0.0266 | 0.023 |
| -1.50 | 0.0431 | 0.0341 |
| -1.25 | 0.0744 | 0.0577 |
| -1.00 | 0.121 | 0.102 |
| -0.75 | 0.176 | 0.165 |
| -0.50 | 0.225 | 0.23 |
| -0.25 | 0.27 | 0.287 |
| +0.00 | 0.327 | 0.345 |
| +0.25 | 0.401 | 0.438 |
| +0.50 | 0.468 | 0.574 |
| +0.75 | 0.504 | 0.668 |
| +1.00 | 0.504 | 0.64 |
| +1.25 | 0.485 | 0.532 |
| +1.50 | 0.466 | 0.43 |
| +1.75 | 0.449 | 0.363 |
| +2.00 | 0.421 | 0.319 |
| +2.25 | 0.374 | 0.288 |
| +2.50 | 0.313 | 0.261 |
| +2.75 | 0.254 | 0.233 |
| +3.00 | 0.205 | 0.205 |
| +3.25 | 0.171 | 0.179 |
| +3.50 | 0.148 | 0.153 |
| +3.75 | 0.13 | 0.133 |
| +4.00 | 0.119 | 0.118 |
| +4.25 | 0.118 | 0.11 |
| +4.50 | 0.128 | 0.11 |
| +4.75 | 0.148 | 0.121 |
| +5.00 | 0.176 | 0.138 |
| +5.25 | 0.204 | 0.16 |
| +5.50 | 0.232 | 0.187 |
| +5.75 | 0.256 | 0.218 |
| +6.00 | 0.274 | 0.252 |
| +6.25 | 0.285 | 0.288 |
| +6.50 | 0.289 | 0.322 |
| +6.75 | 0.291 | 0.346 |
| +7.00 | 0.294 | 0.359 |
| +7.25 | 0.296 | 0.368 |
| +7.50 | 0.297 | 0.38 |
| +7.75 | 0.302 | 0.404 |
| +8.00 | 0.312 | 0.442 |
| +8.25 | 0.325 | 0.482 |
| +8.50 | 0.34 | 0.51 |
| +8.75 | 0.357 | 0.516 |
| +9.00 | 0.376 | 0.503 |
| +9.25 | 0.398 | 0.478 |
| +9.50 | 0.422 | 0.451 |
| +9.75 | 0.446 | 0.431 |
| +10.00 | 0.472 | 0.426 |
| +10.25 | 0.497 | 0.431 |
| +10.50 | 0.523 | 0.436 |
| +10.75 | 0.548 | 0.437 |
| +11.00 | 0.564 | 0.437 |
| +11.25 | 0.565 | 0.443 |
| +11.50 | 0.553 | 0.456 |
| +11.75 | 0.534 | 0.475 |
| +12.00 | 0.514 | 0.494 |
| +12.25 | 0.5 | 0.5 |
| +12.50 | 0.489 | 0.487 |
| +12.75 | 0.476 | 0.459 |
| +13.00 | 0.457 | 0.428 |
| +13.25 | 0.433 | 0.409 |
| +13.50 | 0.412 | 0.401 |
| +13.75 | 0.398 | 0.398 |
| +14.00 | 0.388 | 0.397 |
| +14.25 | 0.382 | 0.404 |
| +14.50 | 0.378 | 0.419 |
| +14.75 | 0.376 | 0.432 |
| +15.00 | 0.376 | 0.434 |
| +15.25 | 0.378 | 0.424 |
| +15.50 | 0.378 | 0.406 |
| +15.75 | 0.377 | 0.385 |
| +16.00 | 0.373 | 0.363 |
| +16.25 | 0.367 | 0.34 |
| +16.50 | 0.358 | 0.318 |
| +16.75 | 0.346 | 0.303 |
| +17.00 | 0.333 | 0.293 |
| +17.25 | 0.319 | 0.285 |
| +17.50 | 0.305 | 0.275 |
| +17.75 |  | 0.264 |
| +18.00 |  | 0.252 |

#### Zr

The curves' zero, the half height of ZrF4's, lies at 237.02 eV on the scale with the file's constant. The cross-sections are in Mb per atom.

| Energy (eV) | Zr5Po4F12 (S2) | ZrF4 | ZrPo2 |
| --- | --- | --- | --- |
| -19.25 | 0 | 0 | 0 |
| -19.00 | 0 | 0 | 0 |
| -18.75 | 0 | 0 | 0 |
| -18.50 | 0 | 0 | 0.000027 |
| -18.25 | 0.0000186 | 0 | 0.0000332 |
| -18.00 | 0.0000229 | 0 | 0.0000411 |
| -17.75 | 0.0000288 | 0 | 0.0000513 |
| -17.50 | 0.0000381 | 0 | 0.0000666 |
| -17.25 | 0.0000548 | 0 | 0.000094 |
| -17.00 | 0.0000877 | 0 | 0.000149 |
| -16.75 | 0.000149 | 0 | 0.00026 |
| -16.50 | 0.000248 | 0 | 0.000452 |
| -16.25 | 0.000363 | 0 | 0.000703 |
| -16.00 | 0.000434 | 0 | 0.00094 |
| -15.75 | 0.000431 | 0 | 0.00111 |
| -15.50 | 0.000436 | 0 | 0.00121 |
| -15.25 | 0.000534 | 0 | 0.00131 |
| -15.00 | 0.000714 | 0.000033 | 0.00144 |
| -14.75 | 0.000901 | 0.0000532 | 0.00157 |
| -14.50 | 0.00103 | 0.0000628 | 0.00163 |
| -14.25 | 0.0011 | 0.0000592 | 0.00158 |
| -14.00 | 0.00117 | 0.0000629 | 0.00151 |
| -13.75 | 0.00124 | 0.0000916 | 0.0016 |
| -13.50 | 0.00129 | 0.000133 | 0.00191 |
| -13.25 | 0.00136 | 0.00015 | 0.00236 |
| -13.00 | 0.00148 | 0.000126 | 0.00278 |
| -12.75 | 0.00159 | 0.0000909 | 0.00306 |
| -12.50 | 0.00161 | 0.0000724 | 0.00318 |
| -12.25 | 0.00157 | 0.000068 | 0.00324 |
| -12.00 | 0.00155 | 0.0000629 | 0.00343 |
| -11.75 | 0.00164 | 0.0000563 | 0.00411 |
| -11.50 | 0.00181 | 0.0000564 | 0.00548 |
| -11.25 | 0.00208 | 0.0000662 | 0.00736 |
| -11.00 | 0.00245 | 0.000091 | 0.00931 |
| -10.75 | 0.00295 | 0.00014 | 0.0111 |
| -10.50 | 0.00363 | 0.000214 | 0.0128 |
| -10.25 | 0.00439 | 0.0003 | 0.0143 |
| -10.00 | 0.00503 | 0.000395 | 0.0154 |
| -9.75 | 0.00553 | 0.000547 | 0.016 |
| -9.50 | 0.00602 | 0.000842 | 0.0167 |
| -9.25 | 0.00652 | 0.00128 | 0.0178 |
| -9.00 | 0.00683 | 0.0017 | 0.0196 |
| -8.75 | 0.00689 | 0.00192 | 0.022 |
| -8.50 | 0.00682 | 0.00193 | 0.0243 |
| -8.25 | 0.00679 | 0.00187 | 0.026 |
| -8.00 | 0.00683 | 0.00177 | 0.0262 |
| -7.75 | 0.00688 | 0.0016 | 0.0247 |
| -7.50 | 0.007 | 0.00142 | 0.0219 |
| -7.25 | 0.00734 | 0.00133 | 0.0187 |
| -7.00 | 0.00797 | 0.00132 | 0.0156 |
| -6.75 | 0.00862 | 0.00131 | 0.0132 |
| -6.50 | 0.00896 | 0.00127 | 0.0115 |
| -6.25 | 0.00906 | 0.00126 | 0.0104 |
| -6.00 | 0.00915 | 0.0014 | 0.00986 |
| -5.75 | 0.00935 | 0.00169 | 0.00975 |
| -5.50 | 0.0097 | 0.0021 | 0.00989 |
| -5.25 | 0.0102 | 0.00265 | 0.0101 |
| -5.00 | 0.0107 | 0.00322 | 0.0104 |
| -4.75 | 0.011 | 0.00362 | 0.0108 |
| -4.50 | 0.0111 | 0.00396 | 0.0111 |
| -4.25 | 0.0111 | 0.00447 | 0.0111 |
| -4.00 | 0.0113 | 0.00509 | 0.011 |
| -3.75 | 0.0117 | 0.00567 | 0.0114 |
| -3.50 | 0.012 | 0.00612 | 0.0124 |
| -3.25 | 0.0122 | 0.00648 | 0.0136 |
| -3.00 | 0.0124 | 0.00702 | 0.0145 |
| -2.75 | 0.0127 | 0.00788 | 0.0149 |
| -2.50 | 0.013 | 0.00891 | 0.0149 |
| -2.25 | 0.0133 | 0.00997 | 0.0148 |
| -2.00 | 0.0135 | 0.0111 | 0.0147 |
| -1.75 | 0.0136 | 0.0122 | 0.0145 |
| -1.50 | 0.0136 | 0.0131 | 0.0145 |
| -1.25 | 0.0135 | 0.0136 | 0.0144 |
| -1.00 | 0.0135 | 0.0135 | 0.0142 |
| -0.75 | 0.0137 | 0.0132 | 0.0139 |
| -0.50 | 0.014 | 0.0131 | 0.0139 |
| -0.25 | 0.0144 | 0.0133 | 0.0143 |
| +0.00 | 0.0147 | 0.0138 | 0.015 |
| +0.25 | 0.0148 | 0.0145 | 0.0155 |
| +0.50 | 0.015 | 0.0154 | 0.0154 |
| +0.75 | 0.0151 | 0.0164 | 0.0145 |
| +1.00 | 0.0155 | 0.0172 | 0.0133 |
| +1.25 | 0.016 | 0.0181 | 0.0122 |
| +1.50 | 0.0166 | 0.0194 | 0.0116 |
| +1.75 | 0.0172 | 0.0209 | 0.0114 |
| +2.00 | 0.0176 | 0.0223 | 0.0113 |
| +2.25 | 0.0179 | 0.023 | 0.0111 |
| +2.50 | 0.0182 | 0.023 | 0.0106 |
| +2.75 | 0.0184 | 0.023 |  |
| +3.00 |  | 0.0236 |  |
| +3.25 |  | 0.0248 |  |
| +3.50 |  | 0.0263 |  |
| +3.75 |  | 0.0272 |  |
| +4.00 |  | 0.0273 |  |
| +4.25 |  | 0.0265 |  |

| Element | Phase | Reference | Up to five most prominent maxima, in eV (height in Mb) | Misfit to the reference (%) | Shift that aligns them (eV) |
| --- | --- | --- | --- | --- | --- |
| F | Zr5Po4F12 (S2) | ZrF4 | +0.9 (0.508), +11.1 (0.566) | 18.4 | shapes differ |
| F | ZrF4 | ZrF4 | +0.8 (0.673), +8.7 (0.516), +12.2 (0.5), +14.9 (0.435) | the reference |  |
| Zr | Zr5Po4F12 (S2) | ZrF4 |  | none | a curve ends too soon |
| Zr | ZrF4 | ZrF4 | +3.9 (0.0274) | the reference |  |
| Zr | ZrPo2 | ZrF4 | -8.1 (0.0263), -2.6 (0.0149), +0.3 (0.0155) | none | a curve ends too soon |

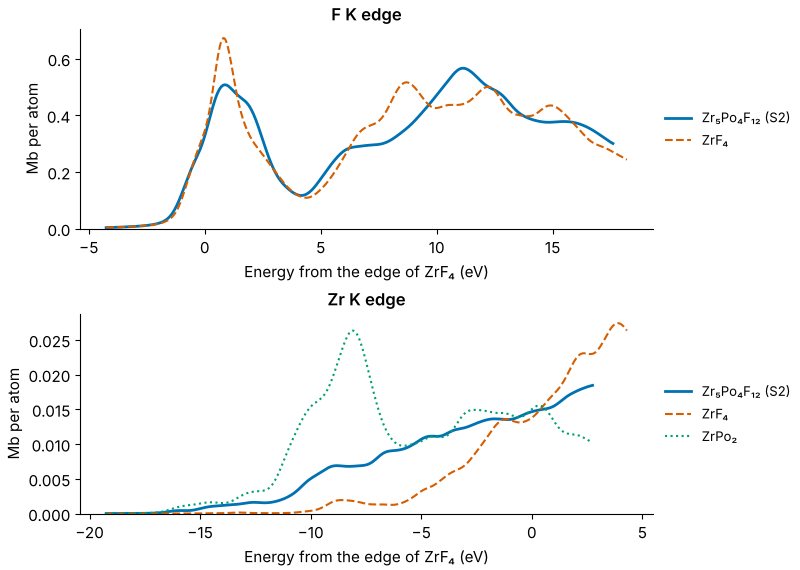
The K edges of a powder of Zr5Po4F12 (S2) and of its competing phases, with a whole core hole, in r²SCAN. Lines are broadened by a Gaussian of 0.7 eV and a Lorentzian of 0.4 eV. The hole's lifetime isn't included, and would blur a heavy element's edge much more.

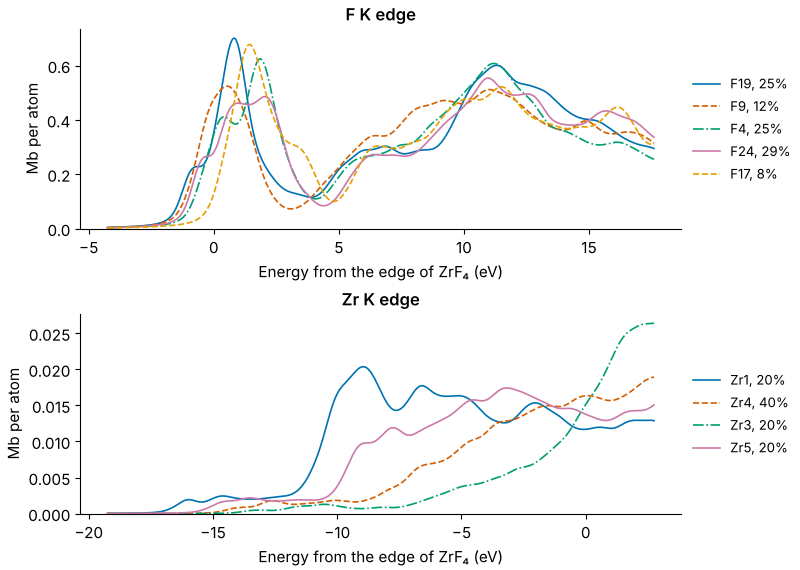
The K edges of single sites of Zr5Po4F12 (S2), each with the share of the element's atoms that it stands for.


Each is the whole time from the start to the converged result. Like runs can differ several times over from one machine to another.

```
```

Further known sources of error: the limited number of empty bands.

## Surface energies, cleavage and equilibrium shape of Zr₅Po₄F₁₂, polymorph S2

### Set-up

The slabs are cut from polymorph S2, as DFT relaxed it. Miller indices refer to the conventional P1 cell with a = 7.724, b = 8.657 and c = 14.419 Å, α = 98.9°, β = 97.7° and γ = 116.4°.

A face's energy γ is what it costs to make a unit of its area, found from a slab with two faces: γ = (E_slab − N e_crystal)/2A, where the slab has N atoms and A is the area of one side. It sets which faces a crystal shows, where it cleaves, and how much small particles or thin films pay for their surface.

The many faces and cuts are ranked first in PET-MAD, an open machine-learned potential trained on r²SCAN, with the D3 dispersion correction added. The faces tried are the lattice's densest planes and those whose planes of atoms lie furthest apart. Each is cut between every two planes of atoms, through a plane whose atoms can be shared between the two sides, and along the path that breaks the weakest bonds, which needn't be flat. Every slab has the crystal's own composition. The lowest cuts are relaxed with their middle held, first in their own symmetry and then after a random shake of 0.1 Å.

### The ranking in PET-MAD

| Face | Spacing of lattice planes (Å) | Widest empty space between planes of atoms (Å) | Faces of its kind, with their opposites |
| --- | --- | --- | --- |
| (001) | 13.86 | 1.97 | 2 |
| (010) | 7.52 | 1.03 | 2 |
| (0 1 −1) | 7.40 | 1.08 | 2 |
| (1 −1 0) | 6.91 | 0.63 | 2 |
| (100) | 6.73 | 0.58 | 2 |
| (1 0 −1) | 6.69 | 0.59 | 2 |
| (−1 1 1) | 6.22 | 0.49 | 2 |
| (1 −1 1) | 6.15 | 0.68 | 2 |
| (011) | 6.03 | 0.94 | 2 |
| (0 1 −2) | 5.85 | 1.22 | 2 |
| (−4 2 1) | 1.93 | 1.20 | 2 |

(−4 2 1) gave no usable slab, being too large or rejected as below.

For the cuts that were relaxed the program returned the following, with energies in J/m². Each relaxation has at most 90 steps, and a shake is kept only if it gains over 0.02 J/m² and 4%. A result is rejected if an atom moves over 3 Å, atoms come too close, the slab swells by 2.4 Å or its surface energy falls below −0.03 J/m², which may also drop a real reconstruction. Broken bonds are counted for one surface cell, whose area is given. A bond's cutoff is put in the widest gap among that pair's distances in the crystal, between 1.15 and 1.4 times the shortest, which gives 2.61 Å for Zr–F and 3.80 Å for Zr–Po.

| Face | Atoms | Area (Å²) | Like sides | Broken bonds | Largest move (Å) | As cut | Relaxed | Shaken |
| --- | --- | --- | --- | --- | --- | --- | --- | --- |
| (010) | 84 | 110.4 | no | 6 Zr–F | 0.66 | 0.508 | 0.247 | 0.247 |
| (0 1 −1) | 84 | 112.1 | no | 4 Zr–F | 1.03 | 0.567 | 0.311 | 0.311 |
| (0 1 −1) | 168 | 224.2 | no | 8 Zr–F, 8 Zr–Po | 2.66 | 0.707 | 0.361 | 0.317 |
| (010) | 84 | 110.4 | no | 4 Zr–F | 1.99 | 0.667 | 0.338 | 0.338 |
| (010) | 84 | 110.4 | no | 4 Zr–F | 0.73 | 0.561 | 0.344 | 0.341 |
| (011) | 168 | 275.4 | no | 18 Zr–F, 8 Zr–Po | 1.68 | 0.864 | 0.357 | 0.357 |
| (0 1 −1) | 168 | 224.2 | no | 8 Zr–F, 8 Zr–Po | 1.41 | 0.708 | 0.359 | 0.358 |
| (0 1 −1) | 84 | 112.1 | no | 4 Zr–F, 4 Zr–Po | 1.40 | 0.707 | 0.361 | 0.361 |
| (011) | 84 | 137.7 | no | 8 Zr–F, 4 Zr–Po | 1.55 | 0.775 | 0.368 | 0.368 |
| (010) | 84 | 110.4 | no | 4 Zr–F | 2.23 | 0.775 | 0.422 | 0.422 |
| (011) | 84 | 137.7 | no | 8 Zr–F, 4 Zr–Po | 1.22 | 0.744 | 0.459 | 0.459 |
| (0 1 −1) | 84 | 112.1 | no | 4 Zr–Po, 4 Zr–F | 0.81 | 0.883 | 0.510 | 0.510 |
| (100) | 168 | 246.7 | no | 12 Zr–F, 12 Zr–Po | 2.69 | 1.374 | 0.524 | rejected |
| (100) | 84 | 123.3 | no | 6 Zr–Po, 6 Zr–F | 2.44 | 1.374 | 0.653 (cut to 40 steps, as more were rejected) | 0.527 |
| (0 1 −2) | 84 | 141.9 | no | 4 Zr–F, 6 Zr–Po | 2.51 | 0.968 | 0.530 | 0.530 |
| (100) | 84 | 123.3 | no | 6 Zr–F, 6 Zr–Po | 2.43 | 1.376 | 0.530 | 0.531 |
| (0 1 −2) | 84 | 141.9 | no | 4 Zr–F, 6 Zr–Po | 2.53 | 0.964 | 0.530 | 0.530 |
| (001) | 42 | 59.9 | no | 4 Zr–F | 2.51 | 1.090 | 0.532 | 0.532 |
| (011) | 84 | 137.7 | no | 8 Zr–F, 4 Zr–Po | 2.06 | 0.930 | 0.565 | 0.565 |
| (100) | 84 | 123.3 | no | 6 Zr–F, 6 Zr–Po | 2.98 | 1.317 | 0.567 | 0.567 |
| (0 1 −2) | 84 | 141.9 | no | 4 Zr–Po, 4 Zr–F | 0.92 | 0.931 | 0.590 | 0.590 |
| (−1 1 1) | 168 | 266.9 | no | 14 Zr–F, 14 Zr–Po | 2.85 | 1.391 | 0.594 | 0.594 |
| (−1 1 1) | 84 | 133.5 | no | 7 Zr–F, 7 Zr–Po | 2.85 | 1.391 | 0.594 | 0.594 |
| (001) | 42 | 59.9 | no | 6 Zr–Po | 2.93 | 1.392 | 0.594 | 0.593 |
| (001) | 42 | 59.9 | no | 4 Zr–Po, 2 Zr–F | 1.20 | 0.875 | 0.601 | 0.601 |
| (100) | 84 | 123.3 | no | 9 Zr–F, 6 Zr–Po | 1.57 | 1.323 | 0.612 | 0.612 |
| (1 −1 0) | 168 | 240.2 | no | 13 Zr–Po, 12 Zr–F | 1.94 | 1.375 | 0.619 (cut to 40 steps, as more were rejected) | rejected |
| (1 −1 1) | 84 | 134.9 | no | 8 Zr–F, 6 Zr–Po | 2.94 | 1.326 | 0.663 | 0.622 |
| (1 −1 1) | 84 | 134.9 | no | 9 Zr–F, 6 Zr–Po | 1.93 | 1.405 | 0.628 (cut to 15 steps, as more were rejected) | rejected |
| (1 0 −1) | 168 | 248.2 | no | 14 Zr–F, 12 Zr–Po | 2.45 | 1.301 | 0.642 | 0.642 |
| (1 0 −1) | 168 | 248.2 | no | 14 Zr–F, 12 Zr–Po | 2.54 | 1.303 | 0.647 (cut to 40 steps, as more were rejected) | rejected |
| (1 0 −1) | 84 | 124.1 | no | 7 Zr–F, 6 Zr–Po | 2.54 | 1.284 | 0.658 | 0.658 |
| (001) | 42 | 59.9 | no | 4 Zr–Po, 4 Zr–F | 0.98 | 1.160 | 0.666 | 0.666 |
| (−1 1 1) | 84 | 133.5 | no | 7 Zr–F, 6 Zr–Po | 2.78 | 1.252 | 0.673 | 0.672 |
| (1 −1 1) | 84 | 134.9 | no | 8 Zr–F, 7 Zr–Po | 2.37 | 1.438 | 0.675 | 0.675 |
| (010) | 84 | 110.4 | no | 4 Zr–F, 10 Zr–Po | 1.99 | 1.575 | 0.676 | 0.676 |
| (1 −1 1) | 84 | 134.9 | no | 9 Zr–F, 6 Zr–Po | 2.73 | 1.435 | 0.677 (cut to 40 steps, as more were rejected) | rejected |
| (100) | 84 | 123.3 | no | 6 Zr–F, 6 Zr–Po | 1.22 | 1.270 | 0.683 | 0.683 |
| (1 0 −1) | 84 | 124.1 | no | 7 Zr–F, 6 Zr–Po | 1.16 | 1.274 | 0.683 | 0.683 |
| (0 1 −2) | 84 | 141.9 | no | 6 Zr–F, 8 Zr–Po | 0.80 | 1.085 | 0.687 | 0.687 |
| (−1 1 1) | 84 | 133.5 | no | 8 Zr–Po, 6 Zr–F | 2.98 | 1.516 | 0.694 | 0.684 |
| (−1 1 1) | 84 | 133.5 | no | 7 Zr–F, 6 Zr–Po | 1.74 | 1.256 | 0.708 | 0.708 |
| (1 −1 0) | 84 | 120.1 | no | 6 Zr–F, 6 Zr–Po | 2.69 | 1.407 | 0.709 | rejected |
| (001) | 42 | 59.9 | no | 4 Zr–Po | 1.94 | 1.161 | 0.719 | 0.719 |
| (0 1 −2) | 84 | 141.9 | no | 8 Zr–Po, 4 Zr–F | 2.63 | 1.172 | 0.752 | 0.752 |
| (1 0 −1) | 84 | 124.1 | no | 7 Zr–F, 6 Zr–Po | 2.44 | 1.606 | 0.761 (cut to 40 steps, as more were rejected) | rejected |
| (−1 1 1) | 84 | 133.5 | no | 8 Zr–Po, 6 Zr–F | 2.65 | 1.473 | 0.779 | 0.779 |
| (1 −1 0) | 84 | 120.1 | no | 6 Zr–Po, 7 Zr–F | 2.67 | 1.538 | 0.785 (cut to 40 steps, as more were rejected) | rejected |
| (1 −1 1) | 84 | 134.9 | no | 7 Zr–F, 8 Zr–Po | 2.34 | 1.606 | 0.818 | 0.818 |
| (010) | 84 | 110.4 | no | 4 Zr–F, 8 Zr–Po | 1.13 | 1.399 | 0.828 (cut to 15 steps, as more were rejected) | rejected |
| (011) | 84 | 137.7 | no | 4 Zr–F, 16 Zr–Po | 1.36 | 1.852 | 1.160 | 1.160 |

A face's best cut is its lowest, though a tie within 5% goes to one with like sides, and then to the one with fewest atoms.

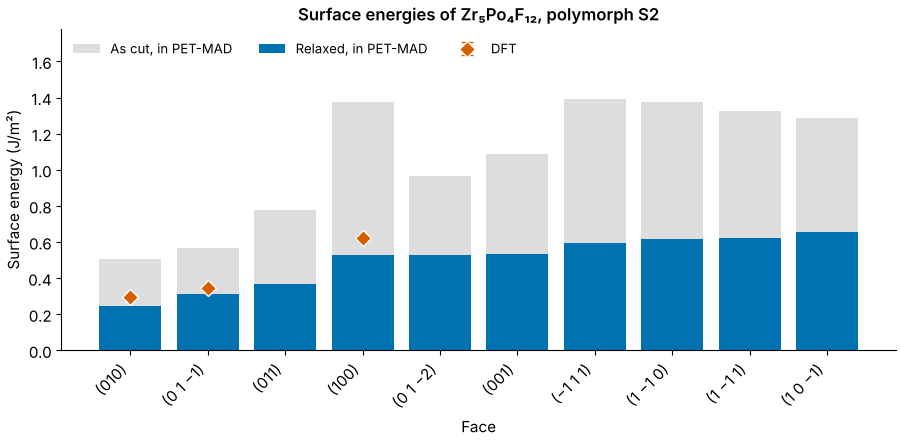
The energy of each face's best cut, before and after relaxing in PET-MAD, and in DFT for the faces that were run there, with their numerical errors where those are larger than the markers.

### The equilibrium shape

By Wulff's construction, the shape of least surface energy for its volume has each face at a distance from the centre in proportion to its γ. A face whose plane lies outside the others' doesn't appear. Where a slab's sides differ, both get their mean energy.

| Face | γ (J/m²) | Share of the area |
| --- | --- | --- |
| (010) | 0.247 | 29% |
| (0 1 −1) | 0.311 | 24% |
| (011) | 0.368 | 9% |
| (100) | 0.527 | 14% |
| (0 1 −2) | 0.530 | none |
| (001) | 0.532 | 10% |
| (−1 1 1) | 0.594 | 7% |
| (1 −1 0) | 0.619 | 2% |
| (1 −1 1) | 0.622 | 4% |
| (1 0 −1) | 0.658 | 1% |

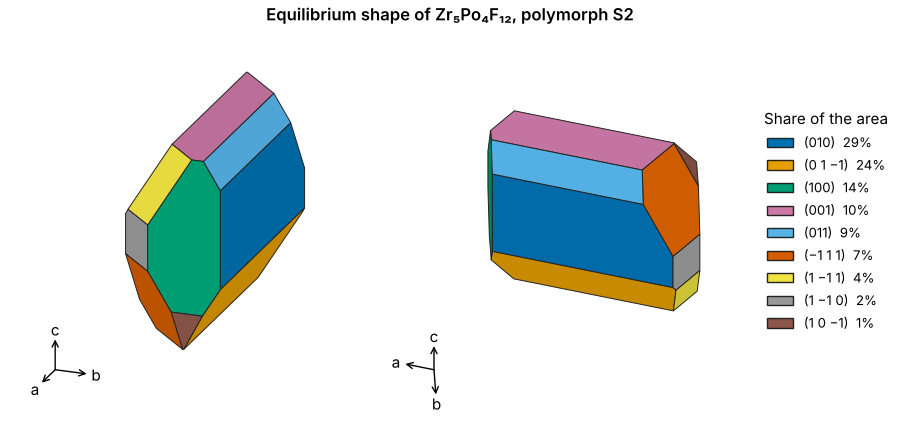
The equilibrium shape by Wulff's construction from PET-MAD's surface energies, seen from two directions. Faces that symmetry makes equal share a colour with their opposites, and the arrows are the cell's edges. It lacks (−4 2 1), which gave no usable slab.

The mean over the area is Σ share × γ = 0.394 J/m², and the faces' spread about it is 35% of that. With the distances in units of γ, the shape has an area of 3.649 and a volume of 0.4793, so its shape factor A/V^(2/3) is 5.96, against (36π)^(1/3) = 4.84 for a sphere. The crystal has 19.76 Å³ an atom, so a particle whose volume is that of a cube of side L has a surface energy per atom of 24.59 meV/Å² × 5.96 × 19.76 Å³/L, which is 58 meV for 5 nm, 14 meV for 20 nm and 3 meV for 100 nm.

### Slabs in DFT

The faces (010), (0 1 −1) and (100) are calculated in r²SCAN+rVV10, in VASP with a 600 eV cutoff. Each run starts from PET-MAD's slab. After each DFT point, the next geometry is the least of PET-MAD's energy with its slope corrected to DFT's forces, within 0.2 Å.

#### The (010) face

The slab has 84 atoms in 2 repeats of the crystal, and as cut is 15.9 Å thick between its outermost atoms, with 15.0 Å of vacuum. Its surface cell is 7.724 by 14.419 Å at 82.3°, with an area of 110.37 Å², and its k-mesh is 3×2×1. The cut breaks 6 Zr–F bonds in each surface cell. For speed the projectors are applied in real space, here and in the crystal's run. Its two sides differ, so a dipole correction is applied, and the energy is the mean of the two. The 29 atoms nearest the middle are held.

The crystal itself is calculated first, in a cell with the same surface vectors and a 3×2×3 mesh, so that errors of the mesh cancel. VASP printed:

```
  FREE ENERGIE OF THE ION-ELECTRON SYSTEM (eV)
  ---------------------------------------------------
  free  energy   TOTEN  =      -908.64211176 eV

  energy  without entropy=     -908.64211176  energy(sigma->0) =     -908.64211176

 POSITION                                       TOTAL-FORCE (eV/Angst)
 -----------------------------------------------------------------------------------
      8.29715     14.78834      6.85136         0.000995     -0.008192      0.000193
      2.42317      7.20768      1.46995        -0.002111      0.017260      0.003928
      4.50943      6.12166      2.38091        -0.000997      0.035855     -0.028635
      4.25472      9.10356      0.51816         0.004449     -0.009010      0.008758
      4.71172      9.94281      3.20752         0.002660     -0.012213     -0.011573
      6.29156     12.72476      6.89998         0.002106     -0.004816      0.002485
      8.36308     11.31813      5.53534        -0.005856     -0.003990      0.002947
      4.34966      1.32612      5.30950         0.004058     -0.005096      0.034076
      2.42307      9.35930      2.31640         0.002407     -0.002994     -0.016013
      3.99190     11.57576      1.43559        -0.010077     -0.006522     -0.002794
     10.14876     13.10742      5.89870        -0.001921     -0.000582     -0.000369
      7.85999      9.93908      3.20853         0.004333     -0.000938     -0.019120
     12.02094     14.79626      6.85627         0.000033     -0.009709     -0.000815
     10.15035     11.44533      3.75202        -0.003986     -0.045614      0.001373
      8.06029      6.11671      2.37331        -0.007288      0.027037     -0.010137
      8.31591      9.11439      0.51742        -0.004517     -0.009304      0.007017
      7.87645     13.51675      4.93262         0.006577     -0.001574      0.000202
      6.28616     10.77543      0.64226        -0.001126      0.000990      0.000491
      4.22153     11.33088      5.53262        -0.004312      0.001262      0.000169
      8.23083      1.42112      5.38288        -0.004186     -0.011506      0.021611
      6.28585      8.11704      1.80359        -0.001232      0.003084     -0.027952
      8.58067     11.57890      1.43750         0.007308     -0.004633     -0.003394
      4.68853     13.53665      4.92290        -0.005408      0.005117     -0.004855
      6.28856     11.63948      4.12013         0.004068     -0.031383     -0.006882
      4.39020      5.06352      4.37223        -0.007875      0.028459     -0.019697
      4.38474     12.01778      3.42142         0.005294      0.056237      0.023686
      8.37409     12.77765      7.00336         0.002383      0.018825     -0.003637
      4.17530      8.10595      2.36933        -0.006634     -0.022046      0.002230
      6.30486      1.36495      4.65809        -0.014177      0.004971     -0.033859
      8.16561      5.05580      4.35916         0.038377      0.036667     -0.026014
      8.19130     12.01188      3.42046        -0.003630      0.043664      0.028819
     11.93315     12.79533      6.99766        -0.005250      0.024394     -0.003298
      8.39505      8.10523      2.36141         0.004194     -0.021831     -0.001731
      2.41530      1.40632      4.62146         0.015536      0.000267     -0.003909
     10.15608     14.39690      2.44372        -0.003502      0.004291     -0.021992
      2.43458      3.54047      2.57484        -0.010787      0.002740     -0.015227
      6.27819      3.86619      6.36409        -0.006241     -0.025033      0.020134
     10.14323      7.47697      4.85253         0.005319     -0.040698      0.051368
      6.28706     14.21154      2.15742         0.003878      0.005247      0.023862
      6.26752      3.46475      2.59752         0.006549     -0.003213      0.007976
     10.14982      3.92128      6.34035        -0.008668     -0.031765      0.016286
      6.28810      7.42134      4.92423        -0.000743     -0.003704      0.004294
 -----------------------------------------------------------------------------------
    total drift:                                0.002225      0.024268      0.002194
```

Its 42 atoms have −908.6421 eV, or −21.63434 eV each, and its largest force is 0.066 eV/Å. Those leftover forces are taken off the slab's, and the work that they do is added back to its energy, so that only the face moves the atoms.

The slab's point 1:

```
       N       E                     dE             d eps       ncg     rms          rms(c)
DAV:   1    -0.181422755644E+04   -0.18142E+04   -0.31469E+01  5848   0.177E+01    0.538E+00
DAV:   2    -0.181352692915E+04    0.70063E+00   -0.27852E+00  7296   0.866E+00    0.407E+00
DAV:   3    -0.181316684568E+04    0.36008E+00   -0.12579E+00  7712   0.549E+00    0.191E+00
DAV:   4    -0.181316088073E+04    0.59649E-02   -0.32574E-01  7280   0.242E+00    0.142E+00
DAV:   5    -0.181313838011E+04    0.22501E-01   -0.11331E-01  7536   0.172E+00    0.514E-01
DAV:   6    -0.181314109831E+04   -0.27182E-02   -0.35645E-02  7280   0.777E-01    0.306E-01
DAV:   7    -0.181314023841E+04    0.85990E-03   -0.41461E-03  7376   0.342E-01    0.182E-01
DAV:   8    -0.181314000548E+04    0.23293E-03   -0.16953E-03  7064   0.221E-01    0.928E-02
DAV:   9    -0.181313993892E+04    0.66563E-04   -0.11788E-03  7032   0.190E-01    0.467E-02
DAV:  10    -0.181314002345E+04   -0.84534E-04   -0.37930E-04  5576   0.110E-01    0.284E-02
DAV:  11    -0.181314011151E+04   -0.88065E-04   -0.13120E-04  4496   0.507E-02    0.212E-02
DAV:  12    -0.181314026381E+04   -0.15230E-03   -0.88596E-05  3680   0.459E-02    0.139E-02
DAV:  13    -0.181314045563E+04   -0.19182E-03   -0.17981E-04  4712   0.415E-02    0.117E-02
DAV:  14    -0.181314062073E+04   -0.16510E-03   -0.66489E-05  3992   0.354E-02    0.960E-03
DAV:  15    -0.181314085238E+04   -0.23165E-03   -0.94920E-05  3840   0.340E-02    0.835E-03
DAV:  16    -0.181314105203E+04   -0.19965E-03   -0.14642E-04  4592   0.311E-02    0.671E-03
DAV:  17    -0.181314115932E+04   -0.10729E-03   -0.34841E-05  3456   0.246E-02    0.532E-03
DAV:  18    -0.181314125700E+04   -0.97681E-04   -0.20730E-05  3128   0.214E-02    0.356E-03
DAV:  19    -0.181314139480E+04   -0.13780E-03   -0.35792E-05  3512   0.182E-02    0.322E-03
DAV:  20    -0.181314144575E+04   -0.50943E-04   -0.92031E-06  2912   0.154E-02    0.247E-03
DAV:  21    -0.181314149700E+04   -0.51250E-04   -0.82160E-06  2928   0.129E-02    0.189E-03
DAV:  22    -0.181314152499E+04   -0.27997E-04   -0.71902E-06  2840   0.134E-02    0.150E-03
DAV:  23    -0.181314154519E+04   -0.20200E-04   -0.59903E-06  2840   0.104E-02
   1 F= -.18131415E+04 E0= -.18131407E+04  d E =-.178758E-02

  FREE ENERGIE OF THE ION-ELECTRON SYSTEM (eV)
  ---------------------------------------------------
  free  energy   TOTEN  =     -1813.14154519 eV

  energy  without entropy=    -1813.13975762  energy(sigma->0) =    -1813.14065140

 dipolmoment           0.000000      0.000000     -1.306056 electrons x Angstroem

 POSITION                                       TOTAL-FORCE (eV/Angst)
 -----------------------------------------------------------------------------------
      4.63239     11.78402      7.30640         0.022952      0.029386      0.049821
      7.95322     11.79705      7.29877        -0.028469      0.017612      0.053846
      2.43185     13.14134      7.67854        -0.002419     -0.009743      0.096026
      6.17350      0.43359      8.45919        -0.016515     -0.012939      0.032953
      2.53839      0.42901      8.45973         0.010621      0.013545      0.021322
      6.29190     12.80791      9.14335         0.015053      0.009832     -0.015160
      4.45092     10.95137      9.94072        -0.017253     -0.038574     -0.012927
      8.13548     10.94854      9.93537         0.008280     -0.034813     -0.017913
      2.42786     12.59938      9.97069         0.006088      0.041311     -0.038038
      8.02328     13.57819     10.96664         0.016840     -0.032518     -0.040479
      4.55475     13.57798     10.96535        -0.003254     -0.023759     -0.031736
      6.29408      9.10739     10.89878         0.001651      0.084698      0.011657
      2.43114     10.00417     11.28555        -0.014201      0.008560     -0.174305
      6.29192     11.27717     11.75687         0.010811      0.052814     -0.073029
      4.21886      8.05205     11.88124         0.015704     -0.011026      0.017264
      8.36548      8.05891     11.89546        -0.027774      0.009529     -0.018305
      8.58027     11.81818     12.69568        -0.128247     -0.271673     -0.056003
      4.00420     11.81444     12.69669         0.133544     -0.248622     -0.056191
      6.29456     13.32069     13.24018        -0.010306     -0.083283      0.029081
      2.43278     13.51484     13.60829         0.003462     -0.005170     -0.107632
      6.61655      1.12394     14.41106        -0.020353      0.060020      0.267327
      2.08014      1.10405     14.42078         0.021137      0.048120      0.274708
      0.49388      3.20149     14.79766        -0.000830      0.020037      0.336981
      4.37505      3.29648     14.87104        -0.009044     -0.032949      0.165558
      8.09007     13.20625     15.02078        -0.034312      0.040736      0.310094
      4.50730     13.19350     15.02350         0.022097      0.035941      0.308766
      4.35245      0.69471     15.38686        -0.001323      0.000334      0.132070
      2.50084      2.37563     16.33952         0.016517     -0.054504      0.197873
      6.22463      2.38356     16.34443        -0.015368     -0.055378      0.193781
      0.49525      0.31206     16.38814         0.003424      0.017661      0.065724
      8.32866     12.86512     17.52636         0.047654      0.020002      0.339796
      4.26747     12.85429     17.52711        -0.058375      0.016617      0.350487
      4.35839      0.23809     17.65120         0.001109      0.096821      0.146311
      2.04257      1.01807     18.44566        -0.026693     -0.016793      0.071995
      6.67695      1.01811     18.44592         0.027269     -0.015784      0.075430
      2.43396     11.07611     18.52516        -0.000321      0.037342      0.032927
      6.29492     12.07147     18.95470        -0.001901      0.081510     -0.044428
      2.43461     13.21621     19.43201        -0.003341      0.037311      0.005985
      7.98535      9.98127     19.27285         0.037836     -0.067828      0.015298
      4.59977      9.98401     19.28273        -0.039989      0.010589      0.031215
      4.67979     13.81497     20.39598        -0.020868      0.127830     -0.024442
      7.90944     13.81022     20.39285         0.034885      0.131788     -0.032499
      0.49658      1.11363     21.02147        -0.011981      0.037224     -0.060978
      4.35922      1.31614     21.23711        -0.005268      0.036999     -0.119175
      2.34662      2.92960     21.92997         0.012392     -0.026880     -0.255304
      6.37280      2.88597     21.96817        -0.008502     -0.004074     -0.228829
      4.33916      4.80693     22.01492         0.000022      0.001580     -0.082428
      8.23162      4.85670     22.12977         0.002437     -0.142941     -0.067636
      4.21238     12.87299      8.78808        -0.024189     -0.019278     -0.018354
      8.37150     12.87549      8.78786         0.012647      0.025794     -0.019498
      4.54649     10.04549     11.71647        -0.044706     -0.043631      0.138750
      8.03931     10.05062     11.71385         0.038582     -0.056068      0.153081
      4.33552     13.88725     12.90862        -0.030852      0.250085     -0.354911
      8.25328     13.89315     12.90958         0.033814      0.270437     -0.370462
      4.30983      6.93117     13.84732         0.159299      0.444773     -0.100774
      8.25874      6.93888     13.86039        -0.086795      0.418188     -0.115897
      6.28384      3.28169     14.10962         0.128334     -0.143599     -0.249533
      2.44908      3.24031     14.14625        -0.130230     -0.103730     -0.359716
      6.13684      0.38262     16.48582         0.003537     -0.257798     -0.846932
      2.57778      0.36494     16.49152        -0.007139     -0.262833     -0.835541
      8.40837     11.94272     19.43520        -0.101839     -0.177732     -0.038960
      4.18302     11.94598     19.44417         0.089741     -0.151215     -0.047970
      6.26455      1.61519     20.36086        -0.028197     -0.257742      0.194036
      2.45142      1.62569     20.36476         0.025619     -0.217476      0.210890
      8.07918      8.69730     21.17135         0.805840      0.239705     -0.218203
      4.48956      8.71093     21.18009        -0.774901      0.167151     -0.185950
      2.39896      5.03678     21.18909        -0.099605      0.582057      0.770848
      6.30705      4.96100     21.25617         0.145231      0.526315      0.621401
      0.49035      1.98493     11.72458        -0.001176     -0.176332     -0.018954
      4.35676      2.01444     11.93245         0.005436      0.005112     -0.006998
      6.29974      5.42998     12.06199        -0.020891     -0.016858     -0.201435
      2.41869      5.35954     12.07605        -0.006146     -0.011172     -0.162322
      6.28745      9.35234     14.34069        -0.001900     -0.134831      0.152903
      2.43232      9.29671     14.41239         0.001112     -0.076104      0.305534
      6.29403      5.79665     15.82851        -0.006506     -0.077613     -0.089126
      2.42240      5.74156     15.85225        -0.007775     -0.046838     -0.067735
      4.36245      3.63870     19.02053        -0.003473     -0.055664     -0.306553
      8.21681      3.81662     19.09982         0.002523     -0.061493     -0.361513
      2.43696      7.34437     19.31072         0.067785     -0.118579     -0.080945
      6.27077      7.19020     19.32093        -0.087493     -0.098355     -0.158655
      2.42547     11.05144     21.81449         0.005819      0.004665      0.164258
      6.29719     11.03822     21.96000        -0.013453      0.076707     -0.007318
      2.42445      7.41204     23.02926         0.030426     -0.163768      0.158934
      6.28200      7.31801     23.10057        -0.043358     -0.218774      0.276760
 -----------------------------------------------------------------------------------
    total drift:                                0.002272      0.043119      0.069383
```

The slab's point 2:

```
       N       E                     dE             d eps       ncg     rms          rms(c)
DAV:   1    -0.172071619631E+04   -0.17207E+04   -0.12059E+04  6132   0.407E+02    0.185E+01
DAV:   2    -0.180810900879E+04   -0.87393E+02   -0.87153E+02  7264   0.836E+01    0.606E+00
DAV:   3    -0.181317167482E+04   -0.50627E+01   -0.53004E+01  7952   0.220E+01    0.588E+00
DAV:   4    -0.181322942758E+04   -0.57753E-01   -0.23096E+00  7872   0.496E+00    0.498E+00
DAV:   5    -0.181310569575E+04    0.12373E+00   -0.44455E-01  7856   0.284E+00    0.291E+00
DAV:   6    -0.181316651802E+04   -0.60822E-01   -0.56169E-01  7416   0.279E+00    0.121E+00
DAV:   7    -0.181317083646E+04   -0.43184E-02   -0.12686E-01  7552   0.202E+00    0.429E-01
DAV:   8    -0.181317489524E+04   -0.40588E-02   -0.29113E-02  7328   0.579E-01    0.322E-01
DAV:   9    -0.181317462420E+04    0.27105E-03   -0.41426E-03  7608   0.429E-01    0.239E-01
DAV:  10    -0.181317462495E+04   -0.75420E-06   -0.50726E-03  7112   0.331E-01    0.773E-02
DAV:  11    -0.181317485086E+04   -0.22591E-03   -0.13462E-03  6848   0.165E-01    0.518E-02
DAV:  12    -0.181317505471E+04   -0.20384E-03   -0.14616E-04  4616   0.586E-02    0.344E-02
DAV:  13    -0.181317540423E+04   -0.34953E-03   -0.14304E-04  4664   0.600E-02    0.168E-02
DAV:  14    -0.181317567199E+04   -0.26776E-03   -0.15335E-04  4456   0.446E-02    0.110E-02
DAV:  15    -0.181317587699E+04   -0.20500E-03   -0.44593E-05  3600   0.317E-02    0.812E-03
DAV:  16    -0.181317606319E+04   -0.18620E-03   -0.45992E-05  3576   0.258E-02    0.679E-03
DAV:  17    -0.181317615922E+04   -0.96022E-04   -0.24534E-05  3336   0.250E-02    0.464E-03
DAV:  18    -0.181317633107E+04   -0.17185E-03   -0.48912E-05  3672   0.211E-02    0.366E-03
DAV:  19    -0.181317639612E+04   -0.65059E-04   -0.14665E-05  3224   0.209E-02    0.310E-03
DAV:  20    -0.181317644633E+04   -0.50206E-04   -0.14709E-05  3248   0.158E-02    0.271E-03
DAV:  21    -0.181317650970E+04   -0.63365E-04   -0.22621E-05  3528   0.163E-02    0.216E-03
DAV:  22    -0.181317652657E+04   -0.16877E-04   -0.72969E-06  3024   0.126E-02
   1 F= -.18131765E+04 E0= -.18131765E+04  d E =-.135588E-08

  FREE ENERGIE OF THE ION-ELECTRON SYSTEM (eV)
  ---------------------------------------------------
  free  energy   TOTEN  =     -1813.17652657 eV

  energy  without entropy=    -1813.17652657  energy(sigma->0) =    -1813.17652657

 dipolmoment           0.000000      0.000000     -1.418268 electrons x Angstroem
```

The slab's point 3, which is its lowest:

```
       N       E                     dE             d eps       ncg     rms          rms(c)
DAV:   1    -0.172557642553E+04   -0.17256E+04   -0.10620E+04  6104   0.345E+02    0.188E+01
DAV:   2    -0.180676390606E+04   -0.81187E+02   -0.81053E+02  7200   0.697E+01    0.592E+00
DAV:   3    -0.181301362882E+04   -0.62497E+01   -0.65044E+01  7872   0.202E+01    0.564E+00
DAV:   4    -0.181324928829E+04   -0.23566E+00   -0.39629E+00  7816   0.534E+00    0.460E+00
DAV:   5    -0.181317552200E+04    0.73766E-01   -0.33375E-01  7864   0.237E+00    0.302E+00
DAV:   6    -0.181318861752E+04   -0.13096E-01   -0.37048E-01  7648   0.251E+00    0.125E+00
DAV:   7    -0.181320539163E+04   -0.16774E-01   -0.11263E-01  7464   0.160E+00    0.424E-01
DAV:   8    -0.181320889974E+04   -0.35081E-02   -0.25900E-02  7448   0.523E-01    0.358E-01
DAV:   9    -0.181320834459E+04    0.55515E-03   -0.37680E-03  7336   0.383E-01    0.274E-01
DAV:  10    -0.181320761894E+04    0.72565E-03   -0.48923E-03  7360   0.324E-01    0.906E-02
DAV:  11    -0.181320790020E+04   -0.28126E-03   -0.21498E-03  7136   0.174E-01    0.601E-02
DAV:  12    -0.181320804139E+04   -0.14119E-03   -0.37521E-04  6280   0.798E-02    0.428E-02
DAV:  13    -0.181320835063E+04   -0.30925E-03   -0.13099E-04  4408   0.663E-02    0.214E-02
DAV:  14    -0.181320858486E+04   -0.23423E-03   -0.22352E-04  4784   0.466E-02    0.149E-02
DAV:  15    -0.181320866140E+04   -0.76541E-04   -0.34311E-05  3400   0.293E-02    0.107E-02
DAV:  16    -0.181320887258E+04   -0.21117E-03   -0.54343E-05  3656   0.313E-02    0.606E-03
DAV:  17    -0.181320896148E+04   -0.88907E-04   -0.35663E-05  3376   0.210E-02    0.497E-03
DAV:  18    -0.181320900616E+04   -0.44672E-04   -0.13451E-05  3080   0.209E-02    0.390E-03
DAV:  19    -0.181320912286E+04   -0.11671E-03   -0.39548E-05  3632   0.168E-02    0.275E-03
DAV:  20    -0.181320916364E+04   -0.40775E-04   -0.98271E-06  3064   0.154E-02    0.238E-03
DAV:  21    -0.181320918321E+04   -0.19576E-04   -0.11402E-05  3176   0.126E-02
   1 F= -.18132092E+04 E0= -.18132089E+04  d E =-.608146E-03

  FREE ENERGIE OF THE ION-ELECTRON SYSTEM (eV)
  ---------------------------------------------------
  free  energy   TOTEN  =     -1813.20918321 eV

  energy  without entropy=    -1813.20857507  energy(sigma->0) =    -1813.20887914

 dipolmoment           0.000000      0.000000     -1.359170 electrons x Angstroem

 POSITION                                       TOTAL-FORCE (eV/Angst)
 -----------------------------------------------------------------------------------
      4.65848     11.81050      7.31270        -0.002856      0.009032      0.008796
      7.93265     11.82208      7.30954        -0.004552      0.002179      0.005885
      2.43408     13.12860      7.70080        -0.001497      0.000418      0.004735
      6.18919      0.44661      8.50976         0.001661     -0.001349      0.005765
      2.52137      0.44058      8.50739        -0.002640     -0.008937      0.007455
      6.29513     12.82159      9.15004         0.000113     -0.003364      0.005786
      4.44569     10.93596      9.93742        -0.003889     -0.004479      0.005052
      8.13989     10.93718      9.93312         0.004684     -0.004027      0.005241
      2.43246     12.61281      9.99132        -0.000786      0.001322      0.005026
      8.01209     13.55916     10.97059        -0.007692     -0.002570      0.001833
      4.57728     13.55869     10.97082         0.004941     -0.001519     -0.000254
      6.29220      9.11589     10.90972        -0.001575      0.015798      0.000310
      2.42909      9.98919     11.25906        -0.002029      0.006141     -0.040147
      6.29144     11.28477     11.74677         0.002457      0.000960     -0.014927
      4.22632      8.04683     11.89657         0.000730      0.024481     -0.020920
      8.35495      8.05581     11.90579        -0.006891      0.034052     -0.036088
      8.58027     11.81818     12.69568        -0.096508     -0.308236     -0.024807
      4.00420     11.81444     12.69669         0.095840     -0.284431     -0.028973
      6.29456     13.32069     13.24018        -0.004862     -0.069609      0.047489
      2.43278     13.51484     13.60829         0.002990     -0.049840     -0.051344
      6.61655      1.12394     14.41106        -0.020553      0.087827      0.288212
      2.08014      1.10405     14.42078         0.022866      0.075590      0.299454
      0.49388      3.20149     14.79766         0.000034      0.009161      0.276481
      4.37505      3.29648     14.87104        -0.006820     -0.021657      0.174637
      8.09007     13.20625     15.02078        -0.033013      0.054547      0.333073
      4.50730     13.19350     15.02350         0.021028      0.046397      0.342311
      4.35245      0.69471     15.38686        -0.002301     -0.002543      0.137432
      2.50084      2.37563     16.33952         0.017620     -0.066958      0.195084
      6.22463      2.38356     16.34443        -0.020231     -0.050812      0.183340
      0.49525      0.31206     16.38814         0.003311      0.021396      0.099302
      8.32866     12.86512     17.52636         0.039374      0.069459      0.365257
      4.26747     12.85429     17.52711        -0.077338      0.060833      0.316617
      4.35839      0.23809     17.65120        -0.011088      0.126864      0.133657
      2.04541      1.03016     18.45383        -0.002719     -0.059638     -0.020481
      6.66673      1.04591     18.45615        -0.003290     -0.050415     -0.020515
      2.44423     11.10451     18.55011         0.018871      0.026460      0.004297
      6.28547     12.13165     18.97168         0.001337      0.033458     -0.083058
      2.42962     13.24999     19.43799         0.013121     -0.003006     -0.024952
      7.98921     10.01781     19.20330        -0.006071     -0.068885      0.283127
      4.59242     10.02035     19.30827         0.035391     -0.050396      0.011548
      4.65862     13.85180     20.42005        -0.003033      0.028785     -0.028277
      7.92658     13.85376     20.41071         0.008551      0.057889     -0.027774
      0.49372      1.15482     21.04386        -0.004253     -0.010427      0.018785
      4.35878      1.35466     21.19915        -0.015109      0.006810      0.010990
      2.36215      2.95414     21.95375        -0.007147     -0.119043     -0.141529
      6.35866      2.94792     21.95890         0.005152     -0.053448     -0.070163
      4.34969      4.86442     22.09751         0.033498     -0.050776     -0.036075
      8.24455      4.89563     22.18507        -0.058223     -0.154472      0.069915
      4.21703     12.87433      8.80540        -0.003821      0.024999     -0.004759
      8.37351     12.88050      8.80577         0.003110      0.011446      0.005887
      4.54146     10.04717     11.72386        -0.005606     -0.040895      0.024951
      8.04101     10.05261     11.72050         0.004641     -0.040376      0.023756
      4.33552     13.88725     12.90862        -0.032756      0.227052     -0.385584
      8.25328     13.89315     12.90958         0.039575      0.241454     -0.388622
      4.30983      6.93117     13.84732         0.173481      0.376132     -0.174396
      8.25874      6.93888     13.86039        -0.117643      0.367622     -0.175264
      6.28384      3.28169     14.10962         0.110103     -0.140985     -0.294165
      2.44908      3.24031     14.14625        -0.113244     -0.103730     -0.388679
      6.13684      0.38262     16.48582         0.000726     -0.228053     -0.759308
      2.57778      0.36494     16.49152         0.010843     -0.187006     -0.815290
      8.40053     11.96411     19.44977        -0.029231     -0.048878     -0.110831
      4.18097     11.98005     19.45004         0.010130     -0.036583      0.005169
      6.27465      1.64906     20.36937        -0.082346      0.005317     -0.027948
      2.43860      1.65277     20.36671         0.091755     -0.006634      0.049322
      8.07918      8.79344     21.21343         0.915614     -0.138814     -0.380869
      4.48956      8.77410     21.21157        -0.729020      0.023680     -0.089400
      2.40982      5.03738     21.26963         0.001142      0.912479      0.462827
      6.31657      5.05105     21.35977         0.059396      0.253068      0.132067
      0.49218      1.92016     11.70335        -0.002410     -0.004640      0.016973
      4.35798      2.01768     11.93778         0.002821      0.000142     -0.031587
      6.29993      5.41701     12.03549        -0.012904      0.004757     -0.011652
      2.41083      5.35012     12.05692         0.009400      0.008423     -0.035367
      6.28745      9.35234     14.34069        -0.004649     -0.135005      0.188835
      2.43232      9.29671     14.41239         0.001364     -0.071865      0.280265
      6.29403      5.79665     15.82851        -0.005045     -0.056792     -0.088350
      2.42240      5.74156     15.85225        -0.010596     -0.020335     -0.059100
      4.34785      3.72726     19.04238         0.056274     -0.204475     -0.093799
      8.22779      3.84039     19.12458        -0.061141      0.071234     -0.151879
      2.47184      7.36752     19.37523        -0.100247     -0.130252     -0.029762
      6.27761      7.21692     19.37610         0.023405     -0.010997     -0.085121
      2.43252     11.09605     21.82834         0.006358      0.030810      0.209776
      6.33328     11.12590     21.94244        -0.089174      0.062146      0.043961
      2.42887      7.46904     23.09167         0.014135     -0.139371     -0.016646
      6.29625      7.41263     23.17308        -0.061045     -0.174097      0.177976
 -----------------------------------------------------------------------------------
    total drift:                               -0.018935      0.037335      0.025042
```

The slab's point 4:

```
       N       E                     dE             d eps       ncg     rms          rms(c)
DAV:   1    -0.171170076016E+04   -0.17117E+04   -0.13296E+04  6224   0.402E+02    0.204E+01
DAV:   2    -0.180557993586E+04   -0.93879E+02   -0.93881E+02  7432   0.753E+01    0.647E+00
DAV:   3    -0.181314847329E+04   -0.75685E+01   -0.78990E+01  7976   0.216E+01    0.623E+00
DAV:   4    -0.181321809129E+04   -0.69618E-01   -0.29529E+00  7800   0.504E+00    0.509E+00
DAV:   5    -0.181309158110E+04    0.12651E+00   -0.47783E-01  7832   0.268E+00    0.306E+00
DAV:   6    -0.181311689405E+04   -0.25313E-01   -0.42136E-01  7552   0.229E+00    0.130E+00
DAV:   7    -0.181313879789E+04   -0.21904E-01   -0.98338E-02  7480   0.172E+00    0.422E-01
DAV:   8    -0.181314407429E+04   -0.52764E-02   -0.28513E-02  7320   0.580E-01    0.356E-01
DAV:   9    -0.181314392823E+04    0.14606E-03   -0.39934E-03  7488   0.322E-01    0.279E-01
DAV:  10    -0.181314369046E+04    0.23777E-03   -0.49998E-03  6960   0.315E-01    0.828E-02
DAV:  11    -0.181314397877E+04   -0.28831E-03   -0.15531E-03  6864   0.153E-01    0.523E-02
DAV:  12    -0.181314414162E+04   -0.16286E-03   -0.20122E-04  5120   0.637E-02    0.353E-02
DAV:  13    -0.181314443839E+04   -0.29677E-03   -0.11459E-04  4536   0.617E-02    0.175E-02
DAV:  14    -0.181314464333E+04   -0.20494E-03   -0.15087E-04  4560   0.378E-02    0.126E-02
DAV:  15    -0.181314483674E+04   -0.19341E-03   -0.38363E-05  3552   0.313E-02    0.761E-03
DAV:  16    -0.181314498338E+04   -0.14664E-03   -0.45997E-05  3680   0.241E-02    0.679E-03
DAV:  17    -0.181314508484E+04   -0.10146E-03   -0.24740E-05  3384   0.251E-02    0.435E-03
DAV:  18    -0.181314518699E+04   -0.10214E-03   -0.21093E-05  3376   0.177E-02    0.351E-03
DAV:  19    -0.181314525717E+04   -0.70178E-04   -0.24638E-05  3568   0.185E-02    0.304E-03
DAV:  20    -0.181314531613E+04   -0.58960E-04   -0.12541E-05  3224   0.149E-02    0.220E-03
DAV:  21    -0.181314536940E+04   -0.53270E-04   -0.14200E-05  3368   0.141E-02    0.193E-03
DAV:  22    -0.181314537453E+04   -0.51373E-05   -0.68591E-06  3064   0.122E-02
   1 F= -.18131454E+04 E0= -.18131454E+04  d E =-.296803E-09

  FREE ENERGIE OF THE ION-ELECTRON SYSTEM (eV)
  ---------------------------------------------------
  free  energy   TOTEN  =     -1813.14537453 eV

  energy  without entropy=    -1813.14537453  energy(sigma->0) =    -1813.14537453

 dipolmoment           0.000000      0.000000     -1.404372 electrons x Angstroem
```

The slab's point 5:

```
       N       E                     dE             d eps       ncg     rms          rms(c)
DAV:   1    -0.169463751192E+04   -0.16946E+04   -0.13794E+04  6268   0.416E+02    0.216E+01
DAV:   2    -0.180507534485E+04   -0.11044E+03   -0.11094E+03  7456   0.856E+01    0.667E+00
DAV:   3    -0.181299373545E+04   -0.79184E+01   -0.83739E+01  7768   0.232E+01    0.636E+00
DAV:   4    -0.181326906866E+04   -0.27533E+00   -0.51554E+00  7704   0.671E+00    0.522E+00
DAV:   5    -0.181315821893E+04    0.11085E+00   -0.52482E-01  7840   0.283E+00    0.342E+00
DAV:   6    -0.181316032649E+04   -0.21076E-02   -0.52486E-01  7608   0.304E+00    0.135E+00
DAV:   7    -0.181318418588E+04   -0.23859E-01   -0.12929E-01  7464   0.166E+00    0.531E-01
DAV:   8    -0.181319022681E+04   -0.60409E-02   -0.29059E-02  7264   0.525E-01    0.383E-01
DAV:   9    -0.181319004959E+04    0.17722E-03   -0.58465E-03  7328   0.525E-01    0.299E-01
DAV:  10    -0.181318945767E+04    0.59192E-03   -0.60922E-03  7464   0.341E-01    0.103E-01
DAV:  11    -0.181318970180E+04   -0.24413E-03   -0.21395E-03  7224   0.191E-01    0.659E-02
DAV:  12    -0.181318987526E+04   -0.17346E-03   -0.21822E-04  5536   0.851E-02    0.426E-02
DAV:  13    -0.181319024175E+04   -0.36649E-03   -0.17723E-04  4768   0.717E-02    0.210E-02
DAV:  14    -0.181319048378E+04   -0.24203E-03   -0.25259E-04  4944   0.536E-02    0.159E-02
DAV:  15    -0.181319052381E+04   -0.40031E-04   -0.32636E-05  3360   0.278E-02    0.129E-02
DAV:  16    -0.181319073317E+04   -0.20937E-03   -0.49814E-05  3712   0.332E-02    0.722E-03
DAV:  17    -0.181319084280E+04   -0.10962E-03   -0.44280E-05  3600   0.205E-02    0.575E-03
DAV:  18    -0.181319086656E+04   -0.23765E-04   -0.12607E-05  3072   0.214E-02
   1 F= -.18131909E+04 E0= -.18131906E+04  d E =-.460481E-03

  FREE ENERGIE OF THE ION-ELECTRON SYSTEM (eV)
  ---------------------------------------------------
  free  energy   TOTEN  =     -1813.19086656 eV

  energy  without entropy=    -1813.19040608  energy(sigma->0) =    -1813.19063632

 dipolmoment           0.000000      0.000000     -1.366703 electrons x Angstroem
```

For each point the relaxation's driver returned the following. Its force is the largest on a free atom, after the crystal's are taken off.

| Point | Energy (eV) | Work added back (eV) | Largest force (eV/Å) | Surface energy (J/m²) | Expected further fall (J/m²) | Electronic cycles |
| --- | --- | --- | --- | --- | --- | --- |
| 1 | −1813.1407 | 0.0158 | 0.973 | 0.3019 | 0.0453 | 23 |
| 2 | −1813.1765 | 0.0170 | 1.027 | 0.2994 | 0.0557 | 22 |
| 3 | −1813.2089 | 0.0186 | 1.023 | 0.2972 | 0.0434 | 21 |
| 4 | −1813.1454 | 0.0178 | 1.163 | 0.3017 | 0.0625 | 22 |
| 5 | −1813.1906 | 0.0181 | 1.077 | 0.2985 | 0.0453 | 18 |

At the lowest point, γ = (E_slab + W − N e_crystal)/2A = (−1813.2089 + (0.0186) − 84 × (−21.63434))/(2 × 110.37) = 0.01855 eV/Å², or 0.297 J/m². The later steps didn't lower it. PET-MAD gave 0.247. The largest force on a held atom is 0.84 eV/Å. The relaxation was stopped before it finished, and a further step is expected to gain 0.043 J/m², so this is an upper bound.

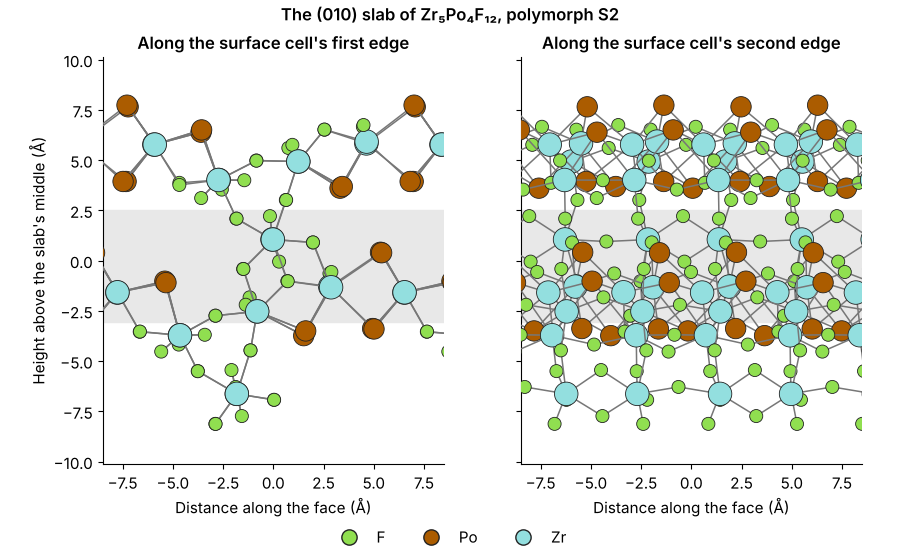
The (010) slab at its lowest point in DFT, seen edge on from two directions, with vacuum above and below. The grey band spans the atoms that were held where the crystal has them.

The crystal has a gap of 0.58 eV, but this slab has only 0.10 eV, from −0.878 to −0.782 eV. The vacuum levels of its two sides differ by 2.22 eV, so it is polar, and charge can cross it by an amount that depends on the thickness. PET-MAD has no long-range field and can't test that, so this γ is rough and has no error bar.

To test the mesh, the first point is run again on 4×3×1, with the crystal on 4×3×4. The crystal's energy and then the slab's:

```
  FREE ENERGIE OF THE ION-ELECTRON SYSTEM (eV)
  ---------------------------------------------------
  free  energy   TOTEN  =      -908.66056595 eV

  energy  without entropy=     -908.66056595  energy(sigma->0) =     -908.66056595

  FREE ENERGIE OF THE ION-ELECTRON SYSTEM (eV)
  ---------------------------------------------------
  free  energy   TOTEN  =     -1813.14617994 eV

  energy  without entropy=    -1813.14462997  energy(sigma->0) =    -1813.14540495
```

With 0.0200 eV of work added back, they give 0.3045 J/m² against 0.3019, a change of +0.0026.

Once relaxed it has Po outermost on top and F below. The atom that moved most is F 2, by 0.69 Å. The atoms are numbered in the order of VASP's output. In the table x and y lie in the face and z is the height above the slab's middle, all in Å. The move is from the atom's place in the crystal, and a positive outward move is away from the middle. Neighbours are counted out to the bonds' cutoffs.

| Atom | x | y | z | Move | Outward | Neighbours in the crystal, as cut and relaxed |
| --- | --- | --- | --- | --- | --- | --- |
| F 1 | 4.658 | 11.810 | −8.124 | 0.675 | +0.187 | 2, 1, 1 |
| F 2 | 7.933 | 11.822 | −8.127 | 0.690 | +0.193 | 2, 1, 1 |
| F 3 | 2.434 | 13.129 | −7.736 | 0.167 | +0.165 | 2, 2, 2 |
| F 4 | 6.189 | 0.447 | −6.927 | 0.356 | +0.309 | 2, 1, 1 |
| F 5 | 2.521 | 0.441 | −6.929 | 0.363 | +0.316 | 2, 1, 1 |
| F 6 | 6.295 | 12.822 | −6.286 | 0.299 | −0.283 | 2, 2, 2 |
| F 7 | 4.446 | 10.936 | −5.499 | 0.088 | +0.068 | 2, 2, 2 |
| F 8 | 8.140 | 10.937 | −5.503 | 0.086 | +0.073 | 2, 2, 2 |
| F 9 | 2.432 | 12.613 | −5.445 | 0.144 | +0.139 | 2, 2, 2 |
| F 10 | 8.012 | 13.559 | −4.466 | 0.192 | −0.047 | 2, 2, 2 |
| F 11 | 4.577 | 13.559 | −4.466 | 0.186 | −0.045 | 2, 2, 2 |
| F 12 | 6.292 | 9.116 | −4.527 | 0.058 | +0.048 | 2, 2, 2 |
| F 13 | 2.429 | 9.989 | −4.177 | 0.033 | +0.033 | 2, 2, 2 |
| F 14 | 6.291 | 11.285 | −3.690 | 0.076 | +0.058 | 2, 2, 2 |
| F 15 | 4.226 | 8.047 | −3.540 | 0.069 | −0.035 | 2, 2, 2 |
| F 16 | 8.355 | 8.056 | −3.531 | 0.073 | −0.037 | 2, 2, 2 |
| F 17 | 8.580 | 11.818 | −2.741 | held |  | 2, 2, 2 |
| F 18 | 4.004 | 11.814 | −2.740 | held |  | 2, 2, 2 |
| F 19 | 6.295 | 13.321 | −2.196 | held |  | 2, 2, 2 |
| F 20 | 2.433 | 13.515 | −1.828 | held |  | 2, 2, 2 |
| F 21 | 6.617 | 1.124 | −1.025 | held |  | 3, 3, 3 |
| F 22 | 2.080 | 1.104 | −1.016 | held |  | 3, 3, 3 |
| F 23 | 0.494 | 3.201 | −0.639 | held |  | 2, 2, 2 |
| F 24 | 4.375 | 3.296 | −0.565 | held |  | 2, 2, 2 |
| F 25 | 8.090 | 13.206 | −0.416 | held |  | 2, 2, 2 |
| F 26 | 4.507 | 13.194 | −0.413 | held |  | 2, 2, 2 |
| F 27 | 4.352 | 0.695 | −0.050 | held |  | 2, 2, 2 |
| F 28 | 2.501 | 2.376 | 0.903 | held |  | 2, 2, 2 |
| F 29 | 6.225 | 2.384 | 0.908 | held |  | 2, 2, 2 |
| F 30 | 0.495 | 0.312 | 0.952 | held |  | 2, 2, 2 |
| F 31 | 8.329 | 12.865 | 2.090 | held |  | 2, 2, 2 |
| F 32 | 4.267 | 12.854 | 2.091 | held |  | 2, 2, 2 |
| F 33 | 4.358 | 0.238 | 2.215 | held |  | 2, 2, 2 |
| F 34 | 2.045 | 1.030 | 3.017 | 0.022 | +0.009 | 2, 2, 2 |
| F 35 | 6.667 | 1.046 | 3.020 | 0.017 | +0.010 | 2, 2, 2 |
| F 36 | 2.444 | 11.105 | 3.114 | 0.163 | +0.071 | 2, 2, 2 |
| F 37 | 6.285 | 12.132 | 3.535 | 0.308 | +0.159 | 2, 2, 2 |
| F 38 | 2.430 | 13.250 | 4.001 | 0.180 | +0.113 | 2, 2, 2 |
| F 39 | 7.989 | 10.018 | 3.767 | 0.248 | −0.179 | 2, 2, 2 |
| F 40 | 4.592 | 10.020 | 3.872 | 0.183 | −0.082 | 2, 2, 2 |
| F 41 | 4.659 | 13.852 | 4.984 | 0.266 | +0.204 | 2, 2, 2 |
| F 42 | 7.927 | 13.854 | 4.974 | 0.259 | +0.193 | 2, 2, 2 |
| F 43 | 0.494 | 1.155 | 5.607 | 0.375 | +0.283 | 2, 2, 2 |
| F 44 | 4.359 | 1.355 | 5.763 | 0.262 | +0.070 | 2, 2, 2 |
| F 45 | 2.362 | 2.954 | 6.517 | 0.402 | +0.022 | 3, 2, 2 |
| F 46 | 6.359 | 2.948 | 6.522 | 0.412 | +0.017 | 3, 2, 2 |
| F 47 | 4.350 | 4.864 | 6.661 | 0.307 | −0.221 | 2, 2, 2 |
| F 48 | 8.245 | 4.896 | 6.749 | 0.345 | −0.207 | 2, 2, 2 |
| Zr 49 | 4.217 | 12.874 | −6.631 | 0.178 | +0.160 | 8, 7, 7 |
| Zr 50 | 8.374 | 12.880 | −6.631 | 0.194 | +0.165 | 8, 7, 7 |
| Zr 51 | 4.541 | 10.047 | −3.713 | 0.142 | +0.126 | 8, 8, 8 |
| Zr 52 | 8.041 | 10.053 | −3.716 | 0.154 | +0.137 | 8, 8, 8 |
| Zr 53 | 4.336 | 13.887 | −2.528 | held |  | 8, 8, 8 |
| Zr 54 | 8.253 | 13.893 | −2.527 | held |  | 8, 8, 8 |
| Zr 55 | 4.310 | 6.931 | −1.589 | held |  | 7, 7, 7 |
| Zr 56 | 8.259 | 6.939 | −1.576 | held |  | 7, 7, 7 |
| Zr 57 | 6.284 | 3.282 | −1.327 | held |  | 8, 8, 8 |
| Zr 58 | 2.449 | 3.240 | −1.290 | held |  | 8, 8, 8 |
| Zr 59 | 6.137 | 0.383 | 1.049 | held |  | 8, 8, 8 |
| Zr 60 | 2.578 | 0.365 | 1.055 | held |  | 8, 8, 8 |
| Zr 61 | 8.401 | 11.964 | 4.013 | 0.134 | +0.079 | 8, 8, 8 |
| Zr 62 | 4.181 | 11.980 | 4.014 | 0.143 | +0.072 | 8, 8, 8 |
| Zr 63 | 6.275 | 1.649 | 4.933 | 0.185 | −0.060 | 8, 7, 7 |
| Zr 64 | 2.439 | 1.653 | 4.930 | 0.185 | −0.064 | 8, 7, 7 |
| Zr 65 | 8.079 | 8.793 | 5.777 | 0.184 | −0.155 | 7, 7, 7 |
| Zr 66 | 4.490 | 8.774 | 5.775 | 0.195 | −0.170 | 7, 7, 7 |
| Zr 67 | 2.410 | 5.037 | 5.833 | 0.381 | −0.361 | 8, 7, 7 |
| Zr 68 | 6.317 | 5.051 | 5.923 | 0.314 | −0.307 | 8, 7, 7 |
| Po 69 | 0.492 | 1.920 | −3.733 | 0.134 | −0.058 | 4, 4, 4 |
| Po 70 | 4.358 | 2.018 | −3.499 | 0.034 | −0.006 | 4, 4, 4 |
| Po 71 | 6.300 | 5.417 | −3.401 | 0.028 | +0.028 | 3, 3, 3 |
| Po 72 | 2.411 | 5.350 | −3.380 | 0.030 | +0.029 | 3, 3, 3 |
| Po 73 | 6.287 | 9.352 | −1.096 | held |  | 4, 4, 4 |
| Po 74 | 2.432 | 9.297 | −1.024 | held |  | 4, 4, 4 |
| Po 75 | 6.294 | 5.797 | 0.392 | held |  | 3, 3, 3 |
| Po 76 | 2.422 | 5.742 | 0.416 | held |  | 3, 3, 3 |
| Po 77 | 4.348 | 3.727 | 3.606 | 0.135 | −0.124 | 4, 4, 4 |
| Po 78 | 8.228 | 3.840 | 3.688 | 0.329 | −0.328 | 4, 4, 4 |
| Po 79 | 2.472 | 7.368 | 3.939 | 0.223 | −0.209 | 3, 3, 3 |
| Po 80 | 6.278 | 7.217 | 3.940 | 0.230 | −0.230 | 3, 3, 3 |
| Po 81 | 2.433 | 11.096 | 6.392 | 0.136 | −0.033 | 4, 4, 4 |
| Po 82 | 6.333 | 11.126 | 6.506 | 0.057 | +0.009 | 4, 4, 4 |
| Po 83 | 2.429 | 7.469 | 7.655 | 0.328 | −0.258 | 3, 3, 3 |
| Po 84 | 6.296 | 7.413 | 7.737 | 0.286 | −0.200 | 3, 3, 3 |

These are the cut slab's bonds that have an atom within 2 Å of the outermost ones, with the same pairs of atoms after relaxing.

| Bond | Count | Mean and range as cut (Å) | Relaxed (Å) |
| --- | --- | --- | --- |
| Zr–F | 26 | 2.110 (2.01 to 2.26) | 2.123 (1.89 to 2.36) |
| Zr–Po | 24 | 3.124 (2.94 to 3.49) | 3.104 (2.94 to 3.40) |

No surface stress is taken from this slab, since a held atom is under more than 0.5 eV/Å or has lost a neighbour.

#### The (0 1 −1) face

The slab has 84 atoms in 2 repeats of the crystal, and as cut is 15.6 Å thick between its outermost atoms, with 15.0 Å of vacuum. Its surface cell is 7.724 by 14.641 Å at 97.6°, with an area of 112.11 Å², and its k-mesh is 3×2×1. The cut breaks 4 Zr–F bonds in each surface cell. For speed the projectors are applied in real space, here and in the crystal's run. Its two sides differ, so a dipole correction is applied, and the energy is the mean of the two. The 33 atoms nearest the middle are held.

The crystal itself is calculated first, in a cell with the same surface vectors and a 3×2×3 mesh, so that errors of the mesh cancel. VASP printed:

```
  FREE ENERGIE OF THE ION-ELECTRON SYSTEM (eV)
  ---------------------------------------------------
  free  energy   TOTEN  =      -908.64243428 eV

  energy  without entropy=     -908.64243428  energy(sigma->0) =     -908.64243428

 POSITION                                       TOTAL-FORCE (eV/Angst)
 -----------------------------------------------------------------------------------
      4.42860     10.05562      4.92442         0.002028     -0.007925     -0.003941
      2.42317      4.06750      3.79768        -0.003675      0.013782      0.012423
      4.50943      2.66661      4.01402         0.000026      0.045235     -0.006792
      4.25472      6.18217      3.96609         0.003900     -0.011092      0.001911
      4.71172      5.50634      6.70109         0.001148     -0.003625     -0.015842
      2.42302      8.26553      3.89667         0.001315     -0.003610      0.000321
      4.49454      7.76965      2.00064        -0.004414     -0.009043     -0.002355
      2.42164     11.56093      4.03368         0.003820     -0.020519      0.026991
      2.42307      5.46906      5.63658         0.002451      0.004845     -0.015076
      3.99190      7.82115      6.03182        -0.008305     -0.003490     -0.004289
      6.28022      9.11166      3.23860        -0.000627     -0.001143      0.001652
      7.85999      5.50262      6.70002         0.005494      0.010051     -0.016768
      8.15239     10.05986      4.93273         0.000433     -0.010035     -0.005137
      6.28180      8.80255      0.54134        -0.004132     -0.040715     -0.021976
      8.06029      2.66631      4.00495        -0.006975      0.028137      0.007384
      8.31591      6.19182      3.97107        -0.005284     -0.011244      0.000614
      4.00791      9.96237      2.62447         0.006468     -0.001112     -0.001191
      6.28616      7.54776      4.93858        -0.000225      0.000847      0.000860
      0.35299      7.78196      2.00491        -0.005115     -0.001260     -0.000119
      6.30281     11.60415      4.14567        -0.004458     -0.020044      0.013011
      6.28585      4.67235      4.55425        -0.001290      0.019390     -0.023847
      8.58067      7.82284      6.03508         0.008455     -0.001653     -0.004088
      0.81999      9.98443      2.62646        -0.004973      0.008478      0.000177
      2.42002      8.77784      0.95678         0.003470     -0.025128     -0.020562
      4.39020      0.72972      5.16879        -0.005552      0.042101     -0.001206
      0.51620      9.46346      0.55523         0.002975      0.031630      0.043418
      4.50555      8.25719      4.01249         0.004202      0.011488      0.003063
      4.17530      4.36969      5.03236        -0.005553     -0.026047     -0.011623
      4.37684     11.93170      3.49668        -0.013927      0.030813     -0.023599
      8.16561      0.72989      5.15361         0.038158      0.049699     -0.002399
      4.32276      9.45892      0.55135        -0.009782      0.017549      0.042371
      8.06461      8.27527      4.01678         0.000772      0.025081      0.012764
      8.39505      4.37318      5.02522         0.004509     -0.024914     -0.018214
      0.48728     11.98607      3.48679         0.013369     -0.004333     -0.002688
      6.28754     12.00487      0.95190        -0.003322      0.015566     -0.014882
      2.43458      0.35852      2.84231        -0.010774      0.012358     -0.011274
      6.27819     -1.32648      6.25190        -0.007120     -0.031024      0.005155
     10.14323      2.54497      6.83021         0.004379     -0.058827      0.024525
      2.41852     11.99469      0.61099         0.003411     -0.005941      0.023958
      6.26752      0.28200      2.82247         0.005706     -0.005887      0.007580
     10.14982     -1.26706      6.26014        -0.008408     -0.034900     -0.002638
      6.28810      2.46023      6.86271        -0.002578     -0.003535      0.002327
 -----------------------------------------------------------------------------------
    total drift:                               -0.006697     -0.025116     -0.021075
```

Its 42 atoms have −908.6424 eV, or −21.63434 eV each, and its largest force is 0.064 eV/Å. Those leftover forces are taken off the slab's, and the work that they do is added back to its energy, so that only the face moves the atoms.

The slab's point 1:

```
       N       E                     dE             d eps       ncg     rms          rms(c)
DAV:   1    -0.181288721400E+04   -0.18129E+04   -0.33883E+01  5888   0.194E+01    0.574E+00
DAV:   2    -0.181188041308E+04    0.10068E+01   -0.30475E+00  7216   0.105E+01    0.397E+00
DAV:   3    -0.181163568896E+04    0.24472E+00   -0.68057E-01  7360   0.397E+00    0.251E+00
DAV:   4    -0.181154967917E+04    0.86010E-01   -0.45061E-01  7528   0.242E+00    0.155E+00
DAV:   5    -0.181156606378E+04   -0.16385E-01   -0.48101E-01  7472   0.215E+00    0.119E+00
DAV:   6    -0.181152950208E+04    0.36562E-01   -0.12797E-01  7248   0.144E+00    0.683E-01
DAV:   7    -0.181153414231E+04   -0.46402E-02   -0.74760E-02  6784   0.921E-01    0.456E-01
DAV:   8    -0.181153680939E+04   -0.26671E-02   -0.10928E-01  7344   0.826E-01    0.666E-01
DAV:   9    -0.181152990979E+04    0.68996E-02   -0.15143E-02  6688   0.329E-01    0.287E-01
DAV:  10    -0.181153146198E+04   -0.15522E-02   -0.15051E-02  7040   0.253E-01    0.134E-01
DAV:  11    -0.181153196043E+04   -0.49846E-03   -0.22043E-03  7080   0.163E-01    0.633E-02
DAV:  12    -0.181153225483E+04   -0.29440E-03   -0.28823E-04  5616   0.817E-02    0.588E-02
DAV:  13    -0.181153268727E+04   -0.43244E-03   -0.11777E-03  3960   0.856E-02    0.564E-02
DAV:  14    -0.181153301612E+04   -0.32885E-03   -0.47573E-04  5216   0.626E-02    0.154E-02
DAV:  15    -0.181153314683E+04   -0.13071E-03   -0.70756E-05  3728   0.378E-02    0.126E-02
DAV:  16    -0.181153344842E+04   -0.30159E-03   -0.86420E-05  3768   0.359E-02    0.216E-02
DAV:  17    -0.181153360897E+04   -0.16055E-03   -0.96344E-05  4048   0.284E-02    0.108E-02
DAV:  18    -0.181153367553E+04   -0.66559E-04   -0.27430E-05  3104   0.246E-02    0.433E-03
DAV:  19    -0.181153381037E+04   -0.13483E-03   -0.38296E-05  3640   0.241E-02    0.475E-03
DAV:  20    -0.181153385309E+04   -0.42723E-04   -0.16502E-05  3104   0.186E-02    0.412E-03
DAV:  21    -0.181153388267E+04   -0.29582E-04   -0.18351E-05  2936   0.177E-02    0.483E-03
DAV:  22    -0.181153390612E+04   -0.23447E-04   -0.11728E-05  2960   0.165E-02
   1 F= -.18115339E+04 E0= -.18115249E+04  d E =-.180415E-01

  FREE ENERGIE OF THE ION-ELECTRON SYSTEM (eV)
  ---------------------------------------------------
  free  energy   TOTEN  =     -1811.53390612 eV

  energy  without entropy=    -1811.51586463  energy(sigma->0) =    -1811.52488537

 dipolmoment           0.000000      0.000000     -0.063049 electrons x Angstroem

 POSITION                                       TOTAL-FORCE (eV/Angst)
 -----------------------------------------------------------------------------------
      0.63539      9.40745      7.55474         0.029638     -0.026745      0.228099
      4.21115      9.42608      7.55777        -0.027694     -0.027990      0.230141
      6.28821      8.65927      9.19227        -0.020807      0.031498     -0.078044
      2.42970      8.63645      9.53083        -0.014861      0.072474     -0.070665
      4.49034      7.77436     10.83588         0.004623      0.010289      0.015130
      0.36843      7.78204     10.83930        -0.017742      0.019093      0.016034
      3.92651      9.93542     11.54056         0.059725     -0.061006     -0.066437
      0.89779      9.95587     11.54139        -0.053190     -0.049756     -0.065934
      6.28047      9.09255     12.06948        -0.004194     -0.012585     -0.002535
      2.42317      4.06750     12.66990        -0.001389      0.033963      0.003399
      2.42302      8.26553     12.76889         0.007972     -0.208956      0.083713
      4.25472      6.18217     12.83831         0.014769      0.128515     -0.068683
      0.59158      6.19182     12.84329        -0.017820      0.110246     -0.069663
      0.33596      2.66631     12.87718        -0.001259      0.085548      0.042912
      4.50944      2.66661     12.88624        -0.002942      0.031308      0.001778
      2.42164     11.56093     12.90591         0.012036     -0.048391      0.366672
     -1.42152     11.60415     13.01790        -0.029172      0.012774     -0.249060
      6.28585      4.67235     13.42648        -0.004221      0.047048     -0.012974
      4.42860     10.05562     13.79665         0.131292     -0.158731      0.137921
      0.42807     10.05986     13.80496        -0.118201     -0.158647      0.124709
      6.28616      7.54776     13.81081        -0.014258      0.104991     -0.051397
      2.42307      5.46906     14.50881         0.006587      0.053989      0.000150
      3.99190      7.82115     14.90404         0.019221      0.000622      0.102305
      0.85634      7.82284     14.90730         0.004136     -0.029037      0.041875
      0.13566      5.50262     15.57225        -0.007973      0.114315      0.023627
      4.71172      5.50634     15.57332         0.015723      0.127870      0.057972
      2.42602      6.50922     16.81760         0.007981     -0.057972      0.021767
      6.28856      6.48452     17.23304        -0.054652      0.055951      0.173568
      0.60716      5.46701     18.25284         0.002787     -0.004811      0.049720
      4.23214      5.45634     18.24358        -0.005518     -0.010450      0.051336
      0.18403      7.69694     19.02636        -0.016179     -0.055887     -0.048303
      4.63194      7.70007     18.99362        -0.046422     -0.047194      0.086549
      2.41335      6.79810     19.48745        -0.004206     -0.037235     -0.033276
      6.27294      1.92176     20.34378        -0.001563      0.041959     -0.002195
      6.26716      5.89203     20.25152         0.001000     -0.007188     -0.024385
      0.32706      3.98074     20.60736         0.000520      0.074849     -0.047096
      4.50261      3.96722     20.60566        -0.007554      0.070930     -0.049706
      4.16718      0.38159     20.65331         0.057059      0.138692     -0.134986
      0.65727      0.39358     20.66309        -0.077057      0.053270     -0.039761
      6.25155      9.37170     20.22131         0.010538     -0.057335     -0.077135
      2.26378      9.25554     20.33172         0.079294     -0.190054     -0.073441
      2.41287      2.33686     21.14565         0.004671     -0.059894     -0.037710
      0.44649      7.23463     21.66583         0.035066     -0.195220     -0.225010
      4.31938      7.34654     21.53154        -0.013158     -0.156021     -0.164535
      2.42223      5.26124     21.22388         0.003544     -0.002455     -0.001917
      6.27181      3.18912     22.36494         0.002219     -0.025758     -0.005860
      3.87186      2.37729     23.37606         0.116848      0.079022     -0.155001
      0.95181      2.37353     23.37799        -0.118651      0.083807     -0.168463
      4.35832      9.46498      9.43681        -0.074740      0.056106     -0.040279
      0.49565      9.45942      9.43451         0.088869      0.084582     -0.005593
      0.49998     11.97857     12.36096         0.053291      0.060923      0.004785
      4.36315     11.92490     12.36985        -0.054902      0.094345     -0.033541
      4.50555      8.25719     12.88472        -0.192742      0.136560     -0.132522
      0.34028      8.27526     12.88900         0.208937      0.143078     -0.087873
      0.67072      4.37318     13.89744         0.000821     -0.246463     -0.002160
      4.17530      4.36969     13.90459        -0.007097     -0.264881      0.007860
      0.44129      0.72989     14.02583         0.050462      0.043970     -0.146685
      4.39020      0.72972     14.04101         0.010459      0.085263     -0.228895
      0.46697      7.16559     16.82762        -0.073339      0.144378      0.203798
      4.38474      7.17014     16.83150         0.065490      0.243309      0.087660
      4.25393      9.81122     19.76278        -0.123605     -0.179555     -0.149251
      0.42320      9.91807     19.44720         0.114982      0.136331      0.988473
      0.65475      5.96358     20.25866        -0.082980      0.164844      0.105880
      4.16942      5.94344     20.23181         0.095577      0.133557      0.058543
      4.54328      2.11392     21.62010         0.016576     -0.386464      0.233950
      0.27732      2.12445     21.62055        -0.011226     -0.370009      0.247389
      2.59436     12.79384     21.37549        -1.527622      0.429876      0.187496
     -1.65815     12.79867     21.41214         1.299238      0.379785      0.014064
      2.41686     12.02242      9.59178         0.010885     -0.092672     -0.103715
     -1.43495     11.86230      9.75098        -0.005115      0.095450     -0.068371
      6.28466      0.26741     11.66931        -0.000657     -0.089159      0.108761
      2.42160      0.33947     11.68936        -0.011571     -0.050546      0.073804
      4.35017     13.18687     15.12412        -0.029614     -0.074842     -0.055534
      0.49747     13.24629     15.13236         0.011920     -0.104096      0.002777
      2.41891      2.54497     15.70243         0.011092     -0.045068      0.003931
      6.28810      2.46023     15.73493        -0.017987      0.011464     -0.003183
      6.28706      9.70137     16.88725         0.018454     -0.110316     -0.267857
      2.43175      9.71155     17.22817         0.080401      0.067298     -0.723424
      0.46242     12.74524     19.11743        -0.060403      0.074344     -0.256263
      4.35756     12.58813     18.98945         0.126720      0.008395     -0.148784
      0.45056     10.79142     22.50539        -0.056367     -0.198628     -0.274182
      4.30565     10.72163     22.55463        -0.002978     -0.241115      0.225973
      6.26973      0.01587     23.21096         0.019966     -0.036745      0.021275
      0.48484     13.68806     23.41090         0.102239      0.002998      0.316490
 -----------------------------------------------------------------------------------
    total drift:                                0.003591      0.022802     -0.051375
```

The slab's point 2, which is its lowest:

```
       N       E                     dE             d eps       ncg     rms          rms(c)
DAV:   1    -0.164862911699E+04   -0.16486E+04   -0.18293E+04  6044   0.493E+02    0.248E+01
DAV:   2    -0.180223821183E+04   -0.15361E+03   -0.15505E+03  7528   0.115E+02    0.813E+00
DAV:   3    -0.181244118580E+04   -0.10203E+02   -0.10377E+02  7960   0.281E+01    0.813E+00
DAV:   4    -0.181268195504E+04   -0.24077E+00   -0.61799E+00  7808   0.798E+00    0.671E+00
DAV:   5    -0.181241414385E+04    0.26781E+00   -0.11540E+00  7936   0.465E+00    0.367E+00
DAV:   6    -0.181246551731E+04   -0.51373E-01   -0.83523E-01  7536   0.377E+00    0.176E+00
DAV:   7    -0.181249075560E+04   -0.25238E-01   -0.23467E-01  7408   0.232E+00    0.636E-01
DAV:   8    -0.181249790386E+04   -0.71483E-02   -0.45523E-02  7064   0.873E-01    0.485E-01
DAV:   9    -0.181249717050E+04    0.73335E-03   -0.11512E-02  7456   0.500E-01    0.255E-01
DAV:  10    -0.181249722283E+04   -0.52329E-04   -0.55511E-03  7088   0.315E-01    0.115E-01
DAV:  11    -0.181249752379E+04   -0.30096E-03   -0.12513E-03  7496   0.152E-01    0.833E-02
DAV:  12    -0.181249807211E+04   -0.54833E-03   -0.56183E-04  6752   0.143E-01    0.399E-02
DAV:  13    -0.181249848612E+04   -0.41400E-03   -0.34419E-04  6312   0.643E-02    0.285E-02
DAV:  14    -0.181249893318E+04   -0.44706E-03   -0.14566E-04  4752   0.522E-02    0.196E-02
DAV:  15    -0.181249939598E+04   -0.46280E-03   -0.13021E-04  4464   0.442E-02    0.145E-02
DAV:  16    -0.181249995162E+04   -0.55564E-03   -0.17288E-04  4888   0.438E-02    0.121E-02
DAV:  17    -0.181250037905E+04   -0.42744E-03   -0.11047E-04  4328   0.318E-02    0.805E-03
DAV:  18    -0.181250060550E+04   -0.22645E-03   -0.35407E-05  3392   0.268E-02    0.670E-03
DAV:  19    -0.181250090200E+04   -0.29650E-03   -0.41992E-05  3688   0.231E-02    0.510E-03
DAV:  20    -0.181250105045E+04   -0.14845E-03   -0.24879E-05  3280   0.190E-02    0.350E-03
DAV:  21    -0.181250119768E+04   -0.14722E-03   -0.21903E-05  3256   0.194E-02    0.342E-03
DAV:  22    -0.181250129516E+04   -0.97487E-04   -0.14009E-05  3016   0.157E-02    0.222E-03
DAV:  23    -0.181250137262E+04   -0.77455E-04   -0.12664E-05  3016   0.138E-02    0.154E-03
DAV:  24    -0.181250143941E+04   -0.66793E-04   -0.96420E-06  2856   0.118E-02    0.124E-03
DAV:  25    -0.181250146240E+04   -0.22987E-04   -0.60197E-06  2776   0.110E-02
   1 F= -.18125015E+04 E0= -.18124999E+04  d E =-.305293E-02

  FREE ENERGIE OF THE ION-ELECTRON SYSTEM (eV)
  ---------------------------------------------------
  free  energy   TOTEN  =     -1812.50146240 eV

  energy  without entropy=    -1812.49840947  energy(sigma->0) =    -1812.49993594

 dipolmoment           0.000000      0.000000      0.303181 electrons x Angstroem

 POSITION                                       TOTAL-FORCE (eV/Angst)
 -----------------------------------------------------------------------------------
      0.70007      9.35084      7.57945         0.008973      0.014352      0.012193
      4.14154      9.36214      7.57738        -0.006095      0.006259      0.007175
      6.28482      8.72452      9.15228        -0.003051     -0.027740     -0.008739
      2.42503      8.65376      9.58079         0.000782     -0.021590     -0.010350
      4.51148      7.78620     10.83430        -0.010971     -0.006404     -0.020042
      0.34209      7.79495     10.83925         0.001137      0.005366     -0.017580
      3.93266      9.94084     11.53901         0.011571      0.024867     -0.008861
      0.89201      9.96388     11.54110        -0.013828      0.034973     -0.004579
      6.27999      9.10278     12.07774         0.002413      0.008086     -0.004084
      2.42317      4.06750     12.66990        -0.001718      0.024920     -0.005369
      2.42302      8.26553     12.76889        -0.002938     -0.190450      0.035134
      4.25472      6.18217     12.83831         0.008189      0.098085     -0.096674
      0.59158      6.19182     12.84329        -0.011764      0.091722     -0.094963
      0.33596      2.66631     12.87718        -0.005031      0.022005      0.011559
      4.50944      2.66661     12.88624        -0.001430     -0.008610     -0.007161
      2.42164     11.56093     12.90591         0.006066     -0.001649      0.305840
     -1.42152     11.60415     13.01790        -0.017919      0.018937     -0.227718
      6.28585      4.67235     13.42648        -0.004089      0.030957     -0.029269
      4.42860     10.05562     13.79665         0.105294     -0.094885      0.106417
      0.42807     10.05986     13.80496        -0.101291     -0.099248      0.117225
      6.28616      7.54776     13.81081        -0.004367      0.099802     -0.118503
      2.42307      5.46906     14.50881         0.004892      0.006010     -0.029157
      3.99190      7.82115     14.90404         0.001500     -0.002315     -0.083944
      0.85634      7.82284     14.90730         0.004309      0.000780     -0.087080
      0.13566      5.50262     15.57225        -0.001396     -0.010631     -0.171431
      4.71172      5.50634     15.57332         0.003893     -0.008656     -0.143610
      2.42602      6.50922     16.81760         0.017392     -0.080544     -0.026249
      6.28856      6.48452     17.23304        -0.042581      0.105041      0.091550
      0.58496      5.38763     18.18370        -0.010341     -0.030382     -0.124840
      4.25887      5.37009     18.19131         0.003118     -0.009787     -0.106774
      0.24260      7.61809     18.99827         0.030203      0.102443     -0.056318
      4.59380      7.60129     18.98556         0.011889      0.104206     -0.152662
      2.41999      6.60464     19.43552         0.004995      0.017607     -0.016707
      6.28140      1.74636     20.43462         0.002366     -0.013107     -0.038037
      6.27763      5.75140     20.14984        -0.000899     -0.025520     -0.018717
      0.32149      3.80616     20.54863         0.018339     -0.047435     -0.007479
      4.51341      3.79347     20.56723        -0.031994     -0.039207      0.001278
      4.17961      0.26367     20.59965         0.006948      0.126570     -0.013994
      0.66218      0.26422     20.66443         0.064762      0.207182     -0.119849
      6.26076      9.20563     20.15738        -0.000071     -0.008493      0.059025
      2.40758      9.05554     20.30129        -0.017563      0.000901      0.021736
      2.41488      2.16858     21.21066        -0.005551      0.042594     -0.075821
      0.45705      7.06091     21.56892        -0.005414      0.027160      0.024922
      4.35291      7.14654     21.48869        -0.002203     -0.043477      0.032400
      2.42142      5.08287     21.17424         0.005074     -0.006878     -0.007400
      6.27724      3.07502     22.37104         0.010052     -0.009218     -0.037007
      3.94295      2.57729     23.39038         0.028014      0.116848      0.061701
      0.89266      2.57353     23.39549         0.000484      0.074757      0.053247
      4.34556      9.48308      9.43968         0.009040      0.009073      0.064373
      0.50210      9.48157      9.44252        -0.011640      0.027679      0.062496
      0.49943     11.98304     12.37166        -0.009719     -0.122075     -0.073059
      4.36408     11.92548     12.37708         0.006905     -0.078964     -0.072696
      4.50555      8.25719     12.88472        -0.134987      0.124371      0.035669
      0.34028      8.27526     12.88900         0.139516      0.130686      0.050590
      0.67072      4.37318     13.89744        -0.011949     -0.075611      0.096619
      4.17530      4.36969     13.90459         0.006145     -0.073094      0.105094
      0.44129      0.72989     14.02583         0.034531      0.023857     -0.059470
      4.39020      0.72972     14.04101         0.009439      0.044994     -0.129204
      0.46697      7.16559     16.82762        -0.101199      0.203583      0.440866
      4.38474      7.17014     16.83150         0.089978      0.177581      0.295536
      4.30123      9.70907     19.67832         0.240204      0.071017      0.392417
      0.50183      9.76823     19.64720        -0.224531     -0.230521      0.128902
      0.66031      5.77469     20.19579         0.000431     -0.090354      0.094998
      4.17916      5.76100     20.19287        -0.000857     -0.068189      0.114927
      4.54123      1.95631     21.71450        -0.109785      0.124796      0.063177
      0.28803      1.98817     21.70977         0.075232      0.095013      0.059415
      2.39436     12.81959     21.51116        -0.336062     -0.276723      0.152337
     -1.45815     12.81541     21.53120         0.267833     -0.516599      0.305010
      2.41972     12.00275      9.53252        -0.001780     -0.003598      0.056516
     -1.43720     11.91172      9.74540         0.000615     -0.032213      0.025772
      6.27787      0.25609     11.68215        -0.012467      0.058836      0.008222
      2.42359      0.33116     11.69920         0.008576      0.065962     -0.001290
      4.35017     13.18687     15.12412        -0.028188     -0.037310      0.021985
      0.49747     13.24629     15.13236         0.010130     -0.052022      0.017303
      2.41891      2.54497     15.70243         0.011276     -0.071747      0.004301
      6.28810      2.46023     15.73493        -0.012044     -0.017676     -0.013734
      6.28706      9.70137     16.88725        -0.019050     -0.278691     -0.093877
      2.43175      9.71155     17.22817         0.026026      0.032710     -0.590968
      0.47549     12.61950     19.08845         0.123877     -0.038760      0.153990
      4.41874     12.56519     19.11378        -0.117152     -0.021584      0.019102
      0.45984     10.59142     22.40541        -0.008438     -0.192668     -0.098217
      4.32256     10.66124     22.51583        -0.021110      0.172136     -0.232203
      4.37566     14.44179     23.31256         0.021438     -0.092913      0.013966
      0.56372     13.88806     23.58058         0.019615      0.382812     -0.389297
 -----------------------------------------------------------------------------------
    total drift:                                0.020364     -0.027609      0.021189
```

For each point the relaxation's driver returned the following. Its force is the largest on a free atom, after the crystal's are taken off.

| Point | Energy (eV) | Work added back (eV) | Largest force (eV/Å) | Surface energy (J/m²) | Expected further fall (J/m²) | Electronic cycles |
| --- | --- | --- | --- | --- | --- | --- |
| 1 | −1811.5249 | 0.0279 | 1.619 | 0.4136 | 0.0679 | 22 |
| 2 | −1812.4999 | 0.0163 | 0.689 | 0.3431 | 0.0291 | 25 |

At the lowest point, γ = (E_slab + W − N e_crystal)/2A = (−1812.4999 + (0.0163) − 84 × (−21.63434))/(2 × 112.11) = 0.02141 eV/Å², or 0.343 J/m². PET-MAD gave 0.311. The largest force on a held atom is 0.59 eV/Å. The relaxation was stopped before it finished, and a further step is expected to gain 0.029 J/m², so this is an upper bound.

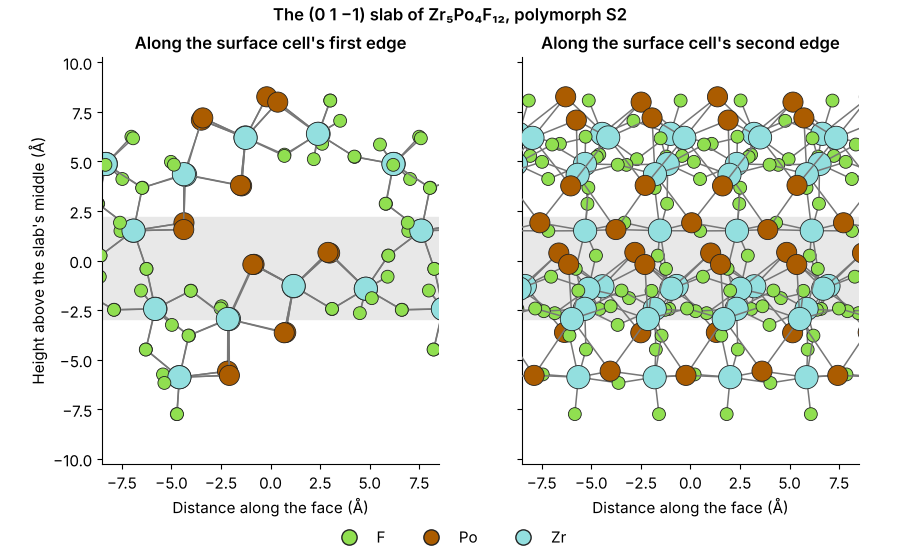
The (0 1 −1) slab at its lowest point in DFT, seen edge on from two directions, with vacuum above and below. The grey band spans the atoms that were held where the crystal has them.

The crystal has a gap of 0.58 eV, but this slab has only 0.06 eV, from −0.545 to −0.482 eV. Its sides differ, so charge may pass between them, which PET-MAD can't test. So this γ is rough and has no error bar.

Once relaxed it has Po and F outermost on top and F below. The atom that moved most is F 1, by 0.96 Å. The atoms are numbered in the order of VASP's output. In the table x and y lie in the face and z is the height above the slab's middle, all in Å. The move is from the atom's place in the crystal, and a positive outward move is away from the middle. Neighbours are counted out to the bonds' cutoffs.

| Atom | x | y | z | Move | Outward | Neighbours in the crystal, as cut and relaxed |
| --- | --- | --- | --- | --- | --- | --- |
| F 1 | 0.700 | 9.351 | −7.740 | 0.960 | −0.079 | 2, 1, 1 |
| F 2 | 4.142 | 9.362 | −7.742 | 0.948 | −0.074 | 2, 1, 1 |
| F 3 | 6.285 | 8.725 | −6.167 | 0.273 | +0.261 | 2, 2, 2 |
| F 4 | 2.425 | 8.654 | −5.739 | 0.278 | +0.248 | 2, 2, 2 |
| F 5 | 4.511 | 7.786 | −4.485 | 0.045 | +0.039 | 2, 2, 2 |
| F 6 | 0.342 | 7.795 | −4.480 | 0.042 | +0.038 | 2, 2, 2 |
| F 7 | 3.933 | 9.941 | −3.780 | 0.089 | −0.042 | 3, 3, 3 |
| F 8 | 0.892 | 9.964 | −3.778 | 0.086 | −0.042 | 3, 3, 3 |
| F 9 | 6.280 | 9.103 | −3.242 | 0.034 | +0.033 | 2, 2, 2 |
| F 10 | 2.423 | 4.067 | −2.650 | held |  | 2, 2, 2 |
| F 11 | 2.423 | 8.266 | −2.551 | held |  | 2, 2, 2 |
| F 12 | 4.255 | 6.182 | −2.481 | held |  | 2, 2, 2 |
| F 13 | 0.592 | 6.192 | −2.476 | held |  | 2, 2, 2 |
| F 14 | 0.336 | 2.666 | −2.442 | held |  | 2, 2, 2 |
| F 15 | 4.509 | 2.667 | −2.433 | held |  | 2, 2, 2 |
| F 16 | 2.422 | 11.561 | −2.414 | held |  | 2, 2, 2 |
| F 17 | −1.422 | 11.604 | −2.302 | held |  | 2, 2, 2 |
| F 18 | 6.286 | 4.672 | −1.893 | held |  | 2, 2, 2 |
| F 19 | 4.429 | 10.056 | −1.523 | held |  | 2, 2, 2 |
| F 20 | 0.428 | 10.060 | −1.515 | held |  | 2, 2, 2 |
| F 21 | 6.286 | 7.548 | −1.509 | held |  | 2, 2, 2 |
| F 22 | 2.423 | 5.469 | −0.811 | held |  | 2, 2, 2 |
| F 23 | 3.992 | 7.821 | −0.415 | held |  | 2, 2, 2 |
| F 24 | 0.856 | 7.823 | −0.412 | held |  | 2, 2, 2 |
| F 25 | 0.136 | 5.503 | 0.253 | held |  | 2, 2, 2 |
| F 26 | 4.712 | 5.506 | 0.254 | held |  | 2, 2, 2 |
| F 27 | 2.426 | 6.509 | 1.498 | held |  | 2, 2, 2 |
| F 28 | 6.289 | 6.485 | 1.914 | held |  | 2, 2, 2 |
| F 29 | 0.585 | 5.388 | 2.864 | 0.139 | −0.093 | 2, 2, 2 |
| F 30 | 4.259 | 5.370 | 2.872 | 0.153 | −0.090 | 2, 2, 2 |
| F 31 | 0.243 | 7.618 | 3.679 | 0.142 | +0.098 | 3, 3, 3 |
| F 32 | 4.594 | 7.601 | 3.666 | 0.155 | +0.083 | 3, 3, 3 |
| F 33 | 2.420 | 6.605 | 4.116 | 0.228 | −0.079 | 2, 2, 2 |
| F 34 | 6.281 | 1.746 | 5.115 | 0.362 | +0.361 | 2, 2, 2 |
| F 35 | 6.278 | 5.751 | 4.830 | 0.222 | −0.023 | 2, 2, 2 |
| F 36 | 0.321 | 3.806 | 5.229 | 0.327 | +0.306 | 2, 2, 2 |
| F 37 | 4.513 | 3.793 | 5.248 | 0.341 | +0.320 | 2, 2, 2 |
| F 38 | 4.180 | 0.264 | 5.280 | 0.338 | +0.318 | 2, 2, 2 |
| F 39 | 0.662 | 0.264 | 5.345 | 0.390 | +0.374 | 2, 2, 2 |
| F 40 | 6.261 | 9.206 | 4.838 | 0.167 | −0.153 | 2, 2, 2 |
| F 41 | 2.408 | 9.056 | 4.982 | 0.285 | −0.121 | 2, 2, 2 |
| F 42 | 2.415 | 2.169 | 5.891 | 0.435 | +0.380 | 2, 2, 2 |
| F 43 | 0.457 | 7.061 | 6.249 | 0.801 | +0.368 | 2, 2, 1 |
| F 44 | 4.353 | 7.147 | 6.169 | 0.682 | +0.280 | 2, 2, 1 |
| F 45 | 2.421 | 5.083 | 5.855 | 0.177 | −0.041 | 2, 2, 2 |
| F 46 | 6.277 | 3.075 | 7.052 | 0.469 | +0.458 | 2, 2, 2 |
| F 47 | 3.943 | 2.577 | 8.071 | 0.758 | +0.414 | 2, 1, 1 |
| F 48 | 0.893 | 2.574 | 8.076 | 0.765 | +0.418 | 2, 1, 1 |
| Zr 49 | 4.346 | 9.483 | −5.880 | 0.037 | −0.016 | 8, 7, 7 |
| Zr 50 | 0.502 | 9.482 | −5.877 | 0.027 | −0.015 | 8, 7, 7 |
| Zr 51 | 0.499 | 11.983 | −2.948 | 0.018 | −0.013 | 8, 8, 8 |
| Zr 52 | 4.364 | 11.925 | −2.942 | 0.016 | −0.008 | 8, 8, 8 |
| Zr 53 | 4.506 | 8.257 | −2.435 | held |  | 8, 8, 8 |
| Zr 54 | 0.340 | 8.275 | −2.430 | held |  | 8, 8, 8 |
| Zr 55 | 0.671 | 4.373 | −1.422 | held |  | 8, 8, 8 |
| Zr 56 | 4.175 | 4.370 | −1.415 | held |  | 8, 8, 8 |
| Zr 57 | 0.441 | 0.730 | −1.294 | held |  | 7, 7, 7 |
| Zr 58 | 4.390 | 0.730 | −1.278 | held |  | 7, 7, 7 |
| Zr 59 | 0.467 | 7.166 | 1.508 | held |  | 8, 8, 8 |
| Zr 60 | 4.385 | 7.170 | 1.512 | held |  | 8, 8, 8 |
| Zr 61 | 4.301 | 9.709 | 4.359 | 0.102 | −0.085 | 8, 8, 7 |
| Zr 62 | 0.502 | 9.768 | 4.328 | 0.182 | −0.126 | 8, 8, 7 |
| Zr 63 | 0.660 | 5.775 | 4.876 | 0.211 | −0.093 | 8, 7, 7 |
| Zr 64 | 4.179 | 5.761 | 4.873 | 0.244 | −0.100 | 8, 7, 7 |
| Zr 65 | 4.541 | 1.956 | 6.395 | 0.431 | +0.413 | 8, 8, 8 |
| Zr 66 | 0.288 | 1.988 | 6.390 | 0.412 | +0.401 | 8, 8, 7 |
| Zr 67 | 2.394 | 12.820 | 6.192 | 0.154 | +0.081 | 7, 7, 7 |
| Zr 68 | −1.458 | 12.815 | 6.212 | 0.172 | +0.086 | 7, 7, 7 |
| Po 69 | 2.420 | 12.003 | −5.787 | 0.050 | −0.049 | 4, 4, 4 |
| Po 70 | −1.437 | 11.912 | −5.574 | 0.122 | +0.079 | 4, 4, 4 |
| Po 71 | 6.278 | 0.256 | −3.637 | 0.031 | +0.013 | 3, 3, 3 |
| Po 72 | 2.424 | 0.331 | −3.620 | 0.033 | +0.015 | 3, 3, 3 |
| Po 73 | 4.350 | 13.187 | −0.195 | held |  | 3, 3, 3 |
| Po 74 | 0.497 | 13.246 | −0.187 | held |  | 3, 3, 3 |
| Po 75 | 2.419 | 2.545 | 0.383 | held |  | 4, 4, 4 |
| Po 76 | 6.288 | 2.460 | 0.415 | held |  | 4, 4, 4 |
| Po 77 | 6.287 | 9.701 | 1.568 | held |  | 4, 4, 4 |
| Po 78 | 2.432 | 9.712 | 1.909 | held |  | 4, 4, 4 |
| Po 79 | 0.475 | 12.620 | 3.769 | 0.118 | −0.010 | 3, 3, 3 |
| Po 80 | 4.419 | 12.565 | 3.794 | 0.046 | −0.005 | 3, 3, 3 |
| Po 81 | 0.460 | 10.591 | 7.086 | 0.328 | −0.123 | 3, 3, 3 |
| Po 82 | 4.323 | 10.661 | 7.196 | 0.296 | −0.021 | 3, 3, 3 |
| Po 83 | 6.304 | −0.072 | 7.993 | 0.384 | +0.206 | 4, 4, 4 |
| Po 84 | 2.492 | −0.625 | 8.261 | 0.909 | +0.442 | 4, 4, 3 |

These are the cut slab's bonds that have an atom within 2 Å of the outermost ones, with the same pairs of atoms after relaxing.

| Bond | Count | Mean and range as cut (Å) | Relaxed (Å) |
| --- | --- | --- | --- |
| Zr–F | 22 | 2.118 (2.01 to 2.23) | 2.099 (1.88 to 2.20) |
| Zr–Po | 20 | 3.166 (2.99 to 3.49) | 3.189 (2.88 to 3.90) |

No surface stress is taken from this slab, since a held atom is under more than 0.5 eV/Å or has lost a neighbour.

#### The (100) face

The slab has 84 atoms in 2 repeats of the crystal, and as cut is 13.3 Å thick between its outermost atoms, with 15.0 Å of vacuum. Its surface cell is 8.657 by 14.419 Å at 98.9°, with an area of 123.33 Å², and its k-mesh is 3×2×1. The cut breaks 6 Zr–Po bonds and 6 Zr–F bonds in each surface cell. For speed the projectors are applied in real space, here and in the crystal's run. In PET-MAD the shake rearranged it, from 0.653 to 0.527 J/m², and DFT starts from that. Its two sides differ, so a dipole correction is applied, and the energy is the mean of the two. The 31 atoms nearest the middle are held.

The crystal itself is calculated first, in a cell with the same surface vectors and a 3×2×4 mesh, so that errors of the mesh cancel. VASP printed:

```
  FREE ENERGIE OF THE ION-ELECTRON SYSTEM (eV)
  ---------------------------------------------------
  free  energy   TOTEN  =      -908.66180699 eV

  energy  without entropy=     -908.66180699  energy(sigma->0) =     -908.66180699

 POSITION                                       TOTAL-FORCE (eV/Angst)
 -----------------------------------------------------------------------------------
      5.46770     -0.51140      2.96746        -0.001890      0.009691      0.003746
     -1.67363      5.72145      2.91404         0.007701     -0.024895     -0.004205
     -2.04670      6.46809      5.29420        -0.019316     -0.049236     -0.020840
      5.75162      3.37752      3.83230         0.004855      0.012311      0.010187
     -0.59093      2.83598      5.41192        -0.016510      0.012261     -0.003537
      5.95617      1.90802      1.48729         0.000211      0.005814      0.002583
      3.54332      2.65881      2.80885         0.002802      0.005393     -0.003732
      2.97011     13.13753      0.38674         0.030852      0.013713      0.024089
     -0.47213      3.75159      3.06244        -0.019858      0.000270     -0.007319
     -1.45593      1.16075      3.74764        -0.001739      0.009429     -0.009139
      3.45127      0.60653      4.32605         0.000936      0.001608     -0.000287
      1.44727      3.78226      1.42560        -0.021935     -0.001808     -0.007080
      3.81515     -1.28539      6.21349        -0.001495      0.015904      0.001857
      1.22561      1.92482      3.50182        -0.010148      0.053376      0.002834
     -0.19555      7.33146      1.65471        -0.001014     -0.039182     -0.015227
      7.38484      4.12141      0.63888         0.009038      0.015998      0.002311
      3.71273      0.54645      1.83763        -0.001680      0.001959      0.004249
      5.31682      1.35585      5.46359         0.001087     -0.001395     -0.000576
      1.94800      1.90814      5.92780         0.001867     -0.001577     -0.003885
      1.32582     12.25606      3.79221         0.021560      0.019785      0.011435
     -2.90718      4.09003      6.33097        -0.032834     -0.010025     -0.021880
     -0.05705      1.80380      1.01609        -0.008950      0.003393      0.005853
      1.68814     -0.40850      5.78332        -0.000760     -0.005693     -0.007340
      3.30745      2.58215      0.28928        -0.015978      0.030529      0.003793
     -0.49288      7.78896      6.26384        -0.009363     -0.037727     -0.027038
      0.19002      0.92166      4.98333         0.038647     -0.055162      0.008990
      5.12991      1.44190      3.34483        -0.000326     -0.019710      0.000703
     -1.47809      4.61246      4.76272        -0.001690      0.030876     -0.001033
      1.54180     12.60858      1.77554        -0.021905     -0.015092     -0.035613
      1.25289      8.60801      2.81774        -0.042232     -0.053444      0.021745
      1.93283      1.73418      1.56992         0.041402     -0.044394      0.005647
      3.54363      0.69095      6.44112         0.005699     -0.028878     -0.004722
      0.07577      5.33390      1.70541        -0.011251      0.027897      0.005202
     -0.18902     11.77366      5.09453        -0.011325     -0.006677      0.008793
     -1.50501     13.13102      2.53450        -0.018678     -0.008580     -0.015863
     -1.51326      9.42314      3.88413        -0.007615     -0.003103     -0.018792
      3.57758     10.42232      2.26875         0.020230      0.032395      0.009450
      1.32518      5.92155      4.48932         0.046679      0.058513      0.041319
     -3.51099     12.47764      5.77932         0.020485     -0.005184      0.014788
      0.22322     10.30111      0.51323        -0.000017      0.001888      0.007599
      1.84451      9.56827      5.62437         0.018487      0.045296      0.007873
      3.09244      6.77925      1.17098         0.005971      0.003466      0.003061
 -----------------------------------------------------------------------------------
    total drift:                               -0.002031      0.039122      0.014131
```

Its 42 atoms have −908.6618 eV, or −21.63480 eV each, and its largest force is 0.085 eV/Å. Those leftover forces are taken off the slab's, and the work that they do is added back to its energy, so that only the face moves the atoms.

The slab's point 1:

```
       N       E                     dE             d eps       ncg     rms          rms(c)
DAV:   1    -0.180878237609E+04   -0.18088E+04   -0.34676E+01  5968   0.204E+01    0.599E+00
DAV:   2    -0.180760488908E+04    0.11775E+01   -0.32137E+00  7144   0.121E+01    0.428E+00
DAV:   3    -0.180732847473E+04    0.27641E+00   -0.71274E-01  7464   0.456E+00    0.287E+00
DAV:   4    -0.180736081013E+04   -0.32335E-01   -0.40469E-01  7552   0.309E+00    0.383E+00
DAV:   5    -0.180719776158E+04    0.16305E+00   -0.12151E-01  7160   0.223E+00    0.192E+00
DAV:   6    -0.180718583483E+04    0.11927E-01   -0.16501E-01  7264   0.173E+00    0.102E+00
DAV:   7    -0.180719435961E+04   -0.85248E-02   -0.73818E-02  7104   0.991E-01    0.950E-01
DAV:   8    -0.180718694941E+04    0.74102E-02   -0.15702E-02  7336   0.608E-01    0.388E-01
DAV:   9    -0.180718870526E+04   -0.17558E-02   -0.64539E-03  6800   0.307E-01    0.241E-01
DAV:  10    -0.180718962429E+04   -0.91903E-03   -0.28064E-03  7080   0.255E-01    0.235E-01
DAV:  11    -0.180718964536E+04   -0.21066E-04   -0.17935E-03  6728   0.153E-01    0.748E-02
DAV:  12    -0.180718994173E+04   -0.29637E-03   -0.52120E-04  6216   0.768E-02    0.419E-02
DAV:  13    -0.180719018023E+04   -0.23850E-03   -0.12677E-04  4032   0.642E-02    0.240E-02
DAV:  14    -0.180719040291E+04   -0.22268E-03   -0.14368E-04  4248   0.386E-02    0.237E-02
DAV:  15    -0.180719052421E+04   -0.12130E-03   -0.51814E-05  3472   0.372E-02    0.154E-02
DAV:  16    -0.180719069677E+04   -0.17256E-03   -0.73492E-05  3728   0.269E-02    0.608E-03
DAV:  17    -0.180719075854E+04   -0.61767E-04   -0.24335E-05  3296   0.253E-02    0.477E-03
DAV:  18    -0.180719084276E+04   -0.84220E-04   -0.35851E-05  3608   0.201E-02    0.484E-03
DAV:  19    -0.180719092464E+04   -0.81884E-04   -0.26044E-05  3368   0.200E-02    0.282E-03
DAV:  20    -0.180719096866E+04   -0.44020E-04   -0.17245E-05  3200   0.183E-02    0.240E-03
DAV:  21    -0.180719099606E+04   -0.27394E-04   -0.13307E-05  3064   0.157E-02    0.173E-03
DAV:  22    -0.180719101408E+04   -0.18025E-04   -0.16921E-05  3288   0.146E-02
   1 F= -.18071910E+04 E0= -.18071773E+04  d E =-.274362E-01

  FREE ENERGIE OF THE ION-ELECTRON SYSTEM (eV)
  ---------------------------------------------------
  free  energy   TOTEN  =     -1807.19101408 eV

  energy  without entropy=    -1807.16357788  energy(sigma->0) =    -1807.17729598

 dipolmoment           0.000000      0.000000      0.017318 electrons x Angstroem

 POSITION                                       TOTAL-FORCE (eV/Angst)
 -----------------------------------------------------------------------------------
     -0.66123      5.13259      7.01182        -0.061637      0.008504      0.040178
      0.97452      1.21108      6.70388         0.081321     -0.028063      0.147413
      1.15644      3.40289      8.24158        -0.043134     -0.045208      0.008792
      6.08265      1.96917      8.62096        -0.024303      0.000771      0.128889
     -0.32428      7.29401      8.82533        -0.121929     -0.070025     -0.090574
      3.29092      0.11168      7.67004        -0.017349      0.031177      0.043221
      3.55990      2.22291      9.15577         0.018229      0.087537      0.056481
      6.91528      5.66087      9.95816        -0.044475     -0.045031      0.005659
      2.95749     13.87037      9.45087         0.038198      0.063530      0.119574
     -0.56823      3.66442     10.02305        -0.050476     -0.046538      0.017755
      1.17484      1.82499     10.38053        -0.015345      0.196171      0.201160
      7.19021      1.03771     10.75874         0.060325      0.004698      0.091324
      1.36711     12.36005     10.84535         0.185217      0.195590      0.145238
      5.56257      3.46570     10.84933         0.069215      0.048393      0.060447
      3.46651      0.69999     11.20683         0.023313      0.025941      0.207074
      6.61045      6.46809     12.28097        -0.003477     -0.012786      0.057448
      8.06622      2.83598     12.39869        -0.038280     -0.435637     -0.170699
      5.31682      1.35585     12.45036        -0.051078     -0.102304      0.114854
     -0.54275     13.83712     12.77009         0.024925      0.101675     -0.373867
      1.94800      1.90814     12.91457        -0.090895     -0.007290     -0.212252
      1.58426     12.96023     13.20026        -0.002724      0.224437      0.116418
      5.74997      4.09003     13.31774        -0.045348     -0.045691      0.068866
     -0.13287      0.99120     14.00645         0.057705      0.098931     -0.132923
     -0.47021     11.54657     14.10391         0.083562      0.035843     -0.034548
      3.94452      2.53045     14.35605        -0.086595      0.034494     -0.027663
      5.15978      0.21284     14.73326        -0.030882     -0.040186      0.018913
      6.66410      2.19130     15.14277         0.103620     -0.053710     -0.113515
      2.51586      0.31706     15.20447        -0.011141     -0.042903     -0.138681
      5.02128      5.74050     15.37188         0.006158     -0.251779     -0.149344
     -1.95848     13.20111     15.55480        -0.058763      0.006977      0.004786
      0.10300      1.06785     16.52602         0.136027      0.052706     -0.028676
      3.56853      4.13810     16.72996        -0.009808     -0.148051      0.059837
     -0.25583     12.10853     16.72843         0.018630      0.055695     -0.009796
      4.78157      2.10144     16.71534        -0.056830     -0.025757      0.030064
      6.56226      0.26916     17.24999        -0.000761      0.052847     -0.051236
      1.49774     13.77733     17.42013        -0.206468      0.082120     -0.069898
      6.35669     10.59549     17.50660        -0.103645      0.004659      0.127598
      2.35443      1.76839     17.49296        -0.020690     -0.002118     -0.010854
      6.49976     13.22501     18.11008        -0.017172     -0.029479     -0.037219
      3.54116      4.80920     19.38278         0.126083      0.018657     -0.048624
      4.85658      1.14882     19.11282        -0.069629     -0.018531     -0.019852
     -0.27058     14.04841     19.20804        -0.027671      0.008378     -0.096929
      5.86403     11.32272     20.05916         0.007678      0.078314     -0.069776
      0.10322      0.29164     21.48901         0.065087     -0.160320     -0.136197
     -0.60777     12.16635     21.25327        -0.144653      0.106397     -0.120537
      2.79006      2.46363     19.96762         0.086124      0.097112     -0.136205
      4.71577     13.68169     19.83796         0.190940      0.012495      0.010300
      4.07814      8.16807     20.49716         0.129507      0.185015     -0.065557
      1.77860      1.45077      8.39977        -0.065610      0.060378     -0.341976
      0.02435      5.24640      8.76634         0.147417     -0.069031      0.157963
      1.34043     12.64210      8.83898        -0.329776     -0.091801      0.094322
      1.05718      8.51075      9.97104         0.335026     -0.139479     -0.648594
      5.22101      1.54868     10.26940        -0.027292     -0.094849     -0.400890
      7.17906      4.61246     11.74949        -0.508345      0.315445      0.702294
      0.19002      0.92166     11.97010         0.204255      0.045362      0.340630
     -0.18902     11.77366     12.08130         0.078288     -0.473429     -0.045860
     -0.49288      7.78896     13.25061        -0.321686     -0.138943     -0.002165
      3.54363      0.69095     13.42789         0.426028      0.094585     -0.578808
      7.14966      0.14322     15.28709        -0.172249      0.189887      0.321813
      5.29260      3.74294     15.42258         0.437791      0.163260     -0.040083
      6.75863     11.01762     15.49271        -0.147425     -0.545565      0.705466
      6.46972      7.01705     16.53491         0.263533     -0.267090     -0.659777
     -0.56024     14.09561     17.06070         0.163892     -0.070070      0.171989
      3.85908      2.90343     18.44484         0.073053      0.056206      0.143979
      3.13124     13.34639     18.58474         0.027868      0.543112     -0.142557
      4.73227      9.94508     18.81608         0.419480     -0.122724     -0.090071
      4.70159      6.57995     19.42210        -0.176981     -0.487321     -0.025210
     -1.85756     13.15913     20.22160        -0.067920      0.083294      0.422391
      0.74535     10.22339      7.34791         0.133754     -0.153492     -0.154855
      2.75852      6.36648      8.70912         0.297526      0.092994     -0.231828
      3.27479     10.28521      8.91034         0.061345      0.052420     -0.168927
     -1.58637     13.07537      9.37311        -0.120230     -0.202155      0.131140
      7.03432      9.50920     10.89269        -0.118755     -0.126453      0.165926
      1.31327      5.82692     11.76464        -0.287698      0.238935      0.139257
      1.84451      9.56827     12.61114         0.088892      0.307586      0.183714
      5.14616     12.47764     12.76609         0.078664      0.092106     -0.080594
      5.44005      8.71016     14.23040         0.031227      0.135073     -0.052537
     -0.34787      5.18829     14.88815        -0.177600     -0.097328      0.382208
      0.13726      8.83136     15.98592         0.022174      0.240816      0.010034
      3.71182     11.54007     16.25167        -0.274225     -0.140110     -0.036357
      3.53080      7.73351     17.20480        -0.400848      0.255378     -0.299627
      6.63793      4.33361     18.20152        -0.131035     -0.000309      0.191800
      7.13611      8.04619     19.32291         0.361588      0.160004      0.156767
      2.37838     11.09665     20.08603        -0.380838     -0.214348      0.042155
 -----------------------------------------------------------------------------------
    total drift:                               -0.003310      0.060228     -0.045441
```

The slab's point 2:

```
       N       E                     dE             d eps       ncg     rms          rms(c)
DAV:   1    -0.172203628209E+04   -0.17220E+04   -0.11966E+04  6072   0.419E+02    0.179E+01
DAV:   2    -0.180286611606E+04   -0.80830E+02   -0.80804E+02  7368   0.795E+01    0.600E+00
DAV:   3    -0.180773035755E+04   -0.48642E+01   -0.49850E+01  7808   0.204E+01    0.582E+00
DAV:   4    -0.180776226022E+04   -0.31903E-01   -0.25218E+00  7600   0.622E+00    0.498E+00
DAV:   5    -0.180768386213E+04    0.78398E-01   -0.38896E-01  7704   0.266E+00    0.393E+00
DAV:   6    -0.180763390734E+04    0.49955E-01   -0.33083E-01  7528   0.272E+00    0.260E+00
DAV:   7    -0.180762555130E+04    0.83560E-02   -0.12240E-01  7504   0.162E+00    0.171E+00
DAV:   8    -0.180765903895E+04   -0.33488E-01   -0.99352E-02  6640   0.106E+00    0.101E+00
DAV:   9    -0.180766213415E+04   -0.30952E-02   -0.30706E-02  7728   0.621E-01    0.565E-01
DAV:  10    -0.180766214417E+04   -0.10020E-04   -0.63960E-03  7848   0.393E-01    0.244E-01
DAV:  11    -0.180766426746E+04   -0.21233E-02   -0.44565E-03  7272   0.291E-01    0.125E-01
DAV:  12    -0.180766470885E+04   -0.44138E-03   -0.97905E-04  7688   0.114E-01    0.555E-02
DAV:  13    -0.180766519242E+04   -0.48358E-03   -0.20615E-04  5312   0.653E-02    0.539E-02
DAV:  14    -0.180766556668E+04   -0.37426E-03   -0.11302E-04  4224   0.574E-02    0.185E-02
DAV:  15    -0.180766590546E+04   -0.33878E-03   -0.11103E-04  4408   0.361E-02    0.124E-02
DAV:  16    -0.180766615367E+04   -0.24821E-03   -0.52181E-05  3808   0.344E-02    0.807E-03
DAV:  17    -0.180766634689E+04   -0.19322E-03   -0.32036E-05  3464   0.223E-02    0.603E-03
DAV:  18    -0.180766654219E+04   -0.19530E-03   -0.51168E-05  3752   0.218E-02    0.521E-03
DAV:  19    -0.180766665240E+04   -0.11021E-03   -0.25749E-05  3440   0.180E-02    0.300E-03
DAV:  20    -0.180766673260E+04   -0.80199E-04   -0.19922E-05  3368   0.171E-02    0.235E-03
DAV:  21    -0.180766681317E+04   -0.80561E-04   -0.23642E-05  3424   0.159E-02    0.189E-03
DAV:  22    -0.180766683987E+04   -0.26701E-04   -0.13425E-05  3160   0.145E-02    0.140E-03
DAV:  23    -0.180766685775E+04   -0.17879E-04   -0.92493E-06  3024   0.129E-02
   1 F= -.18076669E+04 E0= -.18076635E+04  d E =-.664546E-02

  FREE ENERGIE OF THE ION-ELECTRON SYSTEM (eV)
  ---------------------------------------------------
  free  energy   TOTEN  =     -1807.66685775 eV

  energy  without entropy=    -1807.66021228  energy(sigma->0) =    -1807.66353501

 dipolmoment           0.000000      0.000000     -0.041926 electrons x Angstroem
```

The slab's point 3, which is its lowest:

```
       N       E                     dE             d eps       ncg     rms          rms(c)
DAV:   1    -0.179014732767E+04   -0.17901E+04   -0.34650E+03  5684   0.174E+02    0.764E+00
DAV:   2    -0.180680500510E+04   -0.16658E+02   -0.16568E+02  6888   0.346E+01    0.233E+00
DAV:   3    -0.180773565921E+04   -0.93065E+00   -0.91853E+00  7712   0.841E+00    0.234E+00
DAV:   4    -0.180775307592E+04   -0.17417E-01   -0.44216E-01  7528   0.211E+00    0.202E+00
DAV:   5    -0.180774653320E+04    0.65427E-02   -0.67471E-02  7472   0.101E+00    0.168E+00
DAV:   6    -0.180773862490E+04    0.79083E-02   -0.80022E-02  7488   0.121E+00    0.842E-01
DAV:   7    -0.180774828797E+04   -0.96631E-02   -0.38506E-02  7512   0.689E-01    0.446E-01
DAV:   8    -0.180774964366E+04   -0.13557E-02   -0.97346E-03  7328   0.399E-01    0.203E-01
DAV:   9    -0.180775007668E+04   -0.43303E-03   -0.20178E-03  7520   0.190E-01    0.136E-01
DAV:  10    -0.180775006154E+04    0.15144E-04   -0.72337E-04  6680   0.115E-01    0.578E-02
DAV:  11    -0.180775018097E+04   -0.11943E-03   -0.38018E-04  6336   0.727E-02    0.304E-02
DAV:  12    -0.180775025581E+04   -0.74846E-04   -0.50643E-05  3808   0.478E-02    0.183E-02
DAV:  13    -0.180775038627E+04   -0.13046E-03   -0.60409E-05  3800   0.277E-02    0.114E-02
DAV:  14    -0.180775046958E+04   -0.83308E-04   -0.24348E-05  3376   0.289E-02    0.727E-03
DAV:  15    -0.180775054362E+04   -0.74043E-04   -0.27191E-05  3440   0.198E-02    0.532E-03
DAV:  16    -0.180775059911E+04   -0.55489E-04   -0.26123E-05  3432   0.201E-02    0.411E-03
DAV:  17    -0.180775066726E+04   -0.68145E-04   -0.32453E-05  3552   0.180E-02    0.321E-03
DAV:  18    -0.180775069856E+04   -0.31304E-04   -0.16389E-05  3280   0.160E-02    0.252E-03
DAV:  19    -0.180775073248E+04   -0.33915E-04   -0.17708E-05  3344   0.145E-02    0.231E-03
DAV:  20    -0.180775076149E+04   -0.29017E-04   -0.11263E-05  3088   0.139E-02    0.196E-03
DAV:  21    -0.180775078691E+04   -0.25422E-04   -0.11332E-05  3104   0.122E-02    0.142E-03
DAV:  22    -0.180775080119E+04   -0.14270E-04   -0.81256E-06  3008   0.122E-02
   1 F= -.18077508E+04 E0= -.18077501E+04  d E =-.146006E-02

  FREE ENERGIE OF THE ION-ELECTRON SYSTEM (eV)
  ---------------------------------------------------
  free  energy   TOTEN  =     -1807.75080119 eV

  energy  without entropy=    -1807.74934113  energy(sigma->0) =    -1807.75007116

 dipolmoment           0.000000      0.000000     -0.051346 electrons x Angstroem

 POSITION                                       TOTAL-FORCE (eV/Angst)
 -----------------------------------------------------------------------------------
     -0.78245      5.08302      7.11918        -0.029359     -0.009695     -0.021060
      0.94086      1.12388      6.73651         0.015800      0.017103      0.049638
      1.15364      3.36458      8.21983         0.001579     -0.052682     -0.013107
      6.08826      1.92565      8.61672        -0.002601      0.002818      0.011788
     -0.29115      7.29145      8.79717        -0.030276      0.014017     -0.069409
      3.25069      0.06810      7.74676        -0.035522      0.029177      0.052418
      3.54424      2.21212      9.16730        -0.030114     -0.031035     -0.015760
      6.94516      5.65335      9.96689         0.000056     -0.017985     -0.003797
      2.89308     13.85389      9.47838        -0.014674      0.038074      0.010757
     -0.52998      3.65912     10.03763        -0.032340     -0.036733     -0.000309
      1.18843      1.83879     10.40796        -0.011369      0.038360     -0.061063
      7.18533      1.02819     10.77352        -0.018347      0.008794     -0.024480
      1.40360     12.38909     10.89139         0.041048      0.057965     -0.016497
      5.59522      3.44396     10.84203        -0.007659     -0.025222     -0.003985
      3.45546      0.71163     11.23711         0.007173      0.009291     -0.035191
      6.61045      6.46809     12.28097        -0.062930     -0.009778      0.114816
      8.06622      2.83598     12.39869         0.008431     -0.467367     -0.127476
      5.31682      1.35585     12.45036        -0.039649     -0.114936      0.044662
     -0.54275     13.83712     12.77009        -0.031054      0.105172     -0.373878
      1.94800      1.90814     12.91457        -0.145547      0.005318     -0.147705
      1.58426     12.96023     13.20026        -0.006936      0.259597      0.254931
      5.74997      4.09003     13.31774        -0.077668     -0.051627      0.121792
     -0.13287      0.99120     14.00645         0.059361      0.087009     -0.163879
     -0.47021     11.54657     14.10391         0.027539     -0.035989     -0.012909
      3.94452      2.53045     14.35605        -0.044708      0.076310      0.006269
      5.15978      0.21284     14.73326        -0.002959     -0.021127      0.045580
      6.66410      2.19130     15.14277         0.038212      0.001650     -0.048236
      2.51586      0.31706     15.20447        -0.078675     -0.018575     -0.131256
      5.02128      5.74050     15.37188        -0.000752     -0.276674     -0.073253
     -1.95848     13.20111     15.55480        -0.041341      0.021693      0.018128
      0.10300      1.06785     16.52602         0.035423      0.115985     -0.062507
      3.53523      4.13574     16.69688         0.008012     -0.019530     -0.010161
     -0.25134     12.12405     16.73665         0.002600      0.013853      0.003772
      4.75985      2.11048     16.72488        -0.021728      0.006336     -0.010561
      6.55209      0.31054     17.24798        -0.024076      0.041492      0.006256
      1.47923     13.84806     17.38034         0.006503      0.007387     -0.007212
      6.37449     10.59001     17.52536         0.041771      0.036344     -0.004101
      2.32051      1.78885     17.50257         0.001028      0.003539      0.005947
      6.48065     13.23892     18.11460        -0.001437      0.003296     -0.003769
      3.49298      4.89052     19.29167         0.015504     -0.047818     -0.012496
      4.76566      1.18049     19.13619        -0.008898      0.004027     -0.003485
     -0.29367     14.07894     19.20769         0.003163     -0.001998     -0.007711
      5.79688     11.41243     20.02475        -0.010950     -0.019450     -0.017515
      0.10231      0.44044     21.44422        -0.005072      0.008324     -0.011942
     -0.74199     12.23899     21.31602        -0.000555      0.000875     -0.000071
      2.75543      2.58493     19.96823        -0.009184     -0.005759     -0.011582
      4.68567     13.76083     19.84171        -0.017822     -0.003350     -0.010240
      4.25742      8.40333     20.27487         0.035072     -0.012156     -0.052117
      1.74821      1.42414      8.41186         0.057476      0.048927     -0.057377
      0.09428      5.23582      8.78371         0.111708      0.125166      0.058774
      1.29034     12.55759      8.88043        -0.008794     -0.140904     -0.042313
      1.18369      8.45995      9.83517         0.043607     -0.153236     -0.127746
      5.21048      1.53180     10.25243         0.034738      0.007307      0.024206
      7.17906      4.61246     11.74949        -0.376693      0.376804      0.573324
      0.19002      0.92166     11.97010         0.198729      0.089296      0.567792
     -0.18902     11.77366     12.08130         0.247770     -0.491469     -0.078490
     -0.49288      7.78896     13.25061        -0.280924     -0.138764      0.135894
      3.54363      0.69095     13.42789         0.445163      0.095508     -0.539625
      7.14966      0.14322     15.28709        -0.182009      0.097602      0.150415
      5.29260      3.74294     15.42258         0.397027      0.128882     -0.197189
      6.75863     11.01762     15.49271        -0.117963     -0.506702      0.649596
      6.46972      7.01705     16.53491         0.007095     -0.343376     -0.319321
     -0.56885     14.10206     17.06140        -0.008336     -0.014821      0.022103
      3.81213      2.95974     18.42709         0.004070      0.041609     -0.001525
      3.09023     13.45208     18.57145         0.060934     -0.028130      0.003198
      4.82491      9.92977     18.82566        -0.037764     -0.086619      0.033288
      4.74416      6.56914     19.28804         0.051915      0.069307     -0.122600
     -1.91016     13.25832     20.23550         0.010183     -0.010245      0.001098
      0.95622     10.18463      7.16541         0.051648      0.016542      0.047188
      2.82135      6.41855      8.38258        -0.063067      0.008785     -0.022824
      3.37527     10.35599      8.84040        -0.073849      0.005413     -0.000401
     -1.62187     13.03263      9.42145        -0.028194     -0.045004      0.016445
      7.09932      9.47598     10.88637        -0.010941      0.014088      0.018503
      1.28586      5.91438     11.68190         0.000772      0.062175      0.048471
      1.84451      9.56827     12.61114         0.048126      0.176783     -0.135180
      5.14616     12.47764     12.76609         0.073960      0.075441     -0.029267
      5.44005      8.71016     14.23040         0.060234      0.210679     -0.244469
     -0.34787      5.18829     14.88815        -0.148016     -0.114062      0.308436
      0.13726      8.83136     15.98592        -0.021788      0.342947      0.015250
      3.71182     11.54007     16.25167        -0.121632      0.187227      0.058690
      3.48844      7.85509     17.13585        -0.001298      0.017244      0.002819
      6.59312      4.29999     18.24936         0.036157      0.070078      0.023871
      7.25577      8.00887     19.33191         0.034534      0.073496      0.006059
      2.25504     11.10246     19.88523         0.001344     -0.002290     -0.025127
 -----------------------------------------------------------------------------------
    total drift:                               -0.023737     -0.013028     -0.091408
```

For each point the relaxation's driver returned the following. Its force is the largest on a free atom, after the crystal's are taken off.

| Point | Energy (eV) | Work added back (eV) | Largest force (eV/Å) | Surface energy (J/m²) | Expected further fall (J/m²) | Electronic cycles |
| --- | --- | --- | --- | --- | --- | --- |
| 1 | −1807.1773 | 0.0242 | 0.756 | 0.6606 | 0.0290 | 22 |
| 2 | −1807.6635 | 0.0220 | 0.276 | 0.6289 | 0.0053 | 23 |
| 3 | −1807.7501 | 0.0205 | 0.200 | 0.6232 | 0.0014 | 22 |

At the lowest point, γ = (E_slab + W − N e_crystal)/2A = (−1807.7501 + (0.0205) − 84 × (−21.63480))/(2 × 123.33) = 0.03890 eV/Å², or 0.623 J/m². PET-MAD gave 0.527. The largest force on a held atom is 0.83 eV/Å. The relaxation ends here, since a further step is expected to gain under 0.004 J/m².

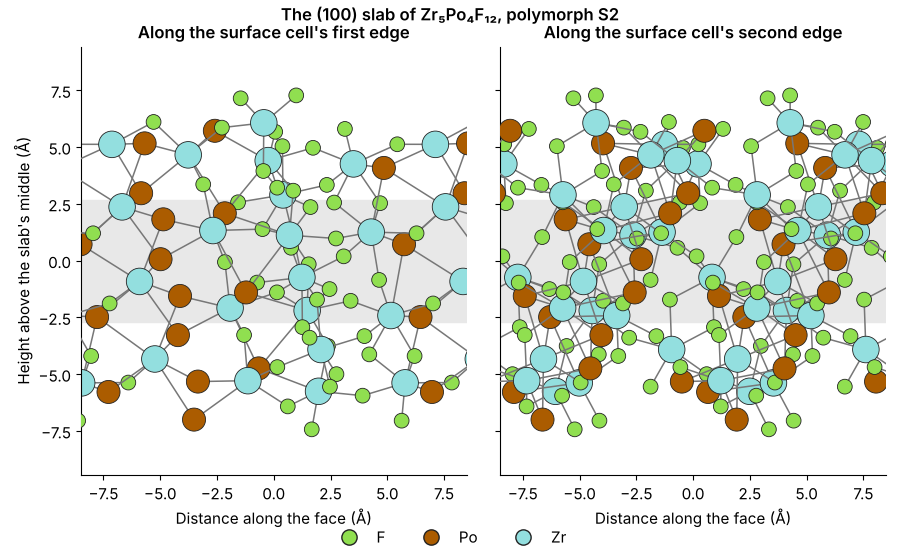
The (100) slab at its lowest point in DFT, seen edge on from two directions, with vacuum above and below. The grey band spans the atoms that were held where the crystal has them.

The crystal has a gap of 0.58 eV, but this slab has only 0.09 eV, from −0.217 to −0.123 eV. Its sides differ, so charge may pass between them, which PET-MAD can't test. So this γ is rough and has no error bar.

Once relaxed it has F outermost on top and F and Po below. The atom that moved most is F 44, by 2.41 Å. The atoms are numbered in the order of VASP's output. In the table x and y lie in the face and z is the height above the slab's middle, all in Å. The move is from the atom's place in the crystal, and a positive outward move is away from the middle. Neighbours are counted out to the bonds' cutoffs.

| Atom | x | y | z | Move | Outward | Neighbours in the crystal, as cut and relaxed |
| --- | --- | --- | --- | --- | --- | --- |
| F 1 | 7.875 | 5.083 | −7.048 | 1.192 | +0.506 | 2, 1, 1 |
| F 2 | 0.941 | 1.124 | −7.431 | 1.750 | +1.266 | 2, 1, 1 |
| F 3 | 1.154 | 3.365 | −5.947 | 0.546 | +0.193 | 2, 2, 2 |
| F 4 | 6.088 | 1.926 | −5.550 | 0.195 | −0.143 | 2, 1, 1 |
| F 5 | −0.291 | 7.291 | −5.370 | 0.187 | −0.156 | 2, 2, 2 |
| F 6 | 3.251 | 0.068 | −6.420 | 1.266 | +1.078 | 3, 3, 2 |
| F 7 | 3.544 | 2.212 | −5.000 | 0.771 | +0.628 | 2, 2, 2 |
| F 8 | 6.945 | 5.653 | −4.200 | 0.102 | −0.066 | 2, 2, 2 |
| F 9 | 2.893 | 13.854 | −4.689 | 0.599 | +0.476 | 2, 2, 2 |
| F 10 | −0.530 | 3.659 | −4.130 | 0.110 | +0.012 | 2, 2, 2 |
| F 11 | 1.188 | 1.839 | −3.759 | 0.124 | +0.081 | 2, 2, 2 |
| F 12 | 7.185 | 1.028 | −3.394 | 0.139 | −0.039 | 2, 2, 2 |
| F 13 | 1.404 | 12.389 | −3.276 | 0.191 | −0.112 | 2, 2, 2 |
| F 14 | 5.595 | 3.444 | −3.325 | 0.171 | −0.023 | 2, 2, 2 |
| F 15 | 3.455 | 0.712 | −2.930 | 0.130 | +0.076 | 2, 2, 2 |
| F 16 | 6.610 | 6.468 | −1.886 | held |  | 2, 2, 2 |
| F 17 | 8.066 | 2.836 | −1.768 | held |  | 2, 2, 2 |
| F 18 | 5.317 | 1.356 | −1.717 | held |  | 2, 2, 2 |
| F 19 | −0.543 | 13.837 | −1.397 | held |  | 3, 3, 3 |
| F 20 | 1.948 | 1.908 | −1.253 | held |  | 2, 2, 2 |
| F 21 | 1.584 | 12.960 | −0.967 | held |  | 2, 2, 2 |
| F 22 | 5.750 | 4.090 | −0.849 | held |  | 2, 2, 2 |
| F 23 | −0.133 | 0.991 | −0.161 | held |  | 2, 2, 2 |
| F 24 | −0.470 | 11.547 | −0.063 | held |  | 2, 2, 2 |
| F 25 | 3.945 | 2.530 | 0.189 | held |  | 2, 2, 2 |
| F 26 | 5.160 | 0.213 | 0.566 | held |  | 2, 2, 2 |
| F 27 | 6.664 | 2.191 | 0.976 | held |  | 2, 2, 2 |
| F 28 | 2.516 | 0.317 | 1.037 | held |  | 2, 2, 2 |
| F 29 | 5.021 | 5.740 | 1.205 | held |  | 2, 2, 2 |
| F 30 | −1.958 | 13.201 | 1.388 | held |  | 3, 3, 3 |
| F 31 | 0.103 | 1.068 | 2.359 | held |  | 2, 2, 2 |
| F 32 | 3.535 | 4.136 | 2.530 | 0.066 | +0.066 | 2, 2, 2 |
| F 33 | −0.251 | 12.124 | 2.569 | 0.073 | +0.052 | 2, 2, 2 |
| F 34 | 4.760 | 2.110 | 2.558 | 0.076 | −0.055 | 2, 2, 2 |
| F 35 | 6.552 | 0.311 | 3.081 | 0.116 | +0.029 | 2, 2, 2 |
| F 36 | 1.479 | 13.848 | 3.213 | 0.104 | −0.084 | 2, 2, 2 |
| F 37 | 6.374 | 10.590 | 3.358 | 0.185 | +0.016 | 2, 2, 2 |
| F 38 | 2.321 | 1.789 | 3.335 | 0.048 | −0.047 | 2, 2, 2 |
| F 39 | 6.481 | 13.239 | 3.947 | 0.086 | +0.071 | 2, 2, 2 |
| F 40 | 3.493 | 4.891 | 5.125 | 0.428 | +0.280 | 2, 2, 2 |
| F 41 | 4.766 | 1.180 | 4.969 | 0.154 | +0.007 | 2, 2, 2 |
| F 42 | −0.294 | 14.079 | 5.041 | 0.095 | +0.027 | 2, 2, 2 |
| F 43 | 5.797 | 11.412 | 5.858 | 1.494 | +0.524 | 3, 3, 2 |
| F 44 | 8.759 | 0.440 | 7.277 | 2.407 | +1.799 | 2, 2, 1 |
| F 45 | 7.915 | 12.239 | 7.149 | 1.979 | +1.385 | 2, 2, 1 |
| F 46 | 2.755 | 2.585 | 5.801 | 0.461 | −0.080 | 2, 1, 1 |
| F 47 | 4.686 | 13.761 | 5.675 | 2.043 | −0.895 | 2, 1, 2 |
| F 48 | 4.257 | 8.403 | 6.108 | 1.721 | −0.559 | 2, 1, 2 |
| Zr 49 | 1.748 | 1.424 | −5.755 | 0.389 | +0.145 | 8, 6, 6 |
| Zr 50 | 0.094 | 5.236 | −5.383 | 0.135 | −0.092 | 8, 7, 7 |
| Zr 51 | 1.290 | 12.558 | −5.287 | 0.282 | −0.118 | 8, 6, 6 |
| Zr 52 | 1.184 | 8.460 | −4.332 | 0.166 | −0.031 | 7, 7, 7 |
| Zr 53 | 5.210 | 1.532 | −3.915 | 0.144 | +0.079 | 8, 8, 7 |
| Zr 54 | 7.179 | 4.612 | −2.418 | held |  | 8, 8, 8 |
| Zr 55 | 0.190 | 0.922 | −2.197 | held |  | 8, 8, 8 |
| Zr 56 | −0.189 | 11.774 | −2.086 | held |  | 8, 8, 8 |
| Zr 57 | −0.493 | 7.789 | −0.917 | held |  | 7, 7, 7 |
| Zr 58 | 3.544 | 0.691 | −0.739 | held |  | 8, 8, 8 |
| Zr 59 | 7.150 | 0.143 | 1.120 | held |  | 8, 8, 8 |
| Zr 60 | 5.293 | 3.743 | 1.255 | held |  | 8, 8, 8 |
| Zr 61 | 6.759 | 11.018 | 1.326 | held |  | 8, 8, 8 |
| Zr 62 | 6.470 | 7.017 | 2.368 | held |  | 7, 7, 7 |
| Zr 63 | −0.569 | 14.102 | 2.894 | 0.028 | −0.001 | 8, 8, 8 |
| Zr 64 | 3.812 | 2.960 | 4.260 | 0.109 | −0.053 | 8, 7, 7 |
| Zr 65 | 3.090 | 13.452 | 4.404 | 0.199 | −0.129 | 8, 8, 6 |
| Zr 66 | 4.825 | 9.930 | 4.659 | 0.325 | +0.014 | 8, 8, 7 |
| Zr 67 | 4.744 | 6.569 | 5.121 | 0.786 | −0.693 | 7, 4, 5 |
| Zr 68 | 6.747 | 13.258 | 6.068 | 0.247 | +0.077 | 8, 5, 6 |
| Po 69 | 0.956 | 10.185 | −7.002 | 0.814 | +0.335 | 3, 2, 2 |
| Po 70 | 2.821 | 6.419 | −5.785 | 0.504 | −0.225 | 4, 2, 2 |
| Po 71 | 3.375 | 10.356 | −5.327 | 0.467 | +0.415 | 3, 2, 2 |
| Po 72 | −1.622 | 13.033 | −4.746 | 0.182 | +0.100 | 4, 4, 4 |
| Po 73 | 7.099 | 9.476 | −3.281 | 0.071 | −0.015 | 3, 3, 3 |
| Po 74 | 1.286 | 5.914 | −2.485 | 0.210 | −0.206 | 4, 4, 4 |
| Po 75 | 1.845 | 9.568 | −1.556 | held |  | 3, 3, 3 |
| Po 76 | 5.146 | 12.478 | −1.401 | held |  | 4, 4, 4 |
| Po 77 | 5.440 | 8.710 | 0.063 | held |  | 3, 3, 3 |
| Po 78 | −0.348 | 5.188 | 0.721 | held |  | 4, 4, 4 |
| Po 79 | 0.137 | 8.831 | 1.819 | held |  | 3, 3, 3 |
| Po 80 | 3.712 | 11.540 | 2.085 | held |  | 4, 4, 4 |
| Po 81 | 3.488 | 7.855 | 2.969 | 0.513 | −0.465 | 3, 3, 3 |
| Po 82 | 6.593 | 4.300 | 4.082 | 0.073 | +0.043 | 4, 4, 4 |
| Po 83 | 7.256 | 8.009 | 5.165 | 0.197 | −0.010 | 3, 3, 3 |
| Po 84 | 2.255 | 11.102 | 5.718 | 0.707 | +0.389 | 4, 2, 2 |

These are the cut slab's bonds that have an atom within 2 Å of the outermost ones, with the same pairs of atoms after relaxing.

| Bond | Count | Mean and range as cut (Å) | Relaxed (Å) |
| --- | --- | --- | --- |
| Zr–F | 22 | 2.147 (2.01 to 2.41) | 2.417 (1.88 to 4.65) |
| Zr–Po | 7 | 3.188 (2.94 to 3.46) | 3.001 (2.82 to 3.19) |

No surface stress is taken from this slab, since a held atom is under more than 0.5 eV/Å or has lost a neighbour.

### What the slabs give

| Face | DFT (J/m²) | PET-MAD (J/m²) | Ratio | 2γ in DFT (meV/Å²) |
| --- | --- | --- | --- | --- |
| (010) | 0.297 | 0.247 | 1.20 | 37.1 |
| (0 1 −1) | 0.343 | 0.311 | 1.10 | 42.8 |
| (100) | 0.623 | 0.527 | 1.18 | 77.8 |

The least work that parts the crystal along (010) is that of making two faces, 2γ = 0.594 J/m², or less once the slab is fully relaxed.

### Result

Of the 3 faces calculated in r²SCAN+rVV10, the lowest is (010) at roughly 0.30 J/m², with Po outermost on top and F below. Its cut breaks 6 Zr–F bonds in each surface cell. Making two such faces takes at most 2γ = 0.59 J/m², or 37 meV/Å². Next come (0 1 −1) at roughly 0.34 and (100) at roughly 0.62 J/m². PET-MAD gives 0.25, 0.31 and 0.53 for these. In PET-MAD the 10 faces run from 0.25 to 0.66 J/m².

By PET-MAD's energies the equilibrium crystal has the most area on (010) (29% of its area), (0 1 −1) (24%) and (100) (14%), with a mean of 0.39 J/m².

### Limits

The faces are clean, in vacuum and at 0 K, and have the crystal's own composition. A rearrangement that one shake missed, a reconstruction in a larger cell, another termination or adsorbed molecules could lower them. The relaxation of (010) ended with forces of up to 1.02 eV/Å. Its next step was expected to gain 0.043 J/m², and later ones could gain more. The relaxation of (0 1 −1) ended with forces of up to 0.69 eV/Å. Its next step was expected to gain 0.029 J/m², and later ones could gain more. The relaxation of (100) ended with forces of up to 0.20 eV/Å. Its next step was expected to gain 0.001 J/m², and later ones could gain more. The two sides of (010) differ, so its energy is their mean. The two sides of (0 1 −1) differ, so its energy is their mean. The two sides of (100) differ, so its energy is their mean. The shape lacks (−4 2 1), which gave no usable slab and might take a share of it. In PET-MAD an atom moves over 2 Å on (0 1 −2), (001), (−1 1 1), (1 −1 1) and (1 0 −1), which may be a reaction. DFT didn't check that, and the ranking depends on it. The (010) slab is polar and has lost the crystal's gap, so its γ may change with the thickness, and a real face would probably reconstruct or take up ions. The (0 1 −1) slab has lost the crystal's gap, so its γ is rough. The (100) slab has lost the crystal's gap, so its γ is rough. Spin–orbit coupling is left out, though it is strong in Po.

Further known sources of error: an incomplete relaxation.

## Band edges against the vacuum of Zr₅Po₄F₁₂, polymorph S2

### Set-up

The slabs are cut from polymorph S2, as DFT relaxed it. The slabs are those of the surface energies, with the same indices.

A crystal's levels have no zero of their own, so a slab ties them to the vacuum. A thin slab's own levels are moved by its faces and by confinement, so the crystal's edges are carried into it instead, by the potential at the cores of the atoms in its middle. The ionisation energy runs from the valence top to the vacuum, and the electron affinity from the conduction bottom. Both depend on the face, through its dipole.

### The crystal

In r²SCAN+rVV10 on a 4×3×2 mesh, VASP printed the potential at each atom's core, and the levels at the k-points of the two edges:

```
 average (electrostatic) potential at core
       1-120.1419       2-119.8062       3-120.2760       4-120.6962       5-120.6051
       6-121.1302       7-120.2445       8-121.0583       9-119.7231      10-120.7895
      11-120.9252      12-120.6137      13-120.0605      14-120.9430      15-120.2823
      16-120.6485      17-121.5245      18-120.9319      19-120.2474      20-121.0658
      21-119.8953      22-120.8012      23-121.4529      24-120.9445      25-111.1024
      26-113.0152      27-113.4824      28-112.8161      29-112.1643      30-111.1478
      31-113.0353      32-113.4613      33-112.8233      34-112.2008      35 -63.9516
      36 -63.9264      37 -63.8501      38 -64.1029      39 -63.8738      40 -63.9913
      41 -63.8375      42 -63.7748

 k-point     8 :       0.0000    0.0000    0.5000
  band No.  band energies     occupation 
    214       3.4189      2.00000
    215       3.4859      2.00000
    216       3.7895      2.00000
    217       4.3677      0.00000
    218       4.5859      0.00000
    219       4.8687      0.00000
```

The highest filled level is 3.789 eV and the lowest empty one 4.368, on the crystal's own zero. The band structure of this state, which has more k-points and is given with its DFT results, found its top 0.000 eV above the mesh's, so at 3.789 eV, and a gap of 0.578.

### The (010) face

The slab has 84 atoms in 2 repeats of the crystal, and as cut is 15.9 Å thick. No thicker one was run in DFT.

This is VASP's electrostatic energy of an electron, averaged over planes, on the slab's own zero. Each pair is a height above the slab's middle in Å and the energy in eV.

```
−14.94 5.633; −14.44 5.634; −13.94 5.634; −13.44 5.634; −12.94 5.634; −12.44 5.634; −11.94 5.634; −11.44 5.634; −10.94 5.633; −10.44 5.633; −9.94 5.631; −9.44 5.616; −8.94 5.500; −8.44 4.439; −7.94 2.999; −7.44 2.762; −6.94 −0.294; −6.44 −0.288; −5.94 1.463; −5.44 1.117; −4.94 1.787; −4.44 −2.854; −3.94 −6.849; −3.44 −8.736; −2.94 −7.223; −2.44 −6.487; −1.94 −7.494; −1.44 −8.942; −0.94 −7.646; −0.44 −5.043; 0.06 −2.256; 0.56 −3.361; 1.06 −4.551; 1.56 −0.425; 2.06 −0.197; 2.56 0.400; 3.06 −3.655; 3.56 −7.818; 4.06 −9.669; 4.56 −7.666; 5.06 −8.125; 5.56 −9.889; 6.06 −9.086; 6.56 −6.692; 7.06 −2.569; 7.56 −0.367; 8.06 0.737; 8.56 2.122; 9.06 3.065; 9.56 3.326; 10.06 3.392; 10.56 3.408; 11.06 3.412; 11.56 3.412; 12.06 3.412; 12.56 3.412; 13.06 3.411; 13.56 3.411; 14.06 3.411; 14.56 3.410; 15.06 3.410
```

The vacuum level, read 1.5 Å from the cell's edge, is 5.634 eV below the slab and 3.411 above it. It changes by 0.000 eV over the next 0.7 Å inward.

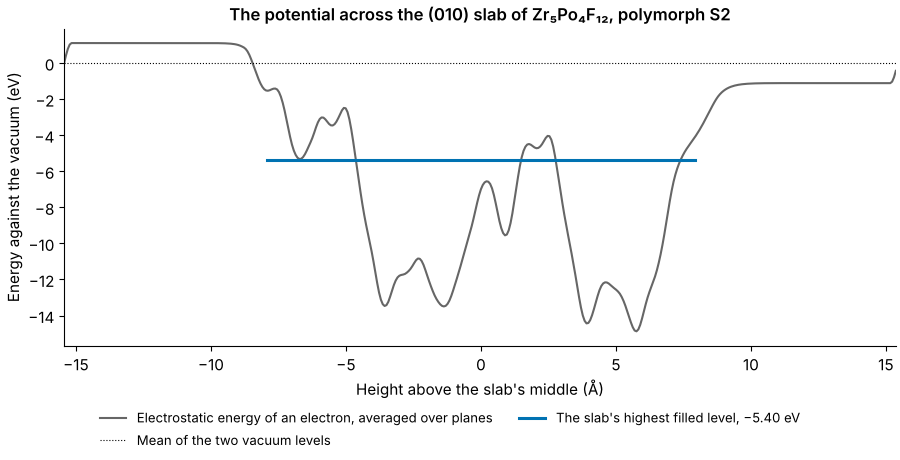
The potential across the (010) slab in r²SCAN+rVV10, with the slab's own highest filled level. The step at the cell's edge is the dipole correction.

VASP printed the potential at each atom's core, and the levels at the k-points of the slab's highest filled one and its lowest empty one:

```
 average (electrostatic) potential at core
       1-122.8470       2-122.8461       3-123.5730       4-123.0107       5-123.0005
       6-123.7752       7-124.7030       8-124.7057       9-124.1304      10-124.7596
      11-124.7789      12-124.5293      13-124.5444      14-124.3989      15-124.8960
      16-124.8824      17-125.1883      18-125.2005      19-125.5217      20-125.5267
      21-126.1373      22-126.2101      23-125.7481      24-125.7973      25-124.9875
      26-124.9950      27-125.8068      28-125.1487      29-125.0649      30-126.1046
      31-125.6328      32-125.7514      33-126.0308      34-126.1708      35-126.1691
      36-124.8450      37-125.0638      38-124.9353      39-125.1913      40-125.3496
      41-125.8294      42-125.7898      43-126.3051      44-126.2774      45-126.0784
      46-126.1363      47-126.0059      48-125.9661      49-116.0209      50-116.0209
      51-117.5473      52-117.5521      53-117.4833      54-117.4614      55-115.9181
      56-115.8857      57-116.8734      58-116.8284      59-118.4375      60-118.4657
      61-117.9407      62-117.9925      63-118.4017      64-118.3664      65-116.1150
      66-116.0956      67-117.2583      68-117.2727      69 -68.3978      70 -68.5014
      71 -68.7916      72 -68.8180      73 -68.7931      74 -68.5209      75 -68.6197
      76 -68.6238      77 -69.5496      78 -69.3755      79 -68.9200      80 -69.1594
      81 -69.1643      82 -68.9478      83 -68.8903      84 -69.0535

 k-point     3 :       0.0000    0.5000    0.0000
  band No.  band energies     occupation 
    430      -1.3406      2.00000
    431      -1.0785      2.00000
    432      -0.8781      1.97977
    433      -0.7684      0.00442
    434      -0.6575      0.00000
    435      -0.5502      0.00000

 k-point     1 :       0.0000    0.0000    0.0000
  band No.  band energies     occupation 
    430      -1.3445      2.00000
    431      -1.0651      2.00000
    432      -0.8822      1.98814
    433      -0.7821      0.02767
    434      -0.6601      0.00000
    435      -0.5507      0.00000
```

The potential at each atom's core, in eV, is compared with that at the same site of the crystal. The atoms marked as inner give the shift between the two zeros, and the others show how far the face's influence reaches.

| Atom | Height (Å) | In the slab | In the crystal | Shift | Inner |
| --- | --- | --- | --- | --- | --- |
| F 2 | −8.13 | −122.846 | −120.245 | −2.602 |  |
| F 1 | −8.12 | −122.847 | −120.247 | −2.600 |  |
| F 3 | −7.74 | −123.573 | −120.925 | −2.648 |  |
| F 5 | −6.93 | −123.001 | −120.061 | −2.940 |  |
| F 4 | −6.93 | −123.011 | −120.142 | −2.869 |  |
| Zr 49 | −6.63 | −116.021 | −113.461 | −2.560 |  |
| Zr 50 | −6.63 | −116.021 | −113.482 | −2.538 |  |
| F 6 | −6.29 | −123.775 | −121.130 | −2.645 |  |
| F 8 | −5.50 | −124.706 | −120.696 | −4.009 |  |
| F 7 | −5.50 | −124.703 | −120.648 | −4.055 |  |
| F 9 | −5.45 | −124.130 | −120.932 | −3.198 |  |
| F 12 | −4.53 | −124.529 | −119.806 | −4.723 |  |
| F 10 | −4.47 | −124.760 | −120.790 | −3.970 |  |
| F 11 | −4.47 | −124.779 | −120.801 | −3.978 |  |
| F 13 | −4.18 | −124.544 | −119.895 | −4.649 |  |
| Po 69 | −3.73 | −68.398 | −63.874 | −4.524 |  |
| Zr 52 | −3.72 | −117.552 | −112.816 | −4.736 |  |
| Zr 51 | −3.71 | −117.547 | −112.823 | −4.724 |  |
| F 14 | −3.69 | −124.399 | −119.723 | −4.676 |  |
| F 15 | −3.54 | −124.896 | −120.282 | −4.614 |  |
| F 16 | −3.53 | −124.882 | −120.276 | −4.606 |  |
| Po 70 | −3.50 | −68.501 | −63.952 | −4.550 |  |
| Po 71 | −3.40 | −68.792 | −63.926 | −4.865 |  |
| Po 72 | −3.38 | −68.818 | −63.991 | −4.827 |  |
| F 17 | −2.74 | −125.188 | −120.605 | −4.583 | yes |
| F 18 | −2.74 | −125.201 | −120.614 | −4.587 | yes |
| Zr 53 | −2.53 | −117.483 | −113.035 | −4.448 | yes |
| Zr 54 | −2.53 | −117.461 | −113.015 | −4.446 | yes |
| F 19 | −2.20 | −125.522 | −120.943 | −4.579 | yes |
| F 20 | −1.83 | −125.527 | −120.945 | −4.582 | yes |
| Zr 55 | −1.59 | −115.918 | −111.148 | −4.770 | yes |
| Zr 56 | −1.58 | −115.886 | −111.102 | −4.783 | yes |
| Zr 57 | −1.33 | −116.873 | −112.201 | −4.673 | yes |
| Zr 58 | −1.29 | −116.828 | −112.164 | −4.664 | yes |
| Po 73 | −1.10 | −68.793 | −64.103 | −4.690 | yes |
| F 21 | −1.03 | −126.137 | −121.453 | −4.684 | yes |
| Po 74 | −1.02 | −68.521 | −63.775 | −4.746 | yes |
| F 22 | −1.02 | −126.210 | −121.525 | −4.686 | yes |
| F 23 | −0.64 | −125.748 | −121.058 | −4.690 | yes |
| F 24 | −0.57 | −125.797 | −121.066 | −4.732 | yes |
| F 25 | −0.42 | −124.987 | −120.247 | −4.740 | yes |
| F 26 | −0.41 | −124.995 | −120.245 | −4.751 | yes |
| F 27 | −0.05 | −125.807 | −120.925 | −4.882 | yes |
| Po 75 | 0.39 | −68.620 | −63.837 | −4.782 | yes |
| Po 76 | 0.42 | −68.624 | −63.850 | −4.774 | yes |
| F 28 | 0.90 | −125.149 | −120.142 | −5.007 | yes |
| F 29 | 0.91 | −125.065 | −120.061 | −5.004 | yes |
| F 30 | 0.95 | −126.105 | −121.130 | −4.974 | yes |
| Zr 59 | 1.05 | −118.438 | −113.461 | −4.976 | yes |
| Zr 60 | 1.06 | −118.466 | −113.482 | −4.983 | yes |
| F 31 | 2.09 | −125.633 | −120.648 | −4.984 | yes |
| F 32 | 2.09 | −125.751 | −120.696 | −5.055 | yes |
| F 33 | 2.21 | −126.031 | −120.932 | −5.099 | yes |
| F 34 | 3.02 | −126.171 | −120.790 | −5.381 |  |
| F 35 | 3.02 | −126.169 | −120.801 | −5.368 |  |
| F 36 | 3.11 | −124.845 | −119.806 | −5.039 |  |
| F 37 | 3.54 | −125.064 | −119.895 | −5.168 |  |
| Po 77 | 3.61 | −69.550 | −63.874 | −5.676 |  |
| Po 78 | 3.69 | −69.376 | −63.952 | −5.424 |  |
| F 39 | 3.77 | −125.191 | −120.282 | −4.909 |  |
| F 40 | 3.87 | −125.350 | −120.276 | −5.074 |  |
| Po 79 | 3.94 | −68.920 | −63.926 | −4.994 |  |
| Po 80 | 3.94 | −69.159 | −63.991 | −5.168 |  |
| F 38 | 4.00 | −124.935 | −119.723 | −5.212 |  |
| Zr 61 | 4.01 | −117.941 | −112.823 | −5.117 |  |
| Zr 62 | 4.01 | −117.993 | −112.816 | −5.176 |  |
| Zr 64 | 4.93 | −118.366 | −113.015 | −5.351 |  |
| Zr 63 | 4.93 | −118.402 | −113.035 | −5.366 |  |
| F 42 | 4.97 | −125.790 | −120.614 | −5.176 |  |
| F 41 | 4.98 | −125.829 | −120.605 | −5.224 |  |
| F 43 | 5.61 | −126.305 | −120.943 | −5.362 |  |
| F 44 | 5.76 | −126.277 | −120.945 | −5.333 |  |
| Zr 66 | 5.78 | −116.096 | −111.102 | −4.993 |  |
| Zr 65 | 5.78 | −116.115 | −111.148 | −4.967 |  |
| Zr 67 | 5.83 | −117.258 | −112.201 | −5.058 |  |
| Zr 68 | 5.92 | −117.273 | −112.164 | −5.108 |  |
| Po 81 | 6.39 | −69.164 | −64.103 | −5.061 |  |
| Po 82 | 6.51 | −68.948 | −63.775 | −5.173 |  |
| F 45 | 6.52 | −126.078 | −121.453 | −4.626 |  |
| F 46 | 6.52 | −126.136 | −121.525 | −4.612 |  |
| F 47 | 6.66 | −126.006 | −121.058 | −4.948 |  |
| F 48 | 6.75 | −125.966 | −121.066 | −4.900 |  |
| Po 83 | 7.66 | −68.890 | −63.837 | −5.053 |  |
| Po 84 | 7.74 | −69.053 | −63.850 | −5.203 |  |

The 29 inner atoms' mean shift is −4.771 eV, with a scatter of 0.063 about a slope that, if it went on, would drop 0.89 eV from the middle to a side.

No band edges are taken from this face, since its two sides differ, and its middle holds a field of about 0.1 V/Å, in a slab 16 Å thick. Its own highest filled level lies 6.51 and 4.29 eV under the vacuum below and above.

### The (0 1 −1) face

The slab has 84 atoms in 2 repeats of the crystal, and as cut is 15.6 Å thick. No thicker one was run in DFT.

This is VASP's electrostatic energy of an electron, averaged over planes, on the slab's own zero. Each pair is a height above the slab's middle in Å and the energy in eV.

```
−14.82 4.234; −14.32 4.234; −13.82 4.234; −13.32 4.234; −12.82 4.233; −12.32 4.233; −11.82 4.233; −11.32 4.233; −10.82 4.233; −10.32 4.232; −9.82 4.232; −9.32 4.227; −8.82 4.194; −8.32 3.931; −7.82 2.465; −7.32 2.865; −6.82 1.859; −6.32 −1.909; −5.82 −4.138; −5.32 −1.639; −4.82 0.129; −4.32 −0.690; −3.82 −2.682; −3.32 −5.246; −2.82 −9.326; −2.32 −11.014; −1.82 −8.400; −1.32 −8.627; −0.82 −5.554; −0.32 −4.192; 0.18 −3.935; 0.68 −2.838; 1.18 −3.874; 1.68 −4.389; 2.18 −1.336; 2.68 −0.073; 3.18 −0.620; 3.68 −3.578; 4.18 −5.984; 4.68 −7.823; 5.18 −8.226; 5.68 −5.814; 6.18 −8.151; 6.68 −5.742; 7.18 −2.663; 7.68 −1.098; 8.18 −0.335; 8.68 2.366; 9.18 3.890; 9.68 4.520; 10.18 4.675; 10.68 4.712; 11.18 4.721; 11.68 4.723; 12.18 4.723; 12.68 4.723; 13.18 4.723; 13.68 4.723; 14.18 4.723; 14.68 4.723
```

The vacuum level, read 1.5 Å from the cell's edge, is 4.234 eV below the slab and 4.723 above it. It changes by 0.000 eV over the next 0.7 Å inward.

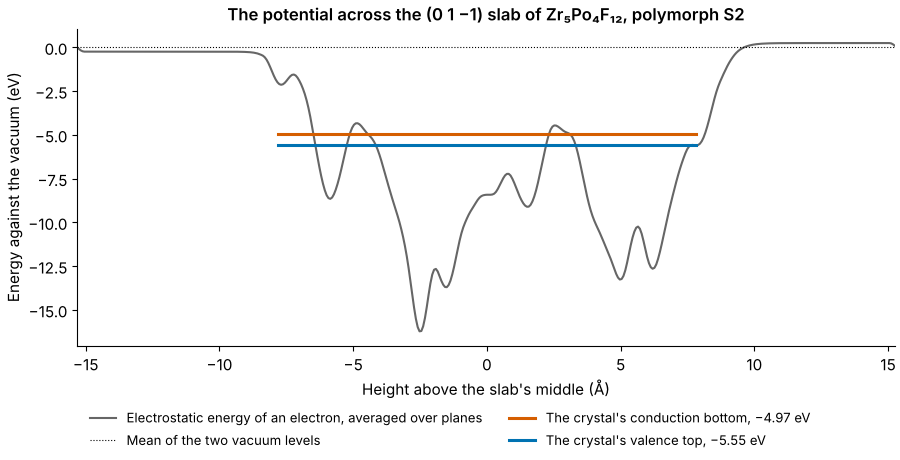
The potential across the (0 1 −1) slab in r²SCAN+rVV10, with the crystal's band edges placed on it. The step at the cell's edge is the dipole correction.

VASP printed the potential at each atom's core, and the levels at the k-points of the slab's highest filled one and its lowest empty one:

```
 average (electrostatic) potential at core
       1-124.6119       2-124.6334       3-125.6133       4-125.5727       5-125.2479
       6-125.2582       7-126.2229       8-126.1428       9-125.9311      10-124.6815
      11-126.0241      12-125.6333      13-125.5813      14-125.1339      15-125.1403
      16-126.0027      17-125.9173      18-124.7620      19-125.0306      20-124.9453
      21-125.8629      22-124.5802      23-125.6555      24-125.6626      25-125.4202
      26-125.4240      27-125.7635      28-125.7636      29-125.1246      30-125.1626
      31-125.9588      32-126.0700      33-125.7117      34-123.9784      35-125.6322
      36-125.6302      37-125.5657      38-124.6693      39-124.7445      40-125.3169
      41-125.2367      42-124.0970      43-124.6860      44-124.7015      45-125.3786
      46-123.9070      47-123.5761      48-123.6209      49-117.4417      50-117.4205
      51-117.0734      52-117.0472      53-118.4592      54-118.4365      55-117.6675
      56-117.6641      57-116.0072      58-115.9978      59-117.8306      60-117.8396
      61-116.6203      62-116.3866      63-117.8555      64-117.8956      65-116.8519
      66-116.8507      67-115.5822      68-115.6219      69 -68.6636      70 -69.0042
      71 -68.8388      72 -68.7723      73 -68.7180      74 -68.7064      75 -68.9547
      76 -68.6234      77 -68.6263      78 -68.6512      79 -68.4979      80 -68.5408
      81 -68.3156      82 -68.2906      83 -68.3929      84 -67.9389

 k-point     3 :       0.0000    0.5000    0.0000
  band No.  band energies     occupation 
    430      -0.9959      2.00000
    431      -0.7070      2.00000
    432      -0.5448      1.87802
    433      -0.4816      0.15227
    434      -0.2905      0.00000
    435      -0.2490      0.00000
```

The potential at each atom's core, in eV, is compared with that at the same site of the crystal. The atoms marked as inner give the shift between the two zeros, and the others show how far the face's influence reaches.

| Atom | Height (Å) | In the slab | In the crystal | Shift | Inner |
| --- | --- | --- | --- | --- | --- |
| F 2 | −7.74 | −124.633 | −120.801 | −3.832 |  |
| F 1 | −7.74 | −124.612 | −120.790 | −3.822 |  |
| F 3 | −6.17 | −125.613 | −120.943 | −4.670 |  |
| Zr 49 | −5.88 | −117.442 | −113.035 | −4.406 |  |
| Zr 50 | −5.88 | −117.421 | −113.015 | −4.405 |  |
| Po 69 | −5.79 | −68.664 | −63.874 | −4.790 |  |
| F 4 | −5.74 | −125.573 | −120.945 | −4.628 |  |
| Po 70 | −5.57 | −69.004 | −63.952 | −5.053 |  |
| F 5 | −4.49 | −125.248 | −120.245 | −5.003 |  |
| F 6 | −4.48 | −125.258 | −120.247 | −5.011 |  |
| F 7 | −3.78 | −126.223 | −121.525 | −4.698 |  |
| F 8 | −3.78 | −126.143 | −121.453 | −4.690 |  |
| Po 71 | −3.64 | −68.839 | −63.991 | −4.848 |  |
| Po 72 | −3.62 | −68.772 | −63.926 | −4.846 |  |
| F 9 | −3.24 | −125.931 | −120.925 | −5.006 |  |
| Zr 51 | −2.95 | −117.073 | −112.201 | −4.873 |  |
| Zr 52 | −2.94 | −117.047 | −112.164 | −4.883 |  |
| F 10 | −2.65 | −124.681 | −119.806 | −4.875 | yes |
| F 11 | −2.55 | −126.024 | −121.130 | −4.894 | yes |
| F 12 | −2.48 | −125.633 | −120.696 | −4.937 | yes |
| F 13 | −2.48 | −125.581 | −120.648 | −4.933 | yes |
| F 14 | −2.44 | −125.134 | −120.282 | −4.852 | yes |
| Zr 53 | −2.43 | −118.459 | −113.482 | −4.977 | yes |
| F 15 | −2.43 | −125.140 | −120.276 | −4.864 | yes |
| Zr 54 | −2.43 | −118.436 | −113.461 | −4.975 | yes |
| F 16 | −2.41 | −126.003 | −121.058 | −4.944 | yes |
| F 17 | −2.30 | −125.917 | −121.066 | −4.852 | yes |
| F 18 | −1.89 | −124.762 | −119.895 | −4.867 | yes |
| F 19 | −1.52 | −125.031 | −120.142 | −4.889 | yes |
| F 20 | −1.51 | −124.945 | −120.061 | −4.885 | yes |
| F 21 | −1.51 | −125.863 | −120.932 | −4.931 | yes |
| Zr 55 | −1.42 | −117.668 | −112.823 | −4.844 | yes |
| Zr 56 | −1.41 | −117.664 | −112.816 | −4.848 | yes |
| Zr 57 | −1.29 | −116.007 | −111.148 | −4.859 | yes |
| Zr 58 | −1.28 | −115.998 | −111.102 | −4.895 | yes |
| F 22 | −0.81 | −124.580 | −119.723 | −4.857 | yes |
| F 23 | −0.42 | −125.656 | −120.790 | −4.866 | yes |
| F 24 | −0.41 | −125.663 | −120.801 | −4.861 | yes |
| Po 73 | −0.20 | −68.718 | −63.850 | −4.868 | yes |
| Po 74 | −0.19 | −68.706 | −63.837 | −4.869 | yes |
| F 25 | 0.25 | −125.420 | −120.614 | −4.806 | yes |
| F 26 | 0.25 | −125.424 | −120.605 | −4.819 | yes |
| Po 75 | 0.38 | −68.955 | −64.103 | −4.852 | yes |
| Po 76 | 0.42 | −68.623 | −63.775 | −4.849 | yes |
| F 27 | 1.50 | −125.763 | −120.943 | −4.820 | yes |
| Zr 59 | 1.51 | −117.831 | −113.035 | −4.795 | yes |
| Zr 60 | 1.51 | −117.840 | −113.015 | −4.824 | yes |
| Po 77 | 1.57 | −68.626 | −63.874 | −4.752 | yes |
| Po 78 | 1.91 | −68.651 | −63.952 | −4.700 | yes |
| F 28 | 1.91 | −125.764 | −120.945 | −4.819 | yes |
| F 29 | 2.86 | −125.125 | −120.245 | −4.880 |  |
| F 30 | 2.87 | −125.163 | −120.247 | −4.915 |  |
| F 32 | 3.67 | −126.070 | −121.453 | −4.617 |  |
| F 31 | 3.68 | −125.959 | −121.525 | −4.434 |  |
| Po 79 | 3.77 | −68.498 | −63.991 | −4.507 |  |
| Po 80 | 3.79 | −68.541 | −63.926 | −4.614 |  |
| F 33 | 4.12 | −125.712 | −120.925 | −4.786 |  |
| Zr 62 | 4.33 | −116.387 | −112.164 | −4.222 |  |
| Zr 61 | 4.36 | −116.620 | −112.201 | −4.419 |  |
| F 35 | 4.83 | −125.632 | −121.130 | −4.502 |  |
| F 40 | 4.84 | −125.317 | −121.058 | −4.259 |  |
| Zr 64 | 4.87 | −117.896 | −113.461 | −4.434 |  |
| Zr 63 | 4.88 | −117.856 | −113.482 | −4.373 |  |
| F 41 | 4.98 | −125.237 | −121.066 | −4.171 |  |
| F 34 | 5.12 | −123.978 | −119.806 | −4.172 |  |
| F 36 | 5.23 | −125.630 | −120.696 | −4.934 |  |
| F 37 | 5.25 | −125.566 | −120.648 | −4.917 |  |
| F 38 | 5.28 | −124.669 | −120.282 | −4.387 |  |
| F 39 | 5.34 | −124.745 | −120.276 | −4.469 |  |
| F 45 | 5.85 | −125.379 | −120.932 | −4.447 |  |
| F 42 | 5.89 | −124.097 | −119.895 | −4.202 |  |
| F 44 | 6.17 | −124.701 | −120.061 | −4.641 |  |
| Zr 67 | 6.19 | −115.582 | −111.148 | −4.434 |  |
| Zr 68 | 6.21 | −115.622 | −111.102 | −4.519 |  |
| F 43 | 6.25 | −124.686 | −120.142 | −4.544 |  |
| Zr 66 | 6.39 | −116.851 | −112.816 | −4.035 |  |
| Zr 65 | 6.40 | −116.852 | −112.823 | −4.029 |  |
| F 46 | 7.05 | −123.907 | −119.723 | −4.184 |  |
| Po 81 | 7.09 | −68.316 | −63.850 | −4.466 |  |
| Po 82 | 7.20 | −68.291 | −63.837 | −4.453 |  |
| Po 83 | 7.99 | −68.393 | −64.103 | −4.290 |  |
| F 47 | 8.07 | −123.576 | −120.614 | −2.962 |  |
| F 48 | 8.08 | −123.621 | −120.605 | −3.016 |  |
| Po 84 | 8.26 | −67.939 | −63.775 | −4.164 |  |

The 33 inner atoms' mean shift is −4.863 eV, with a scatter of 0.036 about a slope that, if it went on, would drop 0.23 eV from the middle to a side.

So the crystal's valence top lies at 3.789 + (−4.863) = −1.074 eV on the slab's zero. The ionisation energy is 4.479 − (−1.074) = 5.553 eV, as the mean of 5.31 below and 5.80 above. The electron affinity is that less the gap, 5.553 − 0.578 = 4.974 eV.

At each point of the relaxation the driver returned the mean vacuum level and the held cores' mean potential, in eV.

| Point | Vacuum | Cores | Difference |
| --- | --- | --- | --- |
| 1 | 4.421 | −113.016 | 117.437 |
| 2 | 4.478 | −113.187 | 117.665 |

For both energies the error in eV is 0.036 for the inner cores' scatter, 0.228 for the field inside, 0.228 for the last step of the relaxation and 0.098 for the mesh, which combine as √(0.036² + 0.228² + 0.228² + 0.098²) = 0.339, with the mesh's taken from (010). The slab's highest filled level lies 0.53 eV above the crystal's valence top. Within the atoms' spheres it is 62% Po p, 28% Zr d and 5% F p, with 53% on the 27% of the atoms that lie within 2.5 Å of the outermost. The slab's lowest empty level lies 0.01 eV above the crystal's conduction bottom. Within the atoms' spheres it is 69% Zr d, 15% Po p and 4% Po d, with 5% on the 27% of the atoms that lie within 2.5 Å of the outermost.

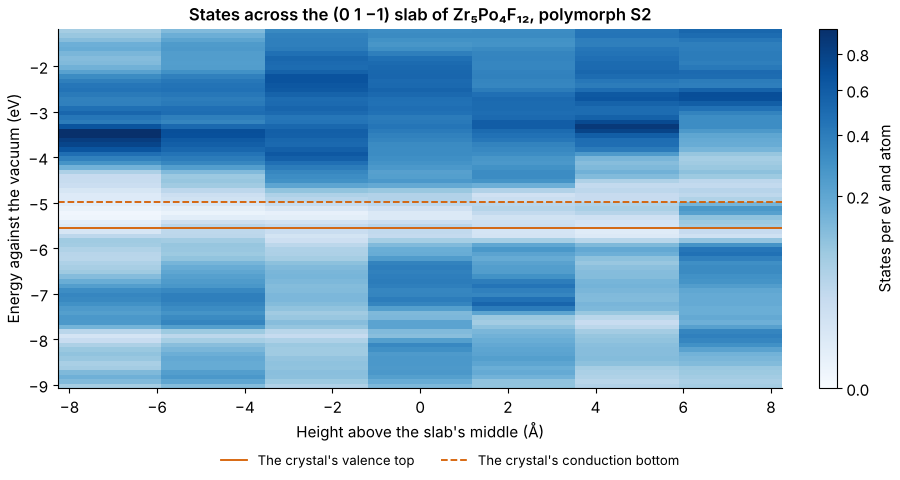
The density of states in slices across the (0 1 −1) slab in r²SCAN+rVV10, counting only what lies within the atoms' spheres, with each atom shared between its two nearest slices. It comes from a 3×2×1 mesh with each level broadened by a Gaussian of 0.1 eV, so edges are blurred and a wide band can show false dips. The colour scale is stretched at its low end, so that faint states show.

These are the states per eV and atom near the edges, by slices of height in Å. Energies are in eV from the crystal's valence top.

| Energy | −8.3 to −5.9 | −5.9 to −3.5 | −3.5 to −1.2 | −1.2 to 1.2 | 1.2 to 3.5 | 3.5 to 5.9 | 5.9 to 8.3 |
| --- | --- | --- | --- | --- | --- | --- | --- |
| −2.47 | 0.027 | 0.069 | 0.058 | 0.234 | 0.176 | 0.102 | 0.354 |
| −2.27 | 0.042 | 0.084 | 0.043 | 0.128 | 0.138 | 0.074 | 0.356 |
| −2.07 | 0.260 | 0.358 | 0.118 | 0.212 | 0.075 | 0.027 | 0.166 |
| −1.87 | 0.234 | 0.286 | 0.078 | 0.132 | 0.206 | 0.088 | 0.172 |
| −1.67 | 0.297 | 0.359 | 0.122 | 0.358 | 0.537 | 0.142 | 0.184 |
| −1.47 | 0.354 | 0.392 | 0.136 | 0.359 | 0.351 | 0.127 | 0.184 |
| −1.27 | 0.237 | 0.273 | 0.121 | 0.389 | 0.447 | 0.151 | 0.243 |
| −1.07 | 0.119 | 0.230 | 0.145 | 0.393 | 0.293 | 0.124 | 0.296 |
| −0.87 | 0.068 | 0.178 | 0.129 | 0.393 | 0.239 | 0.111 | 0.328 |
| −0.67 | 0.044 | 0.099 | 0.071 | 0.244 | 0.180 | 0.107 | 0.381 |
| −0.47 | 0.055 | 0.091 | 0.058 | 0.173 | 0.266 | 0.191 | 0.436 |
| −0.27 | 0.080 | 0.074 | 0.021 | 0.069 | 0.070 | 0.044 | 0.097 |
| −0.07 | 0.011 | 0.038 | 0.026 | 0.036 | 0.013 | 0.005 | 0.029 |
| 0.13 | 0.003 | 0.021 | 0.016 | 0.024 | 0.020 | 0.014 | 0.085 |
| 0.33 | 0.000 | 0.001 | 0.002 | 0.008 | 0.033 | 0.047 | 0.228 |
| 0.53 | 0.004 | 0.010 | 0.029 | 0.040 | 0.043 | 0.054 | 0.150 |
| 0.73 | 0.006 | 0.022 | 0.058 | 0.053 | 0.017 | 0.029 | 0.038 |
| 0.93 | 0.023 | 0.077 | 0.205 | 0.190 | 0.166 | 0.033 | 0.033 |
| 1.13 | 0.029 | 0.086 | 0.316 | 0.232 | 0.321 | 0.124 | 0.085 |
| 1.33 | 0.154 | 0.236 | 0.405 | 0.262 | 0.293 | 0.132 | 0.089 |
| 1.53 | 0.378 | 0.403 | 0.573 | 0.310 | 0.276 | 0.141 | 0.069 |
| 1.73 | 0.652 | 0.527 | 0.577 | 0.321 | 0.342 | 0.414 | 0.145 |
| 1.93 | 0.836 | 0.618 | 0.527 | 0.359 | 0.430 | 0.487 | 0.185 |
| 2.13 | 0.959 | 0.696 | 0.580 | 0.411 | 0.501 | 0.786 | 0.259 |
| 2.33 | 0.405 | 0.359 | 0.447 | 0.424 | 0.594 | 0.734 | 0.319 |
| 2.53 | 0.533 | 0.487 | 0.507 | 0.465 | 0.486 | 0.492 | 0.370 |
| 2.73 | 0.384 | 0.417 | 0.509 | 0.466 | 0.502 | 0.553 | 0.588 |
| 2.93 | 0.417 | 0.429 | 0.552 | 0.513 | 0.479 | 0.623 | 0.705 |

### The (100) face

The slab has 84 atoms in 2 repeats of the crystal, and as cut is 13.3 Å thick. No thicker one was run in DFT.

This is VASP's electrostatic energy of an electron, averaged over planes, on the slab's own zero. Each pair is a height above the slab's middle in Å and the energy in eV.

```
−13.67 4.232; −13.17 4.232; −12.67 4.232; −12.17 4.232; −11.67 4.232; −11.17 4.232; −10.67 4.232; −10.17 4.232; −9.67 4.229; −9.17 4.216; −8.67 4.158; −8.17 3.887; −7.67 2.687; −7.17 1.286; −6.67 0.336; −6.17 −2.341; −5.67 −5.840; −5.17 −6.392; −4.67 −4.621; −4.17 −4.219; −3.67 −3.395; −3.17 −3.622; −2.67 −4.096; −2.17 −6.104; −1.67 −6.540; −1.17 −5.405; −0.67 −3.607; −0.17 −2.438; 0.33 −2.573; 0.83 −5.329; 1.33 −6.974; 1.83 −4.387; 2.33 −5.613; 2.83 −4.905; 3.33 −3.913; 3.83 −3.276; 4.33 −5.007; 4.83 −6.425; 5.33 −4.921; 5.83 −3.764; 6.33 −0.196; 6.83 2.120; 7.33 2.462; 7.83 3.865; 8.33 4.114; 8.83 4.148; 9.33 4.153; 9.83 4.154; 10.33 4.155; 10.83 4.155; 11.33 4.155; 11.83 4.155; 12.33 4.155; 12.83 4.155; 13.33 4.155; 13.83 4.155
```

The vacuum level, read 1.5 Å from the cell's edge, is 4.232 eV below the slab and 4.155 above it. It changes by 0.000 eV over the next 0.7 Å inward.

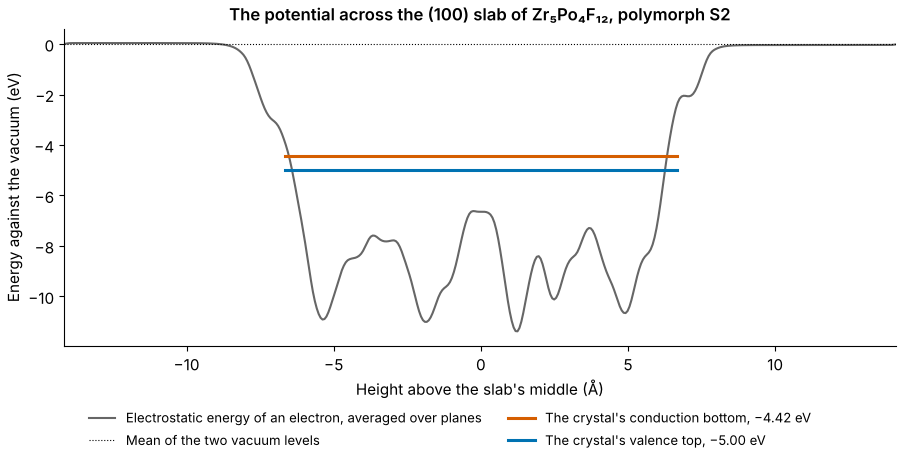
The potential across the (100) slab in r²SCAN+rVV10, with the crystal's band edges placed on it.

VASP printed the potential at each atom's core, and the levels at the k-points of the slab's highest filled one and its lowest empty one:

```
 average (electrostatic) potential at core
       1-123.9152       2-124.5859       3-125.1181       4-124.1309       5-124.4689
       6-125.7931       7-125.6740       8-124.3393       9-125.4831      10-124.6063
      11-125.6831      12-125.9002      13-125.7928      14-125.4514      15-125.2352
      16-124.6754      17-125.3808      18-125.1354      19-126.2891      20-124.9702
      21-124.6769      22-124.4347      23-125.6793      24-125.6852      25-125.2771
      26-125.4137      27-125.2037      28-125.7037      29-124.8983      30-126.2454
      31-124.9696      32-124.7075      33-124.7317      34-124.4989      35-125.3326
      36-125.6401      37-125.1008      38-125.2401      39-125.4831      40-125.2560
      41-125.0475      42-125.5940      43-125.2909      44-124.3635      45-124.2877
      46-123.8239      47-125.2970      48-124.7715      49-117.5624      50-116.5886
      51-116.8159      52-115.7604      53-117.8226      54-117.2290      55-117.9691
      56-116.7990      57-115.4061      58-118.1309      59-117.6522      60-117.4805
      61-116.7643      62-115.3362      63-118.0649      64-117.2975      65-116.9657
      66-116.7264      67-115.7744      68-117.3020      69 -69.3522      70 -67.6538
      71 -69.3721      72 -69.1837      73 -68.5697      74 -68.5371      75 -68.3833
      76 -68.5908      77 -68.4982      78 -68.2247      79 -68.3115      80 -68.6637
      81 -68.6531      82 -68.6008      83 -68.2458      84 -68.1779

 k-point     4 :       0.3333    0.5000    0.0000
  band No.  band energies     occupation 
    430      -1.1387      2.00000
    431      -0.6870      2.00000
    432      -0.2168      1.97527
    433      -0.1114      0.00649
    434       0.0208      0.00000
    435       0.0684      0.00000

 k-point     2 :       0.3333    0.0000    0.0000
  band No.  band energies     occupation 
    430      -1.1351      2.00000
    431      -0.6890      2.00000
    432      -0.2306      1.99625
    433      -0.1234      0.03110
    434       0.0250      0.00000
    435       0.0603      0.00000
```

The potential at each atom's core, in eV, is compared with that at the same site of the crystal. The atoms marked as inner give the shift between the two zeros, and the others show how far the face's influence reaches.

| Atom | Height (Å) | In the slab | In the crystal | Shift | Inner |
| --- | --- | --- | --- | --- | --- |
| F 2 | −7.43 | −124.586 | −120.801 | −3.785 |  |
| F 1 | −7.05 | −123.915 | −120.648 | −3.267 |  |
| Po 69 | −7.00 | −69.352 | −63.991 | −5.361 |  |
| F 6 | −6.42 | −125.793 | −121.525 | −4.269 |  |
| F 3 | −5.95 | −125.118 | −120.614 | −4.504 |  |
| Po 70 | −5.78 | −67.654 | −63.775 | −3.879 |  |
| Zr 49 | −5.76 | −117.562 | −113.035 | −4.527 |  |
| F 4 | −5.55 | −124.131 | −121.130 | −3.001 |  |
| Zr 50 | −5.38 | −116.589 | −112.823 | −3.765 |  |
| F 5 | −5.37 | −124.469 | −120.282 | −4.187 |  |
| Po 71 | −5.33 | −69.372 | −63.850 | −5.522 |  |
| Zr 51 | −5.29 | −116.816 | −112.164 | −4.652 |  |
| F 7 | −5.00 | −125.674 | −120.245 | −5.430 |  |
| Po 72 | −4.75 | −69.184 | −63.952 | −5.232 |  |
| F 9 | −4.69 | −125.483 | −120.142 | −5.341 |  |
| Zr 52 | −4.33 | −115.760 | −111.148 | −4.613 |  |
| F 8 | −4.20 | −124.339 | −119.806 | −4.533 |  |
| F 10 | −4.13 | −124.606 | −119.723 | −4.883 |  |
| Zr 53 | −3.91 | −117.823 | −113.482 | −4.340 |  |
| F 11 | −3.76 | −125.683 | −120.943 | −4.740 |  |
| F 12 | −3.39 | −125.900 | −120.790 | −5.111 |  |
| F 14 | −3.33 | −125.451 | −120.696 | −4.755 |  |
| Po 73 | −3.28 | −68.570 | −63.926 | −4.643 |  |
| F 13 | −3.28 | −125.793 | −121.066 | −4.727 |  |
| F 15 | −2.93 | −125.235 | −120.925 | −4.310 |  |
| Po 74 | −2.49 | −68.537 | −64.103 | −4.434 |  |
| Zr 54 | −2.42 | −117.229 | −112.816 | −4.413 | yes |
| Zr 55 | −2.20 | −117.969 | −113.015 | −4.954 | yes |
| Zr 56 | −2.09 | −116.799 | −112.201 | −4.598 | yes |
| F 16 | −1.89 | −124.675 | −120.276 | −4.399 | yes |
| F 17 | −1.77 | −125.381 | −120.605 | −4.776 | yes |
| F 18 | −1.72 | −125.135 | −120.932 | −4.204 | yes |
| Po 75 | −1.56 | −68.383 | −63.837 | −4.546 | yes |
| Po 76 | −1.40 | −68.591 | −63.874 | −4.717 | yes |
| F 19 | −1.40 | −126.289 | −121.453 | −4.836 | yes |
| F 20 | −1.25 | −124.970 | −120.247 | −4.723 | yes |
| F 21 | −0.97 | −124.677 | −120.061 | −4.616 | yes |
| Zr 57 | −0.92 | −115.406 | −111.102 | −4.304 | yes |
| F 22 | −0.85 | −124.435 | −119.895 | −4.539 | yes |
| Zr 58 | −0.74 | −118.131 | −113.461 | −4.670 | yes |
| F 23 | −0.16 | −125.679 | −120.945 | −4.735 | yes |
| F 24 | −0.06 | −125.685 | −121.058 | −4.627 | yes |
| Po 77 | 0.06 | −68.498 | −63.991 | −4.507 | yes |
| F 25 | 0.19 | −125.277 | −120.648 | −4.629 | yes |
| F 26 | 0.57 | −125.414 | −120.801 | −4.613 | yes |
| Po 78 | 0.72 | −68.225 | −63.775 | −4.450 | yes |
| F 27 | 0.98 | −125.204 | −120.614 | −4.590 | yes |
| F 28 | 1.04 | −125.704 | −121.130 | −4.573 | yes |
| Zr 59 | 1.12 | −117.652 | −113.035 | −4.617 | yes |
| F 29 | 1.20 | −124.898 | −120.282 | −4.616 | yes |
| Zr 60 | 1.26 | −117.481 | −112.823 | −4.657 | yes |
| Zr 61 | 1.33 | −116.764 | −112.164 | −4.600 | yes |
| F 30 | 1.39 | −126.245 | −121.525 | −4.721 | yes |
| Po 79 | 1.82 | −68.311 | −63.850 | −4.461 | yes |
| Po 80 | 2.08 | −68.664 | −63.952 | −4.712 | yes |
| F 31 | 2.36 | −124.970 | −120.245 | −4.725 | yes |
| Zr 62 | 2.37 | −115.336 | −111.148 | −4.188 | yes |
| F 32 | 2.53 | −124.707 | −119.806 | −4.901 |  |
| F 34 | 2.56 | −124.499 | −119.723 | −4.776 |  |
| F 33 | 2.57 | −124.732 | −120.142 | −4.590 |  |
| Zr 63 | 2.89 | −118.065 | −113.482 | −4.582 |  |
| Po 81 | 2.97 | −68.653 | −63.926 | −4.727 |  |
| F 35 | 3.08 | −125.333 | −120.943 | −4.390 |  |
| F 36 | 3.21 | −125.640 | −120.790 | −4.851 |  |
| F 38 | 3.34 | −125.240 | −120.696 | −4.544 |  |
| F 37 | 3.36 | −125.101 | −121.066 | −4.035 |  |
| F 39 | 3.95 | −125.483 | −120.925 | −4.558 |  |
| Po 82 | 4.08 | −68.601 | −64.103 | −4.498 |  |
| Zr 64 | 4.26 | −117.297 | −112.816 | −4.481 |  |
| Zr 65 | 4.40 | −116.966 | −113.015 | −3.951 |  |
| Zr 66 | 4.66 | −116.726 | −112.201 | −4.526 |  |
| F 41 | 4.97 | −125.047 | −120.605 | −4.442 |  |
| F 42 | 5.04 | −125.594 | −120.932 | −4.662 |  |
| Zr 67 | 5.12 | −115.774 | −111.102 | −4.672 |  |
| F 40 | 5.12 | −125.256 | −120.276 | −4.980 |  |
| Po 83 | 5.16 | −68.246 | −63.837 | −4.408 |  |
| F 47 | 5.67 | −125.297 | −120.945 | −4.352 |  |
| Po 84 | 5.72 | −68.178 | −63.874 | −4.304 |  |
| F 46 | 5.80 | −123.824 | −119.895 | −3.929 |  |
| F 43 | 5.86 | −125.291 | −121.453 | −3.838 |  |
| Zr 68 | 6.07 | −117.302 | −113.461 | −3.841 |  |
| F 48 | 6.11 | −124.772 | −121.058 | −3.713 |  |
| F 45 | 7.15 | −124.288 | −120.061 | −4.227 |  |
| F 44 | 7.28 | −124.364 | −120.247 | −4.116 |  |

The 31 inner atoms' mean shift is −4.591 eV, with a scatter of 0.166 about a slope that, if it went on, would drop 0.05 eV from the middle to a side.

So the crystal's valence top lies at 3.789 + (−4.591) = −0.802 eV on the slab's zero. The ionisation energy is 4.194 − (−0.802) = 4.996 eV, as the mean of 5.03 below and 4.96 above. The electron affinity is that less the gap, 4.996 − 0.578 = 4.418 eV.

At each point of the relaxation the driver returned the mean vacuum level and the held cores' mean potential, in eV.

| Point | Vacuum | Cores | Difference |
| --- | --- | --- | --- |
| 1 | 4.215 | −111.921 | 116.136 |
| 2 | 4.195 | −111.867 | 116.062 |
| 3 | 4.194 | −111.873 | 116.067 |

For both energies the error in eV is 0.166 for the inner cores' scatter, 0.050 for the field inside, 0.005 for the last step of the relaxation and 0.098 for the mesh, which combine as √(0.166² + 0.050² + 0.005² + 0.098²) = 0.199, with the mesh's taken from (010). The slab's highest filled level lies 0.59 eV above the crystal's valence top. Within the atoms' spheres it is 65% Zr d, 23% Po p and 6% F p, with 44% on the 31% of the atoms that lie within 2.5 Å of the outermost. The slab's lowest empty level lies 0.10 eV above the crystal's conduction bottom. Within the atoms' spheres it is 71% Zr d, 15% Po p and 7% F p, with 49% on the 31% of the atoms that lie within 2.5 Å of the outermost.

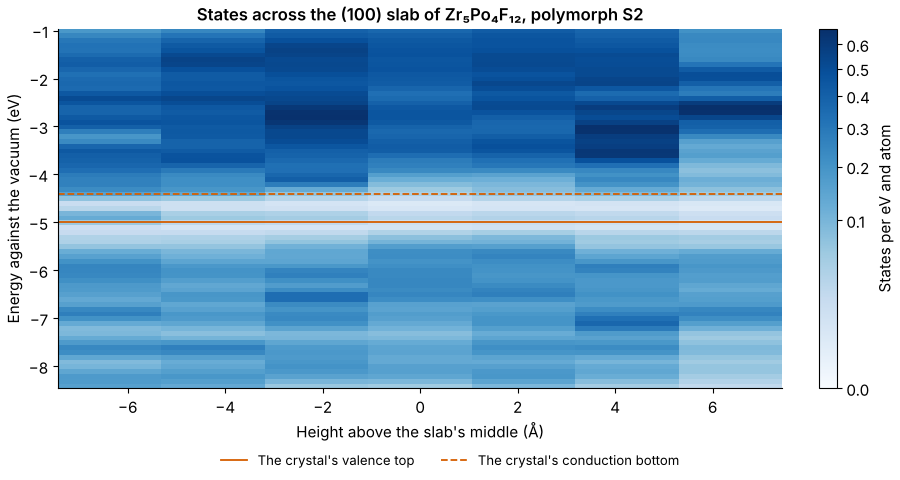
The density of states in slices across the (100) slab in r²SCAN+rVV10, counting only what lies within the atoms' spheres, with each atom shared between its two nearest slices. It comes from a 3×2×1 mesh with each level broadened by a Gaussian of 0.1 eV, so edges are blurred and a wide band can show false dips. The colour scale is stretched at its low end, so that faint states show.

These are the states per eV and atom near the edges, by slices of height in Å. Energies are in eV from the crystal's valence top.

| Energy | −7.4 to −5.3 | −5.3 to −3.2 | −3.2 to −1.1 | −1.1 to 1.1 | 1.1 to 3.2 | 3.2 to 5.3 | 5.3 to 7.4 |
| --- | --- | --- | --- | --- | --- | --- | --- |
| −2.41 | 0.127 | 0.104 | 0.099 | 0.094 | 0.145 | 0.152 | 0.057 |
| −2.21 | 0.090 | 0.103 | 0.147 | 0.108 | 0.164 | 0.288 | 0.112 |
| −2.01 | 0.207 | 0.176 | 0.240 | 0.157 | 0.201 | 0.328 | 0.220 |
| −1.81 | 0.241 | 0.155 | 0.199 | 0.150 | 0.164 | 0.223 | 0.242 |
| −1.61 | 0.135 | 0.187 | 0.344 | 0.223 | 0.217 | 0.186 | 0.164 |
| −1.41 | 0.175 | 0.150 | 0.220 | 0.227 | 0.258 | 0.194 | 0.127 |
| −1.21 | 0.213 | 0.165 | 0.211 | 0.241 | 0.203 | 0.184 | 0.170 |
| −1.01 | 0.246 | 0.204 | 0.255 | 0.236 | 0.201 | 0.258 | 0.181 |
| −0.81 | 0.205 | 0.145 | 0.145 | 0.203 | 0.221 | 0.192 | 0.176 |
| −0.61 | 0.121 | 0.098 | 0.139 | 0.220 | 0.236 | 0.114 | 0.126 |
| −0.41 | 0.041 | 0.046 | 0.070 | 0.104 | 0.109 | 0.056 | 0.048 |
| −0.21 | 0.020 | 0.021 | 0.025 | 0.038 | 0.048 | 0.032 | 0.029 |
| −0.01 | 0.060 | 0.028 | 0.025 | 0.015 | 0.019 | 0.015 | 0.009 |
| 0.19 | 0.100 | 0.046 | 0.041 | 0.024 | 0.029 | 0.025 | 0.015 |
| 0.39 | 0.018 | 0.014 | 0.009 | 0.005 | 0.008 | 0.010 | 0.007 |
| 0.59 | 0.162 | 0.137 | 0.072 | 0.044 | 0.068 | 0.089 | 0.057 |
| 0.79 | 0.263 | 0.216 | 0.281 | 0.085 | 0.095 | 0.203 | 0.107 |
| 0.99 | 0.282 | 0.233 | 0.371 | 0.164 | 0.152 | 0.206 | 0.087 |
| 1.19 | 0.373 | 0.382 | 0.330 | 0.269 | 0.298 | 0.334 | 0.092 |
| 1.39 | 0.407 | 0.468 | 0.386 | 0.342 | 0.387 | 0.615 | 0.162 |
| 1.59 | 0.374 | 0.387 | 0.450 | 0.422 | 0.481 | 0.577 | 0.132 |
| 1.79 | 0.193 | 0.433 | 0.525 | 0.379 | 0.409 | 0.589 | 0.235 |
| 1.99 | 0.403 | 0.429 | 0.562 | 0.386 | 0.363 | 0.664 | 0.391 |
| 2.19 | 0.430 | 0.450 | 0.661 | 0.455 | 0.405 | 0.505 | 0.539 |
| 2.39 | 0.384 | 0.442 | 0.616 | 0.442 | 0.516 | 0.584 | 0.671 |
| 2.59 | 0.513 | 0.540 | 0.527 | 0.351 | 0.464 | 0.398 | 0.413 |
| 2.79 | 0.357 | 0.441 | 0.466 | 0.377 | 0.501 | 0.448 | 0.306 |
| 2.99 | 0.354 | 0.427 | 0.458 | 0.429 | 0.486 | 0.543 | 0.488 |

### The hybrid's correction

A semilocal functional usually puts a crystal's filled levels too high and its gap too narrow. The effect of the hybrid HSE06 is found on a thin slab of 42 atoms cut on (010) and relaxed in PET-MAD, and on the crystal. Each is run in both functionals at one geometry, cutoff (500 eV) and mesh, so that those errors cancel. The slab gives the move of the valence top against the vacuum, and the crystal the change of the gap.

The thin slab in r²SCAN+rVV10, with its cycles, its levels at the two edges and its planar average:

```
       N       E                     dE             d eps       ncg     rms          rms(c)
DAV:   1    -0.904996931245E+03   -0.90500E+03   -0.15617E+01  1380   0.162E+01    0.329E+00
DAV:   2    -0.904909113071E+03    0.87818E-01   -0.13838E+00  1740   0.641E+00    0.276E+00
DAV:   3    -0.904755730899E+03    0.15338E+00   -0.10626E+00  1815   0.609E+00    0.150E+00
DAV:   4    -0.904748433263E+03    0.72976E-02   -0.19319E-01  1755   0.209E+00    0.111E+00
DAV:   5    -0.904736420784E+03    0.12012E-01   -0.54748E-02  1740   0.124E+00    0.392E-01
DAV:   6    -0.904736680786E+03   -0.26000E-03   -0.11243E-02  1815   0.440E-01    0.175E-01
DAV:   7    -0.904736825258E+03   -0.14447E-03   -0.13992E-03  1920   0.218E-01    0.867E-02
DAV:   8    -0.904736910233E+03   -0.84975E-04   -0.58426E-04  1680   0.119E-01    0.378E-02
DAV:   9    -0.904736877709E+03    0.32524E-04   -0.29187E-04  1545   0.868E-02    0.242E-02
DAV:  10    -0.904736951648E+03   -0.73939E-04   -0.20864E-04  1290   0.775E-02    0.172E-02
DAV:  11    -0.904737173387E+03   -0.22174E-03   -0.21136E-04  1305   0.562E-02    0.154E-02
DAV:  12    -0.904737177650E+03   -0.42628E-05   -0.13505E-04  1305   0.520E-02    0.977E-03
DAV:  13    -0.904737191874E+03   -0.14224E-04   -0.74865E-05  1035   0.417E-02    0.904E-03
DAV:  14    -0.904737291245E+03   -0.99372E-04   -0.56292E-05  1020   0.347E-02    0.611E-03
DAV:  15    -0.904737281873E+03    0.93724E-05   -0.32083E-05   870   0.279E-02
   1 F= -.90473728E+03 E0= -.90473728E+03  d E =-.148409E-09

 k-point     1 :       0.0000    0.0000    0.0000
  band No.  band energies     occupation 
    214      -3.0872      2.00000
    215      -2.9474      2.00000
    216      -2.3580      2.00000
    217      -2.0996      0.00000
    218      -1.8950      0.00000
    219      -1.5645      0.00000

−11.18 3.699; −10.68 3.699; −10.18 3.699; −9.68 3.699; −9.18 3.699; −8.68 3.698; −8.18 3.698; −7.68 3.697; −7.18 3.696; −6.68 3.694; −6.18 3.691; −5.68 3.675; −5.18 3.568; −4.68 2.593; −4.18 0.934; −3.68 0.752; −3.18 −2.252; −2.68 −2.120; −2.18 −0.080; −1.68 −0.789; −1.18 −0.553; −0.68 −4.983; −0.18 −8.910; 0.32 −11.276; 0.82 −8.669; 1.32 −9.451; 1.82 −11.146; 2.32 −9.851; 2.82 −7.656; 3.32 −3.761; 3.82 −1.705; 4.32 −0.387; 4.82 1.065; 5.32 1.922; 5.82 2.148; 6.32 2.204; 6.82 2.216; 7.32 2.218; 7.82 2.217; 8.32 2.215; 8.82 2.214; 9.32 2.213; 9.82 2.212; 10.32 2.211; 10.82 2.211; 11.32 2.211
```

The crystal in r²SCAN+rVV10:

```
       N       E                     dE             d eps       ncg     rms          rms(c)
DAV:   1    -0.908813130592E+03   -0.90881E+03   -0.16286E+01  2730   0.163E+01    0.362E+00
DAV:   2    -0.908436844387E+03    0.37629E+00   -0.12995E+00  3345   0.833E+00    0.176E+00
DAV:   3    -0.908410116140E+03    0.26728E-01   -0.34621E-01  3480   0.251E+00    0.816E-01
DAV:   4    -0.908409379401E+03    0.73674E-03   -0.41096E-02  3465   0.101E+00    0.348E-01
DAV:   5    -0.908409738785E+03   -0.35938E-03   -0.75089E-03  3480   0.434E-01    0.111E-01
DAV:   6    -0.908409849389E+03   -0.11060E-03   -0.13150E-03  3630   0.201E-01    0.584E-02
DAV:   7    -0.908409814141E+03    0.35247E-04   -0.35154E-04  3360   0.848E-02    0.156E-02
DAV:   8    -0.908409757823E+03    0.56318E-04   -0.46185E-05  2025   0.365E-02    0.773E-03
DAV:   9    -0.908409712907E+03    0.44916E-04   -0.12875E-05  1605   0.239E-02    0.337E-03
DAV:  10    -0.908409658576E+03    0.54331E-04   -0.69767E-06  1560   0.212E-02    0.152E-03
DAV:  11    -0.908409635795E+03    0.22781E-04   -0.41891E-06  1560   0.170E-02    0.978E-04
DAV:  12    -0.908409615645E+03    0.20150E-04   -0.33160E-06  1560   0.133E-02    0.686E-04
DAV:  13    -0.908409613329E+03    0.23150E-05   -0.22405E-06  1560   0.120E-02
   1 F= -.90840961E+03 E0= -.90840961E+03  d E =-.903591E-12

 k-point     3 :       0.0000    0.5000    0.0000
  band No.  band energies     occupation 
    214       3.3130      2.00000
    215       3.5283      2.00000
    216       3.7812      2.00000
    217       4.4085      0.00000
    218       4.5393      0.00000
    219       4.8662      0.00000

 k-point     1 :       0.0000    0.0000    0.0000
  band No.  band energies     occupation 
    214       3.4248      2.00000
    215       3.4711      2.00000
    216       3.7720      2.00000
    217       4.3685      0.00000
    218       4.5715      0.00000
    219       4.8513      0.00000
```

The thin slab in HSE06, with its cycles, its levels at the two edges and its planar average:

```
       N       E                     dE             d eps       ncg     rms          rms(c)
DAV:   1    -0.345104849797E+03   -0.34510E+03   -0.12580E+01  1515   0.202E+01    0.362E+00
DAV:   2    -0.344951504467E+03    0.15335E+00   -0.17598E+00  1725   0.794E+00    0.285E+00
DAV:   3    -0.344866275702E+03    0.85229E-01   -0.32634E+00  1725   0.134E+01    0.288E+00
DAV:   4    -0.344750422073E+03    0.11585E+00   -0.67342E-01  1650   0.438E+00    0.226E+00
DAV:   5    -0.344926863021E+03   -0.17644E+00   -0.14284E-01  1845   0.208E+00    0.302E+00
DAV:   6    -0.344604203098E+03    0.32266E+00   -0.63938E-01  1650   0.489E+00    0.409E-01
DAV:   7    -0.344681595495E+03   -0.77392E-01   -0.21951E-01  1785   0.123E+00    0.382E-01
DAV:   8    -0.344708327769E+03   -0.26732E-01   -0.53506E-02  1905   0.113E+00    0.726E-01
DAV:   9    -0.344733157537E+03   -0.24830E-01   -0.49568E-02  1860   0.946E-01    0.106E+00
DAV:  10    -0.344687340520E+03    0.45817E-01   -0.24228E-02  1710   0.151E+00    0.632E-01
DAV:  11    -0.344681846951E+03    0.54936E-02   -0.24800E-02  1770   0.691E-01    0.342E-01
DAV:  12    -0.344684608587E+03   -0.27616E-02   -0.51510E-03  1845   0.194E-01    0.285E-01
DAV:  13    -0.344683664371E+03    0.94422E-03   -0.12205E-03  1680   0.169E-01    0.208E-01
DAV:  14    -0.344683183979E+03    0.48039E-03   -0.20252E-03  1830   0.224E-01    0.107E-01
DAV:  15    -0.344683026996E+03    0.15698E-03   -0.17772E-03  1875   0.233E-01    0.254E-02
DAV:  16    -0.344683318657E+03   -0.29166E-03   -0.91789E-04  1800   0.968E-02    0.371E-02
DAV:  17    -0.344683331773E+03   -0.13116E-04   -0.82359E-05  1230   0.521E-02    0.346E-02
DAV:  18    -0.344683372183E+03   -0.40410E-04   -0.32637E-05  1170   0.431E-02    0.300E-02
DAV:  19    -0.344683495792E+03   -0.12361E-03   -0.11064E-04  1350   0.725E-02    0.124E-02
DAV:  20    -0.344683569107E+03   -0.73315E-04   -0.15554E-04  1815   0.535E-02    0.230E-02
DAV:  21    -0.344683567911E+03    0.11954E-05   -0.21912E-05  1110   0.229E-02
   1 F= -.34468357E+03 E0= -.34468357E+03  d E =-.333140E-35

 k-point     1 :       0.0000    0.0000    0.0000
  band No.  band energies     occupation 
    214      -3.2953      2.00000
    215      -3.1478      2.00000
    216      -2.4732      2.00000
    217      -1.9146      0.00000
    218      -1.6601      0.00000
    219      -1.2667      0.00000

−11.18 3.728; −10.68 3.728; −10.18 3.727; −9.68 3.727; −9.18 3.726; −8.68 3.725; −8.18 3.724; −7.68 3.724; −7.18 3.723; −6.68 3.722; −6.18 3.720; −5.68 3.706; −5.18 3.599; −4.68 2.622; −4.18 0.954; −3.68 0.757; −3.18 −2.271; −2.68 −2.155; −2.18 −0.116; −1.68 −0.823; −1.18 −0.579; −0.68 −5.001; −0.18 −8.920; 0.32 −11.299; 0.82 −8.693; 1.32 −9.479; 1.82 −11.175; 2.32 −9.868; 2.82 −7.654; 3.32 −3.748; 3.82 −1.696; 4.32 −0.391; 4.82 1.052; 5.32 1.905; 5.82 2.131; 6.32 2.188; 6.82 2.202; 7.32 2.205; 7.82 2.205; 8.32 2.205; 8.82 2.205; 9.32 2.205; 9.82 2.205; 10.32 2.205; 10.82 2.205; 11.32 2.205
```

The crystal in HSE06:

```
       N       E                     dE             d eps       ncg     rms          rms(c)
DAV:   1    -0.346157239678E+03   -0.34616E+03   -0.12024E+01  2880   0.188E+01    0.338E+00
DAV:   2    -0.346108238981E+03    0.49001E-01   -0.19441E+00  3585   0.725E+00    0.274E+00
DAV:   3    -0.346027563374E+03    0.80676E-01   -0.27310E+00  3420   0.105E+01    0.261E+00
DAV:   4    -0.345913954279E+03    0.11361E+00   -0.56004E-01  3315   0.422E+00    0.199E+00
DAV:   5    -0.346066091154E+03   -0.15214E+00   -0.11735E-01  3780   0.198E+00    0.269E+00
DAV:   6    -0.345811301517E+03    0.25479E+00   -0.44456E-01  3315   0.430E+00    0.454E-01
DAV:   7    -0.345861433794E+03   -0.50132E-01   -0.14014E-01  3600   0.105E+00    0.289E-01
DAV:   8    -0.345872051934E+03   -0.10618E-01   -0.31251E-02  3750   0.774E-01    0.417E-01
DAV:   9    -0.345899509508E+03   -0.27458E-01   -0.58339E-02  3765   0.122E+00    0.844E-01
DAV:  10    -0.345872212374E+03    0.27297E-01   -0.16603E-02  3450   0.116E+00    0.535E-01
DAV:  11    -0.345870758848E+03    0.14535E-02   -0.66058E-03  3645   0.296E-01    0.417E-01
DAV:  12    -0.345868383238E+03    0.23756E-02   -0.32418E-03  3660   0.268E-01    0.309E-01
DAV:  13    -0.345866860311E+03    0.15229E-02   -0.25973E-03  3675   0.225E-01    0.212E-01
DAV:  14    -0.345865991878E+03    0.86843E-03   -0.25844E-03  3930   0.223E-01    0.114E-01
DAV:  15    -0.345866140203E+03   -0.14833E-03   -0.11854E-03  3900   0.104E-01    0.688E-02
DAV:  16    -0.345866143864E+03   -0.36604E-05   -0.98073E-04  3450   0.172E-01    0.319E-02
DAV:  17    -0.345866182213E+03   -0.38349E-04   -0.28133E-04  3360   0.895E-02    0.222E-02
DAV:  18    -0.345866183179E+03   -0.96564E-06   -0.40087E-05  2655   0.258E-02
   1 F= -.34586618E+03 E0= -.34586618E+03  d E =-.227714E-73

 k-point     3 :       0.0000    0.5000    0.0000
  band No.  band energies     occupation 
    214       3.1453      2.00000
    215       3.3843      2.00000
    216       3.6934      2.00000
    217       4.6220      0.00000
    218       4.8181      0.00000
    219       5.2700      0.00000

 k-point     1 :       0.0000    0.0000    0.0000
  band No.  band energies     occupation 
    214       3.2798      2.00000
    215       3.3263      2.00000
    216       3.6802      2.00000
    217       4.5693      0.00000
    218       4.8571      0.00000
    219       5.2611      0.00000
```

| eV | r²SCAN+rVV10 | HSE06 |
| --- | --- | --- |
| Slab (2×1×1): vacuum level | 2.955 | 2.966 |
| Slab: highest filled level | −2.358 | −2.473 |
| Slab: their difference | 5.313 | 5.439 |
| Crystal (2×2×1): highest filled level | 3.781 | 3.693 |
| Crystal: lowest empty level | 4.369 | 4.569 |
| Crystal: gap on that mesh | 0.588 | 0.876 |

HSE06 changes the ionisation energy by 5.439 − 5.313 = +0.126 eV, and the gap by +0.288 eV, to 0.87. The electron affinity therefore changes by −0.162 eV. These changes are applied to every face, which assumes that the thin slab's levels respond as the crystal's do. As a test, the thin slab's own gap goes from 0.258 to 0.558 eV, a change that differs from the crystal's by 0.012 eV. That is taken as the error of the shift, though it tests the gap and not the valence top alone.

### The alignment

| Face | Ionisation energy, r²SCAN+rVV10 (eV) | Electron affinity (eV) | Ionisation energy, shifted by HSE06 (eV) | Electron affinity (eV) |
| --- | --- | --- | --- | --- |
| (0 1 −1) | 5.55 | 4.97 | 5.68 | 4.81 |
| (100) | 5.00 | 4.42 | 5.12 | 4.26 |

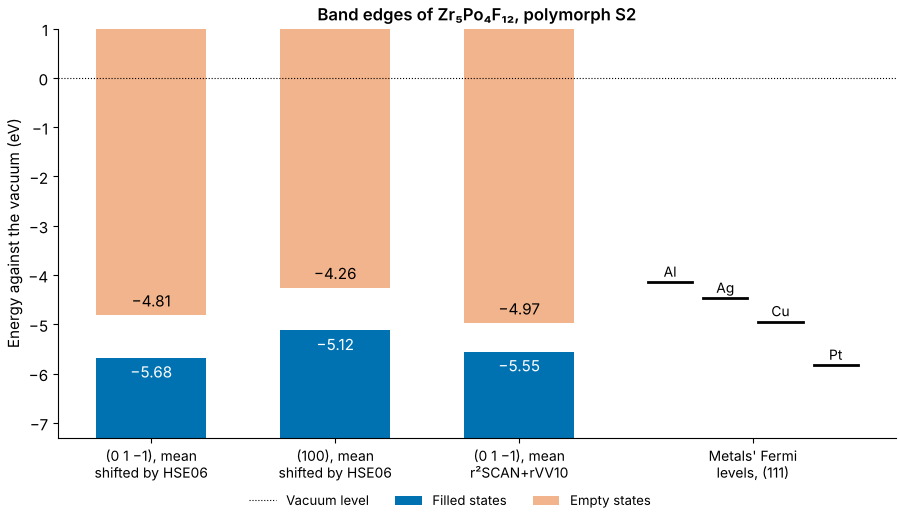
The band edges against the vacuum, face by face, beside the Fermi levels of metals as calculated in r²SCAN+rVV10. A mean is that of a slab's two unlike sides.

In r²SCAN+rVV10 the (0 1 −1) slab has a filled level 0.53 eV above the valence top, with 53% of it on the outer 25% of the atoms.

By the Schottky–Mott rule a metal of work function Φ has a barrier of Φ less the affinity for electrons, and of the ionisation energy less Φ for holes. A negative barrier means that carriers spill in. Real interfaces have states of their own, which draw the barriers toward a common value. The metals' work functions come from (111) slabs, calculated in r²SCAN+rVV10 by the same method. For each, the Fermi level and the planar average were:

```
Al, 9 layers, 20×20×1 mesh

 E-fermi :   4.0038     XC(G=0):  -7.6679     alpha+bet : -9.9940

−14.64 8.146; −13.14 8.146; −11.64 8.032; −10.14 3.371; −8.64 −3.695; −7.14 −11.490; −5.64 3.044; −4.14 −6.661; −2.64 −9.401; −1.14 3.188; 0.36 −9.142; 1.86 −6.858; 3.36 3.047; 4.86 −11.383; 6.36 −4.547; 7.86 2.814; 9.36 −13.411; 10.86 7.278; 12.36 8.130; 13.86 8.147; 15.36 8.145
```

So Al has 8.146 − (4.004) = 4.14 eV.

```
Ag, 9 layers, 20×20×1 mesh

 E-fermi :   3.0705     XC(G=0):  -8.9833     alpha+bet : -6.3007

−15.12 7.538; −13.62 7.537; −12.12 7.489; −10.62 5.384; −9.12 −10.134; −7.62 −4.396; −6.12 2.654; −4.62 −13.264; −3.12 0.235; −1.62 −0.237; −0.12 −13.071; 1.38 2.918; 2.88 −5.026; 4.38 −9.917; 5.88 3.656; 7.38 −9.875; 8.88 −4.741; 10.38 3.585; 11.88 7.450; 13.38 7.536; 14.88 7.538
```

So Ag has 7.538 − (3.070) = 4.47 eV.

```
Cu, 10 layers, 22×22×1 mesh

 E-fermi :   1.7365     XC(G=0):  -9.4817     alpha+bet : -7.3724

−14.81 6.679; −13.31 6.674; −11.81 6.627; −10.31 4.255; −8.81 −5.879; −7.31 −8.695; −5.81 −1.137; −4.31 0.255; −2.81 −7.567; −1.31 −7.301; 0.19 0.661; 1.69 −1.623; 3.19 −9.003; 4.69 −5.147; 6.19 1.355; 7.69 −3.765; 9.19 −9.046; 10.69 5.743; 12.19 6.656; 13.69 6.675; 15.19 6.680
```

So Cu has 6.679 − (1.736) = 4.94 eV.

```
Pt, 9 layers, 20×20×1 mesh

 E-fermi :   4.3449     XC(G=0): -10.1580     alpha+bet : -9.2344

−14.69 10.172; −13.19 10.170; −11.69 10.127; −10.19 6.765; −8.69 −10.223; −7.19 −10.721; −5.69 3.965; −4.19 −12.144; −2.69 −10.215; −1.19 3.995; 0.31 −12.902; 1.81 −9.117; 3.31 3.831; 4.81 −13.684; 6.31 −8.427; 7.81 4.113; 9.31 −14.334; 10.81 9.616; 12.31 10.164; 13.81 10.171; 15.31 10.172
```

So Pt has 10.172 − (4.345) = 5.83 eV.

The barriers are those on (0 1 −1), as the mean of its two sides, in the HSE06-shifted levels, whose ionisation energy is 5.68 eV and affinity 4.81 eV. Another face's differ as its edges do.

| Metal | Φ on (111) (eV) | Barrier for electrons (eV) | Barrier for holes (eV) |
| --- | --- | --- | --- |
| Al | 4.14 | −0.67 | 1.54 |
| Ag | 4.47 | −0.34 | 1.21 |
| Cu | 4.94 | 0.13 | 0.74 |
| Pt | 5.83 | 1.01 | −0.15 |



### Result

On (0 1 −1), the lowest of the faces that give band edges in DFT, the ionisation energy is 5.68 ± 0.34 eV and the electron affinity 4.81 ± 0.34 eV in the HSE06-shifted levels, with a gap of 0.87 eV. These are the means of its two unlike sides. The error in eV is 0.036 for the inner cores' scatter, 0.228 for the field inside, 0.228 for the last step of the relaxation, 0.098 for the mesh and 0.012 for the hybrid's shift, which combine as √(0.036² + 0.228² + 0.228² + 0.098² + 0.012²) = 0.339, and leaves out the functional's own. In r²SCAN+rVV10 they are 5.55 and 4.97 eV, which shows how much the functional matters. In the HSE06-shifted levels they are 5.12 and 4.26 eV on (100).

By the Schottky–Mott rule, which ignores the interface's own states, the barrier for electrons from Al is none, and that for holes from Pt is none. Water's redox levels weren't simulated, so nothing is claimed about splitting it.

### Limits

The faces are clean and in vacuum. Water, adsorbates or another termination add dipoles, which would move these levels. Spin–orbit coupling is left out, and would move an edge that lies on a heavy element. (010) gives no band edges, since its two sides differ, and its middle holds a field of about 0.1 V/Å, in a slab 16 Å thick. The (0 1 −1) slab's highest filled level is 62% Po p, so spin–orbit coupling could move that edge, and the gap and barriers that rest on it.

## Adsorption of small molecules on Zr₅Po₄F₁₂, polymorph S2

### Set-up

The slabs are cut from polymorph S2, as DFT relaxed it. Its indices are those of the surface energies.

The adsorption energy is E = E_both − E_slab − E_molecule, which is negative where the molecule binds. It bears on how the crystal takes to air, and on its use as a sensor or a catalyst.

The face is (010), on its best cut. It is the upper side of the (010) slab, whose other side differs and isn't searched. It is in a slab of 84 atoms whose surface cell is 7.72 by 14.42 Å at 82.3°, with one molecule in it. The sites are searched in PET-MAD, an open machine-learned potential trained on r²SCAN, with the D3 dispersion correction added. In each try the molecule is turned at random, lowered at a random place until it touches, and relaxed together with 25 of the slab's atoms. Those over 4 Å under the top are held. Water is also started split, as OH and H. A molecule counts as split if its own bonds have changed. After each try the molecule is taken away and the face relaxed again. If that lies over 0.05 eV under the clean face, the molecule has also set off a change of the face, and E_slab is the changed face's energy. A try doesn't count if it gains over 6 eV, if it only swaps an H with the slab, or if the molecule or a piece of it ends over 4.5 Å from the slab.

### The search

PET-MAD returned −571.1188 eV for the clean slab, and the following for the molecules alone.

| Molecule | Energy (eV) | Bonds (Å) |
| --- | --- | --- |
| H₂O | −15.3019 | O–H 0.96, O–H 0.96 |
| CO₂ | −24.7570 | C–O 1.16, C–O 1.16 |
| CO | −16.0395 | O–C 1.13 |
| NH₃ | −20.7768 | N–H 1.01, N–H 1.01, N–H 1.01 |

#### H₂O

The contacts are the shortest distance from each of the molecule's elements to the slab, and name the molecule's atom first. The height is its mean above the face's outermost atom.

| Started | Ended | Energy (eV) | E_slab (eV) | Adsorption energy (eV) | Its bonds (Å) | Closest contacts (Å) | Height (Å) | Face's largest move (Å) | Counts |
| --- | --- | --- | --- | --- | --- | --- | --- | --- | --- |
| whole | whole | −587.3930 | −571.1188 | −0.972 | O–H 0.97, O–H 0.97 | H–F 2.36, O–Zr 2.36 | −0.62 | 0.22 | yes |
| whole | whole | −587.3928 | −571.1188 | −0.972 | O–H 0.97, O–H 0.97 | H–F 2.34, O–Zr 2.37 | −0.59 | 0.21 | yes |
| split | whole | −587.3911 | −571.1188 | −0.970 | O–H 0.97, O–H 0.97 | H–F 2.36, O–Zr 2.36 | −0.61 | 0.23 | yes |
| whole | whole | −587.3911 | −571.1188 | −0.970 | O–H 0.97, O–H 0.97 | O–Zr 2.36, H–F 2.36 | −0.62 | 0.24 | yes |
| split | whole | −587.3356 | −571.1188 | −0.915 | O–H 0.96, O–H 0.97 | H–F 2.28, O–Zr 2.38 | −0.37 | 0.14 | yes |
| whole | whole | −587.3254 | −571.1188 | −0.905 | O–H 0.96, O–H 0.97 | H–F 2.28, O–Zr 2.37 | −0.37 | 0.15 | yes |
| whole | whole | −587.3143 | −571.1188 | −0.894 | O–H 0.96, O–H 0.97 | H–F 2.34, O–Zr 2.37 | −0.41 | 0.14 | yes |
| split | whole | −587.1323 | −571.1188 | −0.712 | O–H 0.96, O–H 0.97 | H–F 2.31, O–Zr 2.40 | 0.84 | 0.28 | yes |
| split | whole | −587.1319 | −571.1188 | −0.711 | O–H 0.96, O–H 0.97 | H–F 2.30, O–Zr 2.40 | 0.84 | 0.28 | yes |
| whole | whole | −587.1310 | −571.1188 | −0.710 | O–H 0.96, O–H 0.97 | H–F 2.30, O–Zr 2.40 | 0.89 | 0.27 | yes |
| whole | whole | −587.1252 | −571.1188 | −0.704 | O–H 0.96, O–H 0.97 | O–Zr 2.41, H–F 2.45 | 0.89 | 0.28 | yes |
| whole | whole | −587.0776 | −571.1188 | −0.657 | O–H 0.96, O–H 0.97 | O–Zr 2.42, H–F 2.42 | 0.91 | 0.30 | yes |
| whole | whole | −586.6639 | −571.1188 | −0.243 | O–H 0.96, O–H 0.96 | H–F 2.73, O–F 2.81 | 1.55 | 0.15 | yes |
| split | whole | −586.6344 | −571.1188 | −0.214 | O–H 0.96, O–H 0.96 | H–F 2.85, O–F 2.97 | 1.93 | 0.08 | yes |
| whole | whole | −586.6267 | −571.1188 | −0.206 | O–H 0.96, O–H 0.96 | H–F 2.20, O–F 3.02 | 0.80 | 0.04 | yes |
| whole | whole | −586.5776 | −571.1188 | −0.157 | O–H 0.96, O–H 0.96 | H–Po 2.96, O–Po 3.73 | 1.44 | 0.04 | yes |
| whole | whole | −586.5723 | −571.1188 | −0.152 | O–H 0.96, O–H 0.96 | H–Po 3.06, O–Po 3.69 | 2.96 | 0.03 | yes |
| whole | whole | −586.5667 | −571.1188 | −0.146 | O–H 0.96, O–H 0.96 | H–F 2.18, O–F 3.00 | 1.18 | 0.06 | yes |
| whole | whole | −586.4917 | −571.1188 | −0.071 | O–H 0.96, O–H 0.96 | H–Po 3.21, O–Po 3.71 | 3.21 | 0.05 | yes |
| split | split | −586.3214 | −571.1188 | 0.099 | O–H 0.96 | H–Po 1.90, O–Zr 1.94 | −0.33 | 0.43 | yes |
| split | split | −586.2552 | −571.1188 | 0.166 | O–H 0.96 | H–Po 1.84, O–Zr 1.95 | 0.28 | 0.86 | yes |
| split | split | −586.1284 | −571.1188 | 0.292 | O–H 0.96 | H–Po 1.90, O–Zr 1.95 | 0.30 | 0.84 | yes |
| split | split | −585.6483 | −571.1188 | 0.772 | O–H 0.96 | H–Po 1.90, O–Zr 2.23 | −0.38 | 0.45 | yes |
| split | split | −585.6123 | −571.1188 | 0.808 | O–H 0.99 | H–Zr 1.86, O–Zr 2.00 | −1.47 | 0.62 | yes |
| split | split | −585.5315 | −571.1188 | 0.889 | O–H 0.96 | H–Zr 1.82, O–Zr 1.91 | 0.21 | 1.76 | yes |
| split | split | −585.4329 | −571.1188 | 0.988 | O–H 0.96 | H–Zr 1.80, O–Zr 2.11 | −0.80 | 1.17 | yes |
| split | split | −585.2460 | −571.1188 | 1.175 | O–H 0.96 | H–F 1.04, O–Zr 1.88 | −1.40 | 0.85 | yes, though still falling |
| split | split | −583.7455 | −571.1188 | 2.675 | O–H 0.96 | H–Po 1.80, O–Po 2.18 | 1.89 | 0.24 | yes |

#### CO₂

| Started | Ended | Energy (eV) | E_slab (eV) | Adsorption energy (eV) | Its bonds (Å) | Closest contacts (Å) | Height (Å) | Face's largest move (Å) | Counts |
| --- | --- | --- | --- | --- | --- | --- | --- | --- | --- |
| whole | whole | −596.5290 | −571.1188 | −0.653 | C–O 1.15, C–O 1.17 | O–Zr 2.67, C–F 2.82 | 0.37 | 0.09 | yes |
| whole | whole | −596.5213 | −571.1188 | −0.646 | C–O 1.15, C–O 1.17 | C–F 2.72, O–F 2.73 | 0.44 | 0.08 | yes |
| whole | whole | −596.5190 | −571.1188 | −0.643 | C–O 1.15, C–O 1.17 | O–F 2.72, C–F 2.73 | 0.36 | 0.09 | yes |
| whole | whole | −596.4580 | −571.1188 | −0.582 | C–O 1.15, C–O 1.16 | O–F 2.66, C–F 3.30 | 0.46 | 0.09 | yes |
| whole | whole | −596.4468 | −571.1188 | −0.571 | C–O 1.15, C–O 1.16 | O–F 2.66, C–F 3.33 | 0.47 | 0.08 | yes |
| whole | whole | −596.4274 | −571.1188 | −0.552 | C–O 1.16, C–O 1.17 | O–F 2.70, C–F 2.78 | 1.29 | 0.10 | yes |
| whole | whole | −596.4256 | −571.1188 | −0.550 | C–O 1.16, C–O 1.17 | O–F 2.66, C–F 2.83 | 1.27 | 0.11 | yes |
| whole | whole | −596.3994 | −571.1188 | −0.524 | C–O 1.16, C–O 1.16 | C–F 2.70, O–F 2.73 | 1.33 | 0.07 | yes |
| whole | whole | −596.3939 | −571.1188 | −0.518 | C–O 1.16, C–O 1.16 | C–F 2.73, O–F 2.95 | 1.19 | 0.03 | yes |
| whole | whole | −596.3921 | −571.1188 | −0.516 | C–O 1.16, C–O 1.17 | O–F 2.66, C–F 2.81 | 1.53 | 0.09 | yes |
| whole | whole | −596.3710 | −571.1188 | −0.495 | C–O 1.16, C–O 1.16 | C–F 2.80, O–F 2.95 | 1.49 | 0.07 | yes |
| whole | whole | −596.2400 | −571.1188 | −0.364 | C–O 1.16, C–O 1.16 | C–Po 3.78, O–Po 3.85 | 3.18 | 0.03 | yes |
| whole | whole | −596.2207 | −571.1188 | −0.345 | C–O 1.16, C–O 1.16 | O–Po 3.70, C–Po 3.96 | 3.43 | 0.03 | yes |
| whole | whole | −596.2111 | −571.1188 | −0.335 | C–O 1.16, C–O 1.16 | C–Po 3.66, O–Po 3.69 | 1.97 | 0.04 | yes |

#### CO

| Started | Ended | Energy (eV) | E_slab (eV) | Adsorption energy (eV) | Its bonds (Å) | Closest contacts (Å) | Height (Å) | Face's largest move (Å) | Counts |
| --- | --- | --- | --- | --- | --- | --- | --- | --- | --- |
| whole | whole | −587.6897 | −571.1188 | −0.531 | O–C 1.14 | C–Zr 2.34, O–F 3.41 | 1.16 | 0.27 | yes |
| whole | whole | −587.4808 | −571.1188 | −0.323 | O–C 1.12 | C–F 2.84, O–F 3.72 | 0.34 | 0.11 | yes |
| whole | whole | −587.4648 | −571.1188 | −0.307 | O–C 1.12 | C–F 2.82, O–F 3.56 | 0.34 | 0.10 | yes |
| whole | whole | −587.4116 | −571.1188 | −0.253 | O–C 1.13 | O–F 2.87, C–F 2.97 | 0.18 | 0.04 | yes |
| whole | whole | −587.3774 | −571.1188 | −0.219 | O–C 1.13 | C–F 2.84, O–F 2.93 | 0.56 | 0.04 | yes |
| whole | whole | −587.3751 | −571.1188 | −0.217 | O–C 1.13 | C–F 2.80, O–F 2.92 | 0.62 | 0.05 | yes |
| whole | whole | −587.3595 | −571.1188 | −0.201 | O–C 1.13 | C–F 2.96, O–F 3.04 | 1.42 | 0.04 | yes |
| whole | whole | −587.3566 | −571.1188 | −0.198 | O–C 1.13 | C–F 2.90, O–F 3.04 | 1.66 | 0.05 | yes |
| whole | whole | −587.3534 | −571.1188 | −0.195 | O–C 1.13 | O–F 2.91, C–F 2.92 | 1.40 | 0.04 | yes |
| whole | whole | −587.3426 | −571.1188 | −0.184 | O–C 1.13 | O–F 2.98, C–F 3.28 | 1.71 | 0.03 | yes |
| whole | whole | −587.3397 | −571.1188 | −0.181 | O–C 1.13 | C–F 2.97, O–F 2.98 | 1.64 | 0.02 | yes |
| whole | whole | −587.2696 | −571.1188 | −0.111 | O–C 1.13 | O–Po 3.97, C–Po 4.03 | 3.56 | 0.03 | yes |
| whole | whole | −587.2654 | −571.1188 | −0.107 | O–C 1.13 | C–Po 3.74, O–Po 3.92 | 2.38 | 0.04 | yes |
| whole | whole | −587.2593 | −571.1188 | −0.101 | O–C 1.13 | O–Po 3.80, C–Po 3.81 | 3.42 | 0.02 | yes |

#### NH₃

| Started | Ended | Energy (eV) | E_slab (eV) | Adsorption energy (eV) | Its bonds (Å) | Closest contacts (Å) | Height (Å) | Face's largest move (Å) | Counts |
| --- | --- | --- | --- | --- | --- | --- | --- | --- | --- |
| whole | whole | −593.1130 | −571.1188 | −1.217 | N–H 1.01, N–H 1.01, N–H 1.02 | N–Zr 2.39, H–F 2.41 | −0.32 | 0.17 | yes |
| whole | whole | −593.1120 | −571.1188 | −1.216 | N–H 1.01, N–H 1.01, N–H 1.02 | N–Zr 2.40, H–F 2.40 | −0.30 | 0.17 | yes |
| whole | whole | −593.1021 | −571.1188 | −1.207 | N–H 1.01, N–H 1.02, N–H 1.02 | N–Zr 2.40, H–F 2.41 | −0.31 | 0.19 | yes |
| whole | whole | −593.0867 | −571.1188 | −1.191 | N–H 1.01, N–H 1.01, N–H 1.02 | H–F 2.38, N–Zr 2.40 | −0.27 | 0.18 | yes |
| whole | whole | −592.8466 | −571.1188 | −0.951 | N–H 1.01, N–H 1.01, N–H 1.01 | H–F 2.20, N–Zr 2.43 | 0.97 | 0.31 | yes |
| whole | whole | −592.7896 | −571.1188 | −0.894 | N–H 1.01, N–H 1.01, N–H 1.01 | H–F 2.22, N–Zr 2.43 | 1.01 | 0.33 | yes |
| whole | whole | −592.7875 | −571.1188 | −0.892 | N–H 1.01, N–H 1.01, N–H 1.01 | H–F 2.22, N–Zr 2.43 | 1.02 | 0.34 | yes |
| whole | whole | −592.7708 | −571.1188 | −0.875 | N–H 1.01, N–H 1.01, N–H 1.01 | H–F 2.26, N–Zr 2.44 | 0.99 | 0.33 | yes |
| whole | whole | −592.2276 | −571.1188 | −0.332 | N–H 1.01, N–H 1.04, N–H 1.06 | H–F 2.29, N–F 2.72 | 0.15 | 0.19 | yes, though still falling |
| whole | whole | −592.0724 | −571.1188 | −0.177 | N–H 1.01, N–H 1.01, N–H 1.01 | H–F 2.45, N–F 3.01 | 1.30 | 0.05 | yes |
| whole | whole | −592.0511 | −571.1188 | −0.156 | N–H 1.01, N–H 1.01, N–H 1.01 | H–F 2.51, N–F 3.04 | 1.25 | 0.10 | yes |
| whole | whole | −591.9634 | −571.1188 | −0.068 | N–H 1.01, N–H 1.01, N–H 1.01 | H–Po 3.42, N–Po 3.74 | 3.41 | 0.04 | yes |
| whole | whole | −591.9334 | −571.1188 | −0.038 | N–H 1.01, N–H 1.01, N–H 1.01 | H–Po 3.39, N–Po 3.68 | 3.63 | 0.03 | yes |
| whole | whole | −591.8883 | −571.1188 | 0.007 | N–H 1.01, N–H 1.01, N–H 1.01 | H–Po 3.47, N–Po 3.93 | 2.00 | 0.05 | yes |

For the most strongly bound try, NH₃, E = −593.1130 − (−571.1188) − (−20.7768) = −1.217 eV.

### The check in DFT

These lowest tries are run as they are in r²SCAN+rVV10, with a dipole correction, a 600 eV cutoff and a 3×2×1 mesh. Forces remain, since DFT relaxes nothing here and the held atoms never moved. For the clean slab VASP printed:

```
       N       E                     dE             d eps       ncg     rms          rms(c)
DAV:   1    -0.181376838614E+04   -0.18138E+04   -0.31736E+01  5864   0.201E+01    0.503E+00
DAV:   2    -0.181334121916E+04    0.42717E+00   -0.41000E+00  6792   0.155E+01    0.326E+00
DAV:   3    -0.181299374138E+04    0.34748E+00   -0.77187E-01  6608   0.996E+00    0.180E+00
DAV:   4    -0.181297183894E+04    0.21902E-01   -0.70468E-01  6960   0.435E+00    0.991E-01
DAV:   5    -0.181296133718E+04    0.10502E-01   -0.10162E-01  7056   0.200E+00    0.514E-01
DAV:   6    -0.181295864935E+04    0.26878E-02   -0.41158E-02  6848   0.115E+00    0.234E-01
DAV:   7    -0.181295976961E+04   -0.11203E-02   -0.23157E-02  6888   0.699E-01    0.137E-01
DAV:   8    -0.181295965342E+04    0.11618E-03   -0.31803E-03  6504   0.266E-01    0.749E-02
DAV:   9    -0.181295970759E+04   -0.54163E-04   -0.90257E-04  4720   0.217E-01    0.343E-02
DAV:  10    -0.181295981125E+04   -0.10367E-03   -0.91622E-04  5120   0.124E-01    0.243E-02
DAV:  11    -0.181295986260E+04   -0.51347E-04   -0.99527E-05  3088   0.607E-02
   1 F= -.18129599E+04 E0= -.18129594E+04  d E =-.102012E-02

  FREE ENERGIE OF THE ION-ELECTRON SYSTEM (eV)
  ---------------------------------------------------
  free  energy   TOTEN  =     -1812.95986260 eV

  energy  without entropy=    -1812.95884248  energy(sigma->0) =    -1812.95935254

 dipolmoment           0.000000      0.000000     -1.312309 electrons x Angstroem
```

With NH₃:

```
       N       E                     dE             d eps       ncg     rms          rms(c)
DAV:   1    -0.183545998499E+04   -0.18355E+04   -0.33399E+01  6120   0.217E+01    0.510E+00
DAV:   2    -0.183473291921E+04    0.72707E+00   -0.87497E+00  6656   0.172E+01    0.331E+00
DAV:   3    -0.183448918443E+04    0.24373E+00   -0.53524E+00  6704   0.989E+00    0.189E+00
DAV:   4    -0.183444668441E+04    0.42500E-01   -0.10825E+00  7040   0.480E+00    0.102E+00
DAV:   5    -0.183444156125E+04    0.51232E-02   -0.18506E-01  7200   0.229E+00    0.528E-01
DAV:   6    -0.183444371940E+04   -0.21581E-02   -0.57463E-02  7088   0.120E+00    0.252E-01
DAV:   7    -0.183444460575E+04   -0.88635E-03   -0.17097E-02  7272   0.667E-01    0.145E-01
DAV:   8    -0.183444493556E+04   -0.32981E-03   -0.32135E-03  6720   0.266E-01    0.702E-02
DAV:   9    -0.183444514213E+04   -0.20657E-03   -0.81245E-04  4392   0.170E-01    0.284E-02
DAV:  10    -0.183444525566E+04   -0.11353E-03   -0.22095E-04  3496   0.764E-02    0.148E-02
DAV:  11    -0.183444534669E+04   -0.91035E-04   -0.84296E-05  3104   0.503E-02    0.714E-03
DAV:  12    -0.183444543270E+04   -0.86006E-04   -0.55993E-05  3056   0.404E-02
   1 F= -.18344454E+04 E0= -.18344453E+04  d E =-.348138E-03

  FREE ENERGIE OF THE ION-ELECTRON SYSTEM (eV)
  ---------------------------------------------------
  free  energy   TOTEN  =     -1834.44543270 eV

  energy  without entropy=    -1834.44508456  energy(sigma->0) =    -1834.44525863

 dipolmoment           0.000000      0.000000     -1.584812 electrons x Angstroem

 POSITION                                       TOTAL-FORCE (eV/Angst)
 -----------------------------------------------------------------------------------
      5.06321     14.26446     23.28191         0.080719     -0.015701      0.014540
      2.03230      1.09442     23.80821        -0.029711      0.011234      0.068160
      3.47007     14.00315     23.05023        -0.047397     -0.028178      0.019080
      2.24527      0.43839     23.06537         0.041334      0.090642     -0.219251
      4.63239     11.78402      7.77273         0.022295      0.031408      0.059251
      7.95322     11.79705      7.76510        -0.029359      0.018916      0.062802
      2.43185     13.14134      8.14487        -0.003781     -0.006175      0.080979
      6.17350      0.43359      8.92552        -0.016168     -0.005610      0.041323
      2.53839      0.42901      8.92606         0.010397      0.022840      0.030016
      6.29190     12.80791      9.60968         0.014655      0.014604     -0.017027
      4.45092     10.95137     10.40705        -0.016756     -0.036234     -0.010529
      8.13548     10.94854     10.40170         0.008916     -0.031396     -0.015052
      2.42786     12.59938     10.43702         0.006306      0.045312     -0.041777
      8.02328     13.57819     11.43297         0.016467     -0.026991     -0.038583
      4.55475     13.57798     11.43168        -0.002480     -0.019844     -0.031970
      6.29408      9.10739     11.36511         0.003686      0.087570      0.009140
      2.43114     10.00417     11.75188        -0.014276      0.009497     -0.173656
      6.29192     11.27717     12.22320         0.011580      0.054289     -0.065807
      4.21886      8.05205     12.34757         0.017485     -0.009809      0.010248
      8.36548      8.05891     12.36179        -0.028590      0.011665     -0.023794
      8.58027     11.81818     13.16201        -0.127385     -0.270075     -0.057231
      4.00420     11.81444     13.16303         0.134518     -0.247643     -0.057199
      6.29456     13.32069     13.70651        -0.010455     -0.080523      0.027275
      2.43278     13.51484     14.07462         0.000849     -0.004025     -0.107031
      6.61655      1.12394     14.87739        -0.022912      0.060136      0.255679
      2.08014      1.10405     14.88711         0.021899      0.049284      0.246866
      0.49388      3.20149     15.26399        -0.004270      0.017122      0.329889
      4.37505      3.29648     15.33737        -0.004264     -0.035095      0.163023
      8.09007     13.20625     15.48711        -0.033526      0.031243      0.317598
      4.50730     13.19350     15.48983         0.024275      0.007506      0.297676
      4.35245      0.69471     15.85319         0.017694     -0.002203      0.118080
      2.50084      2.37563     16.80585         0.023339     -0.044626      0.149520
      6.22463      2.38356     16.81076        -0.011480     -0.074964      0.182661
      0.49525      0.31206     16.85447        -0.033581     -0.007555      0.057139
      8.32866     12.86512     17.99269         0.091083     -0.021777      0.356021
      4.26747     12.85429     17.99344        -0.093823     -0.087752      0.223885
      4.35839      0.23809     18.11753         0.064193      0.071407      0.097381
      2.04257      1.01807     18.91199         0.023647      0.063031      0.402739
      6.67695      1.01811     18.91225         0.076188     -0.076897     -0.164479
      2.43396     11.07611     18.99150        -0.072240     -0.035265     -0.077811
      6.29492     12.07147     19.42103         0.086818     -0.040308     -0.191865
      2.44425     13.19833     19.93041        -0.017204      0.116600     -0.044596
      7.95847     10.01037     19.73856         0.057358     -0.043608      0.184878
      4.62646      9.96692     19.71951        -0.021827      0.015733      0.181440
      4.76611     13.75343     20.72020        -0.074540      0.145165      0.003301
      7.87362     13.81230     20.82813         0.054977      0.130845     -0.037589
      0.36615      1.09172     21.41903        -0.001365      0.057395      0.002658
      4.36327      1.30483     21.69928        -0.031724      0.017744      0.041112
      2.36982      3.02589     22.37214        -0.030102     -0.000193     -0.224266
      6.34936      2.89536     22.42396         0.012086      0.114560     -0.247655
      4.34796      4.91098     22.42805        -0.047598     -0.122347     -0.038456
      8.23834      4.93442     22.55877        -0.003896     -0.215644     -0.038639
      4.21238     12.87299      9.25441        -0.023844     -0.013876     -0.012857
      8.37150     12.87549      9.25419         0.013634      0.031419     -0.016245
      4.54649     10.04549     12.18280        -0.045370     -0.036704      0.134548
      8.03931     10.05062     12.18018         0.038524     -0.049798      0.145084
      4.33552     13.88725     13.37495        -0.028812      0.254598     -0.330461
      8.25328     13.89315     13.37591         0.031721      0.276151     -0.356098
      4.30983      6.93117     14.31365         0.157947      0.443234     -0.094106
      8.25874      6.93888     14.32672        -0.084471      0.415803     -0.107920
      6.28384      3.28169     14.57595         0.128077     -0.156232     -0.227348
      2.44908      3.24031     14.61258        -0.128698     -0.123101     -0.311495
      6.13684      0.38262     16.95215        -0.030886     -0.171590     -0.873414
      2.57778      0.36494     16.95785        -0.034151     -0.045151     -0.545547
      8.40189     11.95886     19.90048        -0.191286     -0.145428     -0.113985
      4.18671     11.91190     19.86982         0.134517     -0.188694     -0.104191
      6.18081      1.66258     20.77473         0.045421     -0.367567      0.238633
      2.37229      1.52882     20.93796         0.076609     -0.113809      0.187783
      8.03291      8.75716     21.73305         1.212951     -0.031070     -0.677491
      4.54303      8.75325     21.73064        -1.238806     -0.075718     -0.573487
      2.40039      5.09093     21.59496        -0.000207      0.582680      0.849859
      6.31844      4.98989     21.68902         0.075341      0.423993      0.653913
      0.49035      1.98493     12.19091        -0.002352     -0.178687     -0.020852
      4.35676      2.01444     12.39878         0.006732      0.003969     -0.010005
      6.29974      5.42998     12.52832        -0.021627     -0.020343     -0.202647
      2.41869      5.35954     12.54238        -0.005302     -0.013884     -0.167097
      6.28745      9.35234     14.80702        -0.002652     -0.135565      0.165161
      2.43232      9.29671     14.87872         0.002219     -0.068338      0.311109
      6.29403      5.79665     16.29484        -0.005986     -0.060820     -0.044805
      2.42240      5.74156     16.31858        -0.009060     -0.023550     -0.028942
      4.36245      3.63870     19.48686        -0.217827      0.071956     -0.358248
      8.21681      3.81662     19.56615         0.000813     -0.052481     -0.400439
      2.42933      7.42458     19.80525         0.050083     -0.031973     -0.073796
      6.27403      7.23422     19.82136        -0.036424     -0.019679     -0.203945
      2.42117     11.02902     22.26761         0.055955      0.212569      0.325644
      6.28353     11.09799     22.43137         0.007059      0.208364      0.132898
      2.42567      7.43855     23.52436         0.033075     -0.178853      0.169326
      6.29111      7.33732     23.61712        -0.054973     -0.327131      0.431366
 -----------------------------------------------------------------------------------
    total drift:                               -0.004380      0.021469      0.075583
```

For NH₃ alone:

```
  FREE ENERGIE OF THE ION-ELECTRON SYSTEM (eV)
  ---------------------------------------------------
  free  energy   TOTEN  =       -20.19720939 eV

  energy  without entropy=      -20.19720939  energy(sigma->0) =      -20.19720939
```

So E = −1834.4453 − (−1812.9594) − (−20.1972) = −1.289 eV, against PET-MAD's −1.217. The largest force on the molecule's atoms is 0.24 eV/Å.

With H₂O:

```
       N       E                     dE             d eps       ncg     rms          rms(c)
DAV:   1    -0.183019449280E+04   -0.18302E+04   -0.34871E+01  6192   0.224E+01    0.554E+00
DAV:   2    -0.183062765331E+04   -0.43316E+00   -0.26971E+01  6760   0.250E+01    0.465E+00
DAV:   3    -0.182899274439E+04    0.16349E+01   -0.11148E+01  6448   0.125E+01    0.231E+00
DAV:   4    -0.182899598159E+04   -0.32372E-02   -0.11275E+00  7184   0.496E+00    0.129E+00
DAV:   5    -0.182899967689E+04   -0.36953E-02   -0.24731E-01  7288   0.234E+00    0.631E-01
DAV:   6    -0.182900480806E+04   -0.51312E-02   -0.52062E-02  7344   0.967E-01    0.285E-01
DAV:   7    -0.182900580755E+04   -0.99949E-03   -0.10057E-02  7024   0.612E-01    0.129E-01
DAV:   8    -0.182900624307E+04   -0.43552E-03   -0.30708E-03  6696   0.256E-01    0.633E-02
DAV:   9    -0.182900642414E+04   -0.18107E-03   -0.75246E-04  4512   0.126E-01    0.258E-02
DAV:  10    -0.182900655297E+04   -0.12883E-03   -0.19307E-04  3416   0.698E-02    0.121E-02
DAV:  11    -0.182900664359E+04   -0.90617E-04   -0.70460E-05  3072   0.515E-02    0.597E-03
DAV:  12    -0.182900670044E+04   -0.56859E-04   -0.48278E-05  3024   0.378E-02
   1 F= -.18290067E+04 E0= -.18290065E+04  d E =-.486110E-03

  FREE ENERGIE OF THE ION-ELECTRON SYSTEM (eV)
  ---------------------------------------------------
  free  energy   TOTEN  =     -1829.00670044 eV

  energy  without entropy=    -1829.00621433  energy(sigma->0) =    -1829.00645739

 dipolmoment           0.000000      0.000000     -1.388281 electrons x Angstroem

 POSITION                                       TOTAL-FORCE (eV/Angst)
 -----------------------------------------------------------------------------------
      5.01411     14.16853     23.09884         0.037691      0.025257      0.038724
      3.50759     13.97939     22.93131        -0.054633      0.020643      0.037657
      2.25140      0.37929     22.98079         0.039327      0.023290     -0.056331
      4.63239     11.78402      7.77273         0.022586      0.030612      0.059127
      7.95322     11.79705      7.76510        -0.029548      0.017839      0.062625
      2.43185     13.14134      8.14487        -0.003740     -0.006524      0.081783
      6.17350      0.43359      8.92552        -0.016242     -0.005910      0.042294
      2.53839      0.42901      8.92606         0.010638      0.022902      0.029922
      6.29190     12.80791      9.60968         0.014790      0.013740     -0.013214
      4.45092     10.95137     10.40705        -0.016141     -0.035248     -0.007872
      8.13548     10.94854     10.40170         0.008262     -0.030345     -0.012552
      2.42786     12.59938     10.43702         0.006218      0.044731     -0.037822
      8.02328     13.57819     11.43297         0.015974     -0.028027     -0.035905
      4.55475     13.57798     11.43168        -0.001951     -0.020901     -0.028858
      6.29408      9.10739     11.36511         0.003727      0.087866      0.012880
      2.43114     10.00417     11.75188        -0.014233      0.010725     -0.169708
      6.29192     11.27717     12.22320         0.011674      0.055824     -0.061571
      4.21886      8.05205     12.34757         0.017811     -0.008769      0.010378
      8.36548      8.05891     12.36179        -0.028779      0.012720     -0.023364
      8.58027     11.81818     13.16201        -0.126748     -0.270409     -0.052507
      4.00420     11.81444     13.16303         0.134073     -0.248115     -0.052598
      6.29456     13.32069     13.70651        -0.010665     -0.083684      0.029142
      2.43278     13.51484     14.07462         0.001319     -0.006467     -0.104507
      6.61655      1.12394     14.87739        -0.021508      0.059545      0.256590
      2.08014      1.10405     14.88711         0.020740      0.048092      0.251159
      0.49388      3.20149     15.26399        -0.003976      0.018604      0.333442
      4.37505      3.29648     15.33737        -0.004961     -0.032810      0.166497
      8.09007     13.20625     15.48711        -0.032885      0.026384      0.314504
      4.50730     13.19350     15.48983         0.024434      0.007846      0.298024
      4.35245      0.69471     15.85319         0.012877     -0.001682      0.115069
      2.50084      2.37563     16.80585         0.022227     -0.045123      0.150829
      6.22463      2.38356     16.81076        -0.011332     -0.069923      0.174372
      0.49525      0.31206     16.85447        -0.024972     -0.005504      0.053600
      8.32866     12.86512     17.99269         0.081666     -0.026111      0.347722
      4.26747     12.85429     17.99344        -0.103016     -0.072434      0.177956
      4.35839      0.23809     18.11753         0.057851      0.075317      0.083966
      2.04257      1.01807     18.91199        -0.021686      0.147747      0.314845
      6.67695      1.01811     18.91225         0.062634     -0.055986     -0.108081
      2.43396     11.07611     18.99150        -0.074809     -0.034540     -0.070466
      6.29492     12.07147     19.42103         0.140791     -0.081949     -0.213970
      2.43893     13.20026     19.92689         0.001938      0.128006     -0.032423
      7.97128     10.01106     19.75178         0.037324     -0.066978      0.183812
      4.63190      9.96608     19.71965        -0.023848      0.007346      0.192676
      4.78207     13.76307     20.66828        -0.056256      0.107903     -0.013685
      7.86919     13.81622     20.82957         0.065096      0.140346     -0.028616
      0.37694      1.08671     21.43136        -0.012230      0.047631     -0.028296
      4.34208      1.29578     21.70472         0.005252      0.015657      0.026699
      2.36219      3.00215     22.35656        -0.023264      0.045919     -0.222351
      6.33664      2.89362     22.41868         0.028026      0.142507     -0.232988
      4.34551      4.90642     22.43906        -0.042198     -0.112778     -0.048088
      8.23144      4.93290     22.57069         0.018038     -0.217355     -0.041171
      4.21238     12.87299      9.25441        -0.023760     -0.014108     -0.011966
      8.37150     12.87549      9.25419         0.013413      0.031591     -0.015018
      4.54649     10.04549     12.18280        -0.045429     -0.036336      0.135724
      8.03931     10.05062     12.18018         0.038608     -0.049207      0.146092
      4.33552     13.88725     13.37495        -0.028749      0.252502     -0.332772
      8.25328     13.89315     13.37591         0.031792      0.274103     -0.356032
      4.30983      6.93117     14.31365         0.158281      0.441158     -0.093723
      8.25874      6.93888     14.32672        -0.084353      0.413872     -0.107397
      6.28384      3.28169     14.57595         0.128028     -0.156065     -0.225871
      2.44908      3.24031     14.61258        -0.128445     -0.119657     -0.314129
      6.13684      0.38262     16.95215        -0.031359     -0.156323     -0.857848
      2.57778      0.36494     16.95785        -0.016822     -0.068932     -0.586349
      8.39925     11.96233     19.90084        -0.154067     -0.120819     -0.099520
      4.18630     11.91056     19.86707         0.132262     -0.195887     -0.124972
      6.17752      1.66261     20.78102         0.051755     -0.429156      0.247373
      2.36862      1.53374     20.92326         0.054033     -0.080567      0.143114
      8.04348      8.76543     21.73931         1.190782     -0.002334     -0.655515
      4.55328      8.75917     21.73356        -1.258264     -0.064285     -0.564717
      2.39466      5.07741     21.61752         0.029345      0.572852      0.861080
      6.31608      4.99181     21.70072         0.049388      0.398018      0.667718
      0.49035      1.98493     12.19091        -0.002072     -0.179966     -0.021075
      4.35676      2.01444     12.39878         0.006560      0.001605     -0.008244
      6.29974      5.42998     12.52832        -0.021713     -0.022940     -0.206734
      2.41869      5.35954     12.54238        -0.005178     -0.017311     -0.169494
      6.28745      9.35234     14.80702        -0.002826     -0.135258      0.161492
      2.43232      9.29671     14.87872         0.002281     -0.071491      0.306242
      6.29403      5.79665     16.29484        -0.008033     -0.058266     -0.050827
      2.42240      5.74156     16.31858        -0.009392     -0.019736     -0.034279
      4.36245      3.63870     19.48686        -0.227559      0.050473     -0.339133
      8.21681      3.81662     19.56615        -0.010500     -0.055267     -0.362424
      2.43744      7.41354     19.82300         0.055240     -0.022132     -0.089427
      6.28845      7.23339     19.83034        -0.047798     -0.014086     -0.214067
      2.44085     11.05509     22.27326         0.027562      0.191824      0.325561
      6.28708     11.11449     22.43657         0.021711      0.179566      0.114346
      2.43152      7.45139     23.52755         0.031937     -0.201096      0.165870
      6.29800      7.34558     23.62222        -0.060025     -0.333772      0.417569
 -----------------------------------------------------------------------------------
    total drift:                               -0.006961      0.049511      0.036420
```

For H₂O alone:

```
  FREE ENERGIE OF THE ION-ELECTRON SYSTEM (eV)
  ---------------------------------------------------
  free  energy   TOTEN  =       -15.06444121 eV

  energy  without entropy=      -15.06444121  energy(sigma->0) =      -15.06444121
```

So E = −1829.0065 − (−1812.9594) − (−15.0644) = −0.983 eV, against PET-MAD's −0.972. The largest force on the molecule's atoms is 0.07 eV/Å.

With CO₂:

```
       N       E                     dE             d eps       ncg     rms          rms(c)
DAV:   1    -0.183935860454E+04   -0.18394E+04   -0.32481E+01  5880   0.193E+01    0.507E+00
DAV:   2    -0.183863513424E+04    0.72347E+00   -0.33297E+00  7152   0.106E+01    0.260E+00
DAV:   3    -0.183856224545E+04    0.72889E-01   -0.78187E-01  7576   0.357E+00    0.117E+00
DAV:   4    -0.183855846686E+04    0.37786E-02   -0.12704E-01  7304   0.145E+00    0.553E-01
DAV:   5    -0.183856019301E+04   -0.17262E-02   -0.24528E-02  6872   0.853E-01    0.218E-01
DAV:   6    -0.183856055980E+04   -0.36678E-03   -0.71678E-03  7288   0.393E-01    0.108E-01
DAV:   7    -0.183856095967E+04   -0.39988E-03   -0.22590E-03  6584   0.184E-01    0.509E-02
DAV:   8    -0.183856111644E+04   -0.15676E-03   -0.38732E-04  3952   0.970E-02    0.196E-02
DAV:   9    -0.183856124424E+04   -0.12780E-03   -0.10440E-04  3168   0.625E-02    0.104E-02
DAV:  10    -0.183856131605E+04   -0.71815E-04   -0.63398E-05  3040   0.498E-02
   1 F= -.18385613E+04 E0= -.18385609E+04  d E =-.733763E-03

  FREE ENERGIE OF THE ION-ELECTRON SYSTEM (eV)
  ---------------------------------------------------
  free  energy   TOTEN  =     -1838.56131605 eV

  energy  without entropy=    -1838.56058229  energy(sigma->0) =    -1838.56094917

 dipolmoment           0.000000      0.000000     -1.409062 electrons x Angstroem

 POSITION                                       TOTAL-FORCE (eV/Angst)
 -----------------------------------------------------------------------------------
      3.15581      0.20133     23.98988         0.118944     -0.210634      0.071171
      5.96109     14.23770     24.70974         0.074954      0.097926      0.053456
      2.26608      0.43676     23.27350        -0.152582      0.129435     -0.143342
      4.63239     11.78402      7.77273         0.022230      0.031299      0.058310
      7.95322     11.79705      7.76510        -0.029102      0.018785      0.062003
      2.43185     13.14134      8.14487        -0.003656     -0.006653      0.079343
      6.17350      0.43359      8.92552        -0.015961     -0.009609      0.036685
      2.53839      0.42901      8.92606         0.010430      0.019112      0.024384
      6.29190     12.80791      9.60968         0.014804      0.011603     -0.018967
      4.45092     10.95137     10.40705        -0.016495     -0.038962     -0.013061
      8.13548     10.94854     10.40170         0.008675     -0.033830     -0.017764
      2.42786     12.59938     10.43702         0.006318      0.041335     -0.045219
      8.02328     13.57819     11.43297         0.016791     -0.029895     -0.040680
      4.55475     13.57798     11.43168        -0.002775     -0.022730     -0.032912
      6.29408      9.10739     11.36511         0.003601      0.085296      0.005338
      2.43114     10.00417     11.75188        -0.014015      0.007740     -0.176037
      6.29192     11.27717     12.22320         0.011494      0.051463     -0.067636
      4.21886      8.05205     12.34757         0.017738     -0.011225      0.008073
      8.36548      8.05891     12.36179        -0.028758      0.010215     -0.026122
      8.58027     11.81818     13.16201        -0.128069     -0.271471     -0.057554
      4.00420     11.81444     13.16303         0.135480     -0.249000     -0.057006
      6.29456     13.32069     13.70651        -0.010947     -0.082660      0.026818
      2.43278     13.51484     14.07462         0.001892     -0.004785     -0.106856
      6.61655      1.12394     14.87739        -0.022442      0.061443      0.259692
      2.08014      1.10405     14.88711         0.022539      0.049778      0.258523
      0.49388      3.20149     15.26399        -0.002331      0.018453      0.334927
      4.37505      3.29648     15.33737        -0.006463     -0.033713      0.168318
      8.09007     13.20625     15.48711        -0.033290      0.034276      0.314367
      4.50730     13.19350     15.48983         0.025291      0.023052      0.304103
      4.35245      0.69471     15.85319         0.006057     -0.000074      0.126340
      2.50084      2.37563     16.80585         0.019276     -0.050082      0.179435
      6.22463      2.38356     16.81076        -0.012394     -0.063629      0.188253
      0.49525      0.31206     16.85447        -0.011476      0.007842      0.067395
      8.32866     12.86512     17.99269         0.070721     -0.004171      0.349432
      4.26747     12.85429     17.99344        -0.086645     -0.028247      0.311810
      4.35839      0.23809     18.11753         0.028953      0.090592      0.116820
      2.04257      1.01807     18.91199        -0.016833      0.096424      0.200538
      6.67695      1.01811     18.91225         0.063326     -0.043493     -0.069101
      2.43396     11.07611     18.99150        -0.047890      0.022998     -0.029978
      6.29492     12.07147     19.42103         0.030090      0.051724     -0.121221
      2.43306     13.20127     19.92486        -0.012794      0.097047     -0.039389
      7.96578      9.99886     19.72759         0.033229     -0.030923      0.174863
      4.61786      9.98392     19.72079        -0.012285      0.004110      0.182589
      4.72314     13.79945     20.77241        -0.053633      0.120087      0.016182
      7.88042     13.81888     20.84051         0.074085      0.127372     -0.030428
      0.44353      1.10070     21.42968        -0.029605      0.079796      0.000479
      4.34739      1.31572     21.69446         0.032712      0.031743      0.015187
      2.36724      2.99372     22.36114        -0.034160      0.067176     -0.186988
      6.35103      2.89660     22.41522         0.028871      0.121714     -0.172442
      4.34502      4.89872     22.44579        -0.024096     -0.109282     -0.037327
      8.23389      4.93787     22.55727         0.003821     -0.220635      0.012590
      4.21238     12.87299      9.25441        -0.023980     -0.018871     -0.017413
      8.37150     12.87549      9.25419         0.013826      0.026513     -0.020778
      4.54649     10.04549     12.18280        -0.043136     -0.038095      0.131352
      8.03931     10.05062     12.18018         0.036641     -0.051365      0.142671
      4.33552     13.88725     13.37495        -0.028563      0.248026     -0.337539
      8.25328     13.89315     13.37591         0.031835      0.270546     -0.357537
      4.30983      6.93117     14.31365         0.157855      0.445648     -0.098210
      8.25874      6.93888     14.32672        -0.084464      0.418615     -0.112679
      6.28384      3.28169     14.57595         0.128066     -0.149914     -0.235093
      2.44908      3.24031     14.61258        -0.128002     -0.109924     -0.330557
      6.13684      0.38262     16.95215        -0.021738     -0.222052     -0.851293
      2.57778      0.36494     16.95785        -0.003445     -0.195708     -0.711729
      8.40163     11.94836     19.90040        -0.134821     -0.141267     -0.125134
      4.18176     11.93067     19.89593         0.119647     -0.158637     -0.170402
      6.22610      1.64268     20.79968        -0.011692     -0.355295      0.204045
      2.40559      1.59630     20.87040         0.035015     -0.245909      0.134299
      8.03838      8.76764     21.73243         1.190130     -0.133333     -0.699015
      4.53846      8.76549     21.72984        -1.205304     -0.159660     -0.612275
      2.40021      5.09549     21.62073         0.015656      0.586187      0.806307
      6.31312      5.00091     21.70154         0.044372      0.425794      0.627110
      0.49035      1.98493     12.19091        -0.001652     -0.173761     -0.020191
      4.35676      2.01444     12.39878         0.006244      0.007274     -0.009034
      6.29974      5.42998     12.52832        -0.021374     -0.020448     -0.209968
      2.41869      5.35954     12.54238        -0.005343     -0.015498     -0.171881
      6.28745      9.35234     14.80702        -0.002747     -0.132140      0.164908
      2.43232      9.29671     14.87872         0.002259     -0.064847      0.312104
      6.29403      5.79665     16.29484        -0.006723     -0.061687     -0.039448
      2.42240      5.74156     16.31858        -0.008482     -0.025635     -0.020384
      4.36245      3.63870     19.48686        -0.117604      0.002792     -0.359962
      8.21681      3.81662     19.56615        -0.005275     -0.021438     -0.422939
      2.43467      7.40508     19.81240         0.044258     -0.015604     -0.063236
      6.27752      7.23175     19.82023        -0.051066     -0.002427     -0.157956
      2.41964     11.01670     22.26078         0.034635      0.265600      0.393805
      6.28300     11.09737     22.42147        -0.000658      0.259085      0.150187
      2.42722      7.44318     23.53534         0.025226     -0.185178      0.158246
      6.28999      7.34186     23.61788        -0.053223     -0.311516      0.412228
 -----------------------------------------------------------------------------------
    total drift:                               -0.011548      0.004203      0.089854
```

For CO₂ alone:

```
  FREE ENERGIE OF THE ION-ELECTRON SYSTEM (eV)
  ---------------------------------------------------
  free  energy   TOTEN  =       -25.19075556 eV

  energy  without entropy=      -25.19075556  energy(sigma->0) =      -25.19075556
```

So E = −1838.5609 − (−1812.9594) − (−25.1908) = −0.411 eV, against PET-MAD's −0.653. The largest force on the molecule's atoms is 0.25 eV/Å.

With H₂O, split:

```
       N       E                     dE             d eps       ncg     rms          rms(c)
DAV:   1    -0.182930752810E+04   -0.18293E+04   -0.34883E+01  6152   0.209E+01    0.560E+00
DAV:   2    -0.182914992981E+04    0.15760E+00   -0.59550E+00  6808   0.193E+01    0.389E+00
DAV:   3    -0.182802149627E+04    0.11284E+01   -0.25614E+00  6488   0.114E+01    0.202E+00
DAV:   4    -0.182802739186E+04   -0.58956E-02   -0.10564E+00  7184   0.497E+00    0.115E+00
DAV:   5    -0.182801457709E+04    0.12815E-01   -0.24608E-01  7232   0.219E+00    0.597E-01
DAV:   6    -0.182801670886E+04   -0.21318E-02   -0.55807E-02  7304   0.100E+00    0.259E-01
DAV:   7    -0.182801802673E+04   -0.13179E-02   -0.13481E-02  7320   0.544E-01    0.142E-01
DAV:   8    -0.182801842918E+04   -0.40245E-03   -0.41323E-03  6624   0.315E-01    0.701E-02
DAV:   9    -0.182801849161E+04   -0.62426E-04   -0.10960E-03  4920   0.153E-01    0.284E-02
DAV:  10    -0.182801860928E+04   -0.11768E-03   -0.30569E-04  3832   0.105E-01    0.159E-02
DAV:  11    -0.182801867494E+04   -0.65654E-04   -0.77171E-05  3064   0.506E-02
   1 F= -.18280187E+04 E0= -.18280176E+04  d E =-.212279E-02

  FREE ENERGIE OF THE ION-ELECTRON SYSTEM (eV)
  ---------------------------------------------------
  free  energy   TOTEN  =     -1828.01867494 eV

  energy  without entropy=    -1828.01655215  energy(sigma->0) =    -1828.01761354

 dipolmoment           0.000000      0.000000     -1.464904 electrons x Angstroem

 POSITION                                       TOTAL-FORCE (eV/Angst)
 -----------------------------------------------------------------------------------
      2.35818      1.09629     23.70321         0.027187     -0.010115      0.085408
      6.29195      5.74211     23.61522        -0.026426      0.151775      0.030758
      2.13847      0.59103     22.91725        -0.033409      0.009498     -0.037858
      4.63239     11.78402      7.77273         0.022415      0.030138      0.059322
      7.95322     11.79705      7.76510        -0.029568      0.017433      0.062760
      2.43185     13.14134      8.14487        -0.003759     -0.007609      0.080241
      6.17350      0.43359      8.92552        -0.016126     -0.011074      0.039688
      2.53839      0.42901      8.92606         0.010282      0.018146      0.027326
      6.29190     12.80791      9.60968         0.014936      0.011883     -0.013777
      4.45092     10.95137     10.40705        -0.016200     -0.038365     -0.005075
      8.13548     10.94854     10.40170         0.008219     -0.033604     -0.009317
      2.42786     12.59938     10.43702         0.005996      0.042376     -0.039448
      8.02328     13.57819     11.43297         0.016435     -0.030136     -0.036934
      4.55475     13.57798     11.43168        -0.001840     -0.022596     -0.033811
      6.29408      9.10739     11.36511         0.003709      0.087837      0.012780
      2.43114     10.00417     11.75188        -0.014567      0.010178     -0.169793
      6.29192     11.27717     12.22320         0.011879      0.052888     -0.062954
      4.21886      8.05205     12.34757         0.018094     -0.005240      0.011900
      8.36548      8.05891     12.36179        -0.029457      0.017150     -0.023101
      8.58027     11.81818     13.16201        -0.127869     -0.272094     -0.054647
      4.00420     11.81444     13.16303         0.134492     -0.252913     -0.057619
      6.29456     13.32069     13.70651        -0.006402     -0.084987      0.020362
      2.43278     13.51484     14.07462        -0.004210     -0.008664     -0.117917
      6.61655      1.12394     14.87739        -0.024455      0.066110      0.219220
      2.08014      1.10405     14.88711         0.017584      0.058324      0.177782
      0.49388      3.20149     15.26399        -0.016108      0.032347      0.315889
      4.37505      3.29648     15.33737         0.007442     -0.017560      0.146223
      8.09007     13.20625     15.48711        -0.032578     -0.000969      0.305662
      4.50730     13.19350     15.48983         0.018098     -0.070555      0.227764
      4.35245      0.69471     15.85319         0.072969      0.000721      0.082444
      2.50084      2.37563     16.80585         0.035132      0.030125      0.012667
      6.22463      2.38356     16.81076        -0.009258     -0.079524      0.130547
      0.49525      0.31206     16.85447        -0.133076     -0.054317     -0.008364
      8.32866     12.86512     17.99269         0.118912     -0.111279      0.247765
      4.26747     12.85429     17.99344        -0.130962     -0.247177      0.100125
      4.35839      0.23809     18.11753         0.185198     -0.004775      0.048439
      2.04257      1.01807     18.91199         0.158421     -0.175080      0.442924
      6.67695      1.01811     18.91225        -0.046245     -0.128311     -0.246284
      2.43396     11.07611     18.99150        -0.088653     -0.041792     -0.193784
      6.29492     12.07147     19.42103         0.097436     -0.203345      0.072411
      2.43440     13.21368     19.89315         0.003897      0.101009     -0.057419
      7.94386     10.02451     19.75435         0.070586     -0.017494      0.151169
      4.65426      9.99756     19.73799        -0.045177     -0.010808      0.184335
      4.78508     13.68723     20.73819        -0.025334      0.036665     -0.018369
      7.82130     13.76202     20.80085         0.036337      0.059626     -0.039828
      0.24597      1.04383     21.33886        -0.040085      0.012898     -0.033713
      4.37289      1.26557     21.74030         0.009105      0.001598     -0.003924
      2.44556      3.10004     22.40395        -0.023351     -0.024902     -0.187946
      6.32804      2.89659     22.39787         0.022361     -0.017436     -0.072618
      4.36024      5.00004     22.34581        -0.026331     -0.100157      0.083813
      8.25700      4.99147     22.50079         0.012376     -0.209725      0.093292
      4.21238     12.87299      9.25441        -0.023821     -0.015289     -0.013116
      8.37150     12.87549      9.25419         0.013409      0.030280     -0.017257
      4.54649     10.04549     12.18280        -0.046143     -0.026100      0.132226
      8.03931     10.05062     12.18018         0.038631     -0.042192      0.141974
      4.33552     13.88725     13.37495        -0.027959      0.254140     -0.255473
      8.25328     13.89315     13.37591         0.030079      0.273763     -0.320242
      4.30983      6.93117     14.31365         0.141581      0.446718     -0.086747
      8.25874      6.93888     14.32672        -0.068008      0.418763     -0.101072
      6.28384      3.28169     14.57595         0.127956     -0.206202     -0.163457
      2.44908      3.24031     14.61258        -0.128933     -0.182667     -0.215419
      6.13684      0.38262     16.95215        -0.030238      0.083125     -0.831518
      2.57778      0.36494     16.95785        -0.199540      0.470278      0.140609
      8.40690     11.97773     19.87956        -0.133479     -0.151394     -0.148277
      4.17627     11.94228     19.84926         0.096096     -0.201840     -0.176490
      6.10579      1.62893     20.76757         0.088422     -0.120630      0.193540
      2.30219      1.40356     21.15971         0.102452      0.114808      0.020001
      8.09959      8.79929     21.68118         1.129261     -0.229737     -0.652243
      4.50351      8.79775     21.68295        -1.243171     -0.150443     -0.593435
      2.40851      5.04304     21.51560        -0.005291      0.754657      0.644599
      6.33322      4.93308     21.66501         0.074321      0.350948     -0.000631
      0.49035      1.98493     12.19091        -0.006337     -0.173324     -0.031344
      4.35676      2.01444     12.39878         0.010700      0.010653     -0.025714
      6.29974      5.42998     12.52832        -0.021813     -0.020675     -0.181251
      2.41869      5.35954     12.54238        -0.004247     -0.008275     -0.167729
      6.28745      9.35234     14.80702        -0.002925     -0.133891      0.164240
      2.43232      9.29671     14.87872         0.002607     -0.068617      0.308088
      6.29403      5.79665     16.29484        -0.003478     -0.027999     -0.013158
      2.42240      5.74156     16.31858        -0.013327     -0.031899     -0.060701
      4.36245      3.63870     19.48686        -0.126948      0.125088     -0.339714
      8.21681      3.81662     19.56615        -0.079824     -0.120194     -0.404975
      2.44769      7.42902     19.74200         0.049168     -0.001660     -0.094799
      6.28523      7.24331     19.85679        -0.020273     -0.040357     -0.049041
      2.43060     11.07560     22.24058         0.029363      0.206332      0.362575
      6.29716     11.03390     22.57940         0.021645     -0.038037      0.142199
      2.44085      7.44102     23.45109         0.024240     -0.144268      0.216666
      6.30173      7.64238     23.73846         0.017771      0.040019      0.528566
 -----------------------------------------------------------------------------------
    total drift:                                0.001441      0.033974     -0.066591
```

So E = −1828.0176 − (−1812.9594) − (−15.0644) = 0.006 eV, against PET-MAD's 0.099. The largest force on the molecule's atoms is 0.16 eV/Å.

### Result

| Molecule | PET-MAD (eV) | DFT at that geometry, where checked (eV) | Closest contacts (Å) |
| --- | --- | --- | --- |
| NH₃ | −1.22 | −1.29 | N–Zr 2.39, H–F 2.41 |
| H₂O | −0.97 | −0.98 | H–F 2.36, O–Zr 2.36 |
| CO₂ | −0.65 | −0.41 | O–Zr 2.67, C–F 2.82 |
| CO | −0.53 |  | C–Zr 2.34, O–F 3.41 |
| H₂O, split | 0.10 | 0.01 | H–Po 1.90, O–Zr 1.94 |

DFT differs from PET-MAD by −0.07, −0.01, +0.24 and −0.09 eV. The largest in size, 0.24 eV, is taken as PET-MAD's error bar for the molecules that were checked.

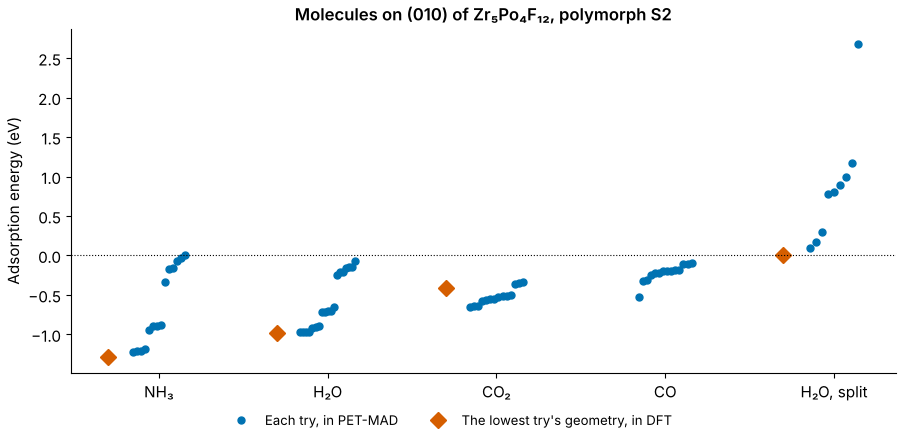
The adsorption energy at the end of each try that counts. Below zero the molecule is bound.

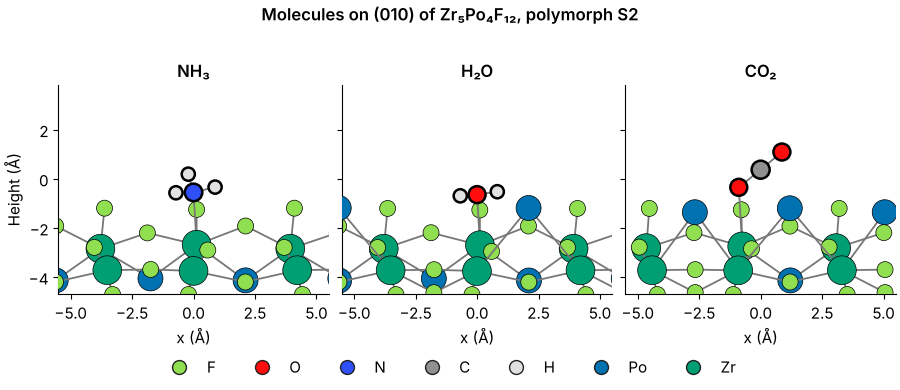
The geometries of the most strongly bound molecules in PET-MAD, seen along y, with a slice of the slab 7.2 Å deep. The molecule's atoms have heavy outlines and are drawn in front, and heights are from the face's outermost atom, which can lie outside the slice.

### Limits

These are static energies at 0 K for one molecule in each cell, with no zero-point energy or entropy. No barrier to splitting was calculated, and a search from random starts can miss the lowest site. Molecules with a spin, such as O₂, were left out, as PET-MAD has none. CO₂ was only started straight, and its lowest try stayed nearly so. Bent and bonded to the face, it might bind far more strongly. Spin–orbit coupling is left out, though it is strong in Po.
